# Simulated properties of YMnCNO3, polymorph S17 (part 1 of 3)

The nominal charges in YMnCNO3 are Y +3, Mn +2, C +4, N -3 and O -2. A structure search gave the polymorphs and their orderings their names. “The learned potential” is the interatomic potential of that search. PET-MAD and PET-OMat are open learned potentials, and are named wherever they're used. Our DFT code, like VASP, is a plane-wave DFT code. These logs supplement a report on the compound, whose other calculations supply the inputs that aren't derived here.

S17, an ordered state, as relaxed in r²SCAN+rVV10 with no U, in fractional coordinates:
P1; a 3.582, b 6.882, c 14.588, α 77.6, β 88.3, γ 75.4
Y 0.086 0.970 0.584
Y 0.216 0.705 0.925
Y 0.553 0.988 0.065
Y 0.727 0.766 0.409
Mn 0.863 0.273 0.884
Mn 0.396 0.427 0.552
Mn 0.268 0.267 0.386
Mn 0.815 0.409 0.086
C 0.433 0.197 0.732
C 0.849 0.718 0.751
C 0.045 0.074 0.241
C 0.462 0.601 0.246
N 0.468 0.163 0.652
N 0.400 0.227 0.811
N 0.988 0.103 0.157
N 0.103 0.042 0.326
O 0.743 0.708 0.671
O 0.767 0.604 0.830
O 0.051 0.843 0.760
O 0.059 0.001 0.974
O 0.237 0.724 0.502
O 0.409 0.355 0.996
O 0.621 0.749 0.217
O 0.427 0.472 0.198
O 0.341 0.575 0.333
O 0.573 0.035 0.486
O 0.714 0.695 0.013
O 0.914 0.400 0.479
Y has 7 or 8 N/O at 2.19–2.67 Å (uncounted ones from 2.73); Mn has 4 or 5 N/O at 1.96–2.32 Å; C has 2 or 3 N/O at 1.21–1.32 Å.
By those neighbours, the Y polyhedra share corners, edges and faces with one another and form sheets; the Mn polyhedra share corners with one another and form chains; no two C share an anion. All the bonds between cations and anions together form a three-dimensional network.

A calculation below may use another cell or other axes, or relax the structure again.

## Magnetism of YMnCNO3, polymorph S17

The report has this polymorph's magnetic study, which fixed its Hubbard U as follows.

Our DFT code, linear response in r²SCAN+U, polymorph S17, in a first state, with U in = Mn 4.0 eV, cell repeated 2×1×1
Crystal: 56 atoms, lattice volume = 679.536 Å³
Mn (atom 20 and its equivalents): n₀ = 5.1918, χ₀ = -0.0495 eV⁻¹, χ = -0.0417 eV⁻¹, U = 3.790 eV
Mn (atom 21 and its equivalents): n₀ = 5.2081, χ₀ = -0.0601 eV⁻¹, χ = -0.0484 eV⁻¹, U = 4.031 eV
Mn (atom 22 and its equivalents): n₀ = 5.2026, χ₀ = -0.0545 eV⁻¹, χ = -0.0454 eV⁻¹, U = 3.700 eV
Mn (atom 23 and its equivalents): n₀ = 5.2021, χ₀ = -0.0532 eV⁻¹, χ = -0.0441 eV⁻¹, U = 3.868 eV

Our DFT code, linear response in r²SCAN+U, polymorph S17, in the lowest state of that study, with U in = Mn 3.85 eV, cell repeated 2×1×1
Crystal: 56 atoms, lattice volume = 679.536 Å³
Mn (atom 20 and its equivalents): n₀ = 5.1939, χ₀ = -0.0504 eV⁻¹, χ = -0.0423 eV⁻¹, U = 3.812 eV
Mn (atom 21 and its equivalents): n₀ = 5.2103, χ₀ = -0.0612 eV⁻¹, χ = -0.0491 eV⁻¹, U = 4.048 eV
Mn (atom 22 and its equivalents): n₀ = 5.2050, χ₀ = -0.0556 eV⁻¹, χ = -0.0461 eV⁻¹, U = 3.719 eV
Mn (atom 23 and its equivalents): n₀ = 5.2042, χ₀ = -0.0542 eV⁻¹, χ = -0.0448 eV⁻¹, U = 3.890 eV

U by element, polymorph S17. The U used comes from the state before the last search, as the mean over that element's sites, and the last column is how far it moves when recalculated in that search's lowest state
element  U used (eV)  from             change (eV)
Mn       3.85         linear response  0.02

## The Hubbard U of YMnCNO3, polymorph S17

Semilocal functionals spread the electrons of a partly filled d or f shell too far, because each electron partly repels itself. DFT+U adds a penalty on fractional occupations of that shell, and its strength U has to come from somewhere. Here it is calculated in two ways, in VASP 6.6.1 with r²SCAN.

The structure is polymorph S17. These are its lattice vectors in Å, and its atoms with their fractional coordinates:

```
   3.5824    0.0000   -0.0000
   1.7323    6.6601    0.0164
   0.4432    3.0977   14.2480
1 C 0.4330 0.1970 0.7323
2 C 0.8495 0.7181 0.7509
3 C 0.0447 0.0742 0.2414
4 C 0.4617 0.6007 0.2458
5 N 0.4685 0.1635 0.6522
6 N 0.3999 0.2272 0.8113
7 N 0.9875 0.1028 0.1566
8 N 0.1029 0.0423 0.3260
9 O 0.7426 0.7078 0.6707
10 O 0.7667 0.6036 0.8300
11 O 0.0508 0.8433 0.7603
12 O 0.0589 0.0012 0.9745
13 O 0.2370 0.7236 0.5023
14 O 0.4095 0.3547 0.9958
15 O 0.6212 0.7487 0.2174
16 O 0.4267 0.4723 0.1979
17 O 0.3407 0.5749 0.3328
18 O 0.5734 0.0349 0.4856
19 O 0.7136 0.6949 0.0134
20 O 0.9137 0.4002 0.4795
21 Mn 0.8634 0.2732 0.8844
22 Mn 0.3962 0.4268 0.5522
23 Mn 0.2685 0.2669 0.3861
24 Mn 0.8151 0.4090 0.0860
25 Y 0.0861 0.9705 0.5836
26 Y 0.2159 0.7049 0.9249
27 Y 0.5531 0.9875 0.0649
28 Y 0.7270 0.7656 0.4091
```

### The U that matches a hybrid functional

A hybrid functional removes part of the same self-interaction error as a U does, with no parameter for each element. So one way to fix U is to ask at which value r²SCAN+U leaves the same moment on the open shell as HSE06 does. That moment measures how far the shell's electrons are shared with its neighbours. All these runs have the cell of 28 atoms, a 4×2×1 k-mesh and a cutoff of 500 eV, so that they can be compared directly. The U has Dudarev's form, in which it stands for U − J. Every run starts from the orbitals at U = 4 eV, directly or through its neighbours in U, and is restarted if it doesn't settle, sometimes from free atoms. The inputs shown are excerpts, and the cycles shown are the last start's last. HSE06 has PRECFOCK = Fast. In the tables of moments, ion 21 is Mn, ion 22 is Mn, ion 23 is Mn, ion 24 is Mn.

#### r²SCAN+U at U = 0 eV

```
DAV:  11    -0.352762399205E+03   -0.40629E-04   -0.34759E-05  3136   0.786E-02    0.466E-02
DAV:  12    -0.352762409231E+03   -0.10026E-04   -0.21913E-05  2976   0.789E-02
   1 F= -.35276241E+03 E0= -.35276241E+03  d E =-.565497E-16  mag=    20.0000

 magnetization (x)
# of ion       s       p       d       f       tot
   21        0.021   0.025   4.307   0.000   4.354
   22        0.032   0.037   4.212   0.001   4.282
   23        0.024   0.035   4.262   0.001   4.322
   24        0.026   0.026   4.276   0.001   4.329
```

| Spin | Highest filled level (eV) | Lowest empty level (eV) |
| --- | --- | --- |
| 1 | 5.2565 | 7.6327 |
| 2 | 2.9544 | 7.2493 |

The gap is 7.2493 − (5.2565) = 1.9928 eV.

#### r²SCAN+U at U = 2 eV

```
DAV:  11    -0.350276469064E+03   -0.39299E-04   -0.44069E-05  3264   0.735E-02    0.489E-02
DAV:  12    -0.350276471983E+03   -0.29190E-05   -0.19677E-05  3024   0.783E-02
   1 F= -.35027647E+03 E0= -.35027647E+03  d E =-.252530E-17  mag=    20.0000

 magnetization (x)
# of ion       s       p       d       f       tot
   21        0.021   0.025   4.378   0.000   4.424
   22        0.031   0.036   4.298   0.001   4.365
   23        0.024   0.034   4.341   0.001   4.399
   24        0.026   0.026   4.352   0.001   4.404
```

| Spin | Highest filled level (eV) | Lowest empty level (eV) |
| --- | --- | --- |
| 1 | 4.9362 | 7.6063 |
| 2 | 3.0219 | 7.6003 |

The gap is 7.6003 − (4.9362) = 2.6641 eV.

#### r²SCAN+U at U = 4 eV

```
ENCUT = 500
LASPH = True
LMAXMIX = 6
EDIFF = 2.8e-05
ISMEAR = 0
SIGMA = 0.03
ISPIN = 2
LDAU = True
LDAUTYPE = 2
LDAUL = -1 -1 -1 2 -1
LDAUU = 0 0 0 4 0
LDAUJ = 0 0 0 0 0
METAGGA = R2SCAN
ISTART = 0
ICHARG = 2
```

```
DAV:  17    -0.348031491575E+03   -0.41481E-04   -0.54961E-04  5176   0.156E-01    0.699E-02
DAV:  18    -0.348031508189E+03   -0.16614E-04   -0.18777E-04  4216   0.129E-01
   1 F= -.34803151E+03 E0= -.34803151E+03  d E =-.437460E-19  mag=    20.0000

 magnetization (x)
# of ion       s       p       d       f       tot
   21        0.021   0.025   4.435   0.000   4.481
   22        0.030   0.034   4.368   0.001   4.433
   23        0.024   0.033   4.405   0.001   4.462
   24        0.025   0.026   4.414   0.001   4.465
```

| Spin | Highest filled level (eV) | Lowest empty level (eV) |
| --- | --- | --- |
| 1 | 4.6567 | 7.5877 |
| 2 | 3.0779 | 7.7590 |

The gap is 7.5877 − (4.6567) = 2.9310 eV.

#### r²SCAN+U at U = 6 eV

```
DAV:  11    -0.345987411511E+03   -0.18564E-04   -0.38330E-04  4648   0.305E-01    0.608E-02
DAV:  12    -0.345987414048E+03   -0.25370E-05   -0.26498E-05  3072   0.132E-01
   1 F= -.34598741E+03 E0= -.34598741E+03  d E =-.749688E-65  mag=    20.0000

 magnetization (x)
# of ion       s       p       d       f       tot
   21        0.021   0.025   4.483   0.001   4.529
   22        0.029   0.033   4.426   0.001   4.490
   23        0.024   0.032   4.458   0.001   4.514
   24        0.025   0.025   4.466   0.001   4.516
```

| Spin | Highest filled level (eV) | Lowest empty level (eV) |
| --- | --- | --- |
| 1 | 4.4207 | 7.5741 |
| 2 | 3.1266 | 7.8393 |

The gap is 7.5741 − (4.4207) = 3.1534 eV.

#### r²SCAN+U at U = 8 eV

```
DAV:  11    -0.344112908666E+03    0.30296E-05   -0.33396E-04  4504   0.285E-01    0.668E-02
DAV:  12    -0.344112915559E+03   -0.68927E-05   -0.26350E-05  3072   0.120E-01
   1 F= -.34411292E+03 E0= -.34411292E+03  d E =-.443179E-90  mag=    20.0000

 magnetization (x)
# of ion       s       p       d       f       tot
   21        0.021   0.024   4.523   0.001   4.569
   22        0.029   0.032   4.475   0.001   4.537
   23        0.024   0.031   4.502   0.001   4.558
   24        0.024   0.025   4.509   0.001   4.559
```

| Spin | Highest filled level (eV) | Lowest empty level (eV) |
| --- | --- | --- |
| 1 | 4.2261 | 7.5643 |
| 2 | 3.1672 | 7.8850 |

The gap is 7.5643 − (4.2261) = 3.3382 eV.

#### r²SCAN+U at U = 10 eV

```
DAV:  10    -0.342383497170E+03    0.29586E-03   -0.17555E-03  6072   0.355E-01    0.131E-01
DAV:  11    -0.342383500332E+03   -0.31619E-05   -0.18517E-04  4064   0.207E-01
   1 F= -.34238350E+03 E0= -.34238350E+03  d E =-.184548E-25  mag=    20.0000

 magnetization (x)
# of ion       s       p       d       f       tot
   21        0.021   0.024   4.558   0.001   4.603
   22        0.028   0.032   4.517   0.001   4.577
   23        0.023   0.030   4.540   0.001   4.594
   24        0.024   0.025   4.546   0.001   4.595
```

| Spin | Highest filled level (eV) | Lowest empty level (eV) |
| --- | --- | --- |
| 1 | 4.0675 | 7.5570 |
| 2 | 3.1992 | 7.9136 |

The gap is 7.5570 − (4.0675) = 3.4895 eV.

#### HSE06

```
ENCUT = 500
LASPH = True
LMAXMIX = 6
EDIFF = 0.000112
ISMEAR = 0
SIGMA = 0.03
ISPIN = 2
GGA = PE
LHFCALC = True
HFSCREEN = 0.20787
PRECFOCK = Fast
ISTART = 1
ICHARG = 0
```

```
DAV:   4    -0.308255987018E+03    0.54238E-04   -0.73413E-05  2832   0.123E-01    0.882E-02
DAV:   5    -0.308255957919E+03    0.29099E-04   -0.66236E-05  2640   0.122E-01
   1 F= -.30825596E+03 E0= -.30825596E+03  d E =-.858184E-59  mag=    20.0000

 magnetization (x)
# of ion       s       p       d       f       tot
   21        0.016   0.023   4.370   0.000   4.410
   22        0.026   0.034   4.289   0.001   4.350
   23        0.019   0.032   4.332   0.001   4.384
   24        0.021   0.024   4.344   0.001   4.390
```

| Spin | Highest filled level (eV) | Lowest empty level (eV) |
| --- | --- | --- |
| 1 | 4.2976 | 7.9558 |
| 2 | 2.3497 | 7.8063 |

The gap is 7.8063 − (4.2976) = 3.5087 eV.

#### Matching

HSE06's gap is 3.5087 eV, and the scan's gaps run from 1.9928 to 3.4895 eV. No two neighbouring runs with a gap and HSE06's spin state lie on either side of it, so the gap fixes no U.

Mn's mean moment is 4.3338 μB in HSE06, and 4.2642 and 4.3422 at U = 0 and 2 eV. So U = 0 + 2 × (4.3338 − 4.2642) / (4.3422 − 4.2642) = 1.78 eV. Atom by atom the same working gives 1.77, 1.79, 1.77, 1.79, and those that match have a standard deviation of 0.01 eV. The moment changes by 0.0390 μB per eV there, so its last printed digit is worth 0.03 eV. In quadrature these give ± 0.03 eV, which is numerical only.

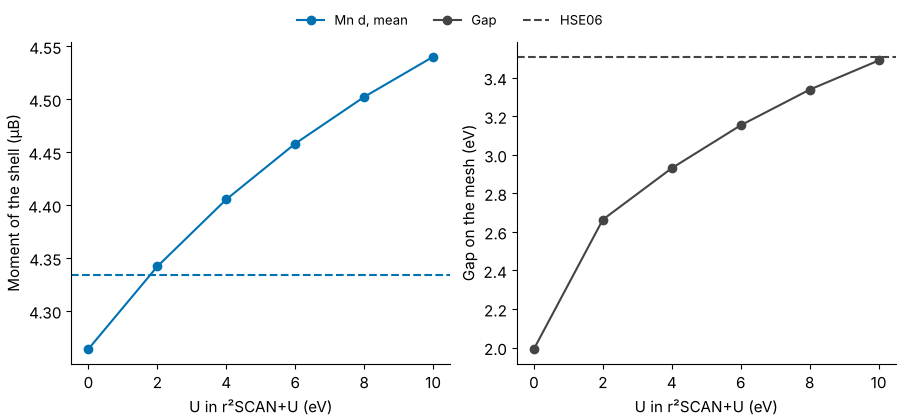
The open shell's moment (left) and the gap (right) in r²SCAN+U against U. The dashed lines are HSE06's values on the same cell and k-mesh.

### Linear response

The exact energy is straight between whole numbers of electrons, and a semilocal functional's is curved. DFT+U assumes that the same should hold for one shell. Linear response measures that curvature. The levels of one atom's shell are lowered by a small amount α, and the shell's electrons N are counted. With the density held the answer is χ₀ = dN/dα, which comes from the orbitals mixing anew, and in a metal also from their refilling. Once the density is self-consistent it is χ, which the electrons' repulsion has made smaller. Then U = 1/χ − 1/χ₀. In VASP the shift is LDAUTYPE = 3, whose LDAUU and LDAUJ lower the two spins' levels. It can't be joined with a U, so the state that answers is plain r²SCAN's. A meta-GGA's potential depends on the kinetic-energy density too, so that is held along with the density. The occupation matrices are held with them, which is why the bare count is read from the table of charges. Only the shifted atom's own answer is inverted, and not the matrix over all sites.

#### Mn (atom 21), in a cell of 28 atoms

The cell is the primitive one, which puts the shifted atom's nearest image 3.58 Å away, and the k-mesh is 5×3×1. The shifted atom is made a species of its own, so these outputs number the ions anew, with it as ion 1. Of the other Mn, ion 26 lies 4.98 Å from it, ion 27 lies 7.37 Å from it, ion 28 lies 3.26 Å from it.

The main lines of the ground state's input and its cycles, both from its last start if it needed several, the shell's occupation matrix for each spin, and the charges and moments:

```
ENCUT = 500
LASPH = True
LMAXMIX = 6
EDIFF = 5.6e-07
ISMEAR = 0
SIGMA = 0.03
ISPIN = 2
METAGGA = R2SCAN
LDAU = True
LDAUTYPE = 3
LDAUL = 2 -1 -1 -1 -1 2
LDAUU = 0 0 0 0 0 0
LDAUJ = 0 0 0 0 0 0
ISTART = 0
ICHARG = 2
```

```
       N       E                     dE             d eps       ncg     rms          rms(c)
DAV:   1     0.426245032725E+04    0.42625E+04   -0.92799E+04  5320   0.183E+03
DAV:   2     0.428592899298E+03   -0.38339E+04   -0.36426E+04  6222   0.912E+02
DAV:   3    -0.313429661496E+03   -0.74202E+03   -0.67277E+03  8264   0.438E+02
DAV:   4    -0.441897197125E+03   -0.12847E+03   -0.12216E+03  8768   0.247E+02
DAV:   5    -0.459019884646E+03   -0.17123E+02   -0.16457E+02  9024   0.765E+01
DAV:   6    -0.462472130904E+03   -0.34522E+01   -0.33076E+01  9072   0.300E+01    0.860E+01
DAV:   7    -0.358557346905E+03    0.10391E+03   -0.10009E+02  7952   0.995E+01    0.577E+01
DAV:   8    -0.353589255606E+03    0.49681E+01   -0.31999E+01  8464   0.341E+01    0.513E+01
DAV:   9    -0.352494475192E+03    0.10948E+01   -0.19430E+01  8424   0.243E+01    0.363E+01
DAV:  10    -0.352741944506E+03   -0.24747E+00   -0.40288E+00  8240   0.273E+01    0.116E+01
DAV:  11    -0.352819614251E+03   -0.77670E-01   -0.96999E-01  8672   0.625E+00    0.276E+00
DAV:  12    -0.352765850286E+03    0.53764E-01   -0.52093E-01  8248   0.968E+00    0.126E+00
DAV:  13    -0.352768987233E+03   -0.31369E-02   -0.65113E-02  8520   0.220E+00    0.784E-01
DAV:  14    -0.352767682486E+03    0.13047E-02   -0.17657E-02  8600   0.165E+00    0.523E-01
DAV:  15    -0.352767884406E+03   -0.20192E-03   -0.58823E-03  8480   0.531E-01    0.353E-01
DAV:  16    -0.352767858700E+03    0.25706E-04   -0.25761E-03  8632   0.659E-01    0.174E-01
DAV:  17    -0.352767821301E+03    0.37399E-04   -0.58386E-04  8384   0.171E-01    0.998E-02
DAV:  18    -0.352767801375E+03    0.19926E-04   -0.16553E-04  8768   0.995E-02    0.508E-02
DAV:  19    -0.352767795460E+03    0.59151E-05   -0.58861E-05  8408   0.499E-02    0.292E-02
DAV:  20    -0.352767781925E+03    0.13535E-04   -0.14581E-05  7344   0.287E-02    0.868E-03
DAV:  21    -0.352767775565E+03    0.63599E-05   -0.56904E-06  5880   0.258E-02    0.568E-03
DAV:  22    -0.352767775173E+03    0.39174E-06   -0.45057E-06  6000   0.147E-02
   1 F= -.35276778E+03 E0= -.35276778E+03  d E =-.145213E-31  mag=    20.0000
```

```
spin component  1
  0.8976 -0.0042 -0.0012  0.0036 -0.0020
 -0.0042  0.9061  0.0011 -0.0073  0.0139
 -0.0012  0.0011  0.9006 -0.0007  0.0024
  0.0036 -0.0073 -0.0007  0.9071 -0.0017
 -0.0020  0.0139  0.0024 -0.0017  0.9109
spin component  2
  0.0313  0.0014 -0.0020  0.0146  0.0011
  0.0014  0.0522 -0.0034 -0.0086  0.0292
 -0.0020 -0.0034  0.0170 -0.0010  0.0022
  0.0146 -0.0086 -0.0010  0.0569 -0.0019
  0.0011  0.0292  0.0022 -0.0019  0.0419
```

```
 total charge
# of ion       s       p       d       f       tot
    1        2.091   6.064   4.699   0.011  12.865
   26        2.113   6.096   4.690   0.014  12.914
   27        2.098   6.070   4.695   0.012  12.874
   28        2.099   6.075   4.701   0.013  12.889

 magnetization (x)
# of ion       s       p       d       f       tot
    1        0.021   0.025   4.307   0.000   4.353
   26        0.032   0.037   4.212   0.001   4.281
   27        0.024   0.035   4.262   0.001   4.322
   28        0.026   0.026   4.276   0.000   4.329
```

The two traces add to 4.5223 + 0.1993 = 4.7216 d electrons. The table of charges is a slightly different projection, and has 4.699. A run with the density held has this input, and a self-consistent one ICHARG = 1 in place of 11:

```
ENCUT = 500
LASPH = True
LMAXMIX = 6
EDIFF = 5.6e-07
ISMEAR = 0
SIGMA = 0.03
ISPIN = 2
METAGGA = R2SCAN
LDAU = True
LDAUTYPE = 3
LDAUL = 2 -1 -1 -1 -1 2
LDAUU = 0.4 0.0 0.0 0.0 0.0 0.0
LDAUJ = 0.4 0.0 0.0 0.0 0.0 0.0
ISTART = 1
ICHARG = 11
```

With the density held, and LDAUU = 0 and LDAUJ = 0, which should give back the ground state:

```
DAV:   5    -0.352767774144E+03   -0.15400E-07   -0.15529E-07  3688   0.545E-03
DAV:   6    -0.352767774157E+03   -0.13166E-07   -0.12808E-07  3616   0.530E-03
   1 F= -.35276777E+03 E0= -.35276777E+03  d E =-.718263E-24  mag=    20.0000

 total charge
# of ion       s       p       d       f       tot
    1        2.091   6.064   4.699   0.011  12.865
   26        2.113   6.096   4.690   0.014  12.914
   27        2.098   6.070   4.695   0.012  12.874
   28        2.099   6.075   4.701   0.013  12.889

 magnetization (x)
# of ion       s       p       d       f       tot
    1        0.021   0.025   4.307   0.000   4.353
   26        0.032   0.037   4.212   0.001   4.281
   27        0.024   0.035   4.262   0.001   4.322
   28        0.026   0.026   4.276   0.000   4.329
```

With the density held, and LDAUU = 0.4 and LDAUJ = 0.4:

```
DAV:   5    -0.354663656701E+03   -0.47714E-06   -0.47708E-06  4288   0.163E-02
DAV:   6    -0.354663656794E+03   -0.93285E-07   -0.93246E-07  3904   0.106E-02
   1 F= -.35466366E+03 E0= -.35466366E+03  d E =-.299856E-25  mag=    20.0000

 total charge
# of ion       s       p       d       f       tot
    1        2.091   6.064   4.735   0.011  12.901
   26        2.113   6.096   4.690   0.014  12.913
   27        2.098   6.070   4.695   0.012  12.874
   28        2.099   6.075   4.701   0.013  12.888

 magnetization (x)
# of ion       s       p       d       f       tot
    1        0.021   0.025   4.311   0.000   4.358
   26        0.032   0.037   4.212   0.001   4.281
   27        0.024   0.035   4.262   0.001   4.322
   28        0.026   0.026   4.276   0.000   4.329
```

With the density held, and LDAUU = -0.4 and LDAUJ = -0.4:

```
DAV:   5    -0.350886431865E+03   -0.63939E-06   -0.63943E-06  4312   0.177E-02
DAV:   6    -0.350886431980E+03   -0.11494E-06   -0.11475E-06  3904   0.115E-02
   1 F= -.35088643E+03 E0= -.35088643E+03  d E =-.142019E-19  mag=    20.0000

 total charge
# of ion       s       p       d       f       tot
    1        2.091   6.065   4.662   0.011  12.830
   26        2.113   6.096   4.690   0.014  12.914
   27        2.098   6.070   4.695   0.012  12.874
   28        2.099   6.075   4.702   0.013  12.889

 magnetization (x)
# of ion       s       p       d       f       tot
    1        0.021   0.025   4.299   0.000   4.346
   26        0.032   0.037   4.212   0.001   4.281
   27        0.024   0.035   4.262   0.001   4.322
   28        0.026   0.027   4.276   0.000   4.329
```

Self-consistent, with LDAUU = 0.4 and LDAUJ = 0.4:

```
DAV:  11    -0.354660212792E+03   -0.12122E-05   -0.40216E-07  3872   0.715E-03    0.707E-04
DAV:  12    -0.354660213302E+03   -0.50995E-06   -0.25853E-07  3472   0.819E-03
   1 F= -.35466021E+03 E0= -.35466021E+03  d E =-.239189E-19  mag=    20.0000

spin component  1
  0.8999 -0.0040 -0.0011  0.0037 -0.0019
 -0.0040  0.9084  0.0011 -0.0071  0.0138
 -0.0011  0.0011  0.9025 -0.0007  0.0023
  0.0037 -0.0071 -0.0007  0.9092 -0.0017
 -0.0019  0.0138  0.0023 -0.0017  0.9129
spin component  2
  0.0328  0.0016 -0.0021  0.0153  0.0012
  0.0016  0.0545 -0.0036 -0.0089  0.0303
 -0.0021 -0.0036  0.0178 -0.0011  0.0024
  0.0153 -0.0089 -0.0011  0.0596 -0.0019
  0.0012  0.0303  0.0024 -0.0019  0.0435
```

The traces are 4.5329 + 0.2082 = 4.7411.

Self-consistent, with LDAUU = -0.4 and LDAUJ = -0.4:

```
DAV:  11    -0.350883131009E+03    0.85049E-06   -0.28143E-07  3568   0.753E-03    0.678E-04
DAV:  12    -0.350883130720E+03    0.28880E-06   -0.23224E-07  3448   0.740E-03
   1 F= -.35088313E+03 E0= -.35088313E+03  d E =-.166343E-16  mag=    20.0000

spin component  1
  0.8952 -0.0044 -0.0012  0.0036 -0.0020
 -0.0044  0.9036  0.0012 -0.0075  0.0140
 -0.0012  0.0012  0.8986 -0.0007  0.0025
  0.0036 -0.0075 -0.0007  0.9048 -0.0017
 -0.0020  0.0140  0.0025 -0.0017  0.9088
spin component  2
  0.0299  0.0013 -0.0019  0.0139  0.0011
  0.0013  0.0500 -0.0033 -0.0082  0.0281
 -0.0019 -0.0033  0.0163 -0.0010  0.0021
  0.0139 -0.0082 -0.0010  0.0544 -0.0018
  0.0011  0.0281  0.0021 -0.0018  0.0403
```

The traces are 4.5110 + 0.1909 = 4.7019.

With the density held, and LDAUU = 0.2 and LDAUJ = 0.2:

```
DAV:   5    -0.353713898807E+03   -0.10374E-06   -0.10359E-06  3928   0.133E-02
DAV:   6    -0.353713898868E+03   -0.60656E-07   -0.60676E-07  3864   0.851E-03
   1 F= -.35371390E+03 E0= -.35371390E+03  d E =-.117708E-24  mag=    20.0000

 total charge
# of ion       s       p       d       f       tot
    1        2.091   6.064   4.717   0.011  12.883
   26        2.113   6.096   4.690   0.014  12.913
   27        2.098   6.070   4.695   0.012  12.874
   28        2.099   6.075   4.701   0.013  12.889

 magnetization (x)
# of ion       s       p       d       f       tot
    1        0.021   0.025   4.309   0.000   4.356
   26        0.032   0.037   4.212   0.001   4.281
   27        0.024   0.035   4.262   0.001   4.322
   28        0.026   0.026   4.276   0.000   4.329
```

With the density held, and LDAUU = -0.2 and LDAUJ = -0.2:

```
DAV:   5    -0.351825280419E+03   -0.10858E-06   -0.10842E-06  3912   0.134E-02
DAV:   6    -0.351825280484E+03   -0.65622E-07   -0.65800E-07  3856   0.896E-03
   1 F= -.35182528E+03 E0= -.35182528E+03  d E =-.162189E-22  mag=    20.0000

 total charge
# of ion       s       p       d       f       tot
    1        2.091   6.064   4.681   0.011  12.848
   26        2.113   6.096   4.690   0.014  12.914
   27        2.098   6.070   4.695   0.012  12.874
   28        2.099   6.075   4.702   0.013  12.889

 magnetization (x)
# of ion       s       p       d       f       tot
    1        0.021   0.025   4.303   0.000   4.350
   26        0.032   0.037   4.212   0.001   4.281
   27        0.024   0.035   4.262   0.001   4.322
   28        0.026   0.026   4.276   0.000   4.329
```

Self-consistent, with LDAUU = 0.2 and LDAUJ = 0.2:

```
DAV:   9    -0.353713016564E+03   -0.14630E-06   -0.21318E-07  3736   0.733E-03    0.116E-03
DAV:  10    -0.353713017094E+03   -0.53027E-06   -0.18541E-07  3640   0.770E-03
   1 F= -.35371302E+03 E0= -.35371302E+03  d E =-.163765E-20  mag=    20.0000

spin component  1
  0.8988 -0.0041 -0.0011  0.0037 -0.0019
 -0.0041  0.9072  0.0011 -0.0072  0.0139
 -0.0011  0.0011  0.9016 -0.0007  0.0023
  0.0037 -0.0072 -0.0007  0.9082 -0.0017
 -0.0019  0.0139  0.0023 -0.0017  0.9119
spin component  2
  0.0320  0.0015 -0.0021  0.0149  0.0012
  0.0015  0.0533 -0.0035 -0.0087  0.0297
 -0.0021 -0.0035  0.0174 -0.0011  0.0023
  0.0149 -0.0087 -0.0011  0.0582 -0.0019
  0.0012  0.0297  0.0023 -0.0019  0.0427
```

The traces are 4.5277 + 0.2036 = 4.7313.

Self-consistent, with LDAUU = -0.2 and LDAUJ = -0.2:

```
DAV:  11    -0.351824478361E+03    0.60321E-06   -0.17662E-07  3520   0.428E-03    0.432E-04
DAV:  12    -0.351824478296E+03    0.64774E-07   -0.99866E-08  3440   0.528E-03
   1 F= -.35182448E+03 E0= -.35182448E+03  d E =-.170126E-17  mag=    20.0000

spin component  1
  0.8964 -0.0043 -0.0012  0.0036 -0.0020
 -0.0043  0.9049  0.0011 -0.0074  0.0140
 -0.0012  0.0011  0.8996 -0.0007  0.0025
  0.0036 -0.0074 -0.0007  0.9060 -0.0017
 -0.0020  0.0140  0.0025 -0.0017  0.9099
spin component  2
  0.0306  0.0014 -0.0020  0.0142  0.0011
  0.0014  0.0511 -0.0034 -0.0084  0.0286
 -0.0020 -0.0034  0.0167 -0.0010  0.0021
  0.0142 -0.0084 -0.0010  0.0556 -0.0018
  0.0011  0.0286  0.0021 -0.0018  0.0411
```

The traces are 4.5168 + 0.1951 = 4.7119.

With the density held, and LDAUU = 0.4 and LDAUJ = -0.4:

```
DAV:   5    -0.354504001612E+03   -0.49148E-06   -0.49133E-06  4288   0.172E-02
DAV:   6    -0.354504001717E+03   -0.10568E-06   -0.10551E-06  3904   0.111E-02
   1 F= -.35450400E+03 E0= -.35450400E+03  d E =-.187825E-26  mag=    20.0000

 total charge
# of ion       s       p       d       f       tot
    1        2.091   6.064   4.705   0.011  12.871
   26        2.113   6.096   4.690   0.014  12.914
   27        2.098   6.070   4.695   0.012  12.874
   28        2.099   6.075   4.701   0.013  12.889

 magnetization (x)
# of ion       s       p       d       f       tot
    1        0.021   0.025   4.341   0.000   4.387
   26        0.032   0.037   4.212   0.001   4.281
   27        0.024   0.035   4.262   0.001   4.322
   28        0.026   0.026   4.276   0.000   4.329
```

With the density held, and LDAUU = -0.4 and LDAUJ = 0.4:

```
DAV:   5    -0.351046086954E+03   -0.62506E-06   -0.62519E-06  4312   0.169E-02
DAV:   6    -0.351046087057E+03   -0.10255E-06   -0.10249E-06  3904   0.110E-02
   1 F= -.35104609E+03 E0= -.35104609E+03  d E =-.143341E-18  mag=    20.0000

 total charge
# of ion       s       p       d       f       tot
    1        2.091   6.064   4.693   0.011  12.859
   26        2.113   6.096   4.690   0.014  12.914
   27        2.098   6.070   4.695   0.012  12.874
   28        2.099   6.075   4.701   0.013  12.889

 magnetization (x)
# of ion       s       p       d       f       tot
    1        0.021   0.026   4.269   0.000   4.316
   26        0.032   0.037   4.213   0.001   4.282
   27        0.024   0.035   4.262   0.001   4.322
   28        0.026   0.027   4.276   0.001   4.330
```

Self-consistent, with LDAUU = 0.4 and LDAUJ = -0.4:

```
DAV:   9    -0.354504238117E+03    0.10379E-05   -0.79457E-07  4328   0.127E-02    0.146E-03
DAV:  10    -0.354504237865E+03    0.25164E-06   -0.48819E-07  4072   0.663E-03
   1 F= -.35450424E+03 E0= -.35450424E+03  d E =-.399315E-22  mag=    20.0000

spin component  1
  0.9017 -0.0039 -0.0011  0.0038 -0.0019
 -0.0039  0.9102  0.0010 -0.0070  0.0139
 -0.0011  0.0010  0.9039 -0.0006  0.0023
  0.0038 -0.0070 -0.0006  0.9111 -0.0017
 -0.0019  0.0139  0.0023 -0.0017  0.9145
spin component  2
  0.0284  0.0013 -0.0018  0.0133  0.0010
  0.0013  0.0479 -0.0031 -0.0079  0.0271
 -0.0018 -0.0031  0.0156 -0.0010  0.0019
  0.0133 -0.0079 -0.0010  0.0519 -0.0018
  0.0010  0.0271  0.0019 -0.0018  0.0388
```

The traces are 4.5414 + 0.1826 = 4.7240.

Self-consistent, with LDAUU = -0.4 and LDAUJ = 0.4:

```
DAV:  10    -0.351046455474E+03   -0.66817E-06   -0.34763E-07  3984   0.792E-03    0.138E-03
DAV:  11    -0.351046456005E+03   -0.53156E-06   -0.24943E-07  3712   0.702E-03
   1 F= -.35104646E+03 E0= -.35104646E+03  d E =-.551005E-15  mag=    20.0000

spin component  1
  0.8931 -0.0045 -0.0012  0.0034 -0.0021
 -0.0045  0.9015  0.0012 -0.0076  0.0138
 -0.0012  0.0012  0.8970 -0.0007  0.0025
  0.0034 -0.0076 -0.0007  0.9026 -0.0017
 -0.0021  0.0138  0.0025 -0.0017  0.9069
spin component  2
  0.0346  0.0017 -0.0022  0.0161  0.0013
  0.0017  0.0571 -0.0038 -0.0093  0.0315
 -0.0022 -0.0038  0.0187 -0.0011  0.0026
  0.0161 -0.0093 -0.0011  0.0627 -0.0020
  0.0013  0.0315  0.0026 -0.0020  0.0454
```

The traces are 4.5011 + 0.2185 = 4.7196.

For shifts of ±0.4 eV, χ₀ = (4.735 − 4.662) / 0.8 = 0.09125 and χ = (4.7411 − 4.7019) / 0.8 = 0.04900 electrons per eV. So U = 1/χ − 1/χ₀ = 20.41 − 10.96 = 9.45 eV, which the rounding of the printed numbers leaves uncertain by 0.09.

The energy falls by Nα + χα²/2, so the last cycles' energies give the same quantities by another road: χ₀ = (2 × (-352.7677742) − (-354.6636568) − (-350.8864320)) / 0.4² = 0.09088, and χ = (2 × (-352.7677752) − (-354.6602133) − (-350.8831307)) / 0.4² = 0.04871. From these U = 9.53 eV.

For shifts of ±0.2 eV, χ₀ = (4.717 − 4.681) / 0.4 = 0.09000 and χ = (4.7313 − 4.7119) / 0.4 = 0.04850 electrons per eV. So U = 1/χ − 1/χ₀ = 20.62 − 11.11 = 9.51 eV, which the rounding of the printed numbers leaves uncertain by 0.19.

The energy falls by Nα + χα²/2, so the last cycles' energies give the same quantities by another road: χ₀ = (2 × (-352.7677742) − (-353.7138989) − (-351.8252805)) / 0.2² = 0.09078, and χ = (2 × (-352.7677752) − (-353.7130171) − (-351.8244783)) / 0.2² = 0.04863. From these U = 9.55 eV.

For Hund's J the two spins are counted apart. With the density held they are half the sum and half the difference of the charge and the moment.

| Run | Lowering of ↑ (eV) | Of ↓ (eV) | ↑ electrons | ↓ electrons |
| --- | --- | --- | --- | --- |
| bare | 0.4 | 0.4 | 4.5230 | 0.2120 |
| bare | -0.4 | -0.4 | 4.4805 | 0.1815 |
| bare | 0.4 | -0.4 | 4.5230 | 0.1820 |
| bare | -0.4 | 0.4 | 4.4810 | 0.2120 |
| screened | 0.4 | 0.4 | 4.5329 | 0.2082 |
| screened | -0.4 | -0.4 | 4.5110 | 0.1909 |
| screened | 0.4 | -0.4 | 4.5414 | 0.1826 |
| screened | -0.4 | 0.4 | 4.5011 | 0.2185 |

Half the sum of the two kinds of shift's slopes is the answer to ↑ alone, and half their difference that to ↓ alone. With a row for each spin that answers and a column for each that is shifted, χ₀ = [[0.0528, 0.0003], [0.0003, 0.0378]] and χ = [[0.0389, -0.0115], [-0.0116, 0.0332]]. Then f = χ⁻¹ − χ₀⁻¹ = [[9.76, 10.08], [10.19, 7.10]] eV, and J = (f↑↓ + f↓↑ − f↑↑ − f↓↓) / 4 = 0.85 eV. With no numerical error f↑↓ and f↓↑ would be equal. That formula weighs the two spins equally. Under opposite shifts they really change by a = 0.0504 and b = -0.0449 per eV, and with those weights J = −((f↑↑ − f↓↑)a + (f↑↓ − f↓↓)b) / (2(a − b)) = 0.82 eV. The latter is the one quoted, and moving the printed numbers at random by their rounding moves it by 0.070 eV.

#### Mn (atom 21), in a cell of 56 atoms

The cell is the primitive one repeated 2×1×1, which puts the shifted atom's nearest image 6.88 Å away, and the k-mesh is 3×3×1. The shifted atom is made a species of its own, so these outputs number the ions anew, with it as ion 1. Of the other Mn, ion 50 lies 4.98 Å from it, ion 51 lies 7.56 Å from it, ion 52 lies 3.26 Å from it, ion 53 lies 3.58 Å from it, ion 54 lies 5.15 Å from it, ion 55 lies 7.37 Å from it, ion 56 lies 4.73 Å from it.

The main lines of the ground state's input and its cycles, both from its last start if it needed several, the shell's occupation matrix for each spin, and the charges and moments:

```
ENCUT = 500
LASPH = True
LMAXMIX = 6
EDIFF = 1.12e-06
ISMEAR = 0
SIGMA = 0.03
ISPIN = 2
METAGGA = R2SCAN
LDAU = True
LDAUTYPE = 3
LDAUL = 2 -1 -1 -1 -1 2
LDAUU = 0 0 0 0 0 0
LDAUJ = 0 0 0 0 0 0
ISTART = 0
ICHARG = 2
```

```
       N       E                     dE             d eps       ncg     rms          rms(c)
DAV:   1     0.916184855400E+04    0.91618E+04   -0.17847E+05  6400   0.183E+03
DAV:   2     0.110588933605E+04   -0.80560E+04   -0.76522E+04  7224   0.895E+02
DAV:   3    -0.504902435840E+03   -0.16108E+04   -0.14497E+04  9968   0.458E+02
DAV:   4    -0.851567265128E+03   -0.34666E+03   -0.32276E+03 10712   0.330E+02
DAV:   5    -0.910951529872E+03   -0.59384E+02   -0.56638E+02 10864   0.173E+02
DAV:   6    -0.923339456879E+03   -0.12388E+02   -0.11894E+02 11320   0.457E+01    0.121E+02
DAV:   7    -0.716901971510E+03    0.20644E+03   -0.18508E+02  9992   0.994E+01    0.816E+01
DAV:   8    -0.706801988102E+03    0.10100E+02   -0.69363E+01 10656   0.353E+01    0.725E+01
DAV:   9    -0.704886944190E+03    0.19150E+01   -0.38339E+01 10712   0.246E+01    0.515E+01
DAV:  10    -0.705447770138E+03   -0.56083E+00   -0.87102E+00  9992   0.297E+01    0.164E+01
DAV:  11    -0.705638597233E+03   -0.19083E+00   -0.23295E+00 10776   0.730E+00    0.397E+00
DAV:  12    -0.705528670878E+03    0.10993E+00   -0.11116E+00 10552   0.928E+00    0.186E+00
DAV:  13    -0.705537572578E+03   -0.89017E-02   -0.16031E-01 10632   0.213E+00    0.117E+00
DAV:  14    -0.705536493398E+03    0.10792E-02   -0.41250E-02 10800   0.137E+00    0.791E-01
DAV:  15    -0.705536933674E+03   -0.44028E-03   -0.16082E-02 10880   0.666E-01    0.538E-01
DAV:  16    -0.705536942213E+03   -0.85389E-05   -0.62998E-03 10544   0.738E-01    0.258E-01
DAV:  17    -0.705536892428E+03    0.49785E-04   -0.16945E-03 10536   0.239E-01    0.147E-01
DAV:  18    -0.705536877695E+03    0.14733E-04   -0.40043E-04 10984   0.968E-02    0.955E-02
DAV:  19    -0.705536841788E+03    0.35906E-04   -0.15719E-04 10776   0.624E-02    0.407E-02
DAV:  20    -0.705536829409E+03    0.12379E-04   -0.45442E-05  9856   0.298E-02    0.152E-02
DAV:  21    -0.705536809375E+03    0.20034E-04   -0.15002E-05  8160   0.284E-02    0.104E-02
DAV:  22    -0.705536807258E+03    0.21178E-05   -0.58916E-06  6000   0.150E-02    0.659E-03
DAV:  23    -0.705536805386E+03    0.18711E-05   -0.15190E-06  5120   0.153E-02    0.268E-03
DAV:  24    -0.705536804025E+03    0.13612E-05   -0.16865E-06  5120   0.107E-02    0.244E-03
DAV:  25    -0.705536804648E+03   -0.62308E-06   -0.85558E-07  5000   0.119E-02
   1 F= -.70553680E+03 E0= -.70553680E+03  d E =-.684714E-39  mag=    40.0000
```

```
spin component  1
  0.8976 -0.0042 -0.0012  0.0036 -0.0020
 -0.0042  0.9061  0.0011 -0.0073  0.0139
 -0.0012  0.0011  0.9006 -0.0007  0.0024
  0.0036 -0.0073 -0.0007  0.9071 -0.0017
 -0.0020  0.0139  0.0024 -0.0017  0.9109
spin component  2
  0.0313  0.0014 -0.0020  0.0146  0.0011
  0.0014  0.0522 -0.0034 -0.0086  0.0292
 -0.0020 -0.0034  0.0170 -0.0010  0.0022
  0.0146 -0.0086 -0.0010  0.0569 -0.0019
  0.0011  0.0292  0.0022 -0.0019  0.0419
```

```
 total charge
# of ion       s       p       d       f       tot
    1        2.091   6.064   4.699   0.011  12.865
   50        2.113   6.096   4.690   0.014  12.914
   51        2.098   6.070   4.695   0.012  12.874
   52        2.099   6.075   4.701   0.013  12.889
   53        2.091   6.064   4.699   0.011  12.865
   54        2.113   6.096   4.690   0.014  12.914
   55        2.098   6.070   4.695   0.012  12.874
   56        2.099   6.075   4.701   0.013  12.889

 magnetization (x)
# of ion       s       p       d       f       tot
    1        0.021   0.025   4.307   0.000   4.354
   50        0.032   0.037   4.212   0.001   4.281
   51        0.024   0.035   4.262   0.001   4.322
   52        0.026   0.026   4.276   0.000   4.329
   53        0.021   0.025   4.307   0.000   4.354
   54        0.032   0.037   4.212   0.001   4.281
   55        0.024   0.035   4.262   0.001   4.322
   56        0.026   0.026   4.276   0.000   4.329
```

The two traces add to 4.5223 + 0.1993 = 4.7216 d electrons. The table of charges is a slightly different projection, and has 4.699. A run with the density held has this input, and a self-consistent one ICHARG = 1 in place of 11:

```
ENCUT = 500
LASPH = True
LMAXMIX = 6
EDIFF = 1.12e-06
ISMEAR = 0
SIGMA = 0.03
ISPIN = 2
METAGGA = R2SCAN
LDAU = True
LDAUTYPE = 3
LDAUL = 2 -1 -1 -1 -1 2
LDAUU = 0.4 0.0 0.0 0.0 0.0 0.0
LDAUJ = 0.4 0.0 0.0 0.0 0.0 0.0
ISTART = 1
ICHARG = 11
```

With the density held, and LDAUU = 0 and LDAUJ = 0, which should give back the ground state:

```
DAV:   5    -0.705536805404E+03   -0.48065E-07   -0.48064E-07  4376   0.560E-03
DAV:   6    -0.705536805444E+03   -0.40702E-07   -0.40737E-07  4328   0.745E-03
   1 F= -.70553681E+03 E0= -.70553681E+03  d E =-.773467E-23  mag=    40.0000

 total charge
# of ion       s       p       d       f       tot
    1        2.091   6.064   4.699   0.011  12.865
   50        2.113   6.096   4.690   0.014  12.914
   51        2.098   6.070   4.695   0.012  12.874
   52        2.099   6.075   4.701   0.013  12.889
   53        2.091   6.064   4.699   0.011  12.865
   54        2.113   6.096   4.690   0.014  12.914
   55        2.098   6.070   4.695   0.012  12.874
   56        2.099   6.075   4.701   0.013  12.889

 magnetization (x)
# of ion       s       p       d       f       tot
    1        0.021   0.025   4.307   0.000   4.354
   50        0.032   0.037   4.212   0.001   4.281
   51        0.024   0.035   4.262   0.001   4.322
   52        0.026   0.026   4.276   0.000   4.329
   53        0.021   0.025   4.307   0.000   4.354
   54        0.032   0.037   4.212   0.001   4.281
   55        0.024   0.035   4.262   0.001   4.322
   56        0.026   0.026   4.276   0.000   4.329
```

With the density held, and LDAUU = 0.4 and LDAUJ = 0.4:

```
DAV:   5    -0.707432721710E+03   -0.20780E-06   -0.20788E-06  4952   0.129E-02
DAV:   6    -0.707432721856E+03   -0.14663E-06   -0.14613E-06  4904   0.101E-02
   1 F= -.70743272E+03 E0= -.70743272E+03  d E =-.102183E-23  mag=    40.0000

 total charge
# of ion       s       p       d       f       tot
    1        2.091   6.064   4.735   0.011  12.901
   50        2.113   6.096   4.690   0.014  12.913
   51        2.098   6.070   4.695   0.012  12.874
   52        2.099   6.075   4.701   0.013  12.889
   53        2.091   6.064   4.699   0.011  12.865
   54        2.113   6.096   4.690   0.014  12.913
   55        2.098   6.070   4.695   0.012  12.874
   56        2.099   6.075   4.701   0.013  12.889

 magnetization (x)
# of ion       s       p       d       f       tot
    1        0.021   0.025   4.311   0.000   4.358
   50        0.032   0.037   4.212   0.001   4.281
   51        0.024   0.035   4.262   0.001   4.322
   52        0.026   0.026   4.276   0.000   4.329
   53        0.021   0.025   4.307   0.000   4.353
   54        0.032   0.037   4.212   0.001   4.281
   55        0.024   0.035   4.262   0.001   4.322
   56        0.026   0.026   4.276   0.000   4.329
```

With the density held, and LDAUU = -0.4 and LDAUJ = -0.4:

```
DAV:   5    -0.703655509031E+03   -0.25814E-06   -0.25830E-06  4952   0.133E-02
DAV:   6    -0.703655509202E+03   -0.17112E-06   -0.17058E-06  4832   0.109E-02
   1 F= -.70365551E+03 E0= -.70365551E+03  d E =-.111840E-20  mag=    40.0000

 total charge
# of ion       s       p       d       f       tot
    1        2.091   6.065   4.662   0.011  12.829
   50        2.113   6.096   4.690   0.014  12.914
   51        2.098   6.070   4.695   0.012  12.874
   52        2.099   6.075   4.702   0.013  12.889
   53        2.091   6.064   4.699   0.011  12.866
   54        2.113   6.096   4.690   0.014  12.914
   55        2.098   6.070   4.695   0.012  12.874
   56        2.099   6.075   4.702   0.013  12.889

 magnetization (x)
# of ion       s       p       d       f       tot
    1        0.021   0.025   4.299   0.000   4.346
   50        0.032   0.037   4.212   0.001   4.281
   51        0.024   0.035   4.262   0.001   4.322
   52        0.026   0.026   4.276   0.001   4.329
   53        0.021   0.025   4.307   0.000   4.354
   54        0.032   0.037   4.212   0.001   4.281
   55        0.024   0.035   4.262   0.001   4.322
   56        0.026   0.026   4.276   0.000   4.329
```

Self-consistent, with LDAUU = 0.4 and LDAUJ = 0.4:

```
DAV:   9    -0.707429232787E+03   -0.15789E-05   -0.14212E-06  5472   0.145E-02    0.301E-03
DAV:  10    -0.707429231969E+03    0.81760E-06   -0.40776E-07  4656   0.113E-02
   1 F= -.70742923E+03 E0= -.70742923E+03  d E =-.525781E-20  mag=    40.0000

spin component  1
  0.8999 -0.0040 -0.0011  0.0037 -0.0019
 -0.0040  0.9084  0.0011 -0.0071  0.0139
 -0.0011  0.0011  0.9025 -0.0006  0.0023
  0.0037 -0.0071 -0.0006  0.9092 -0.0017
 -0.0019  0.0139  0.0023 -0.0017  0.9128
spin component  2
  0.0328  0.0015 -0.0021  0.0152  0.0012
  0.0015  0.0545 -0.0036 -0.0089  0.0303
 -0.0021 -0.0036  0.0178 -0.0011  0.0024
  0.0152 -0.0089 -0.0011  0.0595 -0.0019
  0.0012  0.0303  0.0024 -0.0019  0.0435
```

The traces are 4.5328 + 0.2081 = 4.7409.

Self-consistent, with LDAUU = -0.4 and LDAUJ = -0.4:

```
DAV:  10    -0.703652160854E+03    0.14875E-05   -0.44697E-07  4472   0.610E-03    0.888E-04
DAV:  11    -0.703652160144E+03    0.70986E-06   -0.29165E-07  4304   0.672E-03
   1 F= -.70365216E+03 E0= -.70365216E+03  d E =-.733498E-18  mag=    40.0000

spin component  1
  0.8952 -0.0044 -0.0012  0.0036 -0.0020
 -0.0044  0.9036  0.0012 -0.0075  0.0140
 -0.0012  0.0012  0.8987 -0.0007  0.0025
  0.0036 -0.0075 -0.0007  0.9048 -0.0017
 -0.0020  0.0140  0.0025 -0.0017  0.9088
spin component  2
  0.0299  0.0013 -0.0019  0.0139  0.0011
  0.0013  0.0500 -0.0033 -0.0082  0.0281
 -0.0019 -0.0033  0.0163 -0.0010  0.0021
  0.0139 -0.0082 -0.0010  0.0544 -0.0018
  0.0011  0.0281  0.0021 -0.0018  0.0403
```

The traces are 4.5111 + 0.1909 = 4.7020.

With the density held, and LDAUU = 0.4 and LDAUJ = -0.4:

```
DAV:   5    -0.707273071898E+03   -0.22149E-06   -0.22154E-06  4928   0.133E-02
DAV:   6    -0.707273072054E+03   -0.15600E-06   -0.15575E-06  4832   0.105E-02
   1 F= -.70727307E+03 E0= -.70727307E+03  d E =-.403869E-24  mag=    40.0000

 total charge
# of ion       s       p       d       f       tot
    1        2.091   6.064   4.705   0.011  12.871
   50        2.113   6.096   4.690   0.014  12.914
   51        2.098   6.070   4.695   0.012  12.874
   52        2.099   6.075   4.701   0.013  12.889
   53        2.091   6.064   4.699   0.011  12.865
   54        2.113   6.096   4.690   0.014  12.914
   55        2.098   6.070   4.695   0.012  12.874
   56        2.099   6.075   4.702   0.013  12.889

 magnetization (x)
# of ion       s       p       d       f       tot
    1        0.021   0.025   4.341   0.000   4.388
   50        0.032   0.037   4.212   0.001   4.281
   51        0.024   0.035   4.262   0.001   4.322
   52        0.026   0.026   4.276   0.000   4.329
   53        0.021   0.025   4.307   0.000   4.353
   54        0.032   0.037   4.212   0.001   4.281
   55        0.024   0.035   4.262   0.001   4.322
   56        0.026   0.026   4.276   0.000   4.329
```

With the density held, and LDAUU = -0.4 and LDAUJ = 0.4:

```
DAV:   5    -0.703815158843E+03   -0.24498E-06   -0.24464E-06  4976   0.130E-02
DAV:   6    -0.703815159005E+03   -0.16115E-06   -0.16096E-06  4904   0.105E-02
   1 F= -.70381516E+03 E0= -.70381516E+03  d E =-.262387E-20  mag=    40.0000

 total charge
# of ion       s       p       d       f       tot
    1        2.091   6.064   4.693   0.011  12.859
   50        2.113   6.096   4.690   0.014  12.914
   51        2.098   6.070   4.695   0.012  12.874
   52        2.099   6.075   4.702   0.013  12.889
   53        2.091   6.064   4.699   0.011  12.865
   54        2.113   6.096   4.690   0.014  12.914
   55        2.098   6.070   4.695   0.012  12.874
   56        2.099   6.075   4.701   0.013  12.889

 magnetization (x)
# of ion       s       p       d       f       tot
    1        0.021   0.026   4.268   0.000   4.316
   50        0.032   0.037   4.212   0.001   4.282
   51        0.024   0.035   4.262   0.001   4.322
   52        0.026   0.026   4.276   0.001   4.329
   53        0.021   0.025   4.307   0.000   4.354
   54        0.032   0.037   4.212   0.001   4.282
   55        0.024   0.035   4.262   0.001   4.322
   56        0.026   0.027   4.276   0.001   4.329
```

Self-consistent, with LDAUU = 0.4 and LDAUJ = -0.4:

```
DAV:   9    -0.707273304867E+03    0.19474E-05   -0.74371E-07  5184   0.109E-02    0.122E-03
DAV:  10    -0.707273304007E+03    0.86084E-06   -0.56714E-07  4848   0.691E-03
   1 F= -.70727330E+03 E0= -.70727330E+03  d E =-.203002E-20  mag=    40.0000

spin component  1
  0.9017 -0.0039 -0.0011  0.0038 -0.0019
 -0.0039  0.9102  0.0010 -0.0070  0.0139
 -0.0011  0.0010  0.9039 -0.0006  0.0023
  0.0038 -0.0070 -0.0006  0.9111 -0.0017
 -0.0019  0.0139  0.0023 -0.0017  0.9145
spin component  2
  0.0284  0.0013 -0.0018  0.0133  0.0010
  0.0013  0.0479 -0.0031 -0.0079  0.0271
 -0.0018 -0.0031  0.0156 -0.0010  0.0019
  0.0133 -0.0079 -0.0010  0.0518 -0.0018
  0.0010  0.0271  0.0019 -0.0018  0.0388
```

The traces are 4.5414 + 0.1825 = 4.7239.

Self-consistent, with LDAUU = -0.4 and LDAUJ = 0.4:

```
DAV:  10    -0.703815515927E+03   -0.11255E-05   -0.48369E-07  4880   0.707E-03    0.898E-04
DAV:  11    -0.703815516141E+03   -0.21420E-06   -0.34760E-07  4424   0.555E-03
   1 F= -.70381552E+03 E0= -.70381552E+03  d E =-.813482E-17  mag=    40.0000

spin component  1
  0.8931 -0.0045 -0.0012  0.0034 -0.0021
 -0.0045  0.9015  0.0012 -0.0075  0.0138
 -0.0012  0.0012  0.8970 -0.0007  0.0026
  0.0034 -0.0075 -0.0007  0.9026 -0.0017
 -0.0021  0.0138  0.0026 -0.0017  0.9069
spin component  2
  0.0346  0.0017 -0.0022  0.0161  0.0013
  0.0017  0.0571 -0.0038 -0.0093  0.0315
 -0.0022 -0.0038  0.0187 -0.0011  0.0026
  0.0161 -0.0093 -0.0011  0.0627 -0.0020
  0.0013  0.0315  0.0026 -0.0020  0.0454
```

The traces are 4.5011 + 0.2185 = 4.7196.

For shifts of ±0.4 eV, χ₀ = (4.735 − 4.662) / 0.8 = 0.09125 and χ = (4.7409 − 4.7020) / 0.8 = 0.04862 electrons per eV. So U = 1/χ − 1/χ₀ = 20.57 − 10.96 = 9.61 eV, which the rounding of the printed numbers leaves uncertain by 0.09.

The energy falls by Nα + χα²/2, so the last cycles' energies give the same quantities by another road: χ₀ = (2 × (-705.5368054) − (-707.4327219) − (-703.6555092)) / 0.4² = 0.09138, and χ = (2 × (-705.5368046) − (-707.4292320) − (-703.6521601)) / 0.4² = 0.04864. From these U = 9.61 eV.

For Hund's J the two spins are counted apart. With the density held they are half the sum and half the difference of the charge and the moment.

| Run | Lowering of ↑ (eV) | Of ↓ (eV) | ↑ electrons | ↓ electrons |
| --- | --- | --- | --- | --- |
| bare | 0.4 | 0.4 | 4.5230 | 0.2120 |
| bare | -0.4 | -0.4 | 4.4805 | 0.1815 |
| bare | 0.4 | -0.4 | 4.5230 | 0.1820 |
| bare | -0.4 | 0.4 | 4.4805 | 0.2125 |
| screened | 0.4 | 0.4 | 4.5328 | 0.2081 |
| screened | -0.4 | -0.4 | 4.5111 | 0.1909 |
| screened | 0.4 | -0.4 | 4.5414 | 0.1825 |
| screened | -0.4 | 0.4 | 4.5011 | 0.2185 |

Half the sum of the two kinds of shift's slopes is the answer to ↑ alone, and half their difference that to ↓ alone. With a row for each spin that answers and a column for each that is shifted, χ₀ = [[0.0531, 0.0000], [0.0000, 0.0381]] and χ = [[0.0388, -0.0116], [-0.0117, 0.0333]]. Then f = χ⁻¹ − χ₀⁻¹ = [[10.04, 10.09], [10.20, 7.41]] eV, and J = (f↑↓ + f↓↑ − f↑↑ − f↓↓) / 4 = 0.71 eV. With no numerical error f↑↓ and f↓↑ would be equal. That formula weighs the two spins equally. Under opposite shifts they really change by a = 0.0504 and b = -0.0450 per eV, and with those weights J = −((f↑↑ − f↓↑)a + (f↑↓ − f↓↓)b) / (2(a − b)) = 0.67 eV. The latter is the one quoted, and moving the printed numbers at random by their rounding moves it by 0.068 eV.

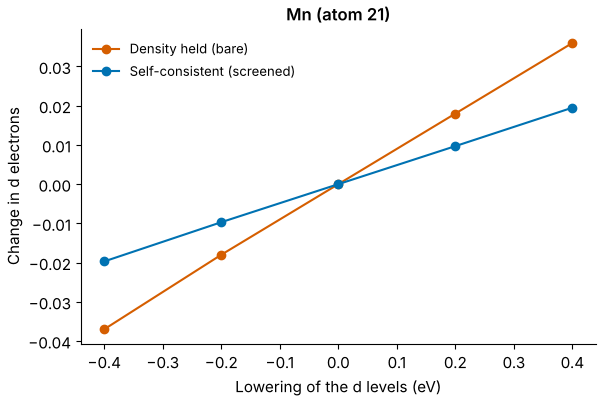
The electrons that one atom's shell gains as its levels are lowered, in the cell of 28 atoms. U is the inverse slope of the screened line less that of the bare one.

#### Results of the linear response

Mn (atom 21) has U = 9.61 eV in the cell of 56 atoms, from the counts. Its errors are 0.09 eV from the printed digits, 0.01 eV from the difference between counts and energies, 0.02 eV from halving the shift (by the energies), 0.16 eV from the change from the smaller cell, or 0.18 eV in quadrature. Its J is 0.67 ± 0.16 eV, with 0.07 from the printed digits, 0.04 from the weighting of the spins, 0.14 from the cell.

### The U that is adopted

All of this crystal's polymorphs share one U for each element, so that their results can be compared. It was fixed on polymorph S17, and is rounded to 0.1 eV. Mn takes the U that matches HSE06's moment, since a d shell's sharing of electrons with its neighbours sets bond lengths and magnetic couplings.

| Element | U (eV) | Fixed by |
| --- | --- | --- |
| Mn | 1.8 | HSE06's moment |

```
```

### Limits

The open shells' moments start parallel. That need not be the lowest spin order, so gaps in another order or on another k-mesh will differ. There is no spin–orbit coupling, and the atoms are held where r²SCAN+rVV10 put them. The runs leave out rVV10. A U belongs to the projectors on which it acts, here those of VASP's Mn_sv_GW, and doesn't carry over to another code or another PAW file. Only the atoms named were shifted. Any other kind of site may answer differently, which the errors leave out. A matched U is a fit to HSE06, and the linear response's is a curvature of r²SCAN's energy, so the two need not agree, and neither's error covers their difference.

## Charges and bonding of YMnCNO3 in polymorph S17

It is one ordered structure, in space group P1.

Bader's analysis divides space at the surfaces across which the electron density has no gradient, so that each nucleus has a basin. The basins were found in the density of all electrons, rebuilt from the projector-augmented waves, with the weights of Yu and Trinkle in critic2. The smooth valence density was then added up in them, since a grid can't resolve the cusps at the nuclei.

The cell has 28 atoms, and these vectors in Å, which fix the axes x, y and z and all fractional coordinates: a₁ = (3.5824, 0.0000, 0.0000); a₂ = (1.7323, 6.6601, 0.0164); a₃ = (0.4432, 3.0977, 14.2480). The density is that of r²SCAN+rVV10 in VASP at 600 eV, on a 5×3×2 mesh of k-points, and is tabulated on a grid of 60×120×250 points. A Hubbard U − J of 1.8 eV on the d shell of Mn is added, as calculated in VASP for this composition, chosen within the range tried to match HSE06's moment, and the structure is kept as it was relaxed, without a U and with the relaxation's own spins. The spins are in the lowest collinear order that was found for a cell of 28 atoms, with opposed sublattices.

```
       N       E                     dE             d eps       ncg     rms          rms(c)
DAV:   1     0.505993338999E+04    0.50599E+04   -0.10130E+05  9712   0.231E+03
DAV:   2     0.733258029200E+03   -0.43267E+04   -0.41712E+04 11588   0.113E+03
DAV:   3    -0.211656777579E+03   -0.94491E+03   -0.87295E+03 15376   0.591E+02
DAV:   4    -0.405522534415E+03   -0.19387E+03   -0.18294E+03 16804   0.321E+02
DAV:   5    -0.441357863761E+03   -0.35835E+02   -0.34929E+02 16848   0.158E+02
DAV:   6    -0.448972594593E+03   -0.76147E+01   -0.74102E+01 16872   0.563E+01    0.798E+01
DAV:   7    -0.351263979177E+03    0.97709E+02   -0.95286E+01 15008   0.104E+02    0.578E+01
DAV:   8    -0.344558142617E+03    0.67058E+01   -0.54503E+01 16344   0.561E+01    0.509E+01
DAV:   9    -0.344962102125E+03   -0.40396E+00   -0.17611E+01 16392   0.308E+01    0.388E+01
DAV:  10    -0.344886250440E+03    0.75852E-01   -0.47131E+00 15240   0.435E+01    0.112E+01
DAV:  11    -0.345091677220E+03   -0.20543E+00   -0.17339E+00 16432   0.865E+00    0.274E+00
DAV:  12    -0.345017431555E+03    0.74246E-01   -0.73545E-01 15816   0.139E+01    0.160E+00
DAV:  13    -0.345015834720E+03    0.15968E-02   -0.16765E-01 15776   0.347E+00    0.947E-01
DAV:  14    -0.345019451287E+03   -0.36166E-02   -0.51134E-02 15776   0.238E+00    0.870E-01
DAV:  15    -0.345018954028E+03    0.49726E-03   -0.14513E-02 16424   0.910E-01    0.463E-01
DAV:  16    -0.345019329937E+03   -0.37591E-03   -0.83700E-03 15896   0.112E+00    0.166E-01
DAV:  17    -0.345019506214E+03   -0.17628E-03   -0.24556E-03 15928   0.313E-01    0.128E-01
DAV:  18    -0.345019513568E+03   -0.73539E-05   -0.59716E-04 15088   0.150E-01    0.106E-01
DAV:  19    -0.345019478472E+03    0.35096E-04   -0.52479E-04 14136   0.171E-01    0.432E-02
DAV:  20    -0.345019481666E+03   -0.31947E-05   -0.46908E-05  8208   0.895E-02
   1 F= -.34501948E+03 E0= -.34501948E+03  d E =-.266977E-41  mag=    -0.0000
```

This is critic2's table, with the atoms in order of atomic number. Volumes are in bohr³, each of 0.14818 Å³. The last column has the valence electrons in each basin, and the columns cp, ncp and mult, which label the sites, aren't used. Nor are Pop and Lap, the sums of the whole density and its Laplacian, which the cusps spoil.

```
* Integrated atomic properties
# Integrable properties 1 to 4
# Id   cp   ncp   Name  Z   mult     Volume            Pop             Lap          electrons
  1    1    1      C    6   --   4.44793976E+01  4.24794371E+00  2.59842860E-01  2.24010049E+00
  2    2    2      C    6   --   2.10982147E+01  3.68616844E+00  4.80017200E-02  1.67499802E+00
  3    3    3      C    6   --   3.89442563E+01  4.21024150E+00  8.37325570E-02  2.21266995E+00
  4    4    4      C    6   --   2.14619039E+01  3.67653015E+00 -7.81228468E-03  1.67948165E+00
  5    5    5      N    7   --   1.00313324E+02  8.66275844E+00  3.09805548E-01  6.65261999E+00
  6    6    6      N    7   --   1.15123878E+02  8.63215045E+00 -8.30529207E-02  6.61108515E+00
  7    7    7      N    7   --   9.78749705E+01  8.66551229E+00 -7.83797010E-02  6.66934579E+00
  8    8    8      N    7   --   1.04906878E+02  8.63417984E+00  2.78576601E-02  6.63725510E+00
  9    9    9      O    8   --   1.05520541E+02  9.29595540E+00  6.73549231E-02  7.31387705E+00
  10   10   10     O    8   --   8.63112115E+01  9.33465638E+00 -3.29465797E-02  7.35059140E+00
  11   11   11     O    8   --   9.02714110E+01  9.35221093E+00 -2.73554592E-01  7.30126419E+00
  12   12   12     O    8   --   9.13650385E+01  9.39420391E+00  1.31783285E-01  7.41563660E+00
  13   13   13     O    8   --   8.50703691E+01  9.38003087E+00  2.95885448E-01  7.38955281E+00
  14   14   14     O    8   --   9.51136543E+01  9.44403139E+00 -1.63727182E-02  7.46017423E+00
  15   15   15     O    8   --   9.46810721E+01  9.31263840E+00 -3.02061242E-01  7.31544721E+00
  16   16   16     O    8   --   1.01898887E+02  9.29860665E+00  4.49337923E-02  7.32758555E+00
  17   17   17     O    8   --   8.36113036E+01  9.32751945E+00  2.87152647E-01  7.33551947E+00
  18   18   18     O    8   --   8.47099080E+01  9.37638234E+00 -4.49669124E-01  7.40148269E+00
  19   19   19     O    8   --   9.11128679E+01  9.39782115E+00  3.48299505E-02  7.41333759E+00
  20   20   20     O    8   --   9.22719156E+01  9.47652057E+00 -1.01096519E-01  7.42265964E+00
  21   21   21     Mn   25  --   7.12154744E+01  2.42367481E+01 -9.74989464E-02  1.34910879E+01
  22   22   22     Mn   25  --   8.25635651E+01  2.47486659E+01 -5.14216420E-01  1.35563041E+01
  23   23   23     Mn   25  --   8.09585740E+01  2.33560530E+01  1.23419611E-01  1.35443394E+01
  24   24   24     Mn   25  --   7.20119553E+01  2.33059098E+01  5.42071286E-02  1.35111296E+01
  25   25   25     Y    39  --   8.48241838E+01  3.57023301E+01  1.90899901E-01  8.75655363E+00
  26   26   26     Y    39  --   8.54136476E+01  3.60615540E+01 -1.37782473E-01  8.77563362E+00
  27   27   27     Y    39  --   8.47139160E+01  3.56985966E+01 -1.17433728E-02  8.77635522E+00
  28   28   28     Y    39  --   8.50215209E+01  3.55908961E+01  1.46479862E-01  8.76391216E+00
------------------------------------------------------------------------------------------------
  Sum                            2.29286384E+03  4.01506816E+02  2.24401053E-12  2.12000000E+02
```

critic2 took 6.0 s, reading the grids included, with 16 threads (AMD EPYC).

The basins hold 212.000 of the cell's 212 valence electrons, and fill 339.77 of its 339.77 Å³. An atom's charge is the valence count that the calculation gives it, less the electrons N in its basin. Its radius is that of a sphere of the basin's volume.

The moments are sums of VASP's spin density in soft-edged spheres round the atoms, as large as can be without overlapping (radii Mn 0.89 Å). They miss the spin between the spheres, so they can lie below VASP's projected moments.

| Site | Atoms | Fractional position | Valence | N | Charge (e) | Volume (Å³) | Radius (Å) | Moment in a sphere (μB) |
| --- | --- | --- | --- | --- | --- | --- | --- | --- |
| Y1 | 1 | 0.086 0.970 0.584 | 11 | 8.757 | +2.243 | 12.57 | 1.44 | 0.00 |
| Y2 | 1 | 0.216 0.705 0.925 | 11 | 8.776 | +2.224 | 12.66 | 1.45 | 0.00 |
| Y3 | 1 | 0.553 0.988 0.065 | 11 | 8.776 | +2.224 | 12.55 | 1.44 | 0.00 |
| Y4 | 1 | 0.727 0.766 0.409 | 11 | 8.764 | +2.236 | 12.60 | 1.44 | 0.00 |
| Mn1 | 1 | 0.863 0.273 0.884 | 15 | 13.491 | +1.509 | 10.55 | 1.36 | +3.98 |
| Mn2 | 1 | 0.396 0.427 0.552 | 15 | 13.556 | +1.444 | 12.23 | 1.43 | -3.91 |
| Mn3 | 1 | 0.268 0.267 0.386 | 15 | 13.544 | +1.456 | 12.00 | 1.42 | +3.94 |
| Mn4 | 1 | 0.815 0.409 0.086 | 15 | 13.511 | +1.489 | 10.67 | 1.37 | -3.97 |
| C1 | 1 | 0.433 0.197 0.732 | 4 | 2.240 | +1.760 | 6.59 | 1.16 | +0.01 |
| C2 | 1 | 0.849 0.718 0.751 | 4 | 1.675 | +2.325 | 3.13 | 0.91 | 0.00 |
| C3 | 1 | 0.045 0.074 0.241 | 4 | 2.213 | +1.787 | 5.77 | 1.11 | 0.00 |
| C4 | 1 | 0.462 0.601 0.246 | 4 | 1.679 | +2.321 | 3.18 | 0.91 | 0.00 |
| N1 | 1 | 0.468 0.163 0.652 | 5 | 6.653 | -1.653 | 14.86 | 1.53 | +0.02 |
| N2 | 1 | 0.400 0.227 0.811 | 5 | 6.611 | -1.611 | 17.06 | 1.60 | -0.01 |
| N3 | 1 | 0.988 0.103 0.157 | 5 | 6.669 | -1.669 | 14.50 | 1.51 | +0.01 |
| N4 | 1 | 0.103 0.042 0.326 | 5 | 6.637 | -1.637 | 15.55 | 1.55 | 0.00 |
| O1 | 1 | 0.743 0.708 0.671 | 6 | 7.314 | -1.314 | 15.64 | 1.55 | 0.00 |
| O2 | 1 | 0.767 0.604 0.830 | 6 | 7.351 | -1.351 | 12.79 | 1.45 | +0.01 |
| O3 | 1 | 0.051 0.843 0.760 | 6 | 7.301 | -1.301 | 13.38 | 1.47 | 0.00 |
| O4 | 1 | 0.059 0.001 0.974 | 6 | 7.416 | -1.416 | 13.54 | 1.48 | +0.02 |
| O5 | 1 | 0.237 0.724 0.502 | 6 | 7.390 | -1.390 | 12.61 | 1.44 | -0.02 |
| O6 | 1 | 0.409 0.355 0.996 | 6 | 7.460 | -1.460 | 14.09 | 1.50 | -0.03 |
| O7 | 1 | 0.621 0.749 0.217 | 6 | 7.315 | -1.315 | 14.03 | 1.50 | 0.00 |
| O8 | 1 | 0.427 0.472 0.198 | 6 | 7.328 | -1.328 | 15.10 | 1.53 | -0.02 |
| O9 | 1 | 0.341 0.575 0.333 | 6 | 7.335 | -1.335 | 12.39 | 1.44 | +0.01 |
| O10 | 1 | 0.573 0.035 0.486 | 6 | 7.402 | -1.402 | 12.55 | 1.44 | +0.03 |
| O11 | 1 | 0.714 0.695 0.013 | 6 | 7.413 | -1.413 | 13.50 | 1.48 | -0.02 |
| O12 | 1 | 0.914 0.400 0.479 | 6 | 7.423 | -1.423 | 13.67 | 1.48 | -0.03 |

For an error bar the charges were found again in r²SCAN+U with lighter settings: 500 eV, a 3×2×1 mesh, a grid of 50×96×216 points and no rVV10.

```
* Integrated atomic properties
# Integrable properties 1 to 4
# Id   cp   ncp   Name  Z   mult     Volume            Pop             Lap          electrons
  1    1    1      C    6   --   4.49337106E+01  4.24812331E+00  4.74747373E-02  2.24461641E+00
  2    2    2      C    6   --   2.11583392E+01  3.68089610E+00 -7.86795181E-02  1.68297628E+00
  3    3    3      C    6   --   3.92170742E+01  4.23029107E+00 -3.20509454E-01  2.21690880E+00
  4    4    4      C    6   --   2.14934403E+01  3.70205628E+00  1.08004442E-01  1.68614341E+00
  5    5    5      N    7   --   1.00492054E+02  8.63689649E+00 -8.88035835E-02  6.65185283E+00
  6    6    6      N    7   --   1.14977831E+02  8.65137716E+00 -1.70923546E-01  6.60900558E+00
  7    7    7      N    7   --   9.77360392E+01  8.66637962E+00  9.54975733E-02  6.66665542E+00
  8    8    8      N    7   --   1.04931830E+02  8.64274289E+00  3.25801999E-01  6.63700214E+00
  9    9    9      O    8   --   1.05590381E+02  9.45244011E+00  2.36061216E-01  7.31254345E+00
  10   10   10     O    8   --   8.61549992E+01  9.34441863E+00  4.31469762E-01  7.34734382E+00
  11   11   11     O    8   --   9.02228347E+01  9.27916788E+00  5.06361581E-01  7.29653310E+00
  12   12   12     O    8   --   9.11179179E+01  9.42375768E+00 -1.07263370E-01  7.41470470E+00
  13   13   13     O    8   --   8.49362983E+01  9.35069069E+00 -2.04053345E-02  7.38869614E+00
  14   14   14     O    8   --   9.50258680E+01  9.45452628E+00 -7.84749417E-02  7.46104346E+00
  15   15   15     O    8   --   9.46016130E+01  9.48269562E+00 -1.71033846E-01  7.31113374E+00
  16   16   16     O    8   --   1.02037011E+02  9.28836267E+00  6.22728818E-02  7.32543750E+00
  17   17   17     O    8   --   8.37314261E+01  9.44509101E+00 -8.25460082E-02  7.33704626E+00
  18   18   18     O    8   --   8.46600490E+01  9.39221233E+00  1.88076296E-04  7.40083578E+00
  19   19   19     O    8   --   9.08861724E+01  9.39005866E+00  1.02665035E-01  7.41217112E+00
  20   20   20     O    8   --   9.22100115E+01  9.37696041E+00 -9.95683053E-02  7.42330484E+00
  21   21   21     Mn   25  --   7.11575265E+01  2.43454543E+01 -2.55282931E-01  1.34902706E+01
  22   22   22     Mn   25  --   8.22284495E+01  2.44314020E+01 -7.13736960E-01  1.35556179E+01
  23   23   23     Mn   25  --   8.06268137E+01  2.23738864E+01  2.57835097E-01  1.35417131E+01
  24   24   24     Mn   25  --   7.20091989E+01  2.28684387E+01 -1.08877291E-02  1.35106971E+01
  25   25   25     Y    39  --   8.50525509E+01  3.59910529E+01 -8.51266100E-02  8.75804558E+00
  26   26   26     Y    39  --   8.56790335E+01  3.52935374E+01  1.61375287E-01  8.77676021E+00
  27   27   27     Y    39  --   8.49125683E+01  3.56053545E+01 -2.30407492E-01  8.77705955E+00
  28   28   28     Y    39  --   8.50827977E+01  3.51649396E+01  1.78641941E-01  8.76388210E+00
------------------------------------------------------------------------------------------------
  Sum                            2.29286384E+03  3.99213211E+02 -2.72734613E-12  2.12000001E+02
```

critic2 took 3.3 s, reading the grids included, with 16 threads (Intel(R) Xeon(R) Processor @ 2.80GHz).

Then they were found with those settings in the hybrid HSE06, with no U.

```
       N       E                     dE             d eps       ncg     rms          rms(c)
DAV:   1    -0.308402159728E+03   -0.30840E+03   -0.28994E+00  3296   0.132E+01    0.357E+00
DAV:   2    -0.308441817214E+03   -0.39657E-01   -0.26371E-01  4016   0.502E+00    0.261E+00
DAV:   3    -0.308441561552E+03    0.25566E-03   -0.38548E-02  4028   0.190E+00    0.202E+00
DAV:   4    -0.308439276595E+03    0.22850E-02   -0.36894E-03  2328   0.897E-01    0.150E+00
DAV:   5    -0.308438061873E+03    0.12147E-02   -0.34363E-03  2340   0.532E-01    0.110E+00
DAV:   6    -0.308437546347E+03    0.51553E-03   -0.15405E-03  1900   0.519E-01    0.819E-01
DAV:   7    -0.308437339023E+03    0.20732E-03   -0.14072E-03  1868   0.413E-01    0.628E-01
DAV:   8    -0.308437262291E+03    0.76732E-04   -0.86405E-04  1752   0.477E-01    0.478E-01
DAV:   9    -0.308437311405E+03   -0.49114E-04   -0.13388E-03  1788   0.391E-01    0.365E-01
DAV:  10    -0.308437355207E+03   -0.43802E-04   -0.62149E-04  1656   0.438E-01    0.280E-01
DAV:  11    -0.308437417357E+03   -0.62151E-04   -0.72882E-04  1640   0.356E-01    0.220E-01
DAV:  12    -0.308437466844E+03   -0.49487E-04   -0.49298E-04  1592   0.393E-01    0.174E-01
DAV:  13    -0.308437512276E+03   -0.45431E-04   -0.43560E-04  1564   0.316E-01    0.142E-01
DAV:  14    -0.308437551993E+03   -0.39717E-04   -0.37347E-04  1532   0.345E-01
   1 F= -.30843755E+03 E0= -.30843755E+03  d E =-.368865E-44  mag=    -0.0000
```

```
* Integrated atomic properties
# Integrable properties 1 to 4
# Id   cp   ncp   Name  Z   mult     Volume            Pop             Lap          electrons
  1    1    1      C    6   --   4.41647484E+01  4.23460336E+00  8.03375522E-02  2.23124975E+00
  2    2    2      C    6   --   2.06403340E+01  3.66582298E+00 -6.86517937E-02  1.66814194E+00
  3    3    3      C    6   --   3.85866360E+01  4.21738234E+00 -3.10997272E-01  2.20411272E+00
  4    4    4      C    6   --   2.09744786E+01  3.68710494E+00  1.11086593E-01  1.67142399E+00
  5    5    5      N    7   --   1.00933817E+02  8.64416398E+00 -7.45290532E-02  6.65904387E+00
  6    6    6      N    7   --   1.15438580E+02  8.65266464E+00 -1.81995476E-01  6.61041173E+00
  7    7    7      N    7   --   9.80554137E+01  8.67258060E+00  1.11538995E-01  6.67284685E+00
  8    8    8      N    7   --   1.05321628E+02  8.64610598E+00  2.97093994E-01  6.64044861E+00
  9    9    9      O    8   --   1.06000057E+02  9.46142615E+00  2.28879797E-01  7.32152227E+00
  10   10   10     O    8   --   8.62623689E+01  9.35313200E+00  4.17778049E-01  7.35602132E+00
  11   11   11     O    8   --   9.05428494E+01  9.29080706E+00  4.86110553E-01  7.30800670E+00
  12   12   12     O    8   --   9.12815491E+01  9.44101821E+00 -1.15305738E-01  7.43175927E+00
  13   13   13     O    8   --   8.51475314E+01  9.36942154E+00 -5.50414061E-02  7.40723554E+00
  14   14   14     O    8   --   9.51577659E+01  9.46777735E+00 -5.28492954E-02  7.47360224E+00
  15   15   15     O    8   --   9.49158847E+01  9.49357470E+00 -1.77127699E-01  7.32172240E+00
  16   16   16     O    8   --   1.02355728E+02  9.29616711E+00  6.37759575E-02  7.33284547E+00
  17   17   17     O    8   --   8.39546945E+01  9.45492170E+00 -7.22515375E-02  7.34677772E+00
  18   18   18     O    8   --   8.49032097E+01  9.41131194E+00 -1.36527894E-02  7.41962835E+00
  19   19   19     O    8   --   9.10484972E+01  9.40630108E+00  6.55645489E-02  7.42815372E+00
  20   20   20     O    8   --   9.22875322E+01  9.38831403E+00 -1.09808655E-01  7.43412187E+00
  21   21   21     Mn   25  --   7.13211854E+01  2.43483586E+01 -2.38580558E-01  1.34930648E+01
  22   22   22     Mn   25  --   8.21546337E+01  2.44310703E+01 -6.90807579E-01  1.35553950E+01
  23   23   23     Mn   25  --   8.04976714E+01  2.23690102E+01  2.44040447E-01  1.35368858E+01
  24   24   24     Mn   25  --   7.20877587E+01  2.28694364E+01 -1.77916880E-02  1.35115340E+01
  25   25   25     Y    39  --   8.45954425E+01  3.59616527E+01 -5.96400029E-02  8.72938314E+00
  26   26   26     Y    39  --   8.51425686E+01  3.52638093E+01  1.48212582E-01  8.74754843E+00
  27   27   27     Y    39  --   8.44529732E+01  3.55790157E+01 -1.96038240E-01  8.75126679E+00
  28   28   28     Y    39  --   8.46383022E+01  3.51361753E+01  1.80649714E-01  8.73584656E+00
------------------------------------------------------------------------------------------------
  Sum                            2.29286384E+03  3.99213130E+02 -5.67393355E-12  2.12000001E+02
```

The error bar is the root of the sum of the squares of the two changes in each element's mean. It covers the settings and the choice between these two functionals, and not the choice of how to divide space.

| Element | First run (e) | Lighter settings (e) | HSE06 (e) | ± |
| --- | --- | --- | --- | --- |
| Y | +2.232 | +2.231 | +2.259 | 0.028 |
| Mn | +1.474 | +1.475 | +1.476 | 0.001 |
| C | +2.048 | +2.042 | +2.056 | 0.015 |
| N | -1.643 | -1.641 | -1.646 | 0.005 |
| O | -1.371 | -1.369 | -1.382 | 0.013 |

Hirshfeld's rule divides space otherwise. It shares the density at each point among the atoms in proportion to their free, neutral densities, and usually gives smaller charges. Here it was applied to the smooth valence density of the first run.

```
* Integrated atomic properties
# Integrable properties 1 to 4
# Id   cp   ncp   Name  Z   mult     Volume            Pop             Lap          electrons
  1    1    1      C    6   --   7.45130201E+01  5.85469481E+00  1.05044627E+00  3.85731905E+00
  2    2    2      C    6   --   5.93585706E+01  5.74277430E+00  3.32682796E+00  3.74640812E+00
  3    3    3      C    6   --   6.80025991E+01  5.83072072E+00  1.04882617E+00  3.84369430E+00
  4    4    4      C    6   --   5.91709676E+01  5.73920950E+00  3.34756697E+00  3.75691813E+00
  5    5    5      N    7   --   5.86129761E+01  7.27202716E+00 -1.74782673E+00  5.26082677E+00
  6    6    6      N    7   --   6.41013357E+01  7.24601304E+00 -1.60525778E+00  5.22399151E+00
  7    7    7      N    7   --   5.73199461E+01  7.24931571E+00 -1.79025259E+00  5.25154743E+00
  8    8    8      N    7   --   6.02976158E+01  7.21940298E+00 -1.78411068E+00  5.22059775E+00
  9    9    9      O    8   --   6.29050922E+01  8.18274679E+00 -2.45089046E+00  6.19611679E+00
  10   10   10     O    8   --   5.21264623E+01  8.18980858E+00 -2.74612765E+00  6.20319346E+00
  11   11   11     O    8   --   5.71157696E+01  8.27056967E+00 -2.49046058E+00  6.21550102E+00
  12   12   12     O    8   --   5.14416212E+01  8.36999748E+00 -2.78811436E+00  6.39238763E+00
  13   13   13     O    8   --   5.06739678E+01  8.38015321E+00 -2.73676081E+00  6.39107794E+00
  14   14   14     O    8   --   5.31674708E+01  8.33911271E+00 -2.82889757E+00  6.35765779E+00
  15   15   15     O    8   --   5.86038375E+01  8.22486925E+00 -2.47428984E+00  6.22338294E+00
  16   16   16     O    8   --   6.03276484E+01  8.18185830E+00 -2.41719042E+00  6.20725572E+00
  17   17   17     O    8   --   5.17709386E+01  8.19383637E+00 -2.69163366E+00  6.19936550E+00
  18   18   18     O    8   --   5.11183337E+01  8.36179997E+00 -2.77610506E+00  6.38852440E+00
  19   19   19     O    8   --   5.10823211E+01  8.37568020E+00 -2.76521013E+00  6.39220733E+00
  20   20   20     O    8   --   5.21598779E+01  8.39281772E+00 -2.70722949E+00  6.34317497E+00
  21   21   21     Mn   25  --   1.24529736E+02  2.53776645E+01  2.48179808E+00  1.46218339E+01
  22   22   22     Mn   25  --   1.30201895E+02  2.58320128E+01  2.27912937E+00  1.46288625E+01
  23   23   23     Mn   25  --   1.27023415E+02  2.44301421E+01  2.46422451E+00  1.46093676E+01
  24   24   24     Mn   25  --   1.20997550E+02  2.44385923E+01  2.54203739E+00  1.46330662E+01
  25   25   25     Y    39  --   1.58823983E+02  3.74047629E+01  5.09045294E+00  1.04590936E+01
  26   26   26     Y    39  --   1.61825670E+02  3.77323339E+01  5.13753675E+00  1.04489916E+01
  27   27   27     Y    39  --   1.60793725E+02  3.73795053E+01  4.88322014E+00  1.04590620E+01
  28   28   28     Y    39  --   1.54797494E+02  3.72943935E+01  5.14829124E+00  1.04685742E+01
------------------------------------------------------------------------------------------------
  Sum                            2.29286384E+03  4.01506816E+02 -3.50466323E-11  2.12000000E+02
```

critic2 took 14.3 s, reading the grids included, with 16 threads (AMD EPYC).

| Element | Valence | Mean N | Hirshfeld charge (e) | Bader charge (e) |
| --- | --- | --- | --- | --- |
| Y | 11 | 10.459 | +0.541 | +2.232 |
| Mn | 15 | 14.623 | +0.377 | +1.474 |
| C | 4 | 3.801 | +0.199 | +2.048 |
| N | 5 | 5.239 | -0.239 | -1.643 |
| O | 6 | 6.292 | -0.292 | -1.371 |

The nominal charges are oxidation states that were assumed with the composition, and not calculated, so they need not be this structure's. Against them the mean Bader charges are Y +2.23 for +3 (74%), Mn +1.47 for +2 (74%), C +2.05 for +4 (51%), N -1.64 for -3 (55%) and O -1.37 for -2 (69%).

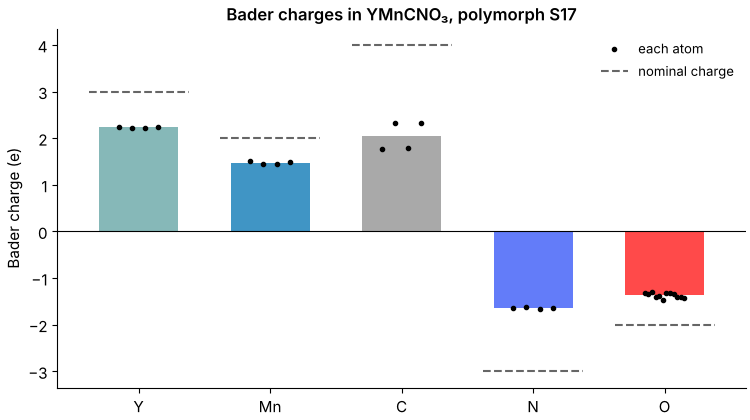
The Bader charge of each atom (dots) and each element's mean (bars), with the assumed nominal charges (dashed).

Neighbours are pairs with no third atom in the sphere that they span, and within 1.2 times either atom's nearest distance, with each distance scaled by the two covalent radii. A contact with under a fifth of the density of the densest one between the same elements is left out, as is one whose line dips twice. Along each pair's straight line the density of all electrons was interpolated, and its least value found. That lies close to the bond critical point of an unbent bond. It is low where closed shells touch, and higher where electrons are shared. Its place divides the distance into two radii.

| Pair | Distance (Å) | In the cell | Least density (e/Å³) | First radius (Å) | Second radius (Å) |
| --- | --- | --- | --- | --- | --- |
| C1–N2 | 1.212 | 1 | 2.956 | 0.41 | 0.80 |
| C3–N4 | 1.220 | 1 | 2.928 | 0.43 | 0.79 |
| C3–N3 | 1.226 | 1 | 2.882 | 0.43 | 0.80 |
| C1–N1 | 1.235 | 1 | 2.837 | 0.43 | 0.80 |
| C2–O1 | 1.262 | 1 | 2.578 | 0.42 | 0.85 |
| C4–O8 | 1.271 | 1 | 2.520 | 0.42 | 0.85 |
| C4–O7 | 1.277 | 1 | 2.481 | 0.42 | 0.86 |
| C2–O3 | 1.285 | 1 | 2.454 | 0.42 | 0.86 |
| C4–O9 | 1.318 | 1 | 2.271 | 0.45 | 0.87 |
| C2–O2 | 1.321 | 1 | 2.235 | 0.45 | 0.87 |
| Mn2–N1 | 2.032 | 1 | 0.589 | 1.00 | 1.04 |
| Mn4–N3 | 2.080 | 1 | 0.521 | 1.02 | 1.06 |
| Mn1–N2 | 2.124 | 1 | 0.468 | 1.04 | 1.08 |
| Mn3–N4 | 2.143 | 1 | 0.447 | 1.05 | 1.09 |
| Mn1–N2 | 2.155 | 1 | 0.436 | 1.06 | 1.10 |
| Mn2–O5 | 1.956 | 1 | 0.649 | 0.98 | 0.98 |
| Mn4–O11 | 1.973 | 1 | 0.620 | 0.99 | 0.99 |
| Mn1–O4 | 2.014 | 1 | 0.560 | 1.01 | 1.01 |
| Mn3–O10 | 2.017 | 1 | 0.564 | 0.99 | 1.03 |
| Mn3–O12 | 2.039 | 1 | 0.541 | 1.00 | 1.04 |
| Mn2–O12 | 2.095 | 1 | 0.467 | 1.03 | 1.07 |
| Mn2–O12 | 2.122 | 1 | 0.448 | 1.04 | 1.08 |
| Mn4–O6 | 2.141 | 1 | 0.431 | 1.05 | 1.09 |
| Mn4–O8 | 2.157 | 1 | 0.393 | 1.06 | 1.10 |
| Mn3–O9 | 2.172 | 1 | 0.383 | 1.06 | 1.11 |
| Mn1–O2 | 2.182 | 1 | 0.354 | 1.07 | 1.11 |
| Mn1–O6 | 2.318 | 1 | 0.293 | 1.14 | 1.18 |
| Y2–O11 | 2.189 | 1 | 0.517 | 1.14 | 1.05 |
| Y3–O4 | 2.210 | 1 | 0.493 | 1.15 | 1.06 |
| Y2–O11 | 2.212 | 1 | 0.491 | 1.15 | 1.06 |
| Y3–O4 | 2.217 | 1 | 0.488 | 1.15 | 1.06 |
| Y1–O5 | 2.225 | 1 | 0.479 | 1.16 | 1.07 |
| Y4–O5 | 2.225 | 1 | 0.482 | 1.16 | 1.07 |
| Y4–O5 | 2.233 | 1 | 0.473 | 1.16 | 1.07 |
| Y3–O11 | 2.234 | 1 | 0.463 | 1.16 | 1.07 |
| Y2–O4 | 2.244 | 1 | 0.457 | 1.17 | 1.08 |
| Y1–O10 | 2.256 | 1 | 0.448 | 1.17 | 1.08 |
| Y1–O10 | 2.292 | 1 | 0.419 | 1.19 | 1.10 |
| Y4–O10 | 2.308 | 1 | 0.404 | 1.20 | 1.11 |
| Y2–O6 | 2.342 | 1 | 0.370 | 1.22 | 1.12 |
| Y2–O3 | 2.416 | 1 | 0.301 | 1.23 | 1.18 |
| Y2–O2 | 2.419 | 1 | 0.279 | 1.26 | 1.16 |
| Y4–O12 | 2.430 | 1 | 0.303 | 1.24 | 1.19 |
| Y3–O6 | 2.438 | 1 | 0.295 | 1.24 | 1.19 |
| Y3–O7 | 2.442 | 1 | 0.264 | 1.25 | 1.20 |
| Y2–O2 | 2.471 | 1 | 0.268 | 1.26 | 1.21 |
| Y1–O1 | 2.536 | 1 | 0.230 | 1.29 | 1.24 |
| Y1–O3 | 2.548 | 1 | 0.215 | 1.30 | 1.25 |
| Y4–O9 | 2.552 | 1 | 0.217 | 1.30 | 1.25 |
| Y4–O9 | 2.612 | 1 | 0.171 | 1.33 | 1.28 |
| Y3–N3 | 2.451 | 1 | 0.305 | 1.25 | 1.20 |
| Y3–N3 | 2.459 | 1 | 0.293 | 1.25 | 1.20 |
| Y1–N1 | 2.493 | 1 | 0.275 | 1.27 | 1.22 |
| Y1–N1 | 2.573 | 1 | 0.229 | 1.31 | 1.26 |
| Y4–N4 | 2.666 | 1 | 0.186 | 1.33 | 1.33 |
| Y4–N4 | 2.669 | 1 | 0.182 | 1.33 | 1.33 |

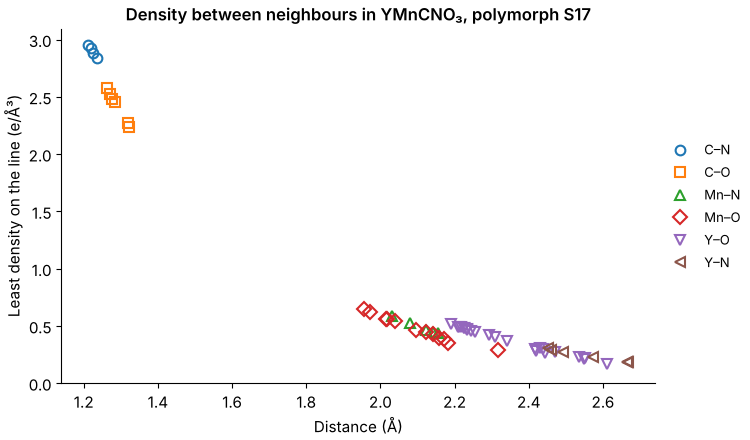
The least electron density on the straight line between each pair of neighbours, against their distance.

This is the density in e/Å³ along the densest contact of each pair of elements, against the share of the way from the first atom to the second.

| Share | C–N, 1.21 Å | C–O, 1.26 Å | Mn–N, 2.03 Å | Mn–O, 1.96 Å | Y–O, 2.19 Å | Y–N, 2.45 Å |
| --- | --- | --- | --- | --- | --- | --- |
| 0.15 | 17.4 | 14.8 | 21.7 | 22.6 | 29.9 | 17.2 |
| 0.20 | 6.47 | 5.42 | 13.8 | 15 | 7.94 | 5.61 |
| 0.25 | 3.68 | 3.12 | 7.18 | 8.17 | 4.27 | 3.4 |
| 0.30 | 3.04 | 2.62 | 3.47 | 4.07 | 2.78 | 2.05 |
| 0.35 | 2.96 | 2.59 | 1.71 | 2.02 | 1.73 | 1.14 |
| 0.40 | 3.01 | 2.68 | 0.942 | 1.1 | 1.04 | 0.632 |
| 0.45 | 3.1 | 2.83 | 0.649 | 0.733 | 0.673 | 0.388 |
| 0.50 | 3.2 | 3.06 | 0.59 | 0.649 | 0.528 | 0.307 |
| 0.55 | 3.34 | 3.38 | 0.67 | 0.741 | 0.542 | 0.33 |
| 0.60 | 3.5 | 3.79 | 0.867 | 0.993 | 0.694 | 0.437 |
| 0.65 | 3.68 | 4.34 | 1.2 | 1.44 | 1.02 | 0.646 |
| 0.70 | 3.93 | 5.02 | 1.67 | 2.15 | 1.59 | 1.01 |
| 0.75 | 4.44 | 5.83 | 2.33 | 3.23 | 2.54 | 1.59 |
| 0.80 | 6.49 | 7.28 | 3.14 | 4.74 | 4.02 | 2.43 |
| 0.85 | 16.2 | 13.8 | 4.26 | 6.65 | 6 | 3.51 |

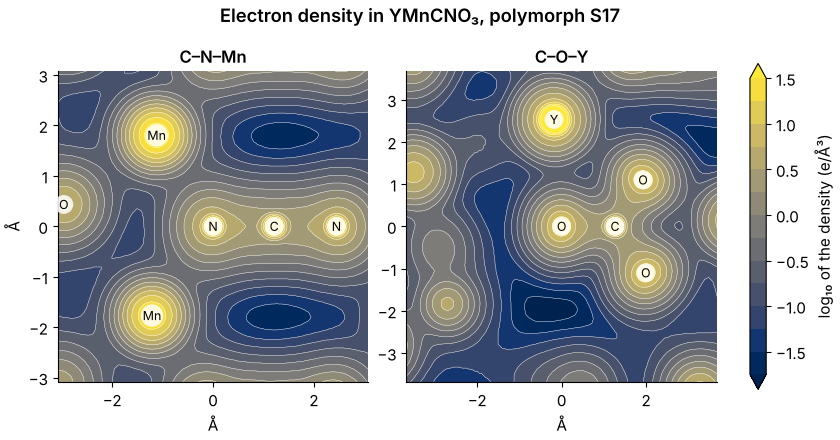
The density of all electrons in planes through C–N–Mn and C–O–Y, with contours a quarter of a decade apart. Atoms within 0.35 Å of a plane are labelled.

The electron localisation function, ELF, is near 1 where electrons pair, 0.5 in a uniform gas, and near 0 between closed shells. It was found from the smooth valence orbitals, as the mean of the two spins', on a grid of 24×42×90 points, so it is only qualitative near a nucleus, and means nothing inside the cores. These are its values along the same lines.

| Share | C–N | C–O | Mn–N | Mn–O | Y–O | Y–N |
| --- | --- | --- | --- | --- | --- | --- |
| 0.25 | 0.51 | 0.49 | 0.69 | 0.70 | 0.71 | 0.71 |
| 0.30 | 0.70 | 0.68 | 0.58 | 0.61 | 0.67 | 0.70 |
| 0.35 | 0.81 | 0.81 | 0.36 | 0.41 | 0.58 | 0.61 |
| 0.40 | 0.85 | 0.87 | 0.18 | 0.20 | 0.42 | 0.41 |
| 0.45 | 0.86 | 0.88 | 0.14 | 0.11 | 0.25 | 0.19 |
| 0.50 | 0.86 | 0.87 | 0.26 | 0.19 | 0.18 | 0.12 |
| 0.55 | 0.85 | 0.85 | 0.50 | 0.41 | 0.26 | 0.25 |
| 0.60 | 0.81 | 0.81 | 0.72 | 0.64 | 0.49 | 0.57 |
| 0.65 | 0.73 | 0.75 | 0.84 | 0.80 | 0.73 | 0.80 |
| 0.70 | 0.61 | 0.65 | 0.86 | 0.84 | 0.83 | 0.87 |
| 0.75 | 0.45 | 0.53 | 0.83 | 0.82 | 0.84 | 0.87 |

| Pair | Mean ELF where the density is least |
| --- | --- |
| C–N | 0.81 |
| C–O | 0.78 |
| Mn–N | 0.21 |
| Mn–O | 0.17 |
| Y–O | 0.14 |
| Y–N | 0.10 |

Its maxima above 0.6 that lie over 0.45 Å from every nucleus mark bonding pairs, lone pairs, or the closed outer shell of an anion or a cation. One this close to a heavy atom can lie inside its core. In a void with almost no density the function is unreliable. Those over 0.5 Å beyond the nearest atom's covalent radius aren't listed. This is the highest beside each site.

| Nearest site | ELF | Fractional position | Distance (Å) | Next nearest | Its distance (Å) |
| --- | --- | --- | --- | --- | --- |
| O1 | 0.90 | 0.667 0.643 0.667 | 0.59 | C2 | 1.64 |
| O8 | 0.90 | 0.375 0.405 0.222 | 0.59 | C4 | 1.57 |
| O3 | 0.90 | 0.083 0.905 0.722 | 0.65 | C2 | 1.68 |
| O7 | 0.90 | 0.625 0.810 0.244 | 0.64 | C4 | 1.68 |
| O9 | 0.89 | 0.417 0.619 0.356 | 0.61 | C4 | 1.63 |
| O2 | 0.89 | 0.667 0.548 0.822 | 0.62 | C2 | 1.65 |
| N4 | 0.89 | 0.083 0.976 0.367 | 0.68 | C3 | 1.80 |
| N1 | 0.89 | 0.417 0.095 0.633 | 0.66 | C1 | 1.74 |
| N2 | 0.88 | 0.292 0.238 0.844 | 0.62 | Mn1 | 1.60 |
| N3 | 0.88 | 0.917 0.048 0.133 | 0.66 | C3 | 1.71 |
| C2 | 0.88 | 0.792 0.667 0.789 | 0.65 | O2 | 0.68 |
| C4 | 0.88 | 0.542 0.667 0.233 | 0.59 | O7 | 0.69 |
| C1 | 0.88 | 0.458 0.167 0.700 | 0.55 | N1 | 0.70 |
| C3 | 0.87 | 0.042 0.071 0.200 | 0.61 | N3 | 0.64 |
| O6 | 0.85 | 0.417 0.262 0.000 | 0.62 | Y3 | 1.87 |
| O5 | 0.85 | 0.250 0.786 0.522 | 0.58 | Y1 | 1.69 |
| O10 | 0.85 | 0.708 0.048 0.500 | 0.57 | Y1 | 1.75 |
| O11 | 0.85 | 0.667 0.762 0.033 | 0.58 | Y3 | 1.66 |
| O4 | 0.85 | 0.208 0.024 0.978 | 0.60 | Y3 | 1.73 |
| O12 | 0.85 | 0.833 0.476 0.456 | 0.57 | Y4 | 1.90 |
| Y2 | 0.79 | 0.208 0.690 0.967 | 0.60 | O11 | 1.87 |
| Y4 | 0.78 | 0.750 0.738 0.444 | 0.51 | O5 | 1.93 |
| Y1 | 0.77 | 0.250 0.905 0.611 | 0.72 | O1 | 2.02 |
| Y3 | 0.77 | 0.542 0.024 0.022 | 0.62 | O4 | 1.94 |
| Mn1 | 0.72 | 0.750 0.286 0.900 | 0.46 | O6 | 1.89 |
| Mn3 | 0.72 | 0.208 0.214 0.400 | 0.47 | O10 | 1.85 |
| Mn4 | 0.72 | 0.917 0.405 0.067 | 0.45 | O11 | 1.94 |
| Mn2 | 0.72 | 0.500 0.381 0.544 | 0.45 | O12 | 1.75 |

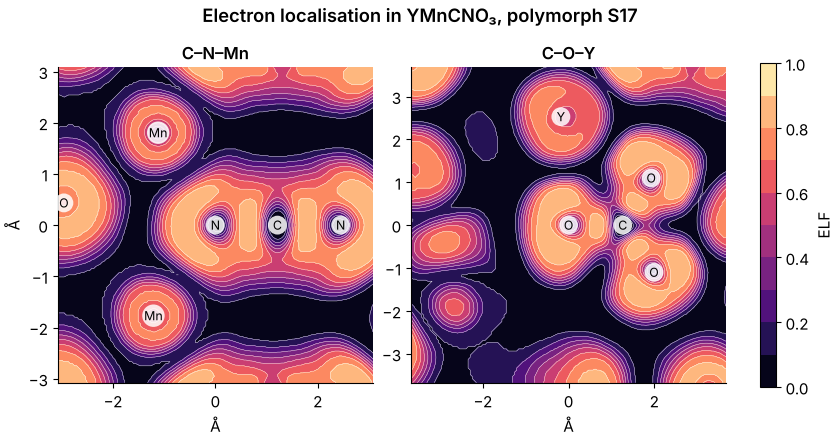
The electron localisation function of the valence electrons in planes through C–N–Mn and C–O–Y. Atoms within 0.35 Å of a plane are labelled, and values inside their cores mean nothing. Any specks or ragged edges where the density is low are numerical noise.

VASP averages an electron's electrostatic energy in the smooth density over a small sphere round each nucleus. Between atoms of one element, a lower energy tends to bind the core electrons more tightly. It isn't a core level, which also feels exchange and correlation, and the true shape of the atom's own shells inside its sphere. So calculated core levels can split by more or less. These are VASP's values in eV, with the atoms in order of atomic number.

```
 average (electrostatic) potential at core
       1-118.8513       2-121.0924       3-119.3023       4-120.8521       5-121.5009
       6-121.5055       7-121.8749       8-121.8898       9-120.4166      10-120.9227
      11-120.5033      12-118.8279      13-118.6614      14-118.6364      15-120.2786
      16-120.3198      17-120.6296      18-118.4016      19-119.0017      20-118.5376
      21 -93.4352      22 -93.2797      23 -93.6741      24 -93.4474      25 -39.1449
      26 -39.0582      27 -38.9363      28 -39.2088
```

| Site | Energy at the core (eV) | Below the element's mean (eV) | Madelung potential of the Bader charges (V) | Of the nominal charges (V) |
| --- | --- | --- | --- | --- |
| Y1 | -39.145 | +0.06 | -22.52 | -32.42 |
| Y2 | -39.058 | -0.03 | -21.32 | -29.84 |
| Y3 | -38.936 | -0.15 | -22.31 | -31.90 |
| Y4 | -39.209 | +0.12 | -22.31 | -31.60 |
| Mn1 | -93.435 | -0.02 | -18.19 | -26.55 |
| Mn2 | -93.280 | -0.18 | -17.75 | -26.24 |
| Mn3 | -93.674 | +0.21 | -16.88 | -24.22 |
| Mn4 | -93.447 | -0.01 | -17.34 | -24.33 |
| C1 | -118.851 | -1.17 | -28.87 | -57.65 |
| C2 | -121.092 | +1.07 | -33.59 | -53.39 |
| C3 | -119.302 | -0.72 | -29.00 | -56.83 |
| C4 | -120.852 | +0.83 | -33.76 | -52.58 |
| N1 | -121.501 | -0.19 | +22.63 | +44.14 |
| N2 | -121.505 | -0.19 | +21.53 | +43.42 |
| N3 | -121.875 | +0.18 | +23.35 | +45.33 |
| N4 | -121.890 | +0.20 | +22.20 | +44.04 |
| O1 | -120.417 | +0.82 | +19.30 | +31.87 |
| O2 | -120.923 | +1.33 | +21.01 | +33.20 |
| O3 | -120.503 | +0.91 | +20.40 | +34.52 |
| O4 | -118.828 | -0.77 | +16.04 | +20.18 |
| O5 | -118.661 | -0.93 | +14.98 | +19.05 |
| O6 | -118.636 | -0.96 | +15.13 | +18.54 |
| O7 | -120.279 | +0.68 | +20.16 | +34.89 |
| O8 | -120.320 | +0.73 | +20.02 | +34.23 |
| O9 | -120.630 | +1.03 | +20.07 | +32.93 |
| O10 | -118.402 | -1.19 | +14.39 | +17.40 |
| O11 | -119.002 | -0.59 | +16.92 | +22.41 |
| O12 | -118.538 | -1.06 | +14.43 | +18.48 |

The Madelung potentials are Ewald sums over point charges at the other nuclei. A higher one binds electrons more tightly, but it leaves out the atom's own charge and the shapes of its neighbours, so it need not follow small shifts. Their energy, E = ½ Σ qV, is -17.82 eV per atom with the Bader charges and -46.93 with the nominal ones.

## Elastic constants of YMnCNO3, polymorph S17

The elastic tensor says how hard the crystal is to deform in each way, and so whether it is mechanically stable, how stiff a polycrystal or a film of it would be, and how fast sound travels in it. It is found here by straining the cell a little, relaxing the atoms and reading the stress.

### The set-up

The calculations are in VASP, with the projector augmented-wave method, plane waves up to 600 eV and r²SCAN+rVV10 with a Hubbard U of 1.8 eV on Mn's d shell (fitted to HSE06's moment). The cell has 28 atoms, and its k-mesh is 6×3×2, centred on Γ. There is no spin–orbit coupling. Every distorted cell keeps that mesh and the same Fourier grids, of which the finer is 72×144×300, so that the errors of the grids cancel between cells. VASP calculates one fixed geometry at a time, which is called a point, and a quasi-Newton optimiser outside it moves the atoms between points, with a first guess at the curvatures that it corrects as it goes. The U comes from a separate calculation on this compound, and is held fixed as the cell is strained. No error bar here covers its uncertainty. The spins are in the lowest collinear order that was found for this structure. The cell's moment is 0.00 μB, and the moments within the atoms' spheres are 4.01, -3.94, 3.97, -4.00 μB on Mn.

The U and these settings move the minimum a little, so the cell was relaxed again, from where an earlier relaxation had ended, and then the atoms alone. The points' volumes were 339.77, 340.28, 340.74, 340.47, 340.37, 340.39, 340.39, 340.39, 340.39, 340.39, 340.39, 340.39, 340.39, 340.39, 340.39, 340.39 and 340.39 Å³. A soft crystal's stress depends strongly on where its atoms sit, so the limit on forces is 3 meV/Å, or 6 after eight points. VASP's input for the last of these points was:

```
ENCUT = 600
PREC = Normal
LASPH = True
GGA_COMPAT = False
LMAXMIX = 6
LREAL = False
ISIF = 2
ALGO = Normal
EDIFF = 1.4e-06
NELM = 100
NELMIN = 14
NBANDS = 132
ISMEAR = 0
SIGMA = 0.03
NGXF = 72
NGYF = 144
NGZF = 300
NGX = 24
NGY = 48
NGZ = 96
AMIX = 0.2
AMIX_MAG = 0.6
BMIX_MAG = 0.3
AMIN = 0.03
ISPIN = 2
MAGMOM = 0.0 0.0 0.0 0.0 0.0 0.0 0.0 0.0 0.0 0.0 0.0 0.0 0.0 0.0 0.0 0.0 0.0 0.0 0.0 0.0 4.345 -4.272 4.313 -4.321 0.0 0.0 0.0 0.0
LDAU = True
LDAUTYPE = 2
LDAUL = -1 -1 -1 2 -1
LDAUU = 0.0 0.0 0.0 1.8 0.0
LDAUJ = 0 0 0 0 0
METAGGA = R2SCAN
LUSE_VDW = True
IVDW_NL = 2
BPARAM = 11.95
CPARAM = 0.0093
```

At the first point the electrons settled in these cycles, whose columns are the step, the energy in eV, its change, the change of the band energy, the number of evaluations, and the residuals of the orbitals and of the density:

```
DAV:   1     0.502097623597E+04    0.50210E+04   -0.10155E+05 12288   0.231E+03
DAV:   2     0.707235996598E+03   -0.43137E+04   -0.41631E+04 14468   0.113E+03
DAV:   3    -0.216723688966E+03   -0.92396E+03   -0.85540E+03 19072   0.585E+02
DAV:   4    -0.407510670172E+03   -0.19079E+03   -0.18007E+03 20988   0.320E+02
DAV:   5    -0.442741307335E+03   -0.35231E+02   -0.34263E+02 21072   0.151E+02
DAV:   6    -0.450384069791E+03   -0.76428E+01   -0.74042E+01 21120   0.507E+01    0.805E+01
DAV:   7    -0.349213750116E+03    0.10117E+03   -0.12893E+02 18792   0.115E+02    0.585E+01
DAV:   8    -0.344964534457E+03    0.42492E+01   -0.45152E+01 20456   0.492E+01    0.515E+01
DAV:   9    -0.344762864151E+03    0.20167E+00   -0.21958E+01 20472   0.333E+01    0.380E+01
DAV:  10    -0.344904499482E+03   -0.14164E+00   -0.48247E+00 18448   0.432E+01    0.122E+01
DAV:  11    -0.345082264576E+03   -0.17777E+00   -0.18537E+00 20472   0.103E+01    0.274E+00
DAV:  12    -0.345015727495E+03    0.66537E-01   -0.71042E-01 19528   0.143E+01    0.150E+00
DAV:  13    -0.345018051643E+03   -0.23241E-02   -0.16687E-01 19912   0.257E+00    0.993E-01
DAV:  14    -0.345019728920E+03   -0.16773E-02   -0.47946E-02 19544   0.312E+00    0.756E-01
DAV:  15    -0.345020298094E+03   -0.56917E-03   -0.14231E-02 20864   0.827E-01    0.490E-01
DAV:  16    -0.345020129179E+03    0.16891E-03   -0.95066E-03 19816   0.159E+00    0.190E-01
DAV:  17    -0.345020317946E+03   -0.18877E-03   -0.24963E-03 19808   0.317E-01    0.133E-01
DAV:  18    -0.345020281207E+03    0.36739E-04   -0.59098E-04 20760   0.181E-01    0.105E-01
DAV:  19    -0.345020260147E+03    0.21060E-04   -0.52856E-04 19440   0.156E-01    0.535E-02
DAV:  20    -0.345020257965E+03    0.21824E-05   -0.86068E-05 16976   0.859E-02    0.377E-02
DAV:  21    -0.345020249702E+03    0.82629E-05   -0.79959E-05 16080   0.607E-02    0.195E-02
DAV:  22    -0.345020248936E+03    0.76581E-06   -0.17344E-05 12320   0.411E-02    0.959E-03
DAV:  23    -0.345020252101E+03   -0.31647E-05   -0.98935E-06 11840   0.292E-02    0.734E-03
DAV:  24    -0.345020253006E+03   -0.90521E-06   -0.40573E-06 10000   0.244E-02
```

For each point the next listing has VASP's last cycle, its energy in eV and its stress, and then the largest force. The stress is in kbar, in the order xx, yy, zz, xy, yz, zx, and is positive in compression. Below, stresses are multiplied by −0.1, to be in GPa and positive in tension, and are put in the order xx, yy, zz, yz, xz, xy.

```
point 1
DAV:  24    -0.345020253006E+03   -0.90521E-06   -0.40573E-06 10000   0.244E-02
   1 F= -.34502025E+03 E0= -.34502025E+03  d E =-.103261E-39  mag=    -0.0000
  in kB      -4.29981     1.50428    -3.82550    -0.36311    -5.44751    -0.11297
  largest force 265.1 meV/Å
point 2
DAV:  14    -0.345040274466E+03   -0.78563E-06   -0.57127E-06 10684   0.274E-02
   1 F= -.34504027E+03 E0= -.34504027E+03  d E =-.195226E-25  mag=    -0.0000
  in kB      -6.61129    -4.97549    -6.50301    -0.18728    -1.72974     0.24493
  largest force 146.7 meV/Å
point 3
DAV:  16    -0.345044801433E+03    0.29037E-06   -0.32015E-06 10796   0.192E-02
   1 F= -.34504480E+03 E0= -.34504480E+03  d E =-.152837E-14  mag=     0.0000
  in kB      -6.15340    -7.74300    -7.06823    -0.08379     1.15592    -0.19634
  largest force 78.1 meV/Å
point 4
DAV:  15    -0.345049281258E+03   -0.17088E-06   -0.47802E-06 11864   0.146E-02
   1 F= -.34504928E+03 E0= -.34504928E+03  d E =-.730151E-11  mag=     0.0000
  in kB      -5.92470    -5.75001    -5.69467     0.34921     0.38171    -0.06091
  largest force 84.7 meV/Å
point 5
DAV:  12    -0.345049642498E+03   -0.10598E-05   -0.13055E-06  8880   0.181E-02
   1 F= -.34504964E+03 E0= -.34504964E+03  d E =-.394594E-20  mag=     0.0000
  in kB      -5.91375    -5.77091    -6.05939    -0.03094    -0.14515     0.01525
  largest force 18.1 meV/Å
point 6
DAV:  10    -0.345049718201E+03    0.10370E-05   -0.20343E-06  8936   0.228E-02
   1 F= -.34504972E+03 E0= -.34504972E+03  d E =-.146971E-16  mag=     0.0000
  in kB      -5.98085    -5.95804    -5.94803     0.00821    -0.02360     0.00487
  largest force 10.3 meV/Å
point 7
DAV:   5    -0.345049718201E+03    0.26154E-06   -0.60621E-07  7584   0.996E-03
   1 F= -.34504972E+03 E0= -.34504972E+03  d E =-.249833E-15  mag=     0.0000
  in kB      -5.97392    -5.94672    -5.94018     0.00674    -0.01980     0.00621
  largest force 5.2 meV/Å
point 8
DAV:  11    -0.345049618019E+03   -0.12189E-05   -0.24340E-06  9704   0.185E-02
   1 F= -.34504962E+03 E0= -.34504962E+03  d E =-.156688E-15  mag=    -0.0000
  in kB      -6.08108    -6.06037    -6.20610     0.01767    -0.25742    -0.19249
  largest force 12.6 meV/Å
point 9
DAV:   9    -0.345049742645E+03   -0.13692E-05   -0.66653E-06 11600   0.254E-02
   1 F= -.34504974E+03 E0= -.34504974E+03  d E =-.112772E-14  mag=     0.0000
  in kB      -6.04423    -5.96556    -6.01125     0.00639    -0.08328    -0.06439
  largest force 8.0 meV/Å
point 10
DAV:   8    -0.345049707499E+03    0.97199E-06   -0.88505E-06 12268   0.442E-02
   1 F= -.34504971E+03 E0= -.34504971E+03  d E =-.100925E-14  mag=    -0.0000
  in kB      -6.10312    -5.94337    -6.08588     0.00416    -0.17757    -0.16188
  largest force 7.9 meV/Å
point 11
DAV:  14    -0.345049728795E+03    0.10932E-07   -0.27059E-07  7200   0.828E-03
   1 F= -.34504973E+03 E0= -.34504973E+03  d E =-.956756E-14  mag=     0.0000
  in kB      -6.06073    -6.05260    -6.04342    -0.03043    -0.18399    -0.16901
  largest force 7.2 meV/Å
point 12
DAV:  14    -0.345049731205E+03   -0.66342E-07   -0.38716E-07  7632   0.104E-02
   1 F= -.34504973E+03 E0= -.34504973E+03  d E =-.131567E-13  mag=     0.0000
  in kB      -6.07802    -5.95258    -5.98871     0.00630    -0.07351    -0.09452
  largest force 6.0 meV/Å
point 13
DAV:  14    -0.345049731363E+03   -0.64505E-07   -0.33369E-07  6704   0.105E-02
   1 F= -.34504973E+03 E0= -.34504973E+03  d E =-.292154E-13  mag=     0.0000
  in kB      -6.08268    -6.01608    -6.00502    -0.00210    -0.16372    -0.15336
  largest force 8.4 meV/Å
point 14
DAV:  14    -0.345049740775E+03   -0.31643E-07   -0.25376E-07  6664   0.102E-02
   1 F= -.34504974E+03 E0= -.34504974E+03  d E =-.672456E-13  mag=     0.0000
  in kB      -6.07134    -5.99392    -6.04561    -0.01078    -0.15699    -0.13360
  largest force 3.4 meV/Å
point 15
DAV:  14    -0.345049731067E+03   -0.26197E-07   -0.28326E-07  6760   0.106E-02
   1 F= -.34504973E+03 E0= -.34504973E+03  d E =-.938465E-13  mag=     0.0000
  in kB      -6.07567    -5.98535    -5.97321    -0.00326    -0.04940    -0.09113
  largest force 8.7 meV/Å
point 16
DAV:  14    -0.345049741201E+03   -0.10819E-07   -0.22300E-07  6472   0.862E-03
   1 F= -.34504974E+03 E0= -.34504974E+03  d E =-.208191E-12  mag=     0.0000
  in kB      -6.08015    -6.00451    -6.01900    -0.00835    -0.14869    -0.13703
  largest force 4.3 meV/Å
point 17
DAV:  14    -0.345049741341E+03   -0.75634E-08   -0.47873E-08  5760   0.426E-03
   1 F= -.34504974E+03 E0= -.34504974E+03  d E =-.278568E-12  mag=     0.0000
  in kB      -6.08018    -6.00272    -6.01776    -0.00864    -0.14941    -0.13801
  largest force 1.4 meV/Å
```

The last point's cell, and its atoms' positions in Å and forces in eV/Å, follow. The atoms are in the order 4 C, 4 N, 12 O, 4 Mn and 4 Y.

```
  volume of cell :      340.39
      direct lattice vectors                 reciprocal lattice vectors
     3.567817853 -0.003566844 -0.010772760     0.280234608 -0.071923363  0.007665479
     1.718656464  6.691335275 -0.047444301     0.000052384  0.149206280 -0.032052814
     0.395398140  3.057610416 14.233863955     0.000212267  0.000442900  0.070153955

 POSITION                                       TOTAL-FORCE (eV/Angst)
 -----------------------------------------------------------------------------------
      2.17783      3.55573     10.41431        -0.000054     -0.000248      0.000155
      4.55653      7.09005     10.64813         0.000336     -0.000243      0.000085
      0.37528      1.25382      3.44550         0.000008     -0.000196      0.000179
      2.75171      4.77909      3.43616        -0.000324      0.000086     -0.000233
      2.21324      3.08180      9.27351        -0.000001     -0.000066     -0.000190
      2.14510      4.00342     11.53941         0.000215     -0.001031      0.000194
      3.77786      1.18175      2.22243         0.000111      0.000119     -0.000552
      0.53835      1.30160      4.65394         0.000201     -0.000628      0.000352
      4.11924      6.76524      9.50821         0.000620     -0.000405      0.000375
      4.10123      6.57837     11.77620         0.000701      0.000329      0.000070
      1.92638      7.96236     10.78743         0.000644      0.000261     -0.000314
      0.60780      2.99759     13.88112         0.000267      0.000550     -0.000017
      2.27054      6.34690      7.10280        -0.000104     -0.000019      0.000473
      2.46070      5.43517     14.15744         0.000361      0.000332     -0.000637
      3.56669      5.68468      3.04807        -0.000448     -0.000519     -0.000476
      2.39369      3.78060      2.73496         0.000109     -0.000527      0.001042
      2.30561      4.86530      4.67321        -0.000464      0.000629      0.000306
      2.28853      1.67472      6.93557        -0.000099      0.000266     -0.000200
      3.76157      4.70812      0.15019         0.000466      0.000535      0.000026
      4.10714      4.11197      6.76145        -0.000280     -0.000182     -0.000225
      3.91795      4.56187     12.60471        -0.000196      0.000052     -0.000409
      2.34545      4.50058      7.80414        -0.000051      0.000660      0.000125
      1.65049      2.96672      5.50739        -0.000929      0.000420      0.000051
      3.72430      3.00864      1.18933        -0.001294      0.000004      0.000422
      2.20432      8.23824      8.27663         0.000106     -0.000002      0.000036
      2.35811      7.56506     13.13014         0.000059      0.000004     -0.000454
      3.71100      6.81123      0.88228        -0.000049     -0.000128     -0.000246
      4.04707      6.35848      5.77293         0.000089     -0.000053      0.000063
 -----------------------------------------------------------------------------------
    total drift:                                0.012529     -0.004400      0.003974
```

This is the unstrained structure of polymorph S17. Reduced by its symmetry, with the conventional cell in Å and degrees and one atom of each site, it is:

```
P1; a 3.568, b 6.909, c 14.564, α 78.3, β 88.6, γ 75.7
Y 0.089 0.964 0.585
Y 0.217 0.708 0.925
Y 0.557 0.988 0.066
Y 0.721 0.764 0.409
Mn 0.866 0.277 0.887
Mn 0.393 0.421 0.550
Mn 0.291 0.266 0.388
Mn 0.836 0.411 0.086
C 0.434 0.197 0.733
C 0.849 0.717 0.751
C 0.041 0.077 0.242
C 0.454 0.603 0.244
N 0.470 0.163 0.652
N 0.402 0.228 0.812
N 0.991 0.105 0.157
N 0.093 0.045 0.327
O 0.741 0.705 0.671
O 0.766 0.604 0.830
O 0.050 0.842 0.761
O 0.061 0.002 0.975
O 0.234 0.719 0.502
O 0.407 0.357 0.996
O 0.614 0.751 0.217
O 0.420 0.477 0.194
O 0.332 0.576 0.330
O 0.574 0.028 0.488
O 0.717 0.698 0.013
O 0.907 0.397 0.477
Y has 7 or 8 N/O at 2.18–2.69 Å; Mn has 4 or 5 N/O at 1.98–2.38 Å; C has 2 or 3 N/O at 1.21–1.32 Å.
```

Tensors and directions refer to the frame that has x along a. In it the conventional cell's vectors, in Å, are:

```
a = 3.5678 -0.0036 -0.0108
b = 1.7187 6.6913 -0.0474
c = 0.3954 3.0576 14.2339
```

### The strained cells

Hooke's law in Voigt's notation is σ = C ε, where the indices 1 to 6 stand for xx, yy, zz, yz, xz and xy, and a shear is the engineering strain, twice the tensor's entry. The symmetry of this cell leaves 21 independent constants. Each strain gives six stresses, and 6 strains fix them all. Each is taken with both signs, and half the difference of the two stresses is used, which cancels the stress at rest and the term of second order. In each run the first point has the atoms carried along by the strain, and the later ones relax them at a fixed cell. The last geometry is calculated again, from its own orbitals, since the stress settles later than the energy. The forces' change between such repeats is their noise, and can take them a little over the limit.

Strain 1 is ε₁ = 1%.

```
point 1
DAV:  22    -0.345028280271E+03   -0.37325E-06   -0.13804E-05 11792   0.378E-02
   1 F= -.34502828E+03 E0= -.34502828E+03  d E =-.875899E-44  mag=    -0.0000
  in kB     -26.52875   -16.09062   -15.13076    -2.16303     0.26639     0.32494
  largest force 331.4 meV/Å
point 2
DAV:  14    -0.345034582365E+03    0.47894E-07   -0.78064E-07  8620   0.155E-02
   1 F= -.34503458E+03 E0= -.34503458E+03  d E =-.181258E-18  mag=     0.0000
  in kB     -19.48872   -13.89196   -12.96006     0.31323     0.99892     0.43398
  largest force 30.0 meV/Å
point 3
DAV:  11    -0.345034837733E+03   -0.57117E-06   -0.43597E-06 10992   0.239E-02
   1 F= -.34503484E+03 E0= -.34503484E+03  d E =-.105278E-16  mag=    -0.0000
  in kB     -19.25723   -13.51917   -12.85535     0.90162     1.82300     0.98020
  largest force 59.2 meV/Å
point 4
DAV:  10    -0.345035515655E+03   -0.11053E-05   -0.42008E-06 11360   0.210E-02
   1 F= -.34503552E+03 E0= -.34503552E+03  d E =-.279492E-11  mag=     0.0000
  in kB     -19.78389   -13.88655   -12.89670     0.38910     1.49139     0.72919
  largest force 9.5 meV/Å
point 5
DAV:  14    -0.345035535398E+03   -0.15860E-06   -0.55149E-07  7760   0.104E-02
   1 F= -.34503554E+03 E0= -.34503554E+03  d E =-.815392E-22  mag=     0.0000
  in kB     -19.81245   -13.84476   -12.92306     0.40344     1.49428     0.77477
  largest force 9.9 meV/Å
point 6
DAV:  14    -0.345035548590E+03   -0.49888E-07   -0.37385E-07  7128   0.943E-03
   1 F= -.34503555E+03 E0= -.34503555E+03  d E =-.142276E-19  mag=     0.0000
  in kB     -19.74664   -13.88246   -12.91506     0.38931     1.50806     0.79310
  largest force 6.7 meV/Å
point 7
DAV:  14    -0.345035546212E+03   -0.13749E-06   -0.29329E-07  7180   0.103E-02
   1 F= -.34503555E+03 E0= -.34503555E+03  d E =-.461973E-18  mag=     0.0000
  in kB     -19.71180   -13.85362   -12.88847     0.38911     1.58535     0.76284
  largest force 4.9 meV/Å
point 8
DAV:  14    -0.345035557073E+03   -0.81651E-07   -0.31727E-07  6880   0.956E-03
   1 F= -.34503556E+03 E0= -.34503556E+03  d E =-.103614E-16  mag=     0.0000
  in kB     -19.76177   -13.86072   -12.91176     0.39267     1.49896     0.76469
  largest force 5.1 meV/Å
point 9
DAV:  14    -0.345035559212E+03   -0.49578E-07   -0.25498E-07  6696   0.888E-03
   1 F= -.34503556E+03 E0= -.34503556E+03  d E =-.578102E-15  mag=     0.0000
  in kB     -19.73216   -13.82547   -12.89897     0.37757     1.56786     0.80121
  largest force 5.0 meV/Å
point 10
DAV:  14    -0.345035559226E+03    0.33215E-08   -0.47786E-08  6296   0.414E-03
   1 F= -.34503556E+03 E0= -.34503556E+03  d E =-.300132E-13  mag=     0.0000
  in kB     -19.73877   -13.83179   -12.90561     0.37861     1.56754     0.80044
  largest force 2.2 meV/Å
```

The last point's cell, positions and forces are:

```
  volume of cell :      343.79
      direct lattice vectors                 reciprocal lattice vectors
     3.603496100 -0.003566800 -0.010772800     0.277460004 -0.071923365  0.007665480
     1.735843100  6.691335300 -0.047444300     0.000051864  0.149206280 -0.032052813
     0.399352100  3.057610400 14.233864000     0.000210167  0.000442900  0.070153955

 POSITION                                       TOTAL-FORCE (eV/Angst)
 -----------------------------------------------------------------------------------
      2.19510      3.55685     10.41661         0.000717      0.000796      0.000131
      4.60251      7.09143     10.64692        -0.000182      0.000401     -0.000150
      0.38315      1.25035      3.44039        -0.000578      0.000645      0.000274
      2.78853      4.77838      3.44581         0.000153      0.000165      0.000484
      2.23539      3.08785      9.27385        -0.000009     -0.000091      0.000382
      2.15729      4.00036     11.54433         0.000583      0.001026     -0.000969
      3.81803      1.17453      2.21713         0.000322      0.000341     -0.000053
      0.54983      1.30020      4.64855        -0.001486      0.001587     -0.000211
      4.16248      6.77690      9.50505        -0.000318     -0.001571      0.000408
      4.14324      6.57905     11.77334         0.000422     -0.000002      0.000105
      1.94648      7.95464     10.78806        -0.000133     -0.000181     -0.000289
      0.61238      2.99030     13.88509         0.000347     -0.000706      0.000129
      2.29653      6.35801      7.10075        -0.000782     -0.000535     -0.000987
      2.49671      5.42730     14.15447         0.000454     -0.000690      0.000013
      3.60701      5.68226      3.05886         0.000432      0.000769      0.001026
      2.42866      3.78164      2.74251         0.000484      0.001090     -0.000256
      2.33902      4.86392      4.68208        -0.000129      0.000004     -0.000489
      2.31169      1.68510      6.93314        -0.000796     -0.000734     -0.000161
      3.79806      4.70142      0.14132         0.000189     -0.000640      0.000077
      4.15819      4.12509      6.77288        -0.000509     -0.001023     -0.000432
      3.94592      4.55093     12.59719        -0.000482     -0.000006     -0.000026
      2.37682      4.50286      7.79487        -0.000339      0.000346      0.000621
      1.63998      2.97058      5.50447         0.001632     -0.000656     -0.001174
      3.73304      3.00506      1.18795         0.000510      0.000379      0.000521
      2.22552      8.24675      8.27388         0.000100      0.000106      0.000302
      2.37930      7.55423     13.13226        -0.000500     -0.000866      0.000632
      3.74670      6.80782      0.87519        -0.000162     -0.000140     -0.000101
      4.09017      6.36529      5.78063         0.000061      0.000188      0.000194
 -----------------------------------------------------------------------------------
    total drift:                               -0.009287      0.010112      0.000991
```

Strain 1 reversed is ε₁ = −1%.

```
point 1
DAV:  25    -0.345026573932E+03    0.94120E-06   -0.12334E-06  8712   0.159E-02
   1 F= -.34502657E+03 E0= -.34502657E+03  d E =-.206743E-52  mag=     0.0000
  in kB      15.63586     4.43932     3.72519     2.23491    -0.45350    -0.59469
  largest force 349.5 meV/Å
point 2
DAV:  12    -0.345032110981E+03   -0.29656E-06   -0.30873E-06  9904   0.220E-02
   1 F= -.34503211E+03 E0= -.34503211E+03  d E =-.627273E-33  mag=     0.0000
  in kB       7.74982     2.23559     1.00884    -0.45714    -1.33739    -0.39966
  largest force 59.9 meV/Å
point 3
DAV:  12    -0.345031178597E+03   -0.20730E-06   -0.62161E-06 12048   0.216E-02
   1 F= -.34503118E+03 E0= -.34503118E+03  d E =-.607626E-12  mag=    -0.0000
  in kB       7.23119     1.37118     1.38745    -1.51826    -2.46760    -1.38560
  largest force 114.4 meV/Å
point 4
DAV:  12    -0.345033766042E+03    0.18063E-06   -0.18257E-06  9464   0.179E-02
   1 F= -.34503377E+03 E0= -.34503377E+03  d E =-.251866E-14  mag=     0.0000
  in kB       8.68238     2.61999     1.74171    -0.38081    -1.38266    -0.77901
  largest force 29.8 meV/Å
point 5
DAV:  14    -0.345033752445E+03   -0.52016E-07   -0.54089E-07  8612   0.133E-02
   1 F= -.34503375E+03 E0= -.34503375E+03  d E =-.622325E-87  mag=    -0.0000
  in kB       8.44968     2.21258     1.56242    -0.47575    -1.97311    -1.14079
  largest force 12.6 meV/Å
point 6
DAV:  14    -0.345033893562E+03   -0.42961E-07   -0.44418E-07  8064   0.110E-02
   1 F= -.34503389E+03 E0= -.34503389E+03  d E =-.136021E-20  mag=     0.0000
  in kB       8.42119     2.25042     1.57548    -0.55028    -1.77582    -0.99213
  largest force 5.2 meV/Å
point 7
DAV:  14    -0.345033897202E+03   -0.32825E-07   -0.33358E-07  6960   0.111E-02
   1 F= -.34503390E+03 E0= -.34503390E+03  d E =-.220260E-18  mag=     0.0000
  in kB       8.48640     2.32682     1.59515    -0.48709    -1.75898    -1.03138
  largest force 4.8 meV/Å
point 8
DAV:  14    -0.345033896570E+03   -0.36005E-07   -0.28561E-07  6720   0.110E-02
   1 F= -.34503390E+03 E0= -.34503390E+03  d E =-.127738E-17  mag=     0.0000
  in kB       8.49805     2.29822     1.57620    -0.51195    -1.76666    -0.98956
  largest force 5.4 meV/Å
point 9
DAV:  14    -0.345033900096E+03   -0.43674E-07   -0.25172E-07  6736   0.916E-03
   1 F= -.34503390E+03 E0= -.34503390E+03  d E =-.229943E-17  mag=     0.0000
  in kB       8.44638     2.26188     1.56839    -0.52033    -1.75438    -1.01383
  largest force 7.7 meV/Å
point 10
DAV:  14    -0.345033894669E+03   -0.94515E-08   -0.24669E-07  6684   0.858E-03
   1 F= -.34503389E+03 E0= -.34503389E+03  d E =-.273275E-17  mag=     0.0000
  in kB       8.46543     2.29884     1.58608    -0.50252    -1.76406    -0.99735
  largest force 7.1 meV/Å
point 11
DAV:  14    -0.345033896106E+03   -0.44703E-07   -0.30608E-07  6736   0.100E-02
   1 F= -.34503390E+03 E0= -.34503390E+03  d E =-.241714E-17  mag=    -0.0000
  in kB       8.49030     2.34109     1.59294    -0.48927    -1.74122    -0.97799
  largest force 6.0 meV/Å
point 12
DAV:  14    -0.345033896241E+03   -0.31650E-09   -0.63810E-08  5928   0.458E-03
   1 F= -.34503390E+03 E0= -.34503390E+03  d E =-.273786E-17  mag=    -0.0000
  in kB       8.48519     2.33571     1.58742    -0.48920    -1.74208    -0.97702
  largest force 3.4 meV/Å
```

The last point's cell, positions and forces are:

```
  volume of cell :      336.98
      direct lattice vectors                 reciprocal lattice vectors
     3.532139700 -0.003566800 -0.010772800     0.283065260 -0.071923363  0.007665480
     1.701469900  6.691335300 -0.047444300     0.000052911  0.149206280 -0.032052813
     0.391444100  3.057610400 14.233864000     0.000214412  0.000442900  0.070153955

 POSITION                                       TOTAL-FORCE (eV/Angst)
 -----------------------------------------------------------------------------------
      2.16051      3.55342     10.41173        -0.000109      0.001310     -0.000436
      4.51126      7.08777     10.64876         0.000013     -0.000504      0.000114
      0.36976      1.25880      3.45032         0.000291      0.000157      0.000619
      2.71469      4.78130      3.42847        -0.000509     -0.000721     -0.000015
      2.19381      3.07600      9.27239        -0.000693     -0.000015     -0.000133
      2.13027      4.00399     11.53455         0.000310     -0.002237      0.001298
      3.73675      1.18978      2.22775        -0.000223     -0.000145     -0.000710
      0.53228      1.30541      4.65856         0.000517     -0.001240     -0.000542
      4.07771      6.75340      9.51033        -0.000839     -0.000612      0.000421
      4.05890      6.57665     11.77781         0.000074      0.000152      0.000471
      1.90717      7.96880     10.78702         0.000260      0.001965     -0.000108
      0.60112      3.00292     13.87645         0.000668     -0.000452     -0.000763
      2.24672      6.33641      7.10587        -0.000861      0.000707      0.000239
      2.42465      5.44042     14.15637         0.000826     -0.000182      0.000785
      3.52571      5.68646      3.03469         0.000779     -0.000214      0.000437
      2.35655      3.77828      2.73420        -0.000369     -0.001270     -0.000857
      2.27389      4.87207      4.66646        -0.000960     -0.000795      0.000411
      2.26800      1.66484      6.93779        -0.000466      0.000748      0.000081
      3.72274      4.71299      0.15974         0.000752     -0.000139      0.000863
      4.05690      4.09835      6.74874        -0.000873      0.001452     -0.000534
      3.88705      4.57159     12.61167         0.002060      0.000518     -0.000454
      2.31479      4.49877      7.81289        -0.000449     -0.000222     -0.000620
      1.66837      2.96582      5.51062        -0.002736     -0.000193     -0.000494
      3.70100      3.01257      1.19282         0.001748      0.000193      0.000863
      2.18552      8.22997      8.27985        -0.000120     -0.000037      0.000672
      2.33437      7.57426     13.12763         0.001201      0.001775     -0.002582
      3.67319      6.81398      0.88810        -0.000007     -0.000023      0.000646
      4.00597      6.35408      5.76602        -0.000284      0.000027      0.000330
 -----------------------------------------------------------------------------------
    total drift:                                0.010260     -0.009566     -0.000800
```

Strain 2 is ε₂ = 1%.

```
point 1
DAV:  24    -0.345026179239E+03   -0.40152E-06   -0.32565E-06  9544   0.219E-02
   1 F= -.34502618E+03 E0= -.34502618E+03  d E =-.123582E-41  mag=    -0.0000
  in kB     -15.96300   -28.42416   -16.36520    -2.52963    -0.98715     0.18901
  largest force 432.0 meV/Å
point 2
DAV:  13    -0.345033030840E+03    0.12579E-05   -0.28375E-06  9816   0.238E-02
   1 F= -.34503303E+03 E0= -.34503303E+03  d E =-.493883E-23  mag=     0.0000
  in kB     -13.98765   -20.04813   -14.79539     0.15145     0.39479     0.45917
  largest force 71.4 meV/Å
point 3
DAV:  13    -0.345030247239E+03    0.39120E-06   -0.33967E-06 10104   0.206E-02
   1 F= -.34503025E+03 E0= -.34503025E+03  d E =-.435774E-19  mag=    -0.0000
  in kB     -13.12295   -18.79497   -13.04960     1.56909     0.88973     0.50533
  largest force 142.7 meV/Å
point 4
DAV:  11    -0.345034527055E+03   -0.46443E-06   -0.10573E-05 12696   0.299E-02
   1 F= -.34503453E+03 E0= -.34503453E+03  d E =-.365911E-19  mag=     0.0000
  in kB     -13.93346   -20.56912   -13.60399     0.37401     0.68269     0.42760
  largest force 37.2 meV/Å
point 5
DAV:  14    -0.345034516143E+03   -0.38217E-07   -0.42719E-07  8632   0.110E-02
   1 F= -.34503452E+03 E0= -.34503452E+03  d E =-.251292E-17  mag=    -0.0000
  in kB     -13.76678   -20.61992   -13.86125     0.33841     0.62351     0.59239
  largest force 9.9 meV/Å
point 6
DAV:  14    -0.345034627005E+03    0.66830E-08   -0.40177E-07  7920   0.110E-02
   1 F= -.34503463E+03 E0= -.34503463E+03  d E =-.170033E-15  mag=     0.0000
  in kB     -13.80945   -20.57342   -13.86256     0.37674     0.55044     0.53283
  largest force 3.5 meV/Å
point 7
DAV:  14    -0.345034624037E+03    0.19645E-07   -0.20162E-07  6720   0.881E-03
   1 F= -.34503462E+03 E0= -.34503462E+03  d E =-.309549E-13  mag=     0.0000
  in kB     -13.81091   -20.57033   -13.83856     0.35791     0.62094     0.53855
  largest force 3.7 meV/Å
point 8
DAV:  14    -0.345034628956E+03   -0.39472E-08   -0.27593E-07  6720   0.951E-03
   1 F= -.34503463E+03 E0= -.34503463E+03  d E =-.129934E-10  mag=     0.0000
  in kB     -13.81687   -20.59276   -13.85355     0.35863     0.57472     0.53044
  largest force 5.0 meV/Å
point 9
DAV:  14    -0.345034621962E+03   -0.33488E-07   -0.26144E-07  6640   0.874E-03
   1 F= -.34503462E+03 E0= -.34503462E+03  d E =-.335844E-20  mag=     0.0000
  in kB     -13.80867   -20.59125   -13.84753     0.38683     0.55851     0.52431
  largest force 4.9 meV/Å
point 10
DAV:  14    -0.345034622100E+03   -0.98589E-09   -0.57726E-08  6144   0.449E-03
   1 F= -.34503462E+03 E0= -.34503462E+03  d E =-.428301E-19  mag=     0.0000
  in kB     -13.81045   -20.59196   -13.84885     0.38685     0.55939     0.52494
  largest force 2.8 meV/Å
```

The last point's cell, positions and forces are:

```
  volume of cell :      343.79
      direct lattice vectors                 reciprocal lattice vectors
     3.567817900 -0.003602500 -0.010772800     0.280234605 -0.071211251  0.007665479
     1.718656500  6.758248700 -0.047444300     0.000052384  0.147728989 -0.032052813
     0.395398100  3.088186500 14.233864000     0.000212268  0.000438514  0.070153955

 POSITION                                       TOTAL-FORCE (eV/Angst)
 -----------------------------------------------------------------------------------
      2.17769      3.59998     10.40310         0.000248      0.001066      0.000754
      4.54713      7.17477     10.65760        -0.000023      0.000322      0.000083
      0.38386      1.26010      3.43864         0.000297     -0.000663     -0.000462
      2.76001      4.82450      3.44425         0.000010     -0.000496     -0.000234
      2.21608      3.11876      9.26423         0.000822      0.000856      0.001380
      2.14237      4.05902     11.52416         0.000561      0.000153     -0.002393
      3.77469      1.18697      2.21591        -0.000265     -0.000538      0.000009
      0.55925      1.31024      4.64553         0.000623     -0.001069      0.000123
      4.10906      6.86333      9.51335        -0.000187     -0.000335      0.000328
      4.09609      6.64534     11.77932        -0.000559      0.000821     -0.000542
      1.91443      8.04938     10.80437        -0.000472     -0.000063     -0.000423
      0.60132      3.01398     13.87188        -0.000221     -0.000042     -0.000486
      2.27526      6.41261      7.11128         0.000282      0.000336     -0.000216
      2.45564      5.48194     14.15152        -0.000036     -0.001036      0.000463
      3.55922      5.73658      3.03789        -0.000161     -0.000672     -0.000364
      2.42118      3.80344      2.76456        -0.000296     -0.000113      0.000416
      2.30838      4.92521      4.67777         0.000861     -0.000629      0.000550
      2.29272      1.69038      6.93167         0.000234      0.000859     -0.000364
      3.75478      4.74457      0.16396        -0.000296     -0.000476      0.000090
      4.11506      4.16376      6.75046        -0.000193     -0.000135      0.000662
      3.91689      4.60246     12.60341         0.002109      0.000865     -0.000981
      2.35254      4.54925      7.79360        -0.001808      0.000088      0.000282
      1.65253      2.99879      5.50572        -0.002319      0.000698      0.001364
      3.70170      3.02449      1.18815         0.000997     -0.000075      0.000729
      2.20863      8.31708      8.28027         0.000068      0.000150      0.000206
      2.35060      7.62974     13.14039        -0.000133      0.000407     -0.000578
      3.70521      6.86442      0.87844        -0.000173     -0.000203     -0.000481
      4.05141      6.42971      5.77618         0.000029     -0.000075      0.000086
 -----------------------------------------------------------------------------------
    total drift:                                0.005408      0.001306      0.001897
```

Strain 2 reversed is ε₂ = −1%.

```
point 1
DAV:  25    -0.345023762581E+03    0.84263E-06   -0.13675E-06  8744   0.157E-02
   1 F= -.34502376E+03 E0= -.34502376E+03  d E =-.717966E-67  mag=    -0.0000
  in kB       4.43418    17.94840     4.96023     2.64731     0.60751    -0.45432
  largest force 459.1 meV/Å
point 2
DAV:  15    -0.345031164187E+03    0.13580E-06   -0.13338E-06  8688   0.165E-02
   1 F= -.34503116E+03 E0= -.34503116E+03  d E =-.411269E-20  mag=     0.0000
  in kB       2.56522     8.57442     2.22616    -0.53913    -1.27872    -0.85242
  largest force 56.8 meV/Å
point 3
DAV:  13    -0.345028668239E+03    0.13303E-05   -0.45367E-06 12328   0.227E-02
   1 F= -.34502867E+03 E0= -.34502867E+03  d E =-.676602E-18  mag=     0.0000
  in kB       0.86779     8.04420     1.02545    -1.04618    -0.38515    -0.05828
  largest force 119.4 meV/Å
point 4
DAV:  11    -0.345032632611E+03   -0.10906E-05   -0.12177E-05 15328   0.313E-02
   1 F= -.34503263E+03 E0= -.34503263E+03  d E =-.455364E-19  mag=     0.0000
  in kB       2.51662     9.54261     2.49060    -0.34734    -0.75678    -0.62993
  largest force 25.7 meV/Å
point 5
DAV:  14    -0.345032760806E+03   -0.66637E-07   -0.48191E-07  8168   0.113E-02
   1 F= -.34503276E+03 E0= -.34503276E+03  d E =-.117643E-14  mag=    -0.0000
  in kB       2.30859     9.31364     2.40107    -0.28696    -0.76032    -0.60807
  largest force 7.9 meV/Å
point 6
DAV:  14    -0.345032768128E+03    0.22555E-07   -0.39821E-07  7952   0.119E-02
   1 F= -.34503277E+03 E0= -.34503277E+03  d E =-.717105E-13  mag=     0.0000
  in kB       2.37568     9.21686     2.33374    -0.35747    -0.78311    -0.52256
  largest force 7.9 meV/Å
point 7
DAV:  14    -0.345032795644E+03   -0.17029E-07   -0.38937E-07  7596   0.113E-02
   1 F= -.34503280E+03 E0= -.34503280E+03  d E =-.317692E-12  mag=    -0.0000
  in kB       2.41481     9.25314     2.33856    -0.34528    -0.82826    -0.61261
  largest force 8.4 meV/Å
point 8
DAV:  14    -0.345032803143E+03   -0.43172E-07   -0.30399E-07  7184   0.870E-03
   1 F= -.34503280E+03 E0= -.34503280E+03  d E =-.612647E-12  mag=    -0.0000
  in kB       2.35656     9.26581     2.38310    -0.31675    -0.76532    -0.53386
  largest force 4.2 meV/Å
point 9
DAV:  14    -0.345032809142E+03   -0.29784E-07   -0.27015E-07  6720   0.887E-03
   1 F= -.34503281E+03 E0= -.34503281E+03  d E =-.148368E-11  mag=    -0.0000
  in kB       2.38733     9.21478     2.36921    -0.32430    -0.79063    -0.58109
  largest force 5.2 meV/Å
point 10
DAV:  14    -0.345032809340E+03   -0.82873E-08   -0.65946E-08  6128   0.471E-03
   1 F= -.34503281E+03 E0= -.34503281E+03  d E =-.221237E-11  mag=    -0.0000
  in kB       2.38768     9.21546     2.37024    -0.32491    -0.79063    -0.58032
  largest force 2.7 meV/Å
```

The last point's cell, positions and forces are:

```
  volume of cell :      336.98
      direct lattice vectors                 reciprocal lattice vectors
     3.567817900 -0.003531100 -0.010772800     0.280234606 -0.072649863  0.007665480
     1.718656500  6.624421900 -0.047444300     0.000052381  0.150713416 -0.032052814
     0.395398100  3.027034300 14.233864000     0.000212268  0.000447373  0.070153955

 POSITION                                       TOTAL-FORCE (eV/Angst)
 -----------------------------------------------------------------------------------
      2.17853      3.50909     10.42790        -0.000017     -0.001664      0.001879
      4.56639      7.00421     10.63619         0.000075      0.000195     -0.000077
      0.36740      1.24799      3.45182        -0.000497      0.001615     -0.000387
      2.74586      4.73447      3.43008         0.000629     -0.000753     -0.000568
      2.21158      3.04844      9.28294         0.000279     -0.000349      0.000868
      2.14775      3.93839     11.55974         0.000347     -0.000199     -0.002058
      3.78017      1.17488      2.22880        -0.000537      0.000985      0.000969
      0.51968      1.29499      4.66137         0.000567      0.000861     -0.000327
      4.13013      6.66763      9.50019        -0.000022     -0.000162     -0.000367
      4.10663      6.50926     11.76964        -0.000645     -0.000226      0.000027
      1.93891      7.87402     10.76894        -0.000213     -0.000912     -0.000269
      0.61270      2.97803     13.89375        -0.001027      0.000664      0.001026
      2.26676      6.28571      7.09352         0.001000     -0.000885     -0.000317
      2.46284      5.38625     14.16003        -0.000304      0.000204     -0.000539
      3.57595      5.63225      3.05734        -0.000908      0.000179     -0.000322
      2.37091      3.75606      2.71160         0.000807      0.001170      0.001626
      2.30382      4.81048      4.66946         0.000533      0.000838     -0.000228
      2.28516      1.66377      6.93884         0.000842     -0.000658     -0.000064
      3.76655      4.66733      0.13420        -0.001059      0.000730     -0.000577
      4.10040      4.06429      6.77398         0.000852     -0.000652     -0.000984
      3.91919      4.51856     12.60835        -0.000618      0.000069      0.000777
      2.33955      4.45680      7.81537         0.000468     -0.000069     -0.000152
      1.64620      2.93876      5.50852         0.001711      0.000276     -0.000799
      3.73685      2.98855      1.18815        -0.001429      0.000303     -0.000346
      2.20075      8.16365      8.27203         0.000105      0.000055     -0.000057
      2.36404      7.49909     13.11724        -0.001149     -0.001775      0.001633
      3.71530      6.75280      0.88785         0.000078      0.000295     -0.000019
      4.04370      6.29168      5.76976         0.000132     -0.000134     -0.000349
 -----------------------------------------------------------------------------------
    total drift:                                0.007531     -0.014882      0.000216
```

Strain 3 is ε₃ = 1%.

```
point 1
DAV:  24    -0.345000904505E+03   -0.72420E-06   -0.37714E-06  9744   0.189E-02
   1 F= -.34500090E+03 E0= -.34500090E+03  d E =-.189244E-51  mag=    -0.0000
  in kB     -15.06698   -16.24250   -52.65807    -1.49426    -5.28952    -0.51985
  largest force 947.1 meV/Å
point 2
DAV:  11    -0.345028865228E+03    0.68256E-06   -0.13439E-05 13768   0.285E-02
   1 F= -.34502887E+03 E0= -.34502887E+03  d E =-.155391E-47  mag=    -0.0000
  in kB     -12.91115   -13.69402   -25.85809    -0.25465    -0.46065     0.35479
  largest force 27.2 meV/Å
point 3
DAV:  11    -0.345029173508E+03   -0.11210E-05   -0.29905E-06 10192   0.198E-02
   1 F= -.34502917E+03 E0= -.34502917E+03  d E =-.966322E-30  mag=    -0.0000
  in kB     -13.07816   -13.71941   -25.95149    -0.29427    -0.35312     0.54395
  largest force 19.1 meV/Å
point 4
DAV:   9    -0.345029254774E+03   -0.10739E-05   -0.35621E-06 10184   0.242E-02
   1 F= -.34502925E+03 E0= -.34502925E+03  d E =-.283001E-17  mag=    -0.0000
  in kB     -12.82879   -13.70826   -26.25074    -0.30471    -0.40434     0.44598
  largest force 7.2 meV/Å
point 5
DAV:  14    -0.345029273958E+03    0.54555E-07   -0.30402E-07  7576   0.899E-03
   1 F= -.34502927E+03 E0= -.34502927E+03  d E =-.322027E-15  mag=    -0.0000
  in kB     -12.86588   -13.66497   -26.21183    -0.26486    -0.39123     0.47078
  largest force 7.8 meV/Å
point 6
DAV:  14    -0.345029281902E+03   -0.28078E-07   -0.27019E-07  7112   0.925E-03
   1 F= -.34502928E+03 E0= -.34502928E+03  d E =-.109122E-12  mag=    -0.0000
  in kB     -12.85846   -13.70585   -26.23714    -0.30784    -0.40612     0.49981
  largest force 6.3 meV/Å
point 7
DAV:  14    -0.345029282344E+03    0.26001E-07   -0.26477E-07  6712   0.963E-03
   1 F= -.34502928E+03 E0= -.34502928E+03  d E =-.560597E-11  mag=    -0.0000
  in kB     -12.84084   -13.67634   -26.20376    -0.29869    -0.35477     0.49108
  largest force 4.1 meV/Å
point 8
DAV:  14    -0.345029282050E+03    0.12074E-07   -0.26874E-07  6720   0.978E-03
   1 F= -.34502928E+03 E0= -.34502928E+03  d E =-.734269E-84  mag=    -0.0000
  in kB     -12.86713   -13.68442   -26.19198    -0.28607    -0.39487     0.45983
  largest force 4.3 meV/Å
point 9
DAV:  14    -0.345029283421E+03   -0.74677E-07   -0.28301E-07  6712   0.924E-03
   1 F= -.34502928E+03 E0= -.34502928E+03  d E =-.948827E-20  mag=    -0.0000
  in kB     -12.86714   -13.67867   -26.23072    -0.30056    -0.35965     0.52431
  largest force 4.0 meV/Å
point 10
DAV:  14    -0.345029283636E+03   -0.10998E-07   -0.60125E-08  6360   0.460E-03
   1 F= -.34502928E+03 E0= -.34502928E+03  d E =-.193003E-17  mag=    -0.0000
  in kB     -12.86080   -13.67212   -26.22565    -0.30006    -0.35971     0.52387
  largest force 1.9 meV/Å
```

The last point's cell, positions and forces are:

```
  volume of cell :      343.79
      direct lattice vectors                 reciprocal lattice vectors
     3.567817900 -0.003566800 -0.010880500     0.280234606 -0.071923364  0.007589584
     1.718656500  6.691335300 -0.047918700     0.000052383  0.149206280 -0.031735459
     0.395398100  3.057610400 14.376202600     0.000212268  0.000442899  0.069459362

 POSITION                                       TOTAL-FORCE (eV/Angst)
 -----------------------------------------------------------------------------------
      2.17495      3.55602     10.51194         0.000247      0.000252     -0.000228
      4.55763      7.09708     10.76738        -0.000357      0.000078     -0.000034
      0.37708      1.25754      3.47572        -0.000138     -0.000128      0.000613
      2.75405      4.77870      3.46836        -0.000352     -0.000091      0.000149
      2.21356      3.09411      9.36480        -0.000229     -0.000043      0.000686
      2.13886      3.98928     11.64339         0.000256      0.000409     -0.000720
      3.78294      1.18823      2.25073        -0.000333      0.000166     -0.000369
      0.53592      1.30307      4.68655        -0.000671      0.000235     -0.000458
      4.12271      6.77595      9.62278        -0.000669     -0.000229      0.001546
      4.10065      6.57872     11.89385         0.000114      0.000795      0.000823
      1.92567      7.96877     10.91043        -0.000133      0.000016      0.000266
      0.60768      2.99881     14.02761         0.000453      0.000827     -0.000054
      2.27560      6.34724      7.17224        -0.000102     -0.000898     -0.000391
      2.46539      5.42935     14.29078         0.000461      0.000610     -0.000024
      3.56171      5.68585      3.07071        -0.000208     -0.000092      0.000908
      2.38875      3.78216      2.76699        -0.000051      0.001175     -0.000716
      2.32104      4.85976      4.71318        -0.000065     -0.000999     -0.000486
      2.29120      1.68043      7.01511        -0.000204     -0.000562      0.000340
      3.75975      4.70414      0.14872         0.000235      0.000872      0.000417
      4.11533      4.12378      6.81617         0.000392     -0.001896     -0.000232
      3.91150      4.54912     12.72555        -0.000105      0.000236     -0.000855
      2.35216      4.48912      7.86646         0.000463     -0.000819     -0.001143
      1.64648      2.96218      5.56539        -0.000147     -0.000526      0.000341
      3.69649      3.01109      1.20246         0.001486      0.000659     -0.000304
      2.20767      8.22801      8.36885        -0.000020     -0.000016      0.000343
      2.35553      7.56136     13.26527        -0.000106     -0.000177     -0.000399
      3.71053      6.80998      0.89249        -0.000154      0.000228     -0.000352
      4.05287      6.35926      5.83684        -0.000062     -0.000084      0.000332
 -----------------------------------------------------------------------------------
    total drift:                                0.001069     -0.003005     -0.009392
```

Strain 3 reversed is ε₃ = −1%.

```
point 1
DAV:  25    -0.344996890614E+03    0.54382E-06   -0.12275E-06  8720   0.142E-02
   1 F= -.34499689E+03 E0= -.34499689E+03  d E =-.239170E-68  mag=    -0.0000
  in kB       3.63338     5.00725    43.61171     1.56608     5.41914     0.31895
  largest force 1032.8 meV/Å
point 2
DAV:  13    -0.345024411328E+03    0.45883E-06   -0.68581E-06 11920   0.258E-02
   1 F= -.34502441E+03 E0= -.34502441E+03  d E =-.113206E-42  mag=     0.0000
  in kB       0.85151     2.51937    14.68457     0.28703     1.13704     0.10272
  largest force 70.2 meV/Å
point 3
DAV:  13    -0.345013448552E+03    0.80423E-06   -0.10557E-05 14016   0.267E-02
   1 F= -.34501345E+03 E0= -.34501345E+03  d E =-.106757E-17  mag=    -0.0000
  in kB       2.84881     0.48597    10.14020    -0.39040    -2.15733    -1.57472
  largest force 216.1 meV/Å
point 4
DAV:  13    -0.345025598838E+03    0.12530E-05   -0.50211E-06 12064   0.239E-02
   1 F= -.34502560E+03 E0= -.34502560E+03  d E =-.229217E-17  mag=     0.0000
  in kB       1.89504     2.64580    15.55009     0.38521     0.54487    -1.11107
  largest force 69.7 meV/Å
point 5
DAV:  14    -0.345024735679E+03    0.20493E-07   -0.70158E-07  8636   0.148E-02
   1 F= -.34502474E+03 E0= -.34502474E+03  d E =-.178192E-18  mag=     0.0000
  in kB       2.14076     2.97676    15.62136     0.46429     0.79377     0.11327
  largest force 74.6 meV/Å
point 6
DAV:  14    -0.345026555691E+03    0.15700E-06   -0.58238E-07  8620   0.133E-02
   1 F= -.34502656E+03 E0= -.34502656E+03  d E =-.525123E-16  mag=     0.0000
  in kB       1.78312     2.46559    15.54866     0.33138     0.54399    -0.64245
  largest force 25.1 meV/Å
point 7
DAV:  14    -0.345026601417E+03    0.69340E-08   -0.42972E-07  8312   0.116E-02
   1 F= -.34502660E+03 E0= -.34502660E+03  d E =-.268106E-13  mag=     0.0000
  in kB       1.63162     2.44343    15.18486     0.26888     0.62335    -0.33321
  largest force 11.9 meV/Å
point 8
DAV:  14    -0.345026664681E+03   -0.56396E-07   -0.35059E-07  7280   0.106E-02
   1 F= -.34502666E+03 E0= -.34502666E+03  d E =-.215832E-12  mag=     0.0000
  in kB       1.67693     2.50784    15.21434     0.30538     0.52709    -0.49709
  largest force 4.5 meV/Å
point 9
DAV:  14    -0.345026651995E+03   -0.31203E-07   -0.28513E-07  6960   0.930E-03
   1 F= -.34502665E+03 E0= -.34502665E+03  d E =-.370114E-12  mag=     0.0000
  in kB       1.68845     2.55464    15.22111     0.25251     0.59017    -0.54354
  largest force 7.2 meV/Å
point 10
DAV:  14    -0.345026629540E+03   -0.83674E-08   -0.24242E-07  7512   0.849E-03
   1 F= -.34502663E+03 E0= -.34502663E+03  d E =-.411836E-12  mag=     0.0000
  in kB       1.61972     2.52823    15.20131     0.27518     0.61376    -0.41461
  largest force 8.8 meV/Å
point 11
DAV:  14    -0.345026669047E+03   -0.37799E-07   -0.30314E-07  7140   0.101E-02
   1 F= -.34502667E+03 E0= -.34502667E+03  d E =-.578922E-12  mag=     0.0000
  in kB       1.67033     2.51478    15.20323     0.29627     0.54300    -0.50735
  largest force 6.5 meV/Å
point 12
DAV:  14    -0.345026659332E+03   -0.27016E-07   -0.28207E-07  6728   0.953E-03
   1 F= -.34502666E+03 E0= -.34502666E+03  d E =-.656068E-12  mag=     0.0000
  in kB       1.67432     2.58260    15.20433     0.26419     0.58776    -0.49713
  largest force 6.1 meV/Å
point 13
DAV:  14    -0.345026649582E+03   -0.20569E-07   -0.32165E-07  6952   0.109E-02
   1 F= -.34502665E+03 E0= -.34502665E+03  d E =-.402024E-12  mag=     0.0000
  in kB       1.62600     2.51601    15.22008     0.26903     0.59683    -0.51343
  largest force 5.1 meV/Å
point 14
DAV:  14    -0.345026671560E+03   -0.49637E-07   -0.29596E-07  6776   0.106E-02
   1 F= -.34502667E+03 E0= -.34502667E+03  d E =-.733017E-12  mag=     0.0000
  in kB       1.66517     2.53099    15.19096     0.28861     0.55221    -0.48009
  largest force 3.1 meV/Å
point 15
DAV:  14    -0.345026671792E+03   -0.13039E-07   -0.66362E-08  5760   0.478E-03
   1 F= -.34502667E+03 E0= -.34502667E+03  d E =-.755587E-12  mag=     0.0000
  in kB       1.66552     2.53158    15.19051     0.28810     0.55160    -0.48019
  largest force 1.8 meV/Å
```

The last point's cell, positions and forces are:

```
  volume of cell :      336.98
      direct lattice vectors                 reciprocal lattice vectors
     3.567817900 -0.003566800 -0.010665100     0.280234606 -0.071923364  0.007742909
     1.718656500  6.691335300 -0.046969900     0.000052382  0.149206280 -0.032376579
     0.395398100  3.057610400 14.091525400     0.000212269  0.000442900  0.070862581

 POSITION                                       TOTAL-FORCE (eV/Angst)
 -----------------------------------------------------------------------------------
      2.18247      3.55770     10.31535         0.000521     -0.000169     -0.000061
      4.55486      7.08437     10.52945        -0.000098      0.000169      0.000432
      0.37555      1.24885      3.41418        -0.000307     -0.000130      0.000542
      2.75028      4.77963      3.40703        -0.000215      0.000322      0.000298
      2.21519      3.07201      9.18099         0.000781     -0.000526      0.000278
      2.15281      4.01979     11.43380         0.000665      0.000778      0.000175
      3.77044      1.17210      2.19366         0.000473      0.000695      0.000269
      0.54716      1.30110      4.61948        -0.001559     -0.000634     -0.000754
      4.11577      6.75805      9.39344        -0.000336     -0.000132      0.000450
      4.10042      6.57711     11.65787        -0.000031      0.001306      0.000848
      1.92659      7.95682     10.66730         0.000419      0.000157      0.000155
      0.60501      2.99164     13.73214        -0.000190      0.000720      0.000065
      2.26876      6.34967      7.03556         0.000088     -0.000974      0.000195
      2.45297      5.43616     14.02242        -0.000008      0.000238     -0.000465
      3.57146      5.68020      3.02024        -0.000590      0.000153      0.000276
      2.39830      3.77268      2.71545         0.000586     -0.000372      0.000699
      2.29263      4.87909      4.63582        -0.001192     -0.000545     -0.000486
      2.28928      1.67403      6.85549         0.000232     -0.000346     -0.000231
      3.75991      4.70735      0.15372        -0.000215      0.001060      0.000706
      4.10117      4.10329      6.70375         0.000490     -0.000593     -0.000717
      3.92649      4.57186     12.48270         0.000496      0.001006      0.000375
      2.34071      4.51135      7.73707         0.000017     -0.001018     -0.001438
      1.65626      2.97485      5.44633         0.000298     -0.000506     -0.000537
      3.73505      3.00367      1.17951        -0.000629     -0.000244     -0.000852
      2.20404      8.25085      8.18512        -0.000129     -0.000335     -0.000074
      2.35716      7.56317     12.99611         0.000087      0.000330     -0.000047
      3.70839      6.80968      0.86952         0.000003      0.000430     -0.000126
      4.04458      6.36206      5.71092         0.000343     -0.000839      0.000026
 -----------------------------------------------------------------------------------
    total drift:                                0.006476     -0.002761     -0.005332
```

Strain 4 is ε₄ = 1.5%.

```
point 1
DAV:  22    -0.345025661261E+03    0.28072E-06   -0.13845E-05 11456   0.411E-02
   1 F= -.34502566E+03 E0= -.34502566E+03  d E =-.137520E-52  mag=    -0.0000
  in kB      -5.51076    -7.03900   -13.68240     0.25541   -15.25636    -2.94573
  largest force 521.0 meV/Å
point 2
DAV:  13    -0.345039841805E+03    0.25237E-07   -0.65819E-06 11376   0.276E-02
   1 F= -.34503984E+03 E0= -.34503984E+03  d E =-.483249E-20  mag=    -0.0000
  in kB      -3.71671    -5.63540    -7.03007     0.52442    -4.51837     1.10390
  largest force 72.8 meV/Å
point 3
DAV:  13    -0.345036760283E+03   -0.17978E-06   -0.51486E-06 10648   0.225E-02
   1 F= -.34503676E+03 E0= -.34503676E+03  d E =-.201920E-11  mag=     0.0000
  in kB      -3.28366    -3.70264    -5.44617     0.60660    -3.46796     1.20240
  largest force 147.0 meV/Å
point 4
DAV:  12    -0.345042119670E+03    0.69197E-06   -0.51762E-06 11276   0.245E-02
   1 F= -.34504212E+03 E0= -.34504212E+03  d E =-.118883E-16  mag=    -0.0000
  in kB      -3.55871    -5.05399    -5.95328     0.71258    -5.00254     0.67639
  largest force 41.0 meV/Å
point 5
DAV:  14    -0.345042101937E+03   -0.97054E-07   -0.48748E-07  8616   0.119E-02
   1 F= -.34504210E+03 E0= -.34504210E+03  d E =-.107671E-15  mag=    -0.0000
  in kB      -3.58155    -4.73667    -6.63499     0.57999    -5.09629     0.76808
  largest force 18.2 meV/Å
point 6
DAV:  14    -0.345042220193E+03    0.22508E-07   -0.31035E-07  7416   0.957E-03
   1 F= -.34504222E+03 E0= -.34504222E+03  d E =-.425783E-14  mag=    -0.0000
  in kB      -3.55299    -4.80325    -6.49441     0.62971    -4.99860     0.78347
  largest force 2.4 meV/Å
point 7
DAV:  14    -0.345042220346E+03   -0.15789E-08   -0.56019E-08  6720   0.470E-03
   1 F= -.34504222E+03 E0= -.34504222E+03  d E =-.240801E-13  mag=    -0.0000
  in kB      -3.54912    -4.79636    -6.49023     0.62979    -4.99789     0.78419
  largest force 2.1 meV/Å
```

The last point's cell, positions and forces are:

```
  volume of cell :      340.37
      direct lattice vectors                 reciprocal lattice vectors
     3.567817900 -0.003647600 -0.010799600     0.280234606 -0.071984904  0.008205366
     1.718656500  6.690979500  0.002740700     0.000052382  0.149455082 -0.033173726
     0.395398100  3.164364400 14.256796100     0.000212269 -0.000083260  0.070154579

 POSITION                                       TOTAL-FORCE (eV/Angst)
 -----------------------------------------------------------------------------------
      2.16981      3.63000     10.43323        -0.000194     -0.000119     -0.000035
      4.55484      7.17606     10.70780        -0.000140     -0.000472     -0.000763
      0.38504      1.26765      3.44969         0.000246     -0.000803      0.000671
      2.77004      4.80215      3.48708        -0.000208      0.001273     -0.000669
      2.21207      3.14087      9.29945         0.000022     -0.000127      0.000646
      2.13063      4.09304     11.55303        -0.000289     -0.002046      0.000445
      3.77030      1.18213      2.23029        -0.000375      0.000208     -0.000275
      0.56432      1.32888      4.65536        -0.000096      0.000066     -0.000802
      4.12048      6.84218      9.56980         0.000989     -0.000193     -0.000157
      4.09265      6.67813     11.83934         0.000507     -0.000579     -0.000683
      1.92825      8.04410     10.84376         0.000283      0.000554      0.000166
      0.59581      3.10687     13.90175        -0.000355     -0.000268      0.000237
      2.28248      6.40474      7.15865        -0.000006      0.000163      0.000201
      2.44853      5.54295     14.19643         0.000621     -0.000230     -0.000830
      3.58148      5.69846      3.07544        -0.001111     -0.001324      0.000964
      2.42004      3.77888      2.81650        -0.000027      0.001806      0.000241
      2.31734      4.92038      4.71852         0.000010     -0.000371     -0.001557
      2.30029      1.73864      6.94192         0.000102      0.000018      0.000429
      3.74798      4.71011      0.18793         0.000021      0.000167     -0.000834
      4.11948      4.16506      6.78820        -0.000430      0.000214      0.001540
      3.90041      4.66109     12.61959        -0.000891     -0.000002      0.000329
      2.35618      4.54317      7.82097        -0.000126      0.000544      0.000715
      1.63070      3.01749      5.51078        -0.000529      0.000275      0.000716
      3.68469      3.00925      1.21423         0.000728     -0.000243     -0.000134
      2.21497      8.29679      8.33654         0.000101      0.000144     -0.000032
      2.34502      7.67423     13.18955         0.000581      0.000688     -0.000494
      3.70022      6.81563      0.92859        -0.000003      0.000354     -0.000220
      4.05965      6.41757      5.82694         0.000569      0.000305      0.000187
 -----------------------------------------------------------------------------------
    total drift:                               -0.004802     -0.008912     -0.000100
```

Strain 4 reversed is ε₄ = −1.5%.

```
point 1
DAV:  24    -0.345026314993E+03   -0.11859E-05   -0.46820E-06 10344   0.258E-02
   1 F= -.34502631E+03 E0= -.34502631E+03  d E =-.782901E-11  mag=    -0.0000
  in kB      -6.54933    -4.62421     2.32575    -0.21129    14.94373     2.65518
  largest force 544.1 meV/Å
point 2
DAV:  16    -0.345039093282E+03    0.62979E-06   -0.10842E-06  8796   0.153E-02
   1 F= -.34503909E+03 E0= -.34503909E+03  d E =-.107186E-21  mag=     0.0000
  in kB      -7.61578    -8.34611    -5.15119    -0.81900     3.71282    -1.28919
  largest force 137.0 meV/Å
point 3
DAV:  16    -0.345033012012E+03    0.70490E-06   -0.29528E-06 10656   0.170E-02
   1 F= -.34503301E+03 E0= -.34503301E+03  d E =-.165682E-24  mag=     0.0000
  in kB     -10.13873    -6.14529    -8.44412    -0.39194     2.61256    -1.29259
  largest force 171.1 meV/Å
point 4
DAV:  15    -0.345041934227E+03   -0.17574E-06   -0.10497E-06  8640   0.193E-02
   1 F= -.34504193E+03 E0= -.34504193E+03  d E =-.381572E-14  mag=     0.0000
  in kB      -8.01009    -6.84745    -4.50910    -0.39531     4.88527    -0.83152
  largest force 73.4 meV/Å
point 5
DAV:  14    -0.345042055809E+03   -0.35569E-07   -0.43195E-07  7784   0.104E-02
   1 F= -.34504206E+03 E0= -.34504206E+03  d E =-.106636E-12  mag=     0.0000
  in kB      -8.10675    -6.99580    -4.93440    -0.59522     4.87325    -0.83681
  largest force 12.4 meV/Å
point 6
DAV:  14    -0.345042090581E+03   -0.30810E-07   -0.38801E-07  8244   0.113E-02
   1 F= -.34504209E+03 E0= -.34504209E+03  d E =-.249296E-12  mag=     0.0000
  in kB      -8.30334    -7.26307    -5.27322    -0.74543     4.81090    -0.83555
  largest force 43.5 meV/Å
point 7
DAV:  14    -0.345042145286E+03   -0.45129E-07   -0.31695E-07  7456   0.970E-03
   1 F= -.34504215E+03 E0= -.34504215E+03  d E =-.664084E-12  mag=     0.0000
  in kB      -8.28097    -7.06297    -5.05908    -0.61330     4.77632    -0.81439
  largest force 10.2 meV/Å
point 8
DAV:  14    -0.345042144197E+03   -0.13074E-06   -0.30560E-07  7648   0.937E-03
   1 F= -.34504214E+03 E0= -.34504214E+03  d E =-.515458E-11  mag=     0.0000
  in kB      -8.17957    -6.90806    -4.91448    -0.58284     4.89038    -0.78750
  largest force 11.4 meV/Å
point 9
DAV:  14    -0.345042164457E+03   -0.36031E-07   -0.25873E-07  7192   0.836E-03
   1 F= -.34504216E+03 E0= -.34504216E+03  d E =-.682654E-11  mag=     0.0000
  in kB      -8.26800    -6.98899    -5.01687    -0.59984     4.88247    -0.76658
  largest force 4.1 meV/Å
point 10
DAV:  14    -0.345042164620E+03   -0.41509E-08   -0.62308E-08  6048   0.479E-03
   1 F= -.34504216E+03 E0= -.34504216E+03  d E =-.580941E-87  mag=     0.0000
  in kB      -8.27047    -6.99133    -5.01937    -0.59968     4.88304    -0.76674
  largest force 2.7 meV/Å
```

The last point's cell, positions and forces are:

```
  volume of cell :      340.37
      direct lattice vectors                 reciprocal lattice vectors
     3.567817900 -0.003486000 -0.010746000     0.280234606 -0.071869916  0.007126455
     1.718656500  6.691691100 -0.097629300     0.000052383  0.148974265 -0.030935506
     0.395398100  2.950856400 14.210931900     0.000212267  0.000969109  0.070161223

 POSITION                                       TOTAL-FORCE (eV/Angst)
 -----------------------------------------------------------------------------------
      2.18368      3.48258     10.39396         0.000529      0.000158     -0.000244
      4.55859      7.00499     10.58865        -0.000178      0.000501     -0.000032
      0.36799      1.24000      3.44110        -0.000113     -0.000140      0.000188
      2.73451      4.75640      3.38811         0.000406     -0.000819     -0.000414
      2.21567      3.02508      9.24619         0.001283     -0.000213      0.000665
      2.15404      3.91343     11.52462        -0.000991      0.001791     -0.000490
      3.78527      1.18022      2.21495        -0.001259      0.000160      0.000526
      0.51703      1.27581      4.65161         0.000605     -0.000461     -0.000948
      4.11905      6.68964      9.44642        -0.001227      0.000869     -0.000218
      4.10943      6.47900     11.71247        -0.000784      0.000244     -0.000220
      1.92498      7.88120     10.73205        -0.000445     -0.000347      0.000389
      0.61768      2.88622     13.85931        -0.000470     -0.000787     -0.000086
      2.26224      6.29006      7.04831         0.000492      0.000147     -0.000180
      2.47157      5.32480     14.11743         0.000072     -0.000411      0.000732
      3.55279      5.66780      3.01765        -0.000963     -0.001521      0.000070
      2.36791      3.77868      2.66341         0.000142      0.002520      0.000832
      2.29554      4.81638      4.62948         0.002445     -0.000501     -0.000523
      2.28026      1.61255      6.92870         0.000364      0.000233     -0.000164
      3.77261      4.70373      0.11396        -0.000531     -0.000877     -0.000412
      4.09716      4.05940      6.73166         0.000286      0.000602     -0.000340
      3.92886      4.45983     12.58786         0.000652      0.000074      0.001151
      2.33689      4.45769      7.78385        -0.000438     -0.000758     -0.000313
      1.67515      2.91796      5.50197        -0.000120     -0.000539     -0.000178
      3.75121      3.00736      1.16744         0.000554      0.000362     -0.000249
      2.19695      8.18035      8.21673        -0.000128      0.000147     -0.000094
      2.36856      7.45317     13.07122        -0.000189     -0.000153      0.000350
      3.71979      6.80603      0.83460        -0.000052     -0.000275      0.000086
      4.03832      6.30135      5.72010         0.000055     -0.000005      0.000114
 -----------------------------------------------------------------------------------
    total drift:                               -0.008449      0.007250      0.000317
```

Strain 5 is ε₅ = 1.5%.

```
point 1
DAV:  24    -0.345027471878E+03   -0.11541E-05   -0.44564E-06 10128   0.253E-02
   1 F= -.34502747E+03 E0= -.34502747E+03  d E =-.103424E-52  mag=    -0.0000
  in kB      -5.08042    -5.42217    -6.37621     0.11952    -2.93037   -14.02123
  largest force 366.7 meV/Å
point 2
DAV:  12    -0.345041452500E+03    0.27630E-06   -0.12580E-05 13136   0.330E-02
   1 F= -.34504145E+03 E0= -.34504145E+03  d E =-.732920E-20  mag=     0.0000
  in kB      -5.25724    -5.28848    -6.48071     0.63406     0.80041    -3.79409
  largest force 104.4 meV/Å
point 3
DAV:  13    -0.345041092613E+03    0.70921E-06   -0.29963E-06 10728   0.181E-02
   1 F= -.34504109E+03 E0= -.34504109E+03  d E =-.393207E-19  mag=     0.0000
  in kB      -3.94396    -5.29380    -4.08939     1.21476     0.78265    -3.66845
  largest force 97.8 meV/Å
point 4
DAV:  12    -0.345042885824E+03   -0.44148E-06   -0.12820E-05 15920   0.252E-02
   1 F= -.34504289E+03 E0= -.34504289E+03  d E =-.159322E-14  mag=     0.0000
  in kB      -4.79089    -5.04170    -5.01538     0.94967     0.79960    -4.35782
  largest force 15.4 meV/Å
point 5
DAV:  14    -0.345042927893E+03    0.62839E-07   -0.43276E-07  8088   0.112E-02
   1 F= -.34504293E+03 E0= -.34504293E+03  d E =-.106557E-11  mag=     0.0000
  in kB      -4.59133    -5.04023    -5.18807     0.91465     0.73456    -4.39026
  largest force 10.9 meV/Å
point 6
DAV:  14    -0.345042959029E+03   -0.80319E-07   -0.40602E-07  7812   0.912E-03
   1 F= -.34504296E+03 E0= -.34504296E+03  d E =-.327146E-12  mag=     0.0000
  in kB      -4.69927    -5.06569    -5.21232     0.91270     0.77591    -4.34347
  largest force 5.5 meV/Å
point 7
DAV:  14    -0.345042947474E+03   -0.10722E-06   -0.36618E-07  7392   0.995E-03
   1 F= -.34504295E+03 E0= -.34504295E+03  d E =-.117679E-11  mag=     0.0000
  in kB      -4.69380    -5.12322    -5.22851     0.88871     0.67500    -4.36105
  largest force 6.7 meV/Å
point 8
DAV:  14    -0.345042968812E+03    0.27227E-07   -0.30970E-07  6928   0.974E-03
   1 F= -.34504297E+03 E0= -.34504297E+03  d E =-.104703E-11  mag=     0.0000
  in kB      -4.65805    -5.09785    -5.21704     0.89976     0.73329    -4.38858
  largest force 5.0 meV/Å
point 9
DAV:  14    -0.345042965623E+03    0.86318E-07   -0.26703E-07  6712   0.899E-03
   1 F= -.34504297E+03 E0= -.34504297E+03  d E =-.122079E-11  mag=     0.0000
  in kB      -4.68627    -5.08437    -5.23733     0.90308     0.70740    -4.34922
  largest force 3.4 meV/Å
point 10
DAV:  14    -0.345042965874E+03   -0.31941E-08   -0.59007E-08  6024   0.459E-03
   1 F= -.34504297E+03 E0= -.34504297E+03  d E =-.137983E-11  mag=     0.0000
  in kB      -4.68573    -5.08462    -5.23749     0.90372     0.70782    -4.34936
  largest force 3.0 meV/Å
```

The last point's cell, positions and forces are:

```
  volume of cell :      340.37
      direct lattice vectors                 reciprocal lattice vectors
     3.567737100 -0.003566800  0.015985800     0.280192876 -0.071923365  0.005564033
     1.718300700  6.691335300 -0.034554400     0.000292795  0.149206280 -0.032055009
     0.502152100  3.057610400 14.236829500    -0.000313903  0.000442900  0.070156309

 POSITION                                       TOTAL-FORCE (eV/Angst)
 -----------------------------------------------------------------------------------
      2.25829      3.55510     10.43002        -0.000071      0.001023     -0.001155
      4.64654      7.08770     10.68091         0.000176      0.000022      0.000342
      0.40223      1.25151      3.44428         0.000315     -0.000236      0.000237
      2.79643      4.77925      3.46890        -0.000503     -0.000704      0.000217
      2.26995      3.08550      9.28720        -0.000105     -0.000040      0.000660
      2.24669      3.99965     11.55660        -0.001746     -0.000149      0.000318
      3.76846      1.17090      2.25358        -0.000264     -0.000028     -0.000668
      0.60040      1.30554      4.64720         0.000493     -0.001019     -0.000075
      4.21120      6.76265      9.54170         0.000425      0.000325     -0.000269
      4.19483      6.56985     11.80850        -0.000488      0.000855      0.000439
      2.00995      7.96714     10.79767        -0.000053      0.000266      0.000379
      0.70728      2.98986     13.88425        -0.000043      0.000339     -0.000518
      2.32252      6.36123      7.12235         0.000194     -0.000445     -0.000139
      2.55309      5.42726     14.17783        -0.000464      0.000201      0.000755
      3.60628      5.67793      3.05874        -0.000312     -0.001080      0.000674
      2.43485      3.76461      2.79463        -0.000649      0.001355      0.000022
      2.35673      4.88756      4.70668         0.000603     -0.001134     -0.001076
      2.34267      1.68912      6.94280         0.000220     -0.000756     -0.000213
      3.74129      4.69709      0.17517        -0.000003      0.000129      0.000961
      4.15834      4.11791      6.79987         0.000202     -0.000731     -0.000110
      4.00939      4.55335     12.63246        -0.000106     -0.000208      0.000023
      2.38559      4.51285      7.82156         0.000676     -0.000476     -0.000911
      1.69322      2.97539      5.50851         0.000617      0.000083     -0.000395
      3.69515      2.99069      1.20563         0.000115     -0.000277      0.001688
      2.25299      8.25908      8.28397        -0.000080     -0.000118     -0.000271
      2.45116      7.55980     13.14262         0.001023      0.002366     -0.001483
      3.69956      6.79954      0.91056        -0.000130      0.000616      0.000490
      4.10602      6.37104      5.80643        -0.000040     -0.000176      0.000078
 -----------------------------------------------------------------------------------
    total drift:                               -0.002158      0.004414     -0.001032
```

Strain 5 reversed is ε₅ = −1.5%.

```
point 1
DAV:  24    -0.345028452259E+03   -0.64779E-06   -0.36736E-06  9840   0.240E-02
   1 F= -.34502845E+03 E0= -.34502845E+03  d E =-.102509E-61  mag=    -0.0000
  in kB      -6.43531    -6.36389    -5.10792    -0.12752     2.66750    13.70467
  largest force 381.1 meV/Å
point 2
DAV:  12    -0.345041321085E+03   -0.77125E-06   -0.12850E-05 12968   0.284E-02
   1 F= -.34504132E+03 E0= -.34504132E+03  d E =-.224149E-31  mag=    -0.0000
  in kB      -6.62226    -7.05050    -7.50272    -1.06547    -1.54693     3.54849
  largest force 95.4 meV/Å
point 3
DAV:  13    -0.345041619347E+03    0.59751E-06   -0.36271E-06 11132   0.228E-02
   1 F= -.34504162E+03 E0= -.34504162E+03  d E =-.669112E-18  mag=    -0.0000
  in kB      -7.44136    -6.14860    -6.19931    -0.81360    -0.67861     3.91703
  largest force 78.0 meV/Å
point 4
DAV:  11    -0.345042898007E+03   -0.12413E-05   -0.30621E-06 10144   0.243E-02
   1 F= -.34504290E+03 E0= -.34504290E+03  d E =-.111016E-12  mag=    -0.0000
  in kB      -7.19739    -6.49378    -6.23856    -0.89840    -0.70285     4.77901
  largest force 32.2 meV/Å
point 5
DAV:  14    -0.345042947196E+03   -0.21617E-06   -0.55408E-07  8612   0.122E-02
   1 F= -.34504295E+03 E0= -.34504295E+03  d E =-.674153E-22  mag=    -0.0000
  in kB      -7.08715    -6.71002    -6.71211    -0.94644    -0.76561     4.61350
  largest force 18.4 meV/Å
point 6
DAV:  14    -0.345043061029E+03   -0.35965E-07   -0.42526E-07  7832   0.117E-02
   1 F= -.34504306E+03 E0= -.34504306E+03  d E =-.546379E-20  mag=    -0.0000
  in kB      -7.13341    -6.58664    -6.55119    -0.96499    -0.79912     4.54525
  largest force 4.5 meV/Å
point 7
DAV:  14    -0.345043051462E+03    0.20460E-07   -0.39013E-07  7576   0.117E-02
   1 F= -.34504305E+03 E0= -.34504305E+03  d E =-.439635E-19  mag=    -0.0000
  in kB      -7.16751    -6.57884    -6.53649    -0.93093    -0.82162     4.46496
  largest force 6.1 meV/Å
point 8
DAV:  14    -0.345043061775E+03   -0.38872E-07   -0.29814E-07  7160   0.930E-03
   1 F= -.34504306E+03 E0= -.34504306E+03  d E =-.133858E-17  mag=    -0.0000
  in kB      -7.11057    -6.61927    -6.55355    -0.95354    -0.81844     4.49184
  largest force 4.1 meV/Å
point 9
DAV:  14    -0.345043061384E+03   -0.34826E-07   -0.24555E-07  6736   0.784E-03
   1 F= -.34504306E+03 E0= -.34504306E+03  d E =-.396666E-17  mag=    -0.0000
  in kB      -7.20454    -6.60586    -6.59036    -0.95589    -0.81568     4.52205
  largest force 6.2 meV/Å
point 10
DAV:  14    -0.345043068936E+03   -0.25175E-07   -0.28340E-07  6856   0.971E-03
   1 F= -.34504307E+03 E0= -.34504307E+03  d E =-.686771E-16  mag=    -0.0000
  in kB      -7.13191    -6.60463    -6.56515    -0.96204    -0.80411     4.49643
  largest force 6.9 meV/Å
point 11
DAV:  14    -0.345043063326E+03   -0.14086E-07   -0.26081E-07  6696   0.899E-03
   1 F= -.34504306E+03 E0= -.34504306E+03  d E =-.220539E-15  mag=    -0.0000
  in kB      -7.16381    -6.61294    -6.57958    -0.94825    -0.82343     4.49546
  largest force 5.3 meV/Å
point 12
DAV:  14    -0.345043063504E+03   -0.60318E-08   -0.56615E-08  5784   0.471E-03
   1 F= -.34504306E+03 E0= -.34504306E+03  d E =-.946761E-15  mag=    -0.0000
  in kB      -7.16190    -6.61182    -6.57813    -0.94750    -0.82224     4.49543
  largest force 3.1 meV/Å
```

The last point's cell, positions and forces are:

```
  volume of cell :      340.37
      direct lattice vectors                 reciprocal lattice vectors
     3.567898700 -0.003566800 -0.037531400     0.280307864 -0.071923362  0.009767789
     1.719012300  6.691335300 -0.060334200    -0.000188024  0.149206280 -0.032054224
     0.288644100  3.057610400 14.230898500     0.000738464  0.000442899  0.070159494

 POSITION                                       TOTAL-FORCE (eV/Angst)
 -----------------------------------------------------------------------------------
      2.10010      3.55635     10.39849         0.000330     -0.000147     -0.000192
      4.47030      7.09096     10.61510         0.000058      0.000049     -0.000027
      0.34834      1.25573      3.44561         0.000398     -0.000194     -0.000392
      2.70836      4.77767      3.40661         0.000081     -0.000521     -0.000224
      2.15522      3.08080      9.25884         0.000267     -0.000168     -0.000511
      2.04998      4.00482     11.52272        -0.000802      0.000787      0.000194
      3.78995      1.19079      2.19098        -0.000213      0.000103      0.001510
      0.47368      1.29875      4.65875         0.002000     -0.001346     -0.001963
      4.03169      6.76571      9.47471         0.000452     -0.000268     -0.000056
      4.01145      6.58487     11.74370         0.000087      0.000240      0.000109
      1.84532      7.95736     10.77725         0.000134     -0.000217     -0.000427
      0.50925      3.00190     13.87746        -0.000054      0.000226     -0.000284
      2.21631      6.33766      7.08278         0.000202      0.000314     -0.000277
      2.36743      5.43907     14.13477        -0.000140      0.000243      0.000149
      3.52736      5.68807      3.03591        -0.000151     -0.000551      0.000015
      2.35566      3.79079      2.68461        -0.000771     -0.000223     -0.000747
      2.25461      4.84744      4.64145        -0.000171     -0.000502     -0.000212
      2.23162      1.66548      6.92625         0.000449      0.000270     -0.000199
      3.78188      4.71562      0.12593         0.000091      0.000377      0.000223
      4.05252      4.10956      6.72393        -0.000055      0.000692      0.000691
      3.83289      4.56852     12.57691        -0.001352      0.000709     -0.000606
      2.30016      4.49340      7.78653        -0.000095     -0.000021      0.001593
      1.60150      2.96252      5.50402        -0.001087      0.000299      0.000494
      3.74345      3.02401      1.17415         0.000712      0.000123      0.000223
      2.15270      8.22311      8.26723        -0.000110      0.000042      0.000288
      2.26532      7.56680     13.11762        -0.000229     -0.000110      0.000109
      3.72334      6.82047      0.85257        -0.000250      0.000068      0.000275
      3.98592      6.35087      5.73969         0.000220     -0.000273      0.000245
 -----------------------------------------------------------------------------------
    total drift:                               -0.007752     -0.007917     -0.000319
```

Strain 6 is ε₆ = 1.5%.

```
point 1
DAV:  24    -0.345027608394E+03   -0.49059E-06   -0.32198E-06  9528   0.240E-02
   1 F= -.34502761E+03 E0= -.34502761E+03  d E =-.371192E-12  mag=     0.0000
  in kB      -9.28342    -9.64506    -8.24742   -13.88739     0.11185    -0.02123
  largest force 547.2 meV/Å
point 2
DAV:  12    -0.345036982249E+03   -0.70556E-06   -0.18494E-06  9072   0.243E-02
   1 F= -.34503698E+03 E0= -.34503698E+03  d E =-.755723E-35  mag=    -0.0000
  in kB      -5.32853    -5.36897    -6.26800    -7.69294     0.38440     0.71452
  largest force 20.8 meV/Å
point 3
DAV:  10    -0.345037137069E+03    0.61581E-06   -0.34905E-06 10272   0.218E-02
   1 F= -.34503714E+03 E0= -.34503714E+03  d E =-.354885E-15  mag=    -0.0000
  in kB      -5.18781    -5.08731    -6.34033    -7.83634     0.60199     0.78659
  largest force 15.2 meV/Å
point 4
DAV:  10    -0.345037184980E+03    0.24591E-06   -0.30297E-06  9552   0.256E-02
   1 F= -.34503718E+03 E0= -.34503718E+03  d E =-.242840E-83  mag=    -0.0000
  in kB      -5.34412    -5.40298    -6.26866    -7.87616     0.52868     0.76962
  largest force 9.9 meV/Å
point 5
DAV:  14    -0.345037161111E+03   -0.57233E-07   -0.42938E-07  7820   0.106E-02
   1 F= -.34503716E+03 E0= -.34503716E+03  d E =-.299365E-19  mag=    -0.0000
  in kB      -5.32253    -5.31515    -6.29278    -7.89617     0.54415     0.82881
  largest force 6.2 meV/Å
point 6
DAV:  14    -0.345037196265E+03    0.98844E-08   -0.29372E-07  7256   0.899E-03
   1 F= -.34503720E+03 E0= -.34503720E+03  d E =-.597269E-18  mag=    -0.0000
  in kB      -5.23112    -5.27171    -6.30139    -7.86818     0.61202     0.80940
  largest force 5.1 meV/Å
point 7
DAV:  14    -0.345037192926E+03    0.97134E-08   -0.26793E-07  7072   0.855E-03
   1 F= -.34503719E+03 E0= -.34503719E+03  d E =-.263565E-17  mag=    -0.0000
  in kB      -5.30839    -5.28981    -6.34197    -7.87436     0.54401     0.81108
  largest force 4.1 meV/Å
point 8
DAV:  14    -0.345037195799E+03   -0.56396E-07   -0.25842E-07  6872   0.886E-03
   1 F= -.34503720E+03 E0= -.34503720E+03  d E =-.183876E-16  mag=    -0.0000
  in kB      -5.28698    -5.30322    -6.28648    -7.86491     0.57057     0.83626
  largest force 4.3 meV/Å
point 9
DAV:  14    -0.345037196671E+03   -0.49386E-07   -0.31240E-07  6736   0.107E-02
   1 F= -.34503720E+03 E0= -.34503720E+03  d E =-.862991E-16  mag=    -0.0000
  in kB      -5.26802    -5.29883    -6.28902    -7.86578     0.56303     0.79752
  largest force 4.7 meV/Å
point 10
DAV:  14    -0.345037196828E+03   -0.12809E-07   -0.66516E-08  6304   0.462E-03
   1 F= -.34503720E+03 E0= -.34503720E+03  d E =-.326814E-15  mag=    -0.0000
  in kB      -5.27412    -5.30658    -6.29469    -7.86629     0.56232     0.79702
  largest force 2.6 meV/Å
```

The last point's cell, positions and forces are:

```
  volume of cell :      340.37
      direct lattice vectors                 reciprocal lattice vectors
     3.567791100  0.023191800 -0.010772800     0.280789829 -0.074029288  0.007665479
     1.768841500  6.704225200 -0.047444300    -0.001066723  0.149214281 -0.032052814
     0.418330200  3.060575900 14.233864000     0.000208958  0.000441332  0.070153955

 POSITION                                       TOTAL-FORCE (eV/Angst)
 -----------------------------------------------------------------------------------
      2.19306      3.56988     10.41332         0.000090      0.000188     -0.000112
      4.61382      7.12170     10.64957         0.000461     -0.000090      0.000325
      0.37681      1.26284      3.44683         0.000211     -0.000163     -0.000191
      2.79582      4.80294      3.43845         0.000678      0.000385     -0.000680
      2.22290      3.09763      9.27200         0.001315      0.000765     -0.000215
      2.16480      4.01539     11.53972        -0.001884     -0.001538      0.001015
      3.77375      1.20749      2.22489        -0.000117     -0.000049     -0.000230
      0.54425      1.32103      4.65438         0.000574      0.000626      0.001013
      4.17939      6.79430      9.50918        -0.000265      0.000611     -0.000091
      4.15965      6.60989     11.77772        -0.000475     -0.000881     -0.001316
      1.98052      7.97101     10.78860        -0.000648     -0.000503      0.000201
      0.62534      3.00375     13.88331        -0.000593     -0.000685      0.000270
      2.32555      6.36216      7.10298         0.000297      0.000777      0.000457
      2.50579      5.45759     14.15852        -0.000440     -0.000147     -0.000053
      3.61176      5.70920      3.05318         0.000073     -0.000188     -0.000806
      2.43624      3.80743      2.73478         0.000968     -0.000443      0.001521
      2.34973      4.88541      4.67589        -0.000006      0.002163     -0.000537
      2.29732      1.68852      6.93792         0.000425      0.000576      0.000622
      3.79823      4.73694      0.15041        -0.000365     -0.000900     -0.000578
      4.14919      4.14930      6.75871        -0.000297     -0.000503      0.000015
      3.93072      4.58995     12.60000        -0.000873     -0.001225      0.000178
      2.38405      4.51282      7.80032        -0.000365      0.000423     -0.000227
      1.68183      2.97781      5.49829         0.001603      0.000246     -0.000619
      3.74742      3.03092      1.18093        -0.000332      0.000268      0.000125
      2.26789      8.24872      8.27796        -0.000113     -0.000148     -0.000006
      2.41480      7.58609     13.13004         0.000087      0.000000     -0.000282
      3.75886      6.83581      0.88597        -0.000031     -0.000065      0.000585
      4.09798      6.38560      5.77371         0.000022      0.000501     -0.000387
 -----------------------------------------------------------------------------------
    total drift:                                0.005309      0.000086      0.000654
```

Strain 6 reversed is ε₆ = −1.5%.

```
point 1
DAV:  25    -0.345027076985E+03    0.87521E-06   -0.15785E-06  8776   0.181E-02
   1 F= -.34502708E+03 E0= -.34502708E+03  d E =-.298951E-28  mag=    -0.0000
  in kB      -2.60817    -1.81051    -3.58349    14.06579    -0.34776    -0.27616
  largest force 581.7 meV/Å
point 2
DAV:  11    -0.345036453119E+03    0.14355E-07   -0.49851E-06 10660   0.211E-02
   1 F= -.34503645E+03 E0= -.34503645E+03  d E =-.406428E-18  mag=     0.0000
  in kB      -6.45044    -6.28222    -5.56181     7.99199    -0.64290    -0.97584
  largest force 42.5 meV/Å
point 3
DAV:  11    -0.345036021027E+03   -0.34754E-06   -0.30704E-06  9696   0.208E-02
   1 F= -.34503602E+03 E0= -.34503602E+03  d E =-.142371E-19  mag=     0.0000
  in kB      -7.26608    -6.49201    -5.60621     7.90941    -0.55725    -1.01335
  largest force 37.1 meV/Å
point 4
DAV:  10    -0.345036653621E+03   -0.26354E-06   -0.87232E-06 13160   0.294E-02
   1 F= -.34503665E+03 E0= -.34503665E+03  d E =-.410460E-15  mag=     0.0000
  in kB      -6.66503    -6.36748    -5.36969     8.05833    -0.73121    -1.03623
  largest force 7.2 meV/Å
point 5
DAV:  14    -0.345036583313E+03   -0.51612E-07   -0.36009E-07  8020   0.103E-02
   1 F= -.34503658E+03 E0= -.34503658E+03  d E =-.601554E-15  mag=     0.0000
  in kB      -6.92319    -6.23923    -5.51219     8.05081    -0.57159    -0.98518
  largest force 12.7 meV/Å
point 6
DAV:  14    -0.345036644874E+03   -0.57298E-07   -0.31913E-07  7480   0.999E-03
   1 F= -.34503664E+03 E0= -.34503664E+03  d E =-.293041E-13  mag=     0.0000
  in kB      -6.79982    -6.26343    -5.47313     8.03966    -0.70862    -1.09142
  largest force 5.7 meV/Å
point 7
DAV:  14    -0.345036660766E+03   -0.88316E-07   -0.33596E-07  7844   0.111E-02
   1 F= -.34503666E+03 E0= -.34503666E+03  d E =-.514232E-11  mag=     0.0000
  in kB      -6.69431    -6.22609    -5.37790     8.03709    -0.66937    -0.99944
  largest force 9.1 meV/Å
point 8
DAV:  14    -0.345036681040E+03   -0.36071E-07   -0.30558E-07  6720   0.110E-02
   1 F= -.34503668E+03 E0= -.34503668E+03  d E =-.635050E-86  mag=     0.0000
  in kB      -6.75887    -6.23823    -5.44956     8.02660    -0.63921    -1.03956
  largest force 3.2 meV/Å
point 9
DAV:  14    -0.345036687876E+03   -0.64207E-07   -0.28288E-07  6648   0.107E-02
   1 F= -.34503669E+03 E0= -.34503669E+03  d E =-.930405E-21  mag=     0.0000
  in kB      -6.71617    -6.27521    -5.46419     8.00339    -0.67350    -1.05510
  largest force 3.8 meV/Å
point 10
DAV:  14    -0.345036688132E+03   -0.11369E-07   -0.60196E-08  6360   0.461E-03
   1 F= -.34503669E+03 E0= -.34503669E+03  d E =-.112406E-18  mag=     0.0000
  in kB      -6.71836    -6.27758    -5.46757     8.00352    -0.67342    -1.05587
  largest force 1.6 meV/Å
```

The last point's cell, positions and forces are:

```
  volume of cell :      340.37
      direct lattice vectors                 reciprocal lattice vectors
     3.567844700 -0.030325400 -0.010772800     0.279710911 -0.069825532  0.007665480
     1.668471500  6.678445400 -0.047444300     0.001171494  0.149215066 -0.032052813
     0.372466000  3.054644900 14.233864000     0.000215602  0.000444517  0.070153955

 POSITION                                       TOTAL-FORCE (eV/Angst)
 -----------------------------------------------------------------------------------
      2.16146      3.54021     10.41530         0.000128      0.000265     -0.001041
      4.49980      7.05761     10.64674         0.000585      0.000103      0.000404
      0.37418      1.24510      3.44374        -0.000087     -0.000154     -0.000189
      2.70870      4.75514      3.43413         0.000696     -0.000004     -0.000227
      2.20449      3.06606      9.27455        -0.000207     -0.000155      0.000110
      2.12224      3.98865     11.53958        -0.000204      0.000473      0.000396
      3.78166      1.15568      2.21975        -0.000341      0.000257     -0.000411
      0.53367      1.28295      4.65283         0.000242     -0.000835      0.000376
      4.05977      6.73494      9.50736         0.000338     -0.000549      0.000590
      4.04340      6.54674     11.77489        -0.000459      0.000201     -0.000138
      1.87297      7.95289     10.78579        -0.000002     -0.000181      0.000415
      0.58957      2.99131     13.87887         0.000018      0.000909     -0.000226
      2.21645      6.33301      7.10291        -0.000241     -0.001014     -0.000300
      2.41575      5.41271     14.15480         0.000152      0.000656      0.000077
      3.52257      5.66035      3.04347        -0.000532      0.000045      0.000429
      2.35204      3.75423      2.73491        -0.000521      0.000419      0.000525
      2.26292      4.84456      4.67092        -0.000074     -0.000429      0.000099
      2.28044      1.66208      6.93309         0.000209     -0.000709      0.000172
      3.72470      4.67884      0.15014         0.000086      0.000715      0.000678
      4.06696      4.07830      6.76543        -0.000431     -0.000906     -0.000051
      3.90119      4.53305     12.60823        -0.000245      0.000825     -0.000670
      2.30873      4.48995      7.80878         0.000008     -0.001242     -0.001021
      1.61609      2.95672      5.51791         0.000283     -0.000186      0.000361
      3.69825      2.98510      1.19654         0.000531      0.000499      0.000259
      2.14125      8.22753      8.27598        -0.000037      0.000305     -0.000213
      2.30123      7.54438     13.13002         0.000376      0.000309     -0.000979
      3.66261      6.78559      0.87882        -0.000259     -0.000207      0.000410
      3.99684      6.33239      5.77211        -0.000011      0.000590      0.000167
 -----------------------------------------------------------------------------------
    total drift:                                0.001372     -0.006055     -0.000057
```

### From the stresses to their changes

With a finite basis, VASP's normal stresses carry an offset, which its energies don't, and which falls as one over the volume. It can be read from any strain that changes the volume, provided that both its cells settled and stayed in the same state. Between the two signs, Simpson's rule gives the work per volume as (σ₊ + 4σ₀ + σ₋)·ε/3, and the excess of that over the rise in energy per volume, divided by the change in relative volume, is the offset.

| strain | work (MPa) | rise in energy (MPa) | change in relative volume | offset (GPa) |
| --- | --- | --- | --- | --- |
| 1 | 11.86 | -0.78 | 0.020 | 0.632 |
| 2 | 11.80 | -0.85 | 0.020 | 0.632 |
| 3 | 11.70 | -1.23 | 0.020 | 0.647 |

Their median, 0.632 GPa, times the unstrained volume over the cell's own, is taken off every normal stress from here on. The values span 0.015 GPa. That leaves the unstrained cell with a stress of -0.024 -0.032 -0.031 0.015 0.014 0.001 GPa.

Strain 1. Less the offset, the relaxed stress is 1.348 0.757 0.664 -0.157 -0.080 -0.038 GPa, and the opposite strain's -1.487 -0.872 -0.798 0.174 0.098 0.049. Half their difference is 1.418 0.815 0.731 -0.165 -0.089 -0.043 GPa. From the first points, with the atoms clamped, it is 2.115 1.033 0.949 -0.036 -0.046 0.220 GPa. The atoms relaxed away from where the strain put them. Taking half the difference between the two signs, the root mean square and the largest shift of each element are, in mÅ: C 7.9 and 12.9; N 8.1 and 9.7; O 12.0 and 20.4; Mn 21.4 and 30.9; Y 9.1 and 10.3.

Strain 2. Less the offset, the relaxed stress is 0.755 1.433 0.759 -0.056 -0.052 -0.039 GPa, and the opposite strain's -0.878 -1.560 -0.876 0.079 0.058 0.032. Half their difference is 0.816 1.497 0.817 -0.068 -0.055 -0.036 GPa. From the first points, with the atoms clamped, it is 1.026 2.325 1.073 0.080 -0.032 0.259 GPa. The atoms relaxed away from where the strain put them. Taking half the difference between the two signs, the root mean square and the largest shift of each element are, in mÅ: C 15.2 and 20.4; N 18.8 and 27.1; O 19.5 and 39.1; Mn 12.8 and 21.3; Y 12.3 and 16.9.

Strain 3. Less the offset, the relaxed stress is 0.660 0.741 1.996 0.036 -0.052 0.030 GPa, and the opposite strain's -0.805 -0.892 -2.158 -0.055 0.048 -0.029. Half their difference is 0.733 0.817 2.077 0.046 -0.050 0.029 GPa. From the first points, with the atoms clamped, it is 0.941 1.069 4.820 0.535 0.042 0.153 GPa. The atoms relaxed away from where the strain put them. Taking half the difference between the two signs, the root mean square and the largest shift of each element are, in mÅ: C 8.6 and 14.1; N 14.7 and 19.8; O 12.3 and 21.8; Mn 15.9 and 19.6; Y 8.4 and 14.7.

Strain 4. Less the offset, the relaxed stress is -0.278 -0.153 0.017 0.500 -0.078 -0.063 GPa, and the opposite strain's 0.195 0.067 -0.131 -0.488 0.077 0.060. Half their difference is -0.236 -0.110 0.074 0.494 -0.078 -0.061 GPa. From the first points, with the atoms clamped, it is -0.052 0.121 0.800 1.510 0.280 -0.023 GPa. The atoms relaxed away from where the strain put them. Taking half the difference between the two signs, the root mean square and the largest shift of each element are, in mÅ: C 15.4 and 22.6; N 19.7 and 26.3; O 22.2 and 58.5; Mn 28.3 and 34.2; Y 14.8 and 19.1.

Strain 5. Less the offset, the relaxed stress is -0.164 -0.124 -0.109 -0.071 0.435 -0.090 GPa, and the opposite strain's 0.084 0.029 0.025 0.082 -0.450 0.095. Half their difference is -0.124 -0.076 -0.067 -0.077 0.442 -0.093 GPa. From the first points, with the atoms clamped, it is -0.068 -0.047 0.063 0.280 1.386 -0.012 GPa. The atoms relaxed away from where the strain put them. Taking half the difference between the two signs, the root mean square and the largest shift of each element are, in mÅ: C 11.6 and 21.1; N 22.8 and 30.3; O 20.6 and 43.7; Mn 23.1 and 39.0; Y 19.0 and 23.1.

Strain 6. Less the offset, the relaxed stress is -0.105 -0.102 -0.003 -0.056 -0.080 0.787 GPa, and the opposite strain's 0.039 -0.005 -0.086 0.067 0.106 -0.800. Half their difference is -0.072 -0.049 0.041 -0.062 -0.093 0.793 GPa. From the first points, with the atoms clamped, it is 0.334 0.392 0.233 -0.023 -0.013 1.398 GPa. The atoms relaxed away from where the strain put them. Taking half the difference between the two signs, the root mean square and the largest shift of each element are, in mÅ: C 9.0 and 11.0; N 13.2 and 15.7; O 8.6 and 16.2; Mn 13.9 and 19.9; Y 5.0 and 6.2.

### Checks

The energies give a second estimate of each strain's stiffness, ε·Cε/|ε|², which owes nothing to the stresses. It can be much noisier, since the number of plane waves changes in steps with the cell, and so is only a check against gross errors. The sag is the work done on a cell, by the trapezoid rule, less its rise in energy, as a mean over the two signs. It is near zero if the response is linear, and large if the atoms or electrons fell into another state.

| strain | stiffness from the stresses (GPa) | from the energies (GPa) | mean sag (meV/atom) | largest shift of an atom (mÅ) | largest stress that the fit misses (GPa) |
| --- | --- | --- | --- | --- | --- |
| 1 | 141.8 | 141.3 | 0.002 | 34.5 | 0.006 |
| 2 | 149.7 | 150.9 | -0.005 | 43.1 | 0.004 |
| 3 | 207.7 | 204.9 | 0.011 | 27.9 | 0.004 |
| 4 | 32.9 | 31.6 | 0.012 | 63.4 | 0.004 |
| 5 | 29.5 | 28.1 | 0.011 | 49.2 | 0.003 |
| 6 | 52.9 | 53.5 | -0.006 | 22.0 | 0.002 |

To test the k-mesh, strain 1's relaxed cells were calculated again on a 8×4×2 mesh, without relaxing further. Less the offset, the stress came out, in GPa, as:

```
strain 1          1.3458 0.7565 0.6625 -0.1572 -0.0801 -0.0378
strain 1 reversed -1.4888 -0.8729 -0.7987 0.1742 0.0978 0.0486
```

Divided by the strain's smallest component, 1%, the change in half their difference moves a constant by at most 0.04 GPa.

To test the strain's size, strain 6 was repeated at half of it.

For ε₆ = 0.75%, the points were:

```
point 1
DAV:  25    -0.345044354569E+03    0.72176E-06   -0.16639E-06  8784   0.177E-02
   1 F= -.34504435E+03 E0= -.34504435E+03  d E =-.590219E-41  mag=     0.0000
  in kB      -7.67884    -7.86150    -7.12235    -6.96753    -0.02101    -0.07497
  largest force 276.7 meV/Å
point 2
DAV:  11    -0.345046694468E+03   -0.70191E-07   -0.14573E-06  8704   0.206E-02
   1 F= -.34504669E+03 E0= -.34504669E+03  d E =-.173377E-20  mag=    -0.0000
  in kB      -5.70089    -5.63265    -6.20089    -3.92813     0.15215     0.30569
  largest force 12.9 meV/Å
point 3
DAV:  10    -0.345046601185E+03    0.44965E-06   -0.20986E-06  9072   0.285E-02
   1 F= -.34504660E+03 E0= -.34504660E+03  d E =-.653154E-14  mag=     0.0000
  in kB      -5.55494    -5.63136    -6.24930    -4.01547     0.11373     0.29368
  largest force 17.7 meV/Å
point 4
DAV:  10    -0.345046733937E+03    0.44614E-06   -0.36380E-06  9848   0.312E-02
   1 F= -.34504673E+03 E0= -.34504673E+03  d E =-.436297E-12  mag=    -0.0000
  in kB      -5.75018    -5.68760    -6.19963    -4.06095     0.15813     0.27103
  largest force 9.8 meV/Å
point 5
DAV:  14    -0.345046715472E+03   -0.48713E-07   -0.28551E-07  7248   0.103E-02
   1 F= -.34504672E+03 E0= -.34504672E+03  d E =-.171460E-20  mag=     0.0000
  in kB      -5.69155    -5.70779    -6.16943    -4.11418     0.16445     0.30047
  largest force 13.6 meV/Å
point 6
DAV:  14    -0.345046745368E+03   -0.94660E-07   -0.27725E-07  6736   0.794E-03
   1 F= -.34504675E+03 E0= -.34504675E+03  d E =-.464454E-17  mag=    -0.0000
  in kB      -5.70639    -5.69937    -6.22480    -4.04061     0.18663     0.32822
  largest force 2.8 meV/Å
point 7
DAV:  14    -0.345046745381E+03   -0.28413E-08   -0.49874E-08  6720   0.424E-03
   1 F= -.34504675E+03 E0= -.34504675E+03  d E =-.379963E-16  mag=    -0.0000
  in kB      -5.70502    -5.69558    -6.22286    -4.04047     0.18684     0.32828
  largest force 2.1 meV/Å
```

For ε₆ = −0.75%, the points were:

```
point 1
DAV:  25    -0.345044113326E+03    0.61877E-06   -0.16351E-06  8752   0.180E-02
   1 F= -.34504411E+03 E0= -.34504411E+03  d E =-.132160E-48  mag=     0.0000
  in kB      -4.39455    -3.99586    -4.84307     7.00699    -0.25268    -0.20047
  largest force 287.4 meV/Å
point 2
DAV:  10    -0.345046448579E+03    0.83273E-07   -0.83866E-06 12976   0.356E-02
   1 F= -.34504645E+03 E0= -.34504645E+03  d E =-.138275E-24  mag=     0.0000
  in kB      -6.32082    -6.23733    -5.81555     3.93867    -0.38120    -0.53889
  largest force 18.1 meV/Å
point 3
DAV:  10    -0.345046324988E+03    0.68499E-06   -0.71690E-06 12216   0.429E-02
   1 F= -.34504632E+03 E0= -.34504632E+03  d E =-.117645E-21  mag=    -0.0000
  in kB      -6.65503    -6.36893    -5.80581     3.91875    -0.36074    -0.60835
  largest force 21.9 meV/Å
point 4
DAV:  10    -0.345046484706E+03    0.41798E-06   -0.24333E-06  9124   0.284E-02
   1 F= -.34504648E+03 E0= -.34504648E+03  d E =-.506622E-16  mag=     0.0000
  in kB      -6.37886    -6.24805    -5.72309     4.03688    -0.44205    -0.56650
  largest force 9.2 meV/Å
point 5
DAV:  14    -0.345046424080E+03   -0.56843E-07   -0.40172E-07  7600   0.973E-03
   1 F= -.34504642E+03 E0= -.34504642E+03  d E =-.666262E-13  mag=     0.0000
  in kB      -6.50052    -6.22354    -5.71584     4.07110    -0.40139    -0.59241
  largest force 19.1 meV/Å
point 6
DAV:  14    -0.345046490235E+03   -0.42026E-07   -0.27324E-07  7056   0.976E-03
   1 F= -.34504649E+03 E0= -.34504649E+03  d E =-.404911E-21  mag=     0.0000
  in kB      -6.43897    -6.24194    -5.75689     4.01717    -0.42686    -0.60552
  largest force 4.4 meV/Å
point 7
DAV:  14    -0.345046476171E+03   -0.58288E-07   -0.26156E-07  6720   0.925E-03
   1 F= -.34504648E+03 E0= -.34504648E+03  d E =-.432934E-18  mag=     0.0000
  in kB      -6.46001    -6.14969    -5.74311     4.03380    -0.37707    -0.53546
  largest force 7.3 meV/Å
point 8
DAV:  14    -0.345046479109E+03   -0.16214E-07   -0.29452E-07  6744   0.104E-02
   1 F= -.34504648E+03 E0= -.34504648E+03  d E =-.192723E-16  mag=     0.0000
  in kB      -6.42965    -6.15943    -5.70823     4.03856    -0.42207    -0.58709
  largest force 5.1 meV/Å
point 9
DAV:  14    -0.345046489839E+03   -0.31188E-07   -0.25453E-07  6688   0.945E-03
   1 F= -.34504649E+03 E0= -.34504649E+03  d E =-.410524E-15  mag=     0.0000
  in kB      -6.44981    -6.20924    -5.77041     4.00924    -0.39306    -0.58692
  largest force 3.9 meV/Å
point 10
DAV:  14    -0.345046489930E+03   -0.13843E-07   -0.48997E-08  6280   0.409E-03
   1 F= -.34504649E+03 E0= -.34504649E+03  d E =-.333535E-14  mag=     0.0000
  in kB      -6.45361    -6.21374    -5.77600     4.01095    -0.39322    -0.58625
  largest force 2.6 meV/Å
```

Less the offset, the relaxed stress is -0.062 -0.063 -0.010 -0.019 -0.033 0.404 GPa, and the opposite strain's 0.013 -0.011 -0.055 0.039 0.059 -0.401. Half their difference is -0.037 -0.026 0.022 -0.029 -0.046 0.403 GPa. Doubled, that is -0.075 -0.052 0.045 -0.058 -0.091 0.805 GPa, against the whole strain's -0.072 -0.049 0.041 -0.062 -0.093 0.793. The difference has a part of 0.0009 GPa that is common to the three normal stresses, and at most 0.0117 GPa besides. The first is read as noise in the pressure, which any strain would have, and over a normal strain of 1% it is 0.09 GPa in a constant. The second holds noise as well as any curvature, and over the whole strain's smallest component, 1.5%, it is 0.78 GPa.

### The tensor

A least-squares fit of a tensor with the crystal's symmetry to all these stresses has 15 to spare. It leaves at most 0.56 GPa unexplained in a constant, and a standard deviation of 0.30 GPa. With the atoms relaxed it is, in GPa:

```
   141.8     81.5     73.2    -16.0     -8.4     -4.7
    81.5    149.7     81.7     -7.1     -5.2     -3.3
    73.2     81.7    207.7      4.8     -4.6      2.8
   -16.0     -7.1      4.8     32.9     -5.1     -4.1
    -8.4     -5.2     -4.6     -5.1     29.5     -6.2
    -4.7     -3.3      2.8     -4.1     -6.2     52.9
```

With the atoms clamped it is:

```
   211.5    103.0     94.5     -3.5     -4.5     22.2
   103.0    232.5    107.1      8.0     -3.2     26.0
    94.5    107.1    482.0     53.4      4.2     15.5
    -3.5      8.0     53.4    100.7     18.7     -1.5
    -4.5     -3.2      4.2     18.7     92.4     -0.8
    22.2     26.0     15.5     -1.5     -0.8     93.2
```

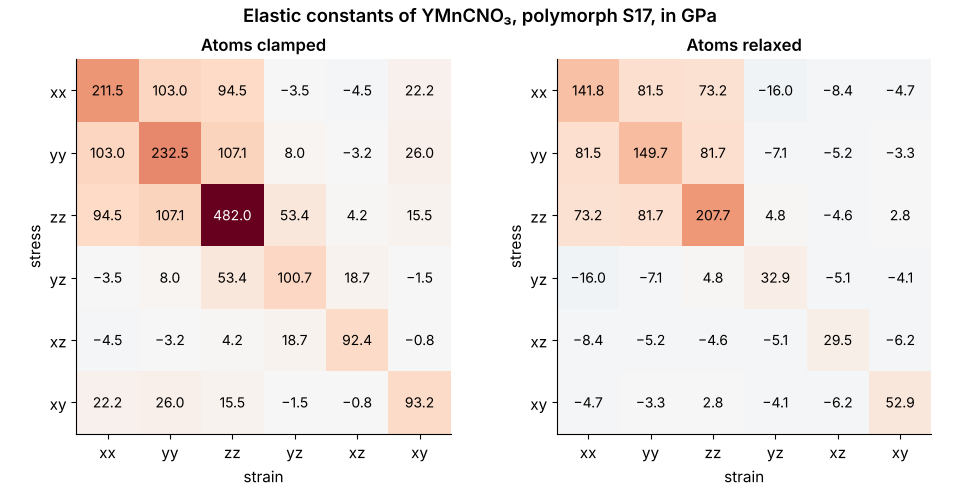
The elastic constants of polymorph S17 in GPa, with the atoms carried along by the strain (left) and after they relax (right). The atoms' own relaxation lowers the six diagonal constants by 33 to 68%.

The error bar of a constant is taken as the root of the summed squares of the fit's scatter, the change with the mesh and the change with the size of the strain, which is √(0.30² + 0.04² + 0.78²) = 0.83 GPa. A constant with an index of 1, 2 or 3 also has the noise in the pressure, which makes √(0.83² + 0.09²) = 0.84 GPa. It covers those alone, as far as the runs here test them. It leaves out the cutoff, the Fourier grids, the limit on forces, the stress left in the unstrained cell, the functional's error and the effect of temperature.

A crystal is mechanically stable if every strain costs energy, which needs all six eigenvalues to be positive in Kelvin's form, where each shear's row and column is multiplied by √2. They are 38.9, 64.5, 70.9, 107.9, 118.7 and 328.9 GPa. It is mechanically stable, since the tensor's least eigenvalue is 38.9 GPa, for a strain in the proportions ε₁ = 0.42, ε₂ = −0.07, ε₃ = −0.15, ε₄ = 1, ε₅ = 0.98, ε₆ = 0.37. This tests uniform strains only. The atoms relax within each strained cell's own size and symmetry, so an unstable vibration need not show.

### A polycrystal's moduli

The compliance is the tensor's inverse. In 1/TPa it is:

```
   11.99    -4.76    -2.43     5.93     3.61     1.77
   -4.76    10.71    -2.55     0.49     0.32     0.47
   -2.43    -2.55     6.74    -2.98    -0.83    -1.06
    5.93     0.49    -2.98    35.66     8.46     4.47
    3.61     0.32    -0.83     8.46    37.49     5.42
    1.77     0.47    -1.06     4.47     5.42    20.12
```

Voigt's bound gives every grain the same strain. With A = C₁₁ + C₂₂ + C₃₃ = 499.1, B = C₁₂ + C₁₃ + C₂₃ = 236.4 and D = C₄₄ + C₅₅ + C₆₆ = 115.3 GPa, the bulk modulus is (A + 2B)/9 = 108.0 GPa and the shear modulus (A − B + 3D)/15 = 40.6 GPa. Reuss's bound gives every grain the same stress. The same sums of the compliance are A′ = 29.43, B′ = -9.73 and D′ = 93.27 per TPa, so the bulk modulus is 1/(A′ + 2B′) = 100.4 GPa and the shear modulus 15/(4A′ − 4B′ + 3D′) = 34.4 GPa.

Hill's means of the two bounds are K = 104.2 GPa and G = 37.5 GPa. Young's modulus is then 9KG/(3K + G) = 100.4 GPa, and Poisson's ratio (3K − 2G)/(6K + 2G) = 0.339. The universal index of anisotropy comes from the ratios of the bounds, as 5 × 40.578/34.366 + 107.997/100.371 − 6 = 0.98, where an isotropic solid has 0.

Pugh's ratio K/G is 2.78. The larger it is, the more easily the crystal shears for its resistance to compression.

### How it depends on direction

Written with four indices, C_ijkl is the entry of Voigt's matrix, and S_ijkl is that of the compliance above, halved for each of its two pairs of indices that is a shear. Along a unit vector n, Young's modulus is 1/(S_ijkl n_i n_j n_k n_l), and the linear compressibility, by which a pressure shortens that direction, is S_ijkk n_i n_j. The shear modulus and Poisson's ratio also depend on a second direction at right angles, so the table has their ranges. The squares of the three sound speeds are the eigenvalues of C_ijkl n_j n_l over the density. The directions are those of the conventional cell.

| direction | Young's modulus (GPa) | linear compressibility (1/TPa) | shear modulus (GPa) | Poisson's ratio | sound speeds (km/s) |
| --- | --- | --- | --- | --- | --- |
| [1 0 0] | 83.6 | 4.79 | 25.6 to 53.9 | 0.03 to 0.57 | 2.53, 3.58, 5.79 |
| [0 1 0] | 96.9 | 3.75 | 23.2 to 48.1 | 0.24 to 0.40 | 2.51, 3.41, 5.99 |
| [0 0 1] | 156.9 | 2.63 | 21.3 to 35.2 | 0.19 to 0.39 | 2.30, 2.89, 6.96 |
| [1 1 0] | 108.7 | 4.48 | 20.6 to 35.1 | 0.19 to 0.32 | 2.22, 2.89, 6.17 |
| [1 −1 0] | 102.9 | 3.19 | 31.7 to 45.2 | 0.22 to 0.45 | 2.87, 3.32, 6.13 |
| [1 0 1] | 118.6 | 3.52 | 21.6 to 37.1 | 0.20 to 0.38 | 2.26, 2.98, 6.74 |
| [1 0 −1] | 144.9 | 1.96 | 24.8 to 36.5 | 0.30 to 0.41 | 2.62, 2.95, 6.95 |
| [0 1 1] | 97.1 | 4.30 | 27.0 to 39.0 | 0.04 to 0.55 | 2.63, 3.03, 6.45 |
| [0 1 −1] | 105.3 | 0.82 | 29.7 to 37.0 | 0.25 to 0.67 | 2.86, 3.09, 6.84 |
| [1 1 1] | 77.0 | 4.94 | 31.3 to 38.4 | 0.07 to 0.55 | 2.81, 3.02, 6.20 |
| [1 1 −1] | 92.9 | 0.60 | 33.0 to 43.4 | 0.16 to 0.78 | 2.80, 3.38, 6.75 |
| [1 −1 1] | 116.2 | 1.52 | 22.4 to 43.9 | 0.37 to 0.45 | 2.50, 3.28, 6.77 |
| [1 −1 −1] | 115.9 | 3.63 | 25.3 to 42.7 | 0.06 to 0.52 | 2.53, 3.21, 6.57 |

Over all directions, given as Cartesian unit vectors, Young's modulus runs from 54.7 GPa along (0.75, 0.38, 0.54) to 160.2 GPa along (-0.02, 0.17, 0.99), and the linear compressibility runs from 0.42 per TPa along (-0.24, -0.45, 0.86) to 6.08 per TPa along (0.76, 0.46, 0.46). The shear modulus runs from 19.7 to 59.6 GPa, and Poisson's ratio from 0.03 to 0.80.

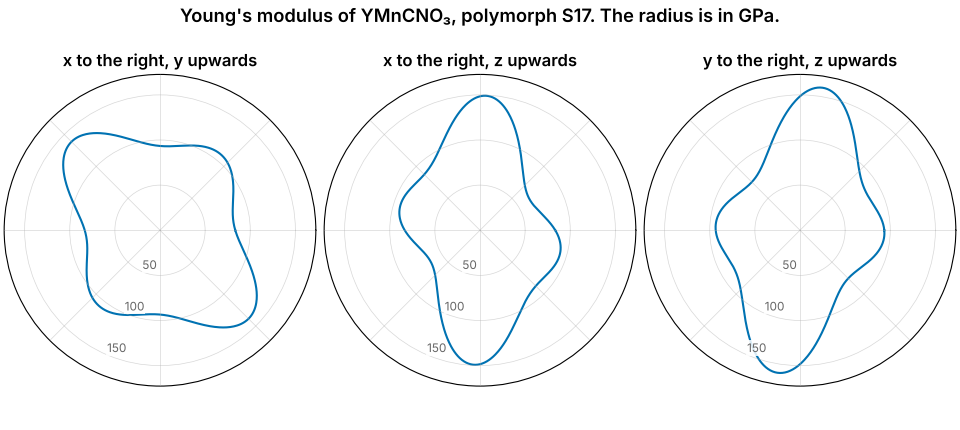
Young's modulus of polymorph S17 along each direction in the three Cartesian planes. An isotropic solid would give three equal circles. Over all directions, in these planes or not, it runs from 54.7 to 160.2 GPa.

### Sound and the Debye temperature

With the standard atomic masses, the cell's 871.44 u in 340.39 Å³ make a density ρ of 4.251 g/cm³. In a polycrystal the longitudinal speed is √((K + 4G/3)/ρ) = 6.022 km/s and the transverse √(G/ρ) = 2.969 km/s. With these as v_l and v_t, Debye's mean speed is v = [(2/v_t³ + 1/v_l³)/3]^(−1/3) = 3.333 km/s. Averaging the single crystal's own 1/v³ over directions gives 3.294 km/s instead. With 28 atoms in the cell, Debye's wave number is k_D = (6π² N/V)^(1/3) = 1.6952 per Å, and the Debye temperature is ħ k_D v/k_B = 432 K. It governs the lattice's heat capacity at low temperatures, and ignores the optical branches.

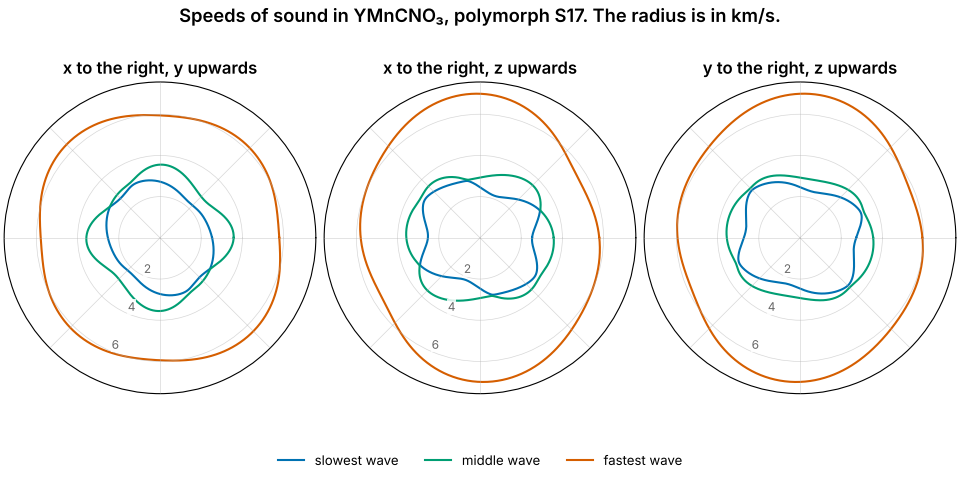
The phase speeds of the three sound waves of polymorph S17 along each direction in the three Cartesian planes. In these planes the slowest falls to 2.16 km/s, and the fastest reaches 7.01 km/s.

For error bars, the working above was repeated on 1,000 tensors. In each, every independent constant was shifted by a Gaussian draw with a standard deviation of 0.83 GPa. The noise in the pressure, 0.09 GPa, was drawn once for all the constants whose indices are both at most 3, and separately for each that has one such index. Half the range that holds the middle 68% of the results gives K = 104.2 ± 0.5 GPa, G = 37.5 ± 0.4 GPa, a Young's modulus of 100.4 ± 1.0 GPa, a Poisson's ratio of 0.339 ± 0.002, a longitudinal speed of 6.02 ± 0.02 km/s, a transverse speed of 2.97 ± 0.02 km/s and a Debye temperature of 432 ± 2 K. These leave out the uncertainty of Hill's mean itself, which the bounds put within ±3.8 GPa for K and ±3.1 GPa for G.

### Films

A film that is held to a substrate has an equal strain e in its plane and no stress on its faces. Its energy per volume is M e², where M is the plane's biaxial modulus, and its strain along the normal is proportional to e. The tensor gives these for the low-index planes:

| plane | biaxial modulus (GPa) | normal strain over e | energy at a misfit of 2% (meV/atom) |
| --- | --- | --- | --- |
| (1 0 0) | 185.4 | -1.01 | 5.6 |
| (0 1 0) | 146.0 | -1.06 | 4.4 |
| (0 0 1) | 156.1 | -0.75 | 4.7 |
| (1 1 0) | 181.0 | -1.04 | 5.5 |
| (1 0 1) | 176.9 | -1.10 | 5.4 |
| (1 0 −1) | 163.8 | -1.04 | 5.0 |
| (1 −1 0) | 213.3 | -0.77 | 6.5 |
| (0 1 1) | 156.8 | -1.15 | 4.8 |
| (0 1 −1) | 109.2 | -1.14 | 3.3 |
| (1 1 1) | 161.7 | -1.27 | 4.9 |
| (1 1 −1) | 160.6 | -0.98 | 4.9 |
| (1 −1 1) | 199.9 | -0.81 | 6.1 |
| (1 −1 −1) | 201.7 | -0.83 | 6.1 |

### How far to trust it

These are the constants of a perfect crystal at 0 K without vibrations. Warming usually softens a crystal, and pores soften a polycrystal much more. No error bar here covers the functional's own error. The cell has no centre of inversion, so a strain may polarise it. These constants are at zero electric field, and the sound speeds leave out the stiffening that such a polarisation would bring.

## Compression and biaxial strain of YMnCNO3, polymorph S17

The elastic constants hold for small strains. These calculations go further, to see how the crystal stiffens under pressure, which of its bonds give way, and what it would cost to hold it to a substrate. They also follow its gap.

### The set-up

The settings and the unstrained structure are those of the elastic constants: VASP with plane waves up to 600 eV and r²SCAN+rVV10 with a Hubbard U of 1.8 eV on Mn's d shell (fitted to HSE06's moment), in a cell of 28 atoms with a 6×3×2 k-mesh. There is no spin–orbit coupling. The spins are in the lowest collinear order that was found for this structure. Normal stresses first have the finite basis's offset taken off, which the strained cells put at 0.632 GPa, with tension positive, times the unstrained volume over the cell's own. The unstrained cell keeps a stress of -0.024 -0.032 -0.031 0.015 0.014 0.001 GPa, with tension positive and in the order xx, yy, zz, yz, xz, xy. All pressures, stresses and energies here are counted from the unstrained cell's. A gap is the least over the k-mesh and the two k-points at which an earlier k-mesh had its band edges, so an edge that moved elsewhere, or to another k-point that was equivalent before the strain, would be missed. That earlier run had no U, so the true gap may be smaller even at rest. The k-points are in the calculated cell's reciprocal vectors. A relaxation starts from a guess in the open learned potential PET-OMat, as far as that stays near the start, and DFT takes it to forces under 10 meV/Å, or 20 after eight points. One that doesn't get there may end by repeating its best geometry. For each point the listings have VASP's last cycle, its energy in eV and its stress, and then the largest force. The stress is in kbar, in the order xx, yy, zz, xy, yz, zx, and is positive in compression, so a tenth of the mean of the first three is a pressure in GPa. The unstrained cell's last point was:

```
DAV:  14    -0.345049741341E+03   -0.75634E-08   -0.47873E-08  5760   0.426E-03
   1 F= -.34504974E+03 E0= -.34504974E+03  d E =-.278568E-12  mag=     0.0000
  in kB      -6.08018    -6.00272    -6.01776    -0.00864    -0.14941    -0.13801
```

The levels, in eV, are:

```
on the mesh  k = 0.5000 0.3333 0.5000  spin 2  highest filled 4.5917  lowest empty 8.1638
on the mesh  k = 0.0000 0.0000 0.0000  spin 1  highest filled 4.2707  lowest empty 7.4450
at an edge   k = 0.1429 0.2500 0.0000  spin 1  highest filled 4.2137  lowest empty 7.8959
at an edge   k = 0.0000 0.0000 0.0000  spin 1  highest filled 4.2709  lowest empty 7.4450
at an edge   k = 0.1429 0.2500 0.0000  spin 2  highest filled 4.5265  lowest empty 7.8498
at an edge   k = 0.0000 0.0000 0.0000  spin 2  highest filled 4.5494  lowest empty 7.5794
```

The gap is 7.4450 − 4.5917 = 2.8533 eV.

### Under pressure

At each pressure the cell and the atoms relax to the least enthalpy, E + PV. The cell keeps its atoms and whatever symmetry it has, so a transition that needs a larger or less symmetric one would not show. Space groups are those found within 0.01 Å.

At a target of -2.00 GPa the points were:

```
point 1
DAV:  24    -0.345049742678E+03   -0.55086E-06   -0.37003E-06  9824   0.236E-02
   1 F= -.34504974E+03 E0= -.34504974E+03  d E =-.273313E-46  mag=    -0.0000
  in kB      -6.13290    -6.05773    -6.08246    -0.00522    -0.14606    -0.13580
  largest force 1.6 meV/Å
point 2
DAV:  16    -0.345007234789E+03    0.98595E-06   -0.14069E-06  8684   0.245E-02
   1 F= -.34500723E+03 E0= -.34500723E+03  d E =-.108077E-85  mag=    -0.0000
  in kB     -25.04268   -24.85809   -24.92526    -0.10739    -0.07474    -0.22435
  largest force 51.0 meV/Å
point 3
DAV:  13    -0.344992737504E+03   -0.18449E-06   -0.70633E-06 11744   0.306E-02
   1 F= -.34499274E+03 E0= -.34499274E+03  d E =-.147679E-16  mag=     0.0000
  in kB     -28.30773   -29.15331   -28.97208    -0.15234    -0.67963     0.51409
  largest force 174.9 meV/Å
point 4
DAV:  13    -0.345005916843E+03   -0.20711E-06   -0.32790E-06  9960   0.257E-02
   1 F= -.34500592E+03 E0= -.34500592E+03  d E =-.584226E-86  mag=    -0.0000
  in kB     -26.00657   -25.79358   -25.69970     0.06609    -0.06248    -0.14562
  largest force 40.7 meV/Å
point 5
DAV:  12    -0.345005114405E+03    0.49808E-07   -0.99382E-07  8628   0.189E-02
   1 F= -.34500511E+03 E0= -.34500511E+03  d E =-.522370E-12  mag=    -0.0000
  in kB     -26.12479   -26.20989   -26.37735    -0.07164    -0.15604    -0.11072
  largest force 21.9 meV/Å
point 6
DAV:  11    -0.345006562391E+03    0.74488E-07   -0.15927E-06  8888   0.208E-02
   1 F= -.34500656E+03 E0= -.34500656E+03  d E =-.118219E-85  mag=    -0.0000
  in kB     -25.95965   -25.79619   -25.84033     0.01944    -0.14128    -0.10994
  largest force 12.8 meV/Å
point 7
DAV:  10    -0.345006256757E+03    0.44954E-06   -0.35570E-06  9832   0.336E-02
   1 F= -.34500626E+03 E0= -.34500626E+03  d E =-.731837E-87  mag=    -0.0000
  in kB     -26.04969   -25.97644   -26.16836    -0.02869    -0.16908    -0.08903
  largest force 30.9 meV/Å
point 8
DAV:  10    -0.345006535131E+03   -0.10687E-06   -0.17244E-06  8868   0.242E-02
   1 F= -.34500654E+03 E0= -.34500654E+03  d E =-.488179E-84  mag=    -0.0000
  in kB     -25.94939   -25.86928   -25.90501    -0.00702    -0.15004    -0.11987
  largest force 12.3 meV/Å
point 9
DAV:  10    -0.345006387598E+03    0.19204E-06   -0.16523E-06  8996   0.176E-02
   1 F= -.34500639E+03 E0= -.34500639E+03  d E =-.364590E-84  mag=    -0.0000
  in kB     -25.98399   -25.86367   -25.96788     0.00756    -0.12857    -0.08477
  largest force 19.4 meV/Å
```

The last point's cell, positions and forces are:

```
  volume of cell :      347.46
      direct lattice vectors                 reciprocal lattice vectors
     3.602201922  0.000076447 -0.000982565     0.277611434 -0.071730955  0.007079850
     1.742043171  6.739702784 -0.023416545    -0.000011972  0.148265178 -0.032354264
     0.441655329  3.120801444 14.301079287     0.000019054  0.000237841  0.069872302

 POSITION                                       TOTAL-FORCE (eV/Angst)
 -----------------------------------------------------------------------------------
      2.22004      3.61714     10.46110         0.001477     -0.000013     -0.000670
      4.63592      7.18933     10.73888         0.000120     -0.000337     -0.000344
      0.40137      1.26594      3.45200        -0.000054     -0.002242      0.001607
      2.81863      4.82392      3.48993        -0.000238     -0.000413     -0.001181
      2.25469      3.14074      9.31999         0.001245      0.000363     -0.001108
      2.18690      4.07012     11.58628         0.005162     -0.000617      0.000143
      3.81349      1.18654      2.24082         0.002518     -0.001969      0.003606
      0.58874      1.32384      4.65794        -0.003488     -0.003104     -0.004418
      4.19823      6.87892      9.59376         0.000533     -0.002089     -0.000926
      4.17861      6.66686     11.86232         0.001995     -0.000852     -0.000426
      1.97659      8.05266     10.87512         0.000639     -0.000643     -0.001415
      0.64666      3.04815     13.94814         0.002173      0.000549      0.000443
      2.32647      6.42622      7.16203        -0.001025      0.000551     -0.000142
      2.53734      5.50478     14.22940        -0.001490      0.000580      0.000868
      3.62090      5.73018      3.07758        -0.001435     -0.003096      0.001366
      2.47155      3.80309      2.81358        -0.000852      0.007296      0.000783
      2.36984      4.92912      4.72591        -0.000351     -0.001638     -0.003672
      2.33494      1.72124      6.97116        -0.001132      0.000713     -0.000355
      3.78944      4.73216      0.17454         0.001851      0.000222     -0.000706
      4.18888      4.18600      6.80870        -0.000723      0.001400      0.001200
      3.97024      4.61642     12.65998         0.005407      0.000779      0.000847
      2.40227      4.54913      7.82601        -0.002165      0.004178      0.003014
      1.66017      3.01075      5.52979        -0.019181     -0.002553      0.001343
      3.70694      3.01943      1.20779         0.009333      0.004292      0.000299
      2.25542      8.32311      8.34048         0.001197     -0.000508     -0.000322
      2.41513      7.64613     13.22278        -0.001228     -0.000517     -0.000006
      3.74409      6.85116      0.90684        -0.001595     -0.001052     -0.000146
      4.12148      6.44004      5.84070         0.001309      0.000721      0.000319
 -----------------------------------------------------------------------------------
    total drift:                                0.003537      0.002256     -0.006101
```

The levels, in eV, are:

```
on the mesh  k = -0.3333 0.3333 0.5000  spin 2  highest filled 4.3490  lowest empty 7.9255
on the mesh  k = 0.0000 0.0000 0.0000  spin 1  highest filled 4.0275  lowest empty 7.2110
at an edge   k = 0.1429 0.2500 0.0000  spin 1  highest filled 3.9620  lowest empty 7.6579
at an edge   k = 0.0000 0.0000 0.0000  spin 1  highest filled 4.0277  lowest empty 7.2112
at an edge   k = 0.1429 0.2500 0.0000  spin 2  highest filled 4.3054  lowest empty 7.6036
at an edge   k = 0.0000 0.0000 0.0000  spin 2  highest filled 4.3254  lowest empty 7.3151
```

The gap is 7.2110 − 4.3490 = 2.8620 eV.

At a target of 2.00 GPa the points were:

```
point 1
DAV:  23    -0.344871037881E+03    0.63295E-06   -0.68354E-06 10728   0.307E-02
   1 F= -.34487104E+03 E0= -.34487104E+03  d E =-.119389E-10  mag=    -0.0000
  in kB      12.35812    14.63626    11.30832    -0.53738     0.35556    -0.32441
  largest force 327.5 meV/Å
point 2
DAV:  17    -0.344919358447E+03    0.36267E-06   -0.10784E-06  8656   0.161E-02
   1 F= -.34491936E+03 E0= -.34491936E+03  d E =-.367341E-31  mag=     0.0000
  in kB      12.43716    14.08619     9.54428    -0.76816    -0.19273     0.15263
  largest force 453.1 meV/Å
point 3
DAV:  15    -0.344925801445E+03    0.41801E-06   -0.49992E-06 10536   0.260E-02
   1 F= -.34492580E+03 E0= -.34492580E+03  d E =-.116696E-36  mag=     0.0000
  in kB      13.77353    15.84866     5.80873    -1.84059    -0.12805     0.75425
  largest force 599.4 meV/Å
point 4
DAV:  16    -0.344961598791E+03    0.94547E-06   -0.55789E-06 12472   0.188E-02
   1 F= -.34496160E+03 E0= -.34496160E+03  d E =-.957793E-33  mag=     0.0000
  in kB      12.73582    12.14312    10.40902    -1.87353    -0.82696     0.36461
  largest force 363.3 meV/Å
point 5
DAV:  15    -0.344975938409E+03   -0.70269E-06   -0.13929E-05 14816   0.237E-02
   1 F= -.34497594E+03 E0= -.34497594E+03  d E =-.263162E-34  mag=     0.0000
  in kB      14.75567    14.12623     9.59792     0.09231    -0.17257    -1.43419
  largest force 320.5 meV/Å
point 6
DAV:  13    -0.344986059515E+03    0.11910E-05   -0.11333E-05 12056   0.291E-02
   1 F= -.34498606E+03 E0= -.34498606E+03  d E =-.199900E-27  mag=     0.0000
  in kB      14.61637    12.92155    14.28843    -0.45616    -1.55923    -0.46644
  largest force 287.6 meV/Å
point 7
DAV:  12    -0.344988582476E+03   -0.72883E-06   -0.53183E-06 10848   0.219E-02
   1 F= -.34498858E+03 E0= -.34498858E+03  d E =-.163037E-19  mag=    -0.0000
  in kB      14.61747    14.75268    12.24742    -0.25097    -0.50415     0.70008
  largest force 295.0 meV/Å
point 8
DAV:  12    -0.344993079986E+03   -0.12688E-05   -0.68096E-06 11776   0.271E-02
   1 F= -.34499308E+03 E0= -.34499308E+03  d E =-.835988E-14  mag=     0.0000
  in kB      14.22269    16.32030    18.35477     1.46189     2.25849     0.26552
  largest force 512.4 meV/Å
point 9
DAV:  12    -0.344998545063E+03    0.79316E-06   -0.43581E-06 10632   0.256E-02
   1 F= -.34499855E+03 E0= -.34499855E+03  d E =-.291670E-17  mag=    -0.0000
  in kB      13.90040    13.62138    12.51201    -0.13367     0.01150     0.05916
  largest force 88.8 meV/Å
point 10
DAV:  12    -0.345001546363E+03   -0.36662E-06   -0.11115E-06  8748   0.190E-02
   1 F= -.34500155E+03 E0= -.34500155E+03  d E =-.164399E-13  mag=    -0.0000
  in kB      14.07652    13.92233    13.80585     0.24727     0.12589    -0.00978
  largest force 50.8 meV/Å
point 11
DAV:  12    -0.345004542461E+03    0.75292E-06   -0.13931E-06  8924   0.216E-02
   1 F= -.34500454E+03 E0= -.34500454E+03  d E =-.694016E-85  mag=    -0.0000
  in kB      13.87439    14.15769    13.53742     0.26301     0.03096     0.01570
  largest force 64.4 meV/Å
point 12
DAV:  12    -0.345007642663E+03    0.82056E-06   -0.22357E-06  9568   0.234E-02
   1 F= -.34500764E+03 E0= -.34500764E+03  d E =-.171650E-18  mag=    -0.0000
  in kB      13.52630    13.79656    13.13312    -0.10396    -0.13620    -0.05388
  largest force 75.6 meV/Å
point 13
DAV:  10    -0.345007095746E+03   -0.69665E-06   -0.43262E-06 10728   0.257E-02
   1 F= -.34500710E+03 E0= -.34500710E+03  d E =-.874032E-20  mag=    -0.0000
  in kB      13.68201    13.70175    13.80885     0.03068    -0.29867    -0.01269
  largest force 20.1 meV/Å
point 14
DAV:  11    -0.345007875751E+03    0.78586E-06   -0.11754E-06  8680   0.203E-02
   1 F= -.34500788E+03 E0= -.34500788E+03  d E =-.429082E-18  mag=    -0.0000
  in kB      13.79914    13.77705    13.37751     0.07681    -0.28909    -0.06176
  largest force 21.4 meV/Å
point 15
DAV:   8    -0.345007299141E+03   -0.46064E-06   -0.47806E-06 10348   0.326E-02
   1 F= -.34500730E+03 E0= -.34500730E+03  d E =-.498068E-18  mag=    -0.0000
  in kB      13.83477    13.98553    13.87521    -0.01858    -0.15280    -0.11080
  largest force 16.6 meV/Å
```

The last point's cell, positions and forces are:

```
  volume of cell :      333.78
      direct lattice vectors                 reciprocal lattice vectors
     3.532624840 -0.008637148 -0.024142488     0.282957330 -0.071972769  0.008438696
     1.692524941  6.644503920 -0.081646866     0.000151532  0.150074444 -0.031517378
     0.334434808  2.977105296 14.177514864     0.000482713  0.000741703  0.070367088

 POSITION                                       TOTAL-FORCE (eV/Angst)
 -----------------------------------------------------------------------------------
      2.12637      3.47839     10.37439         0.000512     -0.004083     -0.008970
      4.46590      6.97487     10.55602        -0.000437      0.000325      0.000176
      0.34608      1.24607      3.44426        -0.001989     -0.000156     -0.010013
      2.66649      4.73342      3.36874         0.000017      0.004255     -0.000288
      2.16174      3.01478      9.23023        -0.000308     -0.001717     -0.006782
      2.09484      3.91118     11.50267        -0.001716      0.010656      0.012570
      3.75258      1.18560      2.20408        -0.001816     -0.001578      0.011016
      0.47104      1.27938      4.65670         0.003818      0.006834     -0.001777
      4.02847      6.63798      9.42009         0.004095     -0.003506      0.007290
      4.01349      6.47130     11.68704         0.001840      0.003161     -0.003251
      1.86536      7.85784     10.70200        -0.002359     -0.002271     -0.001330
      0.56172      2.92942     13.82835         0.001000     -0.000506     -0.000679
      2.19622      6.25415      7.03768         0.000377      0.000310      0.001858
      2.38100      5.34721     14.08525        -0.000450      0.000537     -0.000470
      3.49389      5.63908      3.00856         0.002493      0.002366      0.000060
      2.29856      3.76255      2.63571        -0.001173     -0.011840     -0.003982
      2.22378      4.79315      4.60672        -0.001461      0.002698      0.005411
      2.22628      1.61142      6.90948        -0.001126      0.000054     -0.000499
      3.74014      4.68480      0.11661         0.000896     -0.002928      0.000711
      4.00380      4.02450      6.70308        -0.000002      0.000807      0.001099
      3.85868      4.49014     12.55919         0.000447      0.002443     -0.000174
      2.26846      4.44167      7.78261         0.002862     -0.000309     -0.000976
      1.64997      2.91587      5.49342        -0.007216     -0.003076     -0.003585
      3.75541      3.00627      1.17390         0.000236     -0.001092      0.001876
      2.13759      8.13916      8.21272         0.000759      0.002050     -0.001493
      2.29269      7.46685     13.04039        -0.000521     -0.000885      0.001587
      3.68271      6.77477      0.84686        -0.000496      0.001567     -0.000831
      3.95248      6.26702      5.69830         0.001720     -0.004117      0.001446
 -----------------------------------------------------------------------------------
    total drift:                               -0.008938     -0.012528      0.006501
```

The levels, in eV, are:

```
on the mesh  k = 0.5000 0.3333 0.5000  spin 2  highest filled 4.8189  lowest empty 8.3508
on the mesh  k = 0.0000 0.0000 0.0000  spin 1  highest filled 4.5290  lowest empty 7.6639
at an edge   k = 0.1429 0.2500 0.0000  spin 1  highest filled 4.4773  lowest empty 8.1166
at an edge   k = 0.0000 0.0000 0.0000  spin 1  highest filled 4.5291  lowest empty 7.6640
at an edge   k = 0.1429 0.2500 0.0000  spin 2  highest filled 4.7185  lowest empty 8.1030
at an edge   k = 0.0000 0.0000 0.0000  spin 2  highest filled 4.7442  lowest empty 7.8582
```

The gap is 7.6639 − 4.8189 = 2.8450 eV.

At a target of 4.00 GPa the points were:

```
point 1
DAV:  23    -0.344743791963E+03    0.13110E-05   -0.58612E-06 10032   0.328E-02
   1 F= -.34474379E+03 E0= -.34474379E+03  d E =-.194894E-13  mag=    -0.0000
  in kB      31.12605    30.68364    25.55708    -1.32994     0.17217     0.24621
  largest force 537.8 meV/Å
point 2
DAV:  17    -0.344792216879E+03    0.12782E-05   -0.25555E-06  9920   0.181E-02
   1 F= -.34479222E+03 E0= -.34479222E+03  d E =-.295712E-49  mag=     0.0000
  in kB      32.61318    33.94968    27.44373    -0.94747     0.08716     0.93263
  largest force 444.4 meV/Å
point 3
DAV:  16    -0.344813447662E+03    0.30480E-06   -0.69716E-06 13152   0.183E-02
   1 F= -.34481345E+03 E0= -.34481345E+03  d E =-.533077E-40  mag=     0.0000
  in kB      32.35147    32.59145    26.46952    -1.76881    -1.22642     0.51981
  largest force 595.4 meV/Å
point 4
DAV:  15    -0.344816736043E+03   -0.55383E-06   -0.42002E-06 10128   0.236E-02
   1 F= -.34481674E+03 E0= -.34481674E+03  d E =-.223129E-70  mag=    -0.0000
  in kB      36.90156    37.38250    32.37370    -0.25592    -0.44646    -0.86185
  largest force 612.6 meV/Å
point 5
DAV:  15    -0.344828984940E+03   -0.89920E-07   -0.51573E-06 12008   0.212E-02
   1 F= -.34482898E+03 E0= -.34482898E+03  d E =-.136427E-38  mag=    -0.0000
  in kB      33.61517    35.07843    40.95249     0.61430     0.92933    -0.09795
  largest force 419.6 meV/Å
point 6
DAV:  14    -0.344852747071E+03    0.32833E-06   -0.76010E-06 11784   0.271E-02
   1 F= -.34485275E+03 E0= -.34485275E+03  d E =-.122015E-42  mag=     0.0000
  in kB      34.23891    33.82746    31.05885     0.14890    -0.15262    -0.31944
  largest force 200.7 meV/Å
point 7
DAV:  13    -0.344866887920E+03    0.95525E-06   -0.12464E-05 11928   0.330E-02
   1 F= -.34486689E+03 E0= -.34486689E+03  d E =-.747312E-50  mag=     0.0000
  in kB      34.04886    30.92916    28.20792    -1.45788    -1.54460    -0.18144
  largest force 488.7 meV/Å
point 8
DAV:  13    -0.344868488738E+03   -0.51288E-06   -0.17878E-06  9080   0.226E-02
   1 F= -.34486849E+03 E0= -.34486849E+03  d E =-.162169E-46  mag=     0.0000
  in kB      33.86496    35.23366    28.10098    -0.76003    -0.08456    -0.44890
  largest force 327.5 meV/Å
point 9
DAV:  13    -0.344867466601E+03    0.60448E-06   -0.72648E-06 11968   0.255E-02
   1 F= -.34486747E+03 E0= -.34486747E+03  d E =-.292318E-42  mag=     0.0000
  in kB      34.49156    35.09741    38.53384     0.45083     0.98138    -0.15821
  largest force 309.8 meV/Å
point 10
DAV:  13    -0.344880621442E+03   -0.11392E-05   -0.22742E-06  9392   0.244E-02
   1 F= -.34488062E+03 E0= -.34488062E+03  d E =-.383672E-34  mag=     0.0000
  in kB      34.94610    34.14254    33.57741     1.07423     0.53081    -0.18311
  largest force 129.6 meV/Å
point 11
DAV:  12    -0.344877091110E+03    0.10339E-05   -0.12168E-05 12524   0.299E-02
   1 F= -.34487709E+03 E0= -.34487709E+03  d E =-.175384E-45  mag=     0.0000
  in kB      32.56572    31.02647    27.61331    -2.16812    -2.71860     0.06385
  largest force 423.0 meV/Å
point 12
DAV:  13    -0.344882702984E+03    0.81825E-06   -0.37114E-06 10192   0.236E-02
   1 F= -.34488270E+03 E0= -.34488270E+03  d E =-.695952E-35  mag=    -0.0000
  in kB      33.79057    34.02021    33.89877     0.01561     0.30460    -0.19601
  largest force 35.3 meV/Å
point 13
DAV:  12    -0.344885411153E+03    0.58426E-06   -0.89740E-07  8576   0.161E-02
   1 F= -.34488541E+03 E0= -.34488541E+03  d E =-.273601E-33  mag=    -0.0000
  in kB      33.94966    34.01649    33.01314    -0.15790    -0.06172    -0.04399
  largest force 85.4 meV/Å
point 14
DAV:  10    -0.344890047571E+03    0.11116E-05   -0.13928E-05 13304   0.345E-02
   1 F= -.34489005E+03 E0= -.34489005E+03  d E =-.860005E-30  mag=    -0.0000
  in kB      33.67210    33.64201    33.08519    -0.19548    -0.25814     0.00179
  largest force 37.4 meV/Å
point 15
DAV:  10    -0.344889621781E+03    0.37993E-06   -0.31132E-06  9544   0.284E-02
   1 F= -.34488962E+03 E0= -.34488962E+03  d E =-.117339E-29  mag=    -0.0000
  in kB      33.69255    33.73043    33.44295     0.01750    -0.23509    -0.04606
  largest force 23.9 meV/Å
point 16
DAV:  10    -0.344890181798E+03    0.73363E-06   -0.25131E-06  9216   0.272E-02
   1 F= -.34489018E+03 E0= -.34489018E+03  d E =-.178114E-28  mag=    -0.0000
  in kB      33.74775    33.76287    33.70328     0.01322    -0.14457     0.00281
  largest force 20.6 meV/Å
point 17
DAV:  10    -0.344890288398E+03   -0.17081E-06   -0.91723E-07  8584   0.178E-02
   1 F= -.34489029E+03 E0= -.34489029E+03  d E =-.873738E-28  mag=    -0.0000
  in kB      33.75714    33.74245    34.06690     0.11365    -0.12617    -0.03728
  largest force 18.6 meV/Å
```

The last point's cell, positions and forces are:

```
  volume of cell :      327.60
      direct lattice vectors                 reciprocal lattice vectors
     3.495115484 -0.013424654 -0.037457782     0.285935883 -0.071922129  0.009195998
     1.665711150  6.607018779 -0.119152982     0.000247999  0.150734732 -0.030882158
     0.273533610  2.893586316 14.125690219     0.000760322  0.001080758  0.070556889

 POSITION                                       TOTAL-FORCE (eV/Angst)
 -----------------------------------------------------------------------------------
      2.07377      3.40373     10.33338        -0.000132     -0.007552     -0.013607
      4.36760      6.86415     10.46822         0.000987      0.000790      0.002375
      0.31377      1.24846      3.44482         0.002411     -0.003906      0.002672
      2.58314      4.69920      3.30225         0.005045      0.007173     -0.002369
      2.10860      2.94656      9.18679         0.000053      0.001327      0.001637
      2.04407      3.82586     11.46307         0.005391      0.007118      0.010120
      3.72245      1.19389      2.18882        -0.001012     -0.004360     -0.007083
      0.40064      1.27590      4.66001         0.001149     -0.004519      0.006017
      3.93252      6.51372      9.33582        -0.001408     -0.001877     -0.006899
      3.91665      6.36849     11.60071        -0.001497     -0.002843      0.004387
      1.79779      7.75830     10.62150         0.001426      0.002317     -0.000021
      0.50907      2.85672     13.77635         0.000442     -0.007001      0.001397
      2.12115      6.15646      6.97465        -0.000134     -0.001914     -0.001255
      2.29029      5.25733     14.01182         0.001062     -0.000749     -0.002287
      3.41648      5.60545      2.96110         0.004552      0.004872     -0.002808
      2.21661      3.74330      2.54947        -0.002758     -0.013730     -0.012312
      2.13855      4.74000      4.53721        -0.003212      0.000826      0.014319
      2.16223      1.53518      6.89123        -0.001063     -0.003478      0.002298
      3.70881      4.66631      0.08646         0.000663     -0.002460      0.000861
      3.89646      3.92719      6.62569         0.002009      0.001586     -0.001709
      3.80015      4.42081     12.51787         0.006290      0.007108     -0.001166
      2.19216      4.37436      7.75482        -0.006620      0.007013     -0.001735
      1.69735      2.86476      5.47964        -0.010594      0.010611     -0.000765
      3.78347      3.01008      1.16416        -0.001820     -0.001980      0.005563
      2.07132      8.03696      8.15232         0.002778      0.002651     -0.003049
      2.21898      7.37020     12.95537        -0.002234     -0.000006      0.002428
      3.64735      6.74910      0.80667        -0.002037     -0.000739      0.005635
      3.85699      6.17928      5.62431         0.000264      0.003724     -0.002644
 -----------------------------------------------------------------------------------
    total drift:                               -0.004133      0.001854      0.004391
```

The levels, in eV, are:

```
on the mesh  k = 0.5000 0.3333 0.5000  spin 2  highest filled 5.0070  lowest empty 8.5321
on the mesh  k = 0.0000 0.0000 0.0000  spin 1  highest filled 4.7836  lowest empty 7.8802
at an edge   k = 0.1429 0.2500 0.0000  spin 1  highest filled 4.7330  lowest empty 8.3158
at an edge   k = 0.0000 0.0000 0.0000  spin 1  highest filled 4.7835  lowest empty 7.8804
at an edge   k = 0.1429 0.2500 0.0000  spin 2  highest filled 4.8800  lowest empty 8.3517
at an edge   k = 0.0000 0.0000 0.0000  spin 2  highest filled 4.9079  lowest empty 8.1565
```

The gap is 7.8802 − 5.0070 = 2.8732 eV.

At a target of 7.00 GPa the points were:

```
point 1
DAV:  23    -0.344523529854E+03    0.72039E-06   -0.80240E-06 11088   0.294E-02
   1 F= -.34452353E+03 E0= -.34452353E+03  d E =-.487345E-16  mag=    -0.0000
  in kB      60.38226    58.01957    55.01599    -2.65740     0.42145     0.22754
  largest force 612.6 meV/Å
point 2
DAV:  16    -0.344539152170E+03    0.40690E-06   -0.27494E-06 10248   0.256E-02
   1 F= -.34453915E+03 E0= -.34453915E+03  d E =-.506804E-13  mag=    -0.0000
  in kB      62.80332    62.91790    58.30254    -1.06290     0.59988     0.76620
  largest force 381.4 meV/Å
point 3
DAV:  13    -0.344527070697E+03    0.89235E-06   -0.12084E-05 12328   0.300E-02
   1 F= -.34452707E+03 E0= -.34452707E+03  d E =-.171596E-61  mag=    -0.0000
  in kB      64.97125    66.28366    61.44290     0.67629     0.00931     0.13810
  largest force 461.6 meV/Å
point 4
DAV:  16    -0.344528501570E+03    0.27790E-06   -0.13921E-06  8960   0.182E-02
   1 F= -.34452850E+03 E0= -.34452850E+03  d E =-.994842E-41  mag=    -0.0000
  in kB      63.63960    61.19640    62.51444    -0.84320    -2.45014     0.02842
  largest force 369.0 meV/Å
point 5
DAV:  13    -0.344544808655E+03    0.91017E-06   -0.55791E-06 11192   0.231E-02
   1 F= -.34454481E+03 E0= -.34454481E+03  d E =-.290906E-37  mag=     0.0000
  in kB      63.54897    64.25525    64.42254     0.20001     0.25833    -0.13058
  largest force 111.3 meV/Å
point 6
DAV:  13    -0.344545907433E+03    0.25698E-06   -0.16769E-06  8864   0.227E-02
   1 F= -.34454591E+03 E0= -.34454591E+03  d E =-.432962E-35  mag=    -0.0000
  in kB      63.56181    62.38275    59.43868    -0.36917    -0.50055    -0.02079
  largest force 221.1 meV/Å
point 7
DAV:  11    -0.344541030182E+03    0.72655E-06   -0.22422E-06  9184   0.230E-02
   1 F= -.34454103E+03 E0= -.34454103E+03  d E =-.281005E-33  mag=    -0.0000
  in kB      63.64790    63.43105    64.49229    -0.10988    -0.41968    -0.08629
  largest force 107.1 meV/Å
point 8
DAV:  10    -0.344542567112E+03   -0.52433E-06   -0.21101E-06  9272   0.244E-02
   1 F= -.34454257E+03 E0= -.34454257E+03  d E =-.603855E-31  mag=    -0.0000
  in kB      63.64873    63.72202    63.26431     0.01717    -0.11491    -0.15865
  largest force 41.9 meV/Å
point 9
DAV:   9    -0.344543537696E+03    0.77314E-06   -0.63766E-06 11240   0.321E-02
   1 F= -.34454354E+03 E0= -.34454354E+03  d E =-.216513E-30  mag=    -0.0000
  in kB      63.69026    63.56139    63.19816     0.09895    -0.01027    -0.09310
  largest force 40.5 meV/Å
point 10
DAV:   8    -0.344542473376E+03    0.12029E-05   -0.12970E-05 13956   0.463E-02
   1 F= -.34454247E+03 E0= -.34454247E+03  d E =-.914269E-30  mag=    -0.0000
  in kB      63.49524    63.35441    63.29757    -0.04847    -0.19417    -0.12146
  largest force 17.4 meV/Å
```

The last point's cell, positions and forces are:

```
  volume of cell :      317.95
      direct lattice vectors                 reciprocal lattice vectors
     3.456994378 -0.014872956 -0.046617347     0.289082303 -0.072986107  0.009468876
     1.644113611  6.489978386 -0.169596907     0.000256609  0.153238396 -0.029860378
     0.231591518  2.745322063 14.090517505     0.000959494  0.001602946  0.070641634

 POSITION                                       TOTAL-FORCE (eV/Angst)
 -----------------------------------------------------------------------------------
      2.02927      3.12359     10.39186         0.000472     -0.003631      0.005557
      4.30043      6.54121     10.32752         0.000568     -0.000247     -0.000515
      0.26275      1.32756      3.47419         0.003174      0.000638      0.007471
      2.51690      4.66556      3.21556        -0.001694     -0.003000      0.000644
      2.06301      2.83685      9.19529        -0.000527      0.004839      0.012887
      2.00128      3.34455     11.57980         0.000357     -0.005596     -0.016495
      3.68972      1.28074      2.20794        -0.002548      0.001301     -0.007947
      0.29551      1.33800      4.69271         0.000071     -0.003590     -0.002197
      3.86516      6.16101      9.20490         0.002953     -0.000429      0.004350
      3.84967      6.08901     11.47327         0.001774     -0.001348     -0.000952
      1.76756      7.44157     10.45887        -0.000995     -0.002761     -0.002980
      0.46481      2.77200     13.84664         0.000137      0.002309      0.001198
      2.05790      5.97285      6.87896        -0.000235     -0.001076     -0.001390
      2.20649      5.11762     13.89557         0.000160      0.000326     -0.000217
      3.37394      5.58109      2.95595        -0.001629     -0.004015      0.002762
      2.13767      3.79869      2.37907         0.002537      0.011407      0.004327
      2.07049      4.62683      4.44772        -0.001269     -0.004688     -0.005980
      2.09892      1.42607      6.90657        -0.000635      0.002892     -0.002704
      3.66956      4.62885     -0.03443         0.000179     -0.002610      0.001690
      3.79889      3.75877      6.58631         0.002991      0.001581      0.001947
      3.74674      4.25640     12.51380         0.003630      0.001754      0.003226
      2.11944      4.27603      7.79280        -0.003951     -0.000223     -0.001367
      1.88236      2.79939      5.50344        -0.003760      0.000781      0.002155
      3.76312      3.00714      1.06769        -0.001690     -0.000782     -0.002496
      2.01450      7.83268      8.06891         0.000127      0.001354     -0.000019
      2.16119      7.24690     12.80367        -0.000491      0.001982     -0.000983
      3.60974      6.66309      0.81601         0.000202      0.001615     -0.003297
      3.77453      6.01065      5.53785         0.000093      0.001217      0.001325
 -----------------------------------------------------------------------------------
    total drift:                               -0.002121      0.002301     -0.008802
```

The levels, in eV, are:

```
on the mesh  k = 0.5000 0.0000 0.5000  spin 2  highest filled 5.3777  lowest empty 8.7538
on the mesh  k = 0.0000 0.0000 0.0000  spin 1  highest filled 5.1612  lowest empty 8.3242
at an edge   k = 0.1429 0.2500 0.0000  spin 1  highest filled 5.1350  lowest empty 8.6055
at an edge   k = 0.0000 0.0000 0.0000  spin 1  highest filled 5.1617  lowest empty 8.3241
at an edge   k = 0.1429 0.2500 0.0000  spin 2  highest filled 5.2602  lowest empty 8.6473
at an edge   k = 0.0000 0.0000 0.0000  spin 2  highest filled 5.2877  lowest empty 8.5408
```

The gap is 8.3241 − 5.3777 = 2.9464 eV.

At a target of 15.00 GPa the points were:

```
point 1
DAV:  23    -0.343459748740E+03    0.82703E-06   -0.40286E-06  9304   0.284E-02
   1 F= -.34345975E+03 E0= -.34345975E+03  d E =-.467242E-13  mag=     0.0000
  in kB     138.50192   135.94024   145.61908    -1.79697    -3.04730    -3.52728
  largest force 930.5 meV/Å
point 2
DAV:  16    -0.343418439628E+03    0.34674E-06   -0.12139E-05 14872   0.241E-02
   1 F= -.34341844E+03 E0= -.34341844E+03  d E =-.268654E-19  mag=    -0.0000
  in kB     143.68633   140.10670   140.79870    -0.96547    -1.73150     0.79294
  largest force 320.1 meV/Å
point 3
DAV:  15    -0.343360298334E+03   -0.17532E-06   -0.25813E-06  9872   0.172E-02
   1 F= -.34336030E+03 E0= -.34336030E+03  d E =-.174474E-17  mag=    -0.0000
  in kB     145.61674   142.05209   135.16646    -0.10779    -2.62789     1.05911
  largest force 661.9 meV/Å
point 4
DAV:  17    -0.343293272043E+03   -0.17086E-06   -0.19146E-06  9184   0.179E-02
   1 F= -.34329327E+03 E0= -.34329327E+03  d E =-.346373E-20  mag=     0.0000
  in kB     145.87154   142.55133   140.87003     0.12805    -4.45031     1.31354
  largest force 428.0 meV/Å
point 5
DAV:  16    -0.343214050612E+03    0.70775E-06   -0.97211E-06 13304   0.271E-02
   1 F= -.34321405E+03 E0= -.34321405E+03  d E =-.637595E-20  mag=     0.0000
  in kB     145.37160   143.37543   120.03568    -0.39364    -1.73456    -0.39664
  largest force 1355.6 meV/Å
point 6
DAV:  16    -0.343345926132E+03   -0.46811E-06   -0.45747E-06 10936   0.215E-02
   1 F= -.34334593E+03 E0= -.34334593E+03  d E =-.123003E-11  mag=    -0.0000
  in kB     142.30298   141.43971   143.24999     0.30786    -2.22070     0.00949
  largest force 330.7 meV/Å
point 7
DAV:  15    -0.343338715796E+03   -0.79276E-06   -0.46822E-06 10864   0.260E-02
   1 F= -.34333872E+03 E0= -.34333872E+03  d E =-.547858E-12  mag=    -0.0000
  in kB     141.84245   140.59426   140.22159    -0.60341    -2.22708    -0.44048
  largest force 261.5 meV/Å
point 8
DAV:  17    -0.343287936160E+03    0.88051E-06   -0.77552E-07  8640   0.171E-02
   1 F= -.34328794E+03 E0= -.34328794E+03  d E =-.998264E-18  mag=    -0.0000
  in kB     142.62762   140.97432   140.03256    -1.05202    -1.38211    -0.48044
  largest force 442.0 meV/Å
point 9
DAV:  17    -0.343228940617E+03    0.12669E-05   -0.11990E-06  8680   0.229E-02
   1 F= -.34322894E+03 E0= -.34322894E+03  d E =-.109207E-13  mag=    -0.0000
  in kB     141.04946   140.14711   134.70607    -2.69094     0.06235    -1.44904
  largest force 818.0 meV/Å
point 10
DAV:  13    -0.343137361669E+03    0.19679E-06   -0.75240E-06 11320   0.300E-02
   1 F= -.34313736E+03 E0= -.34313736E+03  d E =-.628863E-15  mag=    -0.0000
  in kB     146.03039   145.38403   150.40895     0.36532     1.80471     1.03239
  largest force 722.1 meV/Å
point 11
DAV:  15    -0.343216484081E+03    0.33262E-06   -0.17840E-06  8968   0.187E-02
   1 F= -.34321648E+03 E0= -.34321648E+03  d E =-.426239E-12  mag=    -0.0000
  in kB     143.07421   143.63180   144.45056     0.21351     0.50861    -0.01392
  largest force 283.3 meV/Å
point 12
DAV:  13    -0.343211550186E+03    0.11529E-06   -0.15786E-06  8656   0.244E-02
   1 F= -.34321155E+03 E0= -.34321155E+03  d E =-.286377E-14  mag=     0.0000
  in kB     142.60867   142.74245   149.76499    -0.21262    -0.54309    -0.41992
  largest force 289.0 meV/Å
point 13
DAV:  13    -0.343188536535E+03    0.51285E-06   -0.20190E-06  9448   0.234E-02
   1 F= -.34318854E+03 E0= -.34318854E+03  d E =-.501676E-23  mag=    -0.0000
  in kB     143.39880   141.77343   141.85272    -0.70853     0.66848    -0.14742
  largest force 265.8 meV/Å
point 14
DAV:  11    -0.343170177876E+03   -0.95052E-06   -0.67487E-06 12048   0.279E-02
   1 F= -.34317018E+03 E0= -.34317018E+03  d E =-.310325E-22  mag=    -0.0000
  in kB     143.03146   143.05592   142.40902    -0.75301    -0.79540    -1.07781
  largest force 241.5 meV/Å
point 15
DAV:  11    -0.343185097158E+03    0.10812E-05   -0.55300E-06 11056   0.302E-02
   1 F= -.34318510E+03 E0= -.34318510E+03  d E =-.154881E-23  mag=     0.0000
  in kB     143.92948   143.24367   144.27439     0.47416     0.13638     0.27351
  largest force 234.9 meV/Å
point 16
DAV:  12    -0.343182551274E+03    0.26414E-06   -0.38828E-06 10024   0.212E-02
   1 F= -.34318255E+03 E0= -.34318255E+03  d E =-.978779E-22  mag=     0.0000
  in kB     142.55409   143.02020   143.32360    -0.23917    -0.06047     0.02536
  largest force 275.7 meV/Å
point 17
DAV:  11    -0.343187469107E+03   -0.12959E-05   -0.12884E-05 13840   0.261E-02
   1 F= -.34318747E+03 E0= -.34318747E+03  d E =-.199599E-22  mag=     0.0000
  in kB     143.05735   142.82426   143.10765    -0.18225    -0.22463    -0.30083
  largest force 75.6 meV/Å
point 18
DAV:  10    -0.343183450143E+03   -0.25841E-06   -0.32460E-06  9456   0.347E-02
   1 F= -.34318345E+03 E0= -.34318345E+03  d E =-.507231E-23  mag=     0.0000
  in kB     143.14463   143.16458   142.95019    -0.04468    -0.18753    -0.11959
  largest force 44.9 meV/Å
point 19
DAV:  10    -0.343183647390E+03    0.51418E-06   -0.12988E-06  8704   0.263E-02
   1 F= -.34318365E+03 E0= -.34318365E+03  d E =-.746367E-23  mag=     0.0000
  in kB     143.13477   143.24501   143.42315    -0.01113    -0.11723    -0.04162
  largest force 26.4 meV/Å
point 20
DAV:  10    -0.343187258457E+03   -0.10082E-05   -0.11350E-06  8564   0.217E-02
   1 F= -.34318726E+03 E0= -.34318726E+03  d E =-.519456E-23  mag=     0.0000
  in kB     142.93569   143.09227   143.15084     0.02093    -0.13501    -0.13514
  largest force 29.6 meV/Å
point 21
DAV:   8    -0.343186148036E+03   -0.12762E-06   -0.16931E-06  8752   0.309E-02
   1 F= -.34318615E+03 E0= -.34318615E+03  d E =-.608883E-23  mag=     0.0000
  in kB     143.03481   143.11679   142.91225     0.00482    -0.18734    -0.17925
  largest force 11.8 meV/Å
```

The last point's cell, positions and forces are:

```
  volume of cell :      295.67
      direct lattice vectors                 reciprocal lattice vectors
     3.400277066 -0.014182401 -0.061011628     0.293936303 -0.076624417  0.009040729
     1.614935636  6.157671405 -0.316371370     0.000197948  0.160991206 -0.026391069
     0.167561124  2.294104754 13.995789971     0.001285826  0.003305139  0.070892905

 POSITION                                       TOTAL-FORCE (eV/Angst)
 -----------------------------------------------------------------------------------
      1.98763      2.50429     10.50115         0.000726      0.000676     -0.003340
      4.18737      5.70562      9.98130        -0.001147     -0.000138     -0.000078
      3.60457      1.34966      3.47240        -0.000965      0.000825     -0.007500
      2.40416      4.56505      3.01412        -0.004283      0.000318     -0.008117
      2.00338      2.58937      9.28647         0.001729     -0.002659      0.005017
      1.98249      2.35704     11.70844        -0.000629      0.004197     -0.003997
      3.62071      1.43279      2.25759        -0.000937     -0.000225      0.004162
      0.19856      1.21865      4.74091         0.003705     -0.002355      0.000943
      3.73387      5.32838      8.86017        -0.004386      0.002037      0.001007
      3.74706      5.27807     11.12028        -0.002469      0.002172     -0.000277
      1.72077      6.59513     10.07835        -0.000357      0.001153      0.001928
      0.40466      2.39885     13.95401        -0.002572      0.000176     -0.002308
      1.98330      5.52492      6.67527         0.002057      0.001209     -0.002316
      2.08689      4.56216     13.60630        -0.000657     -0.000536     -0.000050
      3.33769      5.44048      3.04888         0.003017      0.000581      0.006788
      1.95078      4.18550      1.89349         0.004442     -0.001238      0.010851
      1.96359      4.13969      4.15377        -0.001650      0.000426     -0.001254
      2.02134      1.24639      6.92612         0.002701      0.000419     -0.000716
      3.76698      6.66358     13.64227        -0.002938      0.000481      0.001681
      3.70427      3.40971      6.57679         0.001295     -0.000200     -0.000834
      3.73382      3.71667     12.47023        -0.004380      0.000025     -0.000458
      2.08449      3.99713      7.85223         0.005955     -0.000899      0.001308
      1.95010      2.57782      5.50261        -0.003225     -0.002689     -0.000552
      3.69625      2.84251      0.82475         0.005496     -0.001909      0.001523
      1.94560      7.35349      7.86700        -0.000774     -0.000495      0.001267
      2.04898      6.69860     12.41558        -0.000242     -0.001529      0.000478
      3.56158      6.19874      0.83779         0.001226     -0.000151     -0.001169
      3.66575      5.54578      5.38735        -0.000739      0.000328     -0.003986
 -----------------------------------------------------------------------------------
    total drift:                                0.005635      0.000677     -0.000157
```

The levels, in eV, are:

```
on the mesh  k = 0.5000 0.3333 0.0000  spin 2  highest filled 6.2389  lowest empty 9.4395
on the mesh  k = 0.0000 0.3333 0.0000  spin 1  highest filled 5.9979  lowest empty 9.0910
at an edge   k = 0.1429 0.2500 0.0000  spin 1  highest filled 6.0070  lowest empty 9.2426
at an edge   k = 0.0000 0.0000 0.0000  spin 1  highest filled 6.0220  lowest empty 9.2490
at an edge   k = 0.1429 0.2500 0.0000  spin 2  highest filled 6.1168  lowest empty 9.3595
at an edge   k = 0.0000 0.0000 0.0000  spin 2  highest filled 6.1336  lowest empty 9.2496
```

The gap is 9.0910 − 6.2389 = 2.8521 eV.

Together, the points are:

| pressure (GPa) | volume (Å³/atom) | energy (meV/atom) | a, b, c (Å) | space group | gap (eV) | cell's moment (μB) | largest atom's moment (μB) | C–N (Å) | C–O (Å) | Mn–N (Å) | Mn–O (Å) | Y–N (Å) | Y–O (Å) |
| --- | --- | --- | --- | --- | --- | --- | --- | --- | --- | --- | --- | --- | --- |
| -2.003 | 12.409 | 1.55 | 3.6022, 6.9612, 14.6443 | P1 | 2.862 | 0.00 | 4.04 | 1.2250 | 1.2903 | 2.1359 | 2.1401 | 2.5828 | 2.3765 |
| 0.000 | 12.157 | 0.00 | 3.5678, 6.9087, 14.5639 | P1 | 2.853 | 0.00 | 4.01 | 1.2232 | 1.2893 | 2.1264 | 2.1287 | 2.5592 | 2.3642 |
| 2.006 | 11.921 | 1.52 | 3.5327, 6.8572, 14.4906 | P1 | 2.845 | 0.00 | 3.99 | 1.2217 | 1.2884 | 2.1203 | 2.1215 | 2.5400 | 2.3528 |
| 4.014 | 11.700 | 5.69 | 3.4953, 6.8148, 14.4216 | P1 | 2.873 | 0.00 | 3.98 | 1.2205 | 1.2871 | 2.1187 | 2.1200 | 2.5285 | 2.3407 |
| 6.986 | 11.355 | 18.12 | 3.4573, 6.6971, 14.3573 | P1 | 2.946 | 0.00 | 3.94 | 1.2197 | 1.2853 | 2.1488 | 2.1160 | 2.5354 | 2.3311 |
| 15.001 | 10.560 | 66.56 | 3.4009, 6.3738, 14.1836 | P1 | 2.852 | 0.00 | 3.93 | 1.2170 | 1.2803 | 2.2020 | 2.1100 | 2.5469 | 2.3407 |

By 6.99 GPa the crystal's lengths have changed by -2.25% on average, and its mean bond lengths by -0.29% for C–N, -0.31% for C–O, +1.05% for Mn–N, -0.60% for Mn–O, -0.93% for Y–N and -1.40% for Y–O. The columns of bonds follow the same pairs of atoms at every pressure, those that at rest are within 1.2 times an atom's nearest distance and under 1 Å longer than the sum of the covalent radii, or else under 1.1 times that sum, counting only a cation's distances to anions. No kind of bond shortens nearly as much as the cell, so the volume is lost largely by bending or from the spaces between the polyhedra.

The Birch–Murnaghan equation of third order is P = (3K/2)(x⁷ − x⁵)[1 + (3/4)(K′ − 4)(x² − 1)], with x = (V₀/V)^(1/3). With V₀ held at 12.157 Å³/atom, a fit to 5 points gives K = 101.5 ± 2.4 GPa and K′ = 0.69 ± 0.68, where the error bars are the standard errors of the fit. It returns the pressures -2.069 0.000 2.001 3.925 7.017 GPa, and misses none by more than 0.088. The same equation fitted to the energies, with V₀ free, gives V₀ = 12.160 Å³/atom, K = 99.7 GPa and K′ = 2.93. A single crystal under pressure has the same stress everywhere, so K should equal Reuss's bound from the elastic tensor, which is 100.4 GPa.

The parabola through the three points nearest to zero pressure gives the gap a slope of -4.2 ± 0.9 meV/GPa. Against the logarithm of the volume the slope, which is the gap's deformation potential, is +0.42 ± 0.13 eV. The error bar is the largest change as further points join the fit.

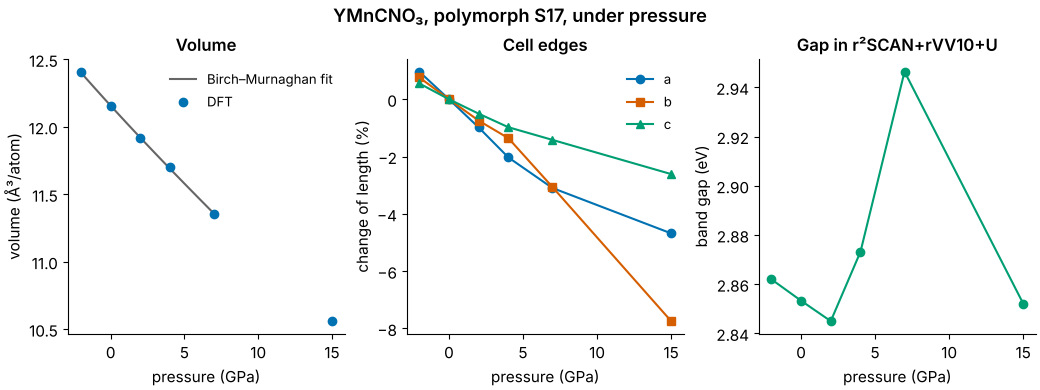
The volume of polymorph S17 against pressure (left), and the change in its cell's edges (middle) and its gap in DFT (right). That is the conventional P1 cell of these runs, whose a, b and c at rest are 3.57, 6.91 and 14.56 Å. At 15.00 GPa the volume is 13.1% smaller than at rest.

### As a strained film

The (0 0 1) planes are the lattice's most widely spaced, with the normal (0.00, 0.01, 1.00), and are the one orientation tried for a film. That plane is stretched or squeezed equally in all directions, as a substrate would hold it, with a positive misfit for a stretch, while the atoms, the thickness and the tilt of the cell's third axis relax. The cell is bulk crystal, with no surface or interface.

At a misfit of -3.0% the points were:

```
point 1
DAV:  25    -0.344381481794E+03   -0.22250E-06   -0.14165E-06  8680   0.196E-02
   1 F= -.34438148E+03 E0= -.34438148E+03  d E =-.405632E-13  mag=     0.0000
  in kB     100.95850   109.60079    63.43373    16.82022     1.03530    -2.93721
  largest force 2166.3 meV/Å
point 2
DAV:  14    -0.344668990579E+03   -0.55205E-06   -0.30180E-06  9368   0.255E-02
   1 F= -.34466899E+03 E0= -.34466899E+03  d E =-.770536E-59  mag=     0.0000
  in kB      62.56270    66.59737    15.18372    -0.30890    -3.71349    -1.23152
  largest force 280.0 meV/Å
point 3
DAV:  16    -0.344722160135E+03    0.58083E-06   -0.12352E-06  8768   0.190E-02
   1 F= -.34472216E+03 E0= -.34472216E+03  d E =-.167173E-59  mag=    -0.0000
  in kB      45.81305    51.26688    -8.01420    -3.02573    -2.76289    -0.40487
  largest force 251.4 meV/Å
point 4
DAV:  14    -0.344732102568E+03    0.62686E-06   -0.68847E-06 11144   0.331E-02
   1 F= -.34473210E+03 E0= -.34473210E+03  d E =-.225214E-51  mag=    -0.0000
  in kB      38.53093    44.16601   -11.50299    -5.03505    -1.46735    -0.15068
  largest force 254.9 meV/Å
point 5
DAV:  14    -0.344730217876E+03   -0.64676E-06   -0.75978E-06 11064   0.362E-02
   1 F= -.34473022E+03 E0= -.34473022E+03  d E =-.423953E-41  mag=     0.0000
  in kB      34.05692    44.51895   -12.90784    -4.65568     0.70328     0.43859
  largest force 337.9 meV/Å
point 6
DAV:  14    -0.344738489880E+03   -0.13901E-06   -0.57476E-06 10720   0.327E-02
   1 F= -.34473849E+03 E0= -.34473849E+03  d E =-.228011E-39  mag=    -0.0000
  in kB      39.51716    47.22728    -6.69513    -3.71738    -1.07076    -0.11422
  largest force 102.5 meV/Å
point 7
DAV:  13    -0.344741574951E+03    0.13995E-05   -0.43291E-06 10320   0.316E-02
   1 F= -.34474157E+03 E0= -.34474157E+03  d E =-.297702E-35  mag=    -0.0000
  in kB      38.80132    46.34237    -7.51664    -3.68757    -1.16165    -0.68786
  largest force 101.0 meV/Å
point 8
DAV:  12    -0.344741265331E+03    0.33147E-06   -0.89981E-06 11584   0.289E-02
   1 F= -.34474127E+03 E0= -.34474127E+03  d E =-.798241E-33  mag=     0.0000
  in kB      37.63119    46.25477    -6.89987    -3.92232    -0.25184    -0.27593
  largest force 171.3 meV/Å
point 9
DAV:  11    -0.344742937300E+03    0.11436E-05   -0.10917E-05 11848   0.252E-02
   1 F= -.34474294E+03 E0= -.34474294E+03  d E =-.161539E-31  mag=    -0.0000
  in kB      38.05744    46.18688    -6.18266    -3.75267    -0.70120    -0.43973
  largest force 23.3 meV/Å
point 10
DAV:  10    -0.344743042183E+03   -0.81680E-07   -0.11554E-05 12984   0.367E-02
   1 F= -.34474304E+03 E0= -.34474304E+03  d E =-.300181E-30  mag=     0.0000
  in kB      37.51984    45.65714    -6.42597    -3.76563    -0.70751    -0.29263
  largest force 17.4 meV/Å
```

The last point's cell, positions and forces are:

```
  volume of cell :      327.25
      direct lattice vectors                 reciprocal lattice vectors
     3.460711689 -0.003609426 -0.034149887     0.288962106 -0.074005759  0.008247610
     1.666744812  6.489860774 -0.162351891    -0.000125969  0.153393933 -0.028978348
     0.287792650  2.739923486 14.502255041     0.000679037  0.001542967  0.068649804

 POSITION                                       TOTAL-FORCE (eV/Angst)
 -----------------------------------------------------------------------------------
      2.05439      3.24993     10.61395        -0.007224     -0.007413      0.013957
      4.35834      6.64591     10.73702         0.000803     -0.000993     -0.003675
      0.26751      1.27206      3.54924        -0.002637      0.003324     -0.005589
      2.56557      4.64013      3.33612         0.006617      0.002179     -0.003383
      2.09543      2.85316      9.44405        -0.004357      0.004046     -0.009058
      2.01683      3.59058     11.77190         0.012389     -0.005560     -0.006784
      3.68686      1.22837      2.29278         0.004933      0.003241      0.006807
      0.30586      1.30417      4.77224        -0.002533     -0.002837     -0.002620
      3.93078      6.27868      9.60055         0.000400      0.000473      0.008851
      3.90431      6.15968     11.87669         0.004312      0.000886     -0.005954
      1.81313      7.53455     10.87950        -0.004219     -0.007036     -0.003343
      0.52106      2.74811     14.19205        -0.002594      0.000338      0.002750
      2.12717      5.94635      7.11578         0.002454      0.001344     -0.001547
      2.28880      5.08279     14.36573         0.008618      0.000822     -0.002685
      3.40338      5.54836      3.02063         0.003290     -0.003473      0.005954
      2.16617      3.74008      2.53339        -0.003891      0.004841      0.001011
      2.15167      4.61988      4.58721         0.000657     -0.000293      0.003654
      2.15012      1.43676      7.13867         0.003344      0.004548      0.000612
      3.68024      4.60823      0.03319         0.001189      0.005892     -0.003411
      3.87418      3.77324      6.70414        -0.001932      0.003158      0.008142
      3.75288      4.24090     12.85395        -0.003958      0.001192      0.002280
      2.18128      4.16989      7.91255        -0.000304     -0.004866      0.004011
      1.89111      2.73348      5.62095        -0.004507      0.004939     -0.008533
      3.76668      2.99792      1.17204        -0.013682      0.000437     -0.003843
      2.08423      7.77336      8.36831         0.002294     -0.000828      0.001758
      2.22296      7.17302     13.25865        -0.001940     -0.003975      0.005864
      3.62888      6.66010      0.82360         0.002124     -0.002448     -0.000442
      3.85014      5.98880      5.75160         0.000354     -0.001936     -0.004783
 -----------------------------------------------------------------------------------
    total drift:                               -0.001942     -0.002535      0.002325
```

The levels, in eV, are:

```
on the mesh  k = 0.5000 0.0000 0.5000  spin 2  highest filled 4.9629  lowest empty 8.3385
on the mesh  k = 0.0000 0.0000 0.0000  spin 1  highest filled 4.7800  lowest empty 8.0082
at an edge   k = 0.1429 0.2500 0.0000  spin 1  highest filled 4.7322  lowest empty 8.3502
at an edge   k = 0.0000 0.0000 0.0000  spin 1  highest filled 4.7802  lowest empty 8.0084
at an edge   k = 0.1429 0.2500 0.0000  spin 2  highest filled 4.8282  lowest empty 8.3565
at an edge   k = 0.0000 0.0000 0.0000  spin 2  highest filled 4.8378  lowest empty 8.2798
```

The gap is 8.0082 − 4.9629 = 3.0453 eV.

At a misfit of -1.5% the points were:

```
point 1
DAV:  23    -0.344888010638E+03    0.51888E-06   -0.60210E-06 10400   0.328E-02
   1 F= -.34488801E+03 E0= -.34488801E+03  d E =-.146034E-71  mag=    -0.0000
  in kB      43.55506    47.36977    25.81406     7.77281     0.38143    -1.47582
  largest force 1012.3 meV/Å
point 2
DAV:  15    -0.344966373441E+03    0.11708E-05   -0.27872E-06  9776   0.283E-02
   1 F= -.34496637E+03 E0= -.34496637E+03  d E =-.502475E-42  mag=    -0.0000
  in kB      18.00456    19.45541    -7.19696    -1.53741    -1.83907    -0.40803
  largest force 171.5 meV/Å
point 3
DAV:  14    -0.344969913776E+03   -0.21672E-06   -0.15458E-06  8772   0.196E-02
   1 F= -.34496991E+03 E0= -.34496991E+03  d E =-.226227E-28  mag=     0.0000
  in kB      16.62562    19.12546    -8.36156    -3.04220    -0.40800     0.21051
  largest force 103.8 meV/Å
point 4
DAV:  13    -0.344972364059E+03    0.32183E-06   -0.91621E-07  8692   0.181E-02
   1 F= -.34497236E+03 E0= -.34497236E+03  d E =-.225746E-27  mag=     0.0000
  in kB      16.89420    19.96426    -6.13953    -2.35650    -0.08419    -0.13081
  largest force 30.1 meV/Å
point 5
DAV:  12    -0.344971203048E+03    0.26070E-06   -0.84911E-06 13856   0.290E-02
   1 F= -.34497120E+03 E0= -.34497120E+03  d E =-.126855E-23  mag=    -0.0000
  in kB      17.25749    18.64690    -6.87642    -2.57079    -1.06490    -0.55128
  largest force 169.1 meV/Å
point 6
DAV:  11    -0.344972502909E+03    0.12675E-05   -0.46166E-06 12560   0.236E-02
   1 F= -.34497250E+03 E0= -.34497250E+03  d E =-.192622E-25  mag=     0.0000
  in kB      16.80676    19.70436    -6.28737    -2.23132    -0.46902    -0.18963
  largest force 29.6 meV/Å
point 7
DAV:   9    -0.344972507598E+03   -0.11406E-06   -0.13518E-05 13816   0.390E-02
   1 F= -.34497251E+03 E0= -.34497251E+03  d E =-.300052E-21  mag=    -0.0000
  in kB      17.10767    19.40522    -6.39914    -2.35410    -0.52994    -0.30394
  largest force 42.3 meV/Å
point 8
DAV:   8    -0.344972790590E+03   -0.95648E-06   -0.10122E-05 12896   0.337E-02
   1 F= -.34497279E+03 E0= -.34497279E+03  d E =-.548962E-22  mag=    -0.0000
  in kB      16.83261    19.37120    -6.07935    -2.40426    -0.34775    -0.23684
  largest force 12.8 meV/Å
point 9
DAV:   9    -0.344972713625E+03   -0.90362E-06   -0.34159E-06 10080   0.293E-02
   1 F= -.34497271E+03 E0= -.34497271E+03  d E =-.907406E-23  mag=     0.0000
  in kB      16.50532    19.40945    -6.19663    -2.34115    -0.33207    -0.22543
  largest force 8.6 meV/Å
```

The last point's cell, positions and forces are:

```
  volume of cell :      333.86
      direct lattice vectors                 reciprocal lattice vectors
     3.514261505 -0.003594872 -0.023531962     0.284534378 -0.072956249  0.008094504
     1.692715976  6.590629949 -0.099851163    -0.000050567  0.151279009 -0.030661925
     0.338013705  2.912556120 14.369336204     0.000465617  0.000931747  0.069392826

 POSITION                                       TOTAL-FORCE (eV/Angst)
 -----------------------------------------------------------------------------------
      2.11215      3.41663     10.51234         0.000549     -0.001201     -0.001851
      4.46008      6.88489     10.69641         0.002834      0.001712      0.001823
      0.33398      1.24856      3.49561        -0.001157      0.002793     -0.006647
      2.65211      4.69690      3.38784         0.003765     -0.001102     -0.004278
      2.14975      2.97865      9.35726         0.001347     -0.000079     -0.005944
      2.07767      3.81620     11.65293         0.001787     -0.001588      0.008256
      3.73840      1.19699      2.25385         0.002393     -0.001037      0.005764
      0.44045      1.28051      4.71213        -0.000544      0.000634      0.002495
      4.02703      6.53897      9.55842         0.001812     -0.003453     -0.000581
      4.00652      6.38425     11.83084         0.000355      0.000858     -0.002559
      1.87154      7.76603     10.83932        -0.004363      0.000247     -0.000818
      0.56932      2.88402     14.03318        -0.000862      0.000417      0.001897
      2.19412      6.16882      7.11072         0.001326     -0.000461     -0.002486
      2.38432      5.27061     14.26939         0.000053     -0.000163     -0.002708
      3.48113      5.60143      3.03345        -0.002499     -0.003638      0.001575
      2.26590      3.74732      2.63622        -0.001233      0.005718      0.001300
      2.22769      4.73447      4.63645         0.003752     -0.004296      0.002025
      2.21518      1.57440      7.02800         0.000586      0.002689     -0.003652
      3.73097      4.65662      0.09611         0.000855      0.001461     -0.001751
      3.98656      3.96799      6.75920         0.001231     -0.000954      0.002641
      3.83023      4.41196     12.72667        -0.002866      0.001690      0.000596
      2.26078      4.36242      7.87084        -0.001003     -0.001702     -0.000257
      1.69644      2.86341      5.56996        -0.006272      0.003511      0.002585
      3.75395      3.00126      1.18599        -0.001475      0.000730     -0.000006
      2.13827      8.02823      8.32124         0.000785      0.000678      0.001687
      2.29625      7.37847     13.20034        -0.000940     -0.002719      0.003280
      3.67739      6.73381      0.85418         0.000090     -0.001469     -0.001189
      3.94272      6.18705      5.76297        -0.000307      0.000722     -0.001201
 -----------------------------------------------------------------------------------
    total drift:                               -0.006369     -0.000370      0.001140
```

The levels, in eV, are:

```
on the mesh  k = 0.5000 0.3333 0.5000  spin 2  highest filled 4.7557  lowest empty 8.3259
on the mesh  k = 0.0000 0.0000 0.0000  spin 1  highest filled 4.5233  lowest empty 7.7030
at an edge   k = 0.1429 0.2500 0.0000  spin 1  highest filled 4.4709  lowest empty 8.1436
at an edge   k = 0.0000 0.0000 0.0000  spin 1  highest filled 4.5229  lowest empty 7.7034
at an edge   k = 0.1429 0.2500 0.0000  spin 2  highest filled 4.6508  lowest empty 8.1406
at an edge   k = 0.0000 0.0000 0.0000  spin 2  highest filled 4.6840  lowest empty 7.9332
```

The gap is 7.7030 − 4.7557 = 2.9473 eV.

At a misfit of +1.5% the points were:

```
point 1
DAV:  24    -0.344902179500E+03    0.65867E-06   -0.19601E-06  8872   0.162E-02
   1 F= -.34490218E+03 E0= -.34490218E+03  d E =-.386374E-28  mag=     0.0000
  in kB     -49.62873   -52.37355   -33.63244    -6.68247    -0.54636     1.10993
  largest force 882.2 meV/Å
point 2
DAV:  15    -0.344972214990E+03    0.30918E-06   -0.24316E-06  9304   0.267E-02
   1 F= -.34497221E+03 E0= -.34497221E+03  d E =-.525155E-12  mag=     0.0000
  in kB     -26.78093   -28.96460    -9.33839     2.85266    -0.87814    -0.68196
  largest force 285.1 meV/Å
point 3
DAV:  13    -0.344970997082E+03    0.40777E-06   -0.78870E-06 12192   0.262E-02
   1 F= -.34497100E+03 E0= -.34497100E+03  d E =-.285540E-22  mag=    -0.0000
  in kB     -26.84963   -28.49221    -0.97561     3.04126     0.04206     0.04978
  largest force 198.1 meV/Å
point 4
DAV:  14    -0.344977115264E+03    0.12870E-05   -0.16939E-06  9156   0.180E-02
   1 F= -.34497712E+03 E0= -.34497712E+03  d E =-.150247E-17  mag=     0.0000
  in kB     -27.93635   -29.64851    -5.28948     2.36140    -0.07791    -0.13765
  largest force 43.4 meV/Å
point 5
DAV:  10    -0.344977419884E+03   -0.95768E-06   -0.11497E-05 14208   0.353E-02
   1 F= -.34497742E+03 E0= -.34497742E+03  d E =-.220707E-18  mag=    -0.0000
  in kB     -28.03991   -29.32605    -6.43518     2.45311    -0.25802    -0.00172
  largest force 74.0 meV/Å
point 6
DAV:  10    -0.344977708220E+03   -0.12895E-05   -0.17608E-06  8952   0.266E-02
   1 F= -.34497771E+03 E0= -.34497771E+03  d E =-.680965E-16  mag=    -0.0000
  in kB     -27.66634   -28.94588    -6.09925     2.54524    -0.17846    -0.10863
  largest force 18.7 meV/Å
point 7
DAV:  10    -0.344977602367E+03    0.42301E-06   -0.18495E-06  9380   0.249E-02
   1 F= -.34497760E+03 E0= -.34497760E+03  d E =-.208442E-15  mag=    -0.0000
  in kB     -27.68007   -28.64449    -5.71485     2.60584     0.05435    -0.19495
  largest force 39.2 meV/Å
point 8
DAV:   9    -0.344977711679E+03   -0.65056E-06   -0.28407E-06  9728   0.222E-02
   1 F= -.34497771E+03 E0= -.34497771E+03  d E =-.235840E-14  mag=    -0.0000
  in kB     -27.73314   -28.85573    -5.96727     2.53455    -0.12936    -0.11601
  largest force 15.4 meV/Å
point 9
DAV:  10    -0.344977673696E+03    0.44999E-06   -0.13542E-06  8700   0.209E-02
   1 F= -.34497767E+03 E0= -.34497767E+03  d E =-.277691E-13  mag=    -0.0000
  in kB     -27.71897   -28.92239    -5.93852     2.49495    -0.15412    -0.08805
  largest force 18.1 meV/Å
```

The last point's cell, positions and forces are:

```
  volume of cell :      346.56
      direct lattice vectors                 reciprocal lattice vectors
     3.621377051 -0.003532978  0.002897111     0.276063141 -0.070911580  0.007161188
     1.744588950  6.792023806  0.002294407     0.000170303  0.147199051 -0.033370857
     0.454774422  3.193076930 14.087002603    -0.000056802 -0.000009391  0.070991385

 POSITION                                       TOTAL-FORCE (eV/Angst)
 -----------------------------------------------------------------------------------
      2.24216      3.68794     10.30836         0.000655      0.002431      0.001362
      4.65248      7.28280     10.59093        -0.000324     -0.000107      0.000272
      0.41501      1.26632      3.39733         0.001267      0.000682      0.000203
      2.85095      4.87053      3.48258        -0.001289     -0.002879      0.001251
      2.27423      3.17921      9.18277         0.000781      0.004483      0.002624
      2.21223      4.18123     11.41716        -0.000103     -0.005751     -0.002379
      3.81563      1.17191      2.19665        -0.004481     -0.002829     -0.008491
      0.63466      1.33677      4.59485         0.005447      0.002651      0.006686
      4.20909      6.97991      9.45002         0.000181      0.001698     -0.000490
      4.19633      6.76159     11.71309        -0.001295     -0.002165     -0.001262
      1.98221      8.14475     10.72359        -0.002390     -0.000356      0.000729
      2.39041      9.89729     13.72014        -0.002245     -0.005852     -0.001448
      2.34283      6.50571      7.08967         0.000843      0.002770     -0.000611
      2.53896      5.59575     14.03756        -0.003097     -0.006373      0.000678
      3.64956      5.76994      3.04898        -0.001588     -0.005819     -0.000067
      2.53940      3.80699      2.85285         0.005756      0.008987      0.014687
      2.36862      5.02100      4.69544         0.003592      0.000067     -0.008020
      2.36027      1.75778      6.84617         0.000745      0.002333     -0.000304
      3.78786      4.76266      0.20667        -0.003090     -0.005853     -0.000336
      4.21610      4.22793      6.72543        -0.000162      0.001626      0.000460
      4.00455      4.70631     12.47270         0.002573     -0.003970      0.000287
      2.41888      4.61463      7.71210        -0.000475      0.006679     -0.000162
      1.66666      3.06281      5.42940         0.005006      0.005371     -0.001635
      3.70987      3.02607      1.20534        -0.006427     -0.005680     -0.000228
      2.27079      8.43083      8.22639        -0.000103      0.001262     -0.001454
      2.41891      7.74400     13.05054         0.001277      0.004863     -0.002882
      3.74316      6.89600      0.90604        -0.000244      0.000125      0.000282
      4.14765      6.52377      5.77779        -0.000808      0.001607      0.000246
 -----------------------------------------------------------------------------------
    total drift:                                0.002537      0.003595     -0.011207
```

The levels, in eV, are:

```
on the mesh  k = -0.3333 0.3333 0.5000  spin 2  highest filled 4.4119  lowest empty 7.9755
on the mesh  k = 0.0000 0.0000 0.0000  spin 1  highest filled 4.0417  lowest empty 7.2126
at an edge   k = 0.1429 0.2500 0.0000  spin 1  highest filled 3.9806  lowest empty 7.6627
at an edge   k = 0.0000 0.0000 0.0000  spin 1  highest filled 4.0418  lowest empty 7.2128
at an edge   k = 0.1429 0.2500 0.0000  spin 2  highest filled 4.3760  lowest empty 7.5904
at an edge   k = 0.0000 0.0000 0.0000  spin 2  highest filled 4.3886  lowest empty 7.2911
```

The gap is 7.2126 − 4.4119 = 2.8007 eV.

At a misfit of +3.0% the points were:

```
point 1
DAV:  24    -0.344476667153E+03    0.62508E-06   -0.27704E-06  9224   0.201E-02
   1 F= -.34447667E+03 E0= -.34447667E+03  d E =-.405770E-27  mag=    -0.0000
  in kB     -87.68909   -92.43569   -57.41924   -12.41692    -0.80751     2.26478
  largest force 1649.9 meV/Å
point 2
DAV:  14    -0.344715403470E+03    0.78149E-06   -0.19461E-06  8996   0.240E-02
   1 F= -.34471540E+03 E0= -.34471540E+03  d E =-.912488E-16  mag=    -0.0000
  in kB     -60.00864   -62.47967   -21.81660     3.20068     2.58607     0.86857
  largest force 90.1 meV/Å
point 3
DAV:  16    -0.344749886869E+03   -0.11530E-05   -0.16061E-06  8848   0.217E-02
   1 F= -.34474989E+03 E0= -.34474989E+03  d E =-.335745E-60  mag=     0.0000
  in kB     -47.91779   -52.51005   -14.50508     4.30736    -2.23670    -1.02784
  largest force 612.8 meV/Å
point 4
DAV:  15    -0.344749906854E+03    0.13595E-05   -0.52035E-06 12312   0.214E-02
   1 F= -.34474991E+03 E0= -.34474991E+03  d E =-.224572E-59  mag=     0.0000
  in kB     -45.03831   -49.95677     2.78071     4.22653    -1.53029     0.04286
  largest force 322.1 meV/Å
point 5
DAV:  15    -0.344763525178E+03    0.62217E-06   -0.13245E-06  8856   0.227E-02
   1 F= -.34476353E+03 E0= -.34476353E+03  d E =-.255287E-49  mag=     0.0000
  in kB     -49.34127   -51.57981    -3.60999     4.35202     0.67743    -0.01999
  largest force 251.0 meV/Å
point 6
DAV:  13    -0.344762907742E+03    0.68016E-06   -0.67662E-06 11416   0.296E-02
   1 F= -.34476291E+03 E0= -.34476291E+03  d E =-.364278E-49  mag=     0.0000
  in kB     -50.18524   -52.51563   -15.75077     4.31894    -1.59088    -0.40811
  largest force 338.7 meV/Å
point 7
DAV:  13    -0.344766826969E+03   -0.11178E-05   -0.44540E-06 10800   0.217E-02
   1 F= -.34476683E+03 E0= -.34476683E+03  d E =-.522834E-45  mag=     0.0000
  in kB     -48.44296   -50.78483    -6.05737     4.76111     0.15732     0.21854
  largest force 30.9 meV/Å
point 8
DAV:  13    -0.344768437818E+03    0.87733E-06   -0.13703E-06  8640   0.218E-02
   1 F= -.34476844E+03 E0= -.34476844E+03  d E =-.145981E-44  mag=     0.0000
  in kB     -48.17132   -50.50068    -7.41017     4.79704    -0.57483    -0.07999
  largest force 111.4 meV/Å
point 9
DAV:  12    -0.344769412502E+03    0.13361E-05   -0.44394E-06 10824   0.249E-02
   1 F= -.34476941E+03 E0= -.34476941E+03  d E =-.120440E-43  mag=     0.0000
  in kB     -47.69129   -49.46709    -8.02554     4.97699    -0.53448    -0.44804
  largest force 138.4 meV/Å
point 10
DAV:  11    -0.344769618038E+03    0.11971E-06   -0.12804E-06  8776   0.203E-02
   1 F= -.34476962E+03 E0= -.34476962E+03  d E =-.111136E-43  mag=     0.0000
  in kB     -47.48997   -48.70754    -6.12704     4.94165    -0.27597    -0.14958
  largest force 65.0 meV/Å
point 11
DAV:   9    -0.344769894016E+03   -0.87966E-07   -0.93339E-06 13208   0.368E-02
   1 F= -.34476989E+03 E0= -.34476989E+03  d E =-.115691E-44  mag=    -0.0000
  in kB     -47.47138   -48.70451    -5.74946     5.26617    -0.27359    -0.15846
  largest force 39.3 meV/Å
point 12
DAV:   9    -0.344769991892E+03   -0.34119E-06   -0.49739E-06 11120   0.259E-02
   1 F= -.34476999E+03 E0= -.34476999E+03  d E =-.618395E-44  mag=     0.0000
  in kB     -47.33627   -48.51876    -5.87366     5.28961    -0.12495    -0.23096
  largest force 12.2 meV/Å
```

The last point's cell, positions and forces are:

```
  volume of cell :      352.10
      direct lattice vectors                 reciprocal lattice vectors
     3.674942873 -0.003485028  0.018804941     0.272013431 -0.069921346  0.006514310
     1.770522878  6.892715286  0.052488407     0.000315338  0.145263975 -0.034703560
     0.521181897  3.324454934 13.920412806    -0.000368649 -0.000453277  0.071959003

 POSITION                                       TOTAL-FORCE (eV/Angst)
 -----------------------------------------------------------------------------------
      2.31508      3.82054     10.19224        -0.000216     -0.000719     -0.000921
      4.74919      7.47056     10.51687         0.000004      0.000209     -0.000021
      0.45623      1.27785      3.34605         0.001448     -0.001757      0.001183
      2.95145      4.96982      3.53144        -0.002498     -0.008808     -0.001430
      2.33942      3.28086      9.08186        -0.000349     -0.004349     -0.006188
      2.29248      4.35359     11.28571        -0.003974      0.003139      0.007277
      3.84428      1.16174      2.17501         0.004172      0.002611      0.007868
      0.74282      1.37349      4.52695        -0.001608     -0.007827     -0.009183
      4.29847      7.19481      9.37478        -0.002079      0.001067     -0.000322
      4.29248      6.93691     11.63164        -0.001165     -0.000614     -0.000973
      2.03998      8.31997     10.64214         0.000161      0.000731     -0.000270
      2.45333     10.09867     13.58681         0.000934      0.000981     -0.000770
      2.42066      6.65833      7.06902        -0.000626      0.001537      0.000068
      2.61514      5.75276     13.90773        -0.000675      0.002681     -0.001725
      3.73369      5.84802      3.03553        -0.001169     -0.002114      0.000360
      2.69645      3.83190      3.00003         0.001132      0.006767      0.005343
      2.42607      5.20092      4.70546         0.002509      0.001015     -0.004662
      2.44022      1.83593      6.74921        -0.000102     -0.000109      0.001458
      3.80318      4.81286      0.26518         0.000730      0.000029      0.000208
      4.32691      4.32639      6.66681        -0.001028     -0.000648     -0.000740
      4.10530      4.84983     12.32820        -0.007472     -0.003057     -0.000212
      2.49674      4.72006      7.59764         0.000839     -0.000885      0.000380
      1.71507      3.15274      5.33051         0.003515      0.004820      0.004409
      3.69682      3.04771      1.23730         0.008670      0.003337      0.000367
      2.34539      8.62212      8.16322         0.000666     -0.000713     -0.000220
      2.47851      7.91636     12.95316         0.000771     -0.000428      0.000546
      3.76788      6.98143      0.92704        -0.000359     -0.000152     -0.000900
      4.25372      6.69017      5.77860        -0.002228      0.003258     -0.000931
 -----------------------------------------------------------------------------------
    total drift:                                0.007577      0.004086      0.000695
```

The levels, in eV, are:

```
on the mesh  k = -0.1667 0.3333 0.0000  spin 2  highest filled 4.2585  lowest empty 7.5443
on the mesh  k = 0.0000 0.0000 0.0000  spin 1  highest filled 3.8350  lowest empty 7.0147
at an edge   k = 0.1429 0.2500 0.0000  spin 1  highest filled 3.7738  lowest empty 7.4633
at an edge   k = 0.0000 0.0000 0.0000  spin 1  highest filled 3.8351  lowest empty 7.0148
at an edge   k = 0.1429 0.2500 0.0000  spin 2  highest filled 4.2290  lowest empty 7.3793
at an edge   k = 0.0000 0.0000 0.0000  spin 2  highest filled 4.2275  lowest empty 7.0544
```

The gap is 7.0147 − 4.2585 = 2.7562 eV.

The stress that the unstrained cell keeps does work on any strain, which would favour one sign. So the strain energy is the energy less V₀ σ₀:ε, where ε is the whole strain of the relaxed cell. Together, the points are:

| misfit (%) | energy (meV/atom) | strain energy (meV/atom) | from the elastic tensor (meV/atom) | mean tension in the plane (GPa) | strain along the normal (%) | space group | gap (eV) | cell's moment (μB) | largest atom's moment (μB) |
| --- | --- | --- | --- | --- | --- | --- | --- | --- | --- |
| -3.0 | 10.95 | 10.93 | 10.66 | -4.789 | 2.18 | P1 | 3.045 | 0.00 | 3.98 |
| -1.5 | 2.75 | 2.74 | 2.67 | -2.412 | 1.09 | P1 | 2.947 | 0.00 | 3.99 |
| 0.0 | 0.00 | 0.00 | 0.00 | 0.000 | 0.00 | P1 | 2.853 | 0.00 | 4.01 |
| 1.5 | 2.57 | 2.59 | 2.67 | 2.239 | -1.17 | P1 | 2.801 | 0.00 | 4.04 |
| 3.0 | 9.99 | 10.02 | 10.66 | 4.210 | -2.50 | P1 | 2.756 | 0.00 | 4.06 |

The elastic tensor gives this plane a biaxial modulus M of 156.1 GPa, an energy of M e² per volume, and a strain along the normal of -0.75 e. The strain energies depart from that as the response stops being linear.

A strain can split a band edge or change which band it is, so the gap's slope is given for each side, from the unstrained point and the nearest other. For each 1% by which the misfit rises it is -63 ± 1 meV when squeezed and -35 ± 3 meV when stretched. The error bar is the change when the further point is used instead.

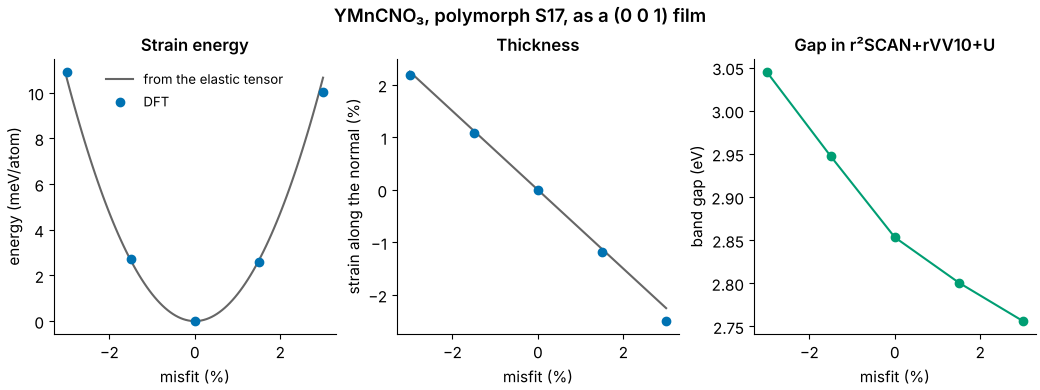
The strain energy of polymorph S17 when its (0 0 1) plane is stretched or squeezed equally in all directions (left), and its strain along the normal (middle) and its gap in DFT (right). The grey lines are what the elastic tensor predicts.

Between 6.99 and 15.00 GPa an atom of O moves by 0.76 Å, so the structure has rearranged, and any fits, slopes and changes of lengths use only the points before that.

### How far to trust it

The error bars are those of the fits, and leave out the functional's error and the effect of temperature. These runs follow this polymorph alone, in its own cell and symmetry, so they would miss most transitions. These gaps are those of r²SCAN+rVV10+U, which are usually too small, so their changes mean more than their sizes.

The gap's error bars under pressure are too small, as a fourth point hardly moves a fitted parabola's slope at rest. Spanning that of a cubic through four points as well gives ±3 meV/GPa on the slope (71% of it) and ±0.35 eV on the deformation potential (82% of it).

## Ideal strength of YMnCNO3, polymorph S17

The ideal strength is the highest stress that a perfect crystal bears before it gives way. A real one fails at its flaws far sooner, but the ideal strength sets the limit, and shows which bonds go first and whether shear or tension is the easier way to fail.

The settings and the unstrained structure are those of the elastic constants: VASP with plane waves up to 600 eV and r²SCAN+rVV10 with a Hubbard U of 1.8 eV on Mn's d shell (fitted to HSE06's moment), in a cell of 28 atoms with a 6×3×2 k-mesh. There is no spin–orbit coupling. The spins are in the lowest collinear order that was found for this structure. A load is applied in steps, each to the last one's relaxed cell. One strain is imposed, and the other five and the atoms relax until those stresses match the unstrained cell's, to forces under 10 meV/Å, or 20 after eight points. A relaxation starts from a guess in the open learned potential PET-OMat, where that stays near the start. That guess could break a bond too soon, so where the stress falls by over 3% straight after its highest, the step is done again without it. A load ends once its stress has fallen by about 2% from its highest, or after twelve steps, or at a step that doesn't settle. So only the first peak is found, which may be a slip or a change of structure rather than a fracture. The first pull is across the most widely spaced planes. The shear slides the most widely spaced planes along their shortest repeat, in one sense only. The cell keeps whatever symmetry the load leaves it, so a weaker way of failing that breaks that symmetry, or needs a larger cell, would be missed. The numbers of k-points and of points in the Fourier grids stay as they were, so along a stretch the k-mesh gets finer and the grids coarser.

For each point the listings have VASP's last cycle, its energy in eV and its stress, and then the largest force. The stress is in kbar, in the order xx, yy, zz, xy, yz, zx, and is positive in compression. In the tables it is multiplied by −0.1 and resolved on the load. It is the true stress, and the strain is the engineering one. Normal stresses first have the finite basis's offset taken off, which is 0.632 GPa, with tension positive, times the unstrained volume over the cell's own. The unstrained cell keeps a stress of -0.024 -0.032 -0.031 0.015 0.014 0.001 GPa, with tension positive and in the order xx, yy, zz, yz, xz, xy. Indices are the conventional cell's, and Cartesian directions refer to the frame that has x along a. The unstrained cell's last point was:

```
DAV:  14    -0.345049741341E+03   -0.75634E-08   -0.47873E-08  5760   0.426E-03
   1 F= -.34504974E+03 E0= -.34504974E+03  d E =-.278568E-12  mag=     0.0000
  in kB      -6.08018    -6.00272    -6.01776    -0.00864    -0.14941    -0.13801
```

Gaps are followed on the k-mesh alone, whose points are in the calculated cell's reciprocal vectors, so the true one may be smaller.

The levels, in eV, are:

```
on the mesh  k = 0.5000 0.3333 0.5000  spin 2  highest filled 4.5917  lowest empty 8.1638
on the mesh  k = 0.0000 0.0000 0.0000  spin 1  highest filled 4.2707  lowest empty 7.4450
```

The gap is 7.4450 − 4.5917 = 2.8533 eV.

### The pull across (0 0 1)

In Cartesian axes the pull is along (0.00, 0.01, 1.00). Each step adds a strain of 3% to the last cell.

Step 1:

```
point 1
DAV:  24    -0.344617516387E+03   -0.63163E-07   -0.21691E-06  8952   0.181E-02
   1 F= -.34461752E+03 E0= -.34461752E+03  d E =-.397867E-34  mag=    -0.0000
  in kB     -31.06805   -34.70372  -138.09699    -4.26119   -14.79616    -1.34691
  largest force 2621.1 meV/Å
point 2
DAV:  15    -0.344898006518E+03    0.33832E-06   -0.70722E-06 10640   0.488E-02
   1 F= -.34489801E+03 E0= -.34489801E+03  d E =-.187781E-43  mag=     0.0000
  in kB      -5.18109    -4.25990   -45.12212     0.23886    -0.53207    -0.37406
  largest force 341.6 meV/Å
point 3
DAV:  15    -0.344902924807E+03    0.79725E-06   -0.21044E-06  9456   0.181E-02
   1 F= -.34490292E+03 E0= -.34490292E+03  d E =-.591508E-22  mag=    -0.0000
  in kB      -5.51538    -6.23448   -53.40516    -0.15994    -0.23977    -0.24215
  largest force 91.6 meV/Å
point 4
DAV:  12    -0.344905049128E+03   -0.76517E-06   -0.11999E-05 15032   0.264E-02
   1 F= -.34490505E+03 E0= -.34490505E+03  d E =-.384002E-22  mag=     0.0000
  in kB      -6.14658    -6.24069   -54.73779     0.13868    -0.90800    -0.38082
  largest force 85.4 meV/Å
point 5
DAV:   9    -0.344905431248E+03    0.51431E-06   -0.66137E-06 11920   0.303E-02
   1 F= -.34490543E+03 E0= -.34490543E+03  d E =-.109313E-22  mag=    -0.0000
  in kB      -6.05159    -5.90692   -52.81587    -0.10704    -0.38511    -0.33696
  largest force 19.6 meV/Å
point 6
DAV:   9    -0.344905483612E+03   -0.12339E-05   -0.50214E-06 11080   0.233E-02
   1 F= -.34490548E+03 E0= -.34490548E+03  d E =-.939735E-22  mag=     0.0000
  in kB      -5.94232    -5.87631   -52.03464    -0.11023    -0.20669    -0.32488
  largest force 47.1 meV/Å
point 7
DAV:   8    -0.344905503603E+03   -0.75200E-06   -0.22676E-06  9192   0.263E-02
   1 F= -.34490550E+03 E0= -.34490550E+03  d E =-.278557E-21  mag=     0.0000
  in kB      -5.99066    -5.92168   -53.01533     0.04502    -0.39867    -0.31474
  largest force 18.0 meV/Å
point 8
DAV:  10    -0.344905625750E+03    0.37750E-06   -0.89560E-07  8280   0.165E-02
   1 F= -.34490563E+03 E0= -.34490563E+03  d E =-.566175E-21  mag=     0.0000
  in kB      -6.05545    -5.98108   -53.08429     0.03023    -0.35330    -0.30432
  largest force 16.2 meV/Å
point 9
DAV:  10    -0.344905528101E+03    0.95439E-06   -0.10366E-06  8448   0.210E-02
   1 F= -.34490553E+03 E0= -.34490553E+03  d E =-.433591E-20  mag=     0.0000
  in kB      -6.03918    -5.95929   -52.82885    -0.03543    -0.30705    -0.28966
  largest force 12.9 meV/Å
```

The last point's cell, positions and forces are:

```
  volume of cell :      343.67
      direct lattice vectors                 reciprocal lattice vectors
     3.534459249 -0.009094641 -0.008520685     0.282759614 -0.072209651  0.006930774
     1.692030129  6.618358913 -0.076239240     0.000314215  0.150663500 -0.030472742
     0.397359696  2.962001344 14.648840629     0.000166106  0.000742120  0.068110225

 POSITION                                       TOTAL-FORCE (eV/Angst)
 -----------------------------------------------------------------------------------
      2.15757      3.46858     10.70409        -0.001531     -0.000848     -0.006524
      4.52272      6.96473     10.96954        -0.002471      0.000601     -0.000209
      0.35949      1.24921      3.54277         0.000653     -0.002058      0.001505
      2.70496      4.71282      3.49325        -0.000201      0.001394      0.001820
      2.19633      3.03814      9.54284        -0.002560     -0.001166     -0.001805
      2.12077      3.86233     11.84905        -0.005355      0.001417      0.011131
      3.75950      1.18621      2.31556         0.000889     -0.001778     -0.001183
      0.48868      1.28577      4.76021        -0.000764     -0.001976      0.000512
      4.09414      6.63560      9.82037        -0.003124      0.003436      0.003923
      4.06525      6.44144     12.09812        -0.003969      0.003248      0.001694
      1.91201      7.84836     11.11291        -0.003347      0.001974      0.002613
      0.62100      2.91830     14.30768        -0.003182      0.000148     -0.001419
      2.24626      6.23450      7.27763         0.003094     -0.000026      0.001072
      2.45552      5.30287     14.55158        -0.002583     -0.000584      0.001967
      3.51071      5.61814      3.09578         0.000873      0.000376     -0.001413
      2.30844      3.74271      2.77117         0.003908     -0.000978      0.005971
      2.30637      4.76625      4.75652         0.002946      0.000873     -0.001135
      2.27030      1.63242      7.17681         0.002949      0.000928     -0.001126
      3.72568      4.64988      0.12645        -0.003194     -0.000250      0.002546
      4.06692      4.04225      6.90843         0.004776     -0.002433     -0.003203
      3.87689      4.42006     12.96757        -0.008172     -0.001141     -0.002122
      2.32148      4.38552      8.00055         0.008195     -0.004847     -0.008754
      1.66516      2.88899      5.67757         0.011133     -0.001572     -0.003043
      3.67131      2.99155      1.22791        -0.003005     -0.001265      0.000249
      2.17710      8.08445      8.51862         0.000871     -0.001007      0.000485
      2.34113      7.41740     13.49552         0.002672      0.006052     -0.004505
      3.67520      6.74212      0.89403        -0.000522      0.000256      0.001079
      4.01099      6.24432      5.92933         0.001020      0.001225     -0.000125
 -----------------------------------------------------------------------------------
    total drift:                                0.009151      0.001373     -0.009137
```

The levels, in eV, are:

```
on the mesh  k = -0.3333 0.3333 0.5000  spin 2  highest filled 4.3866  lowest empty 7.9629
on the mesh  k = 0.0000 0.0000 0.0000  spin 1  highest filled 4.1497  lowest empty 7.3939
```

The gap is 7.3939 − 4.3866 = 3.0073 eV.

Step 2:

```
point 1
DAV:  24    -0.344164723686E+03    0.50150E-06   -0.21484E-06  8992   0.181E-02
   1 F= -.34416472E+03 E0= -.34416472E+03  d E =-.353220E-46  mag=    -0.0000
  in kB     -28.94231   -32.45648  -185.46821    -4.29295   -13.41541    -0.88653
  largest force 2578.2 meV/Å
point 2
DAV:  16    -0.344451334817E+03    0.28384E-07   -0.57014E-06 11000   0.298E-02
   1 F= -.34445133E+03 E0= -.34445133E+03  d E =-.668251E-19  mag=     0.0000
  in kB      -5.13416    -4.66841   -91.62631    -0.09333    -0.73485    -0.97800
  largest force 362.7 meV/Å
point 3
DAV:  15    -0.344459371632E+03    0.41651E-06   -0.19764E-06  9280   0.206E-02
   1 F= -.34445937E+03 E0= -.34445937E+03  d E =-.115560E-11  mag=     0.0000
  in kB      -5.63357    -5.14035   -99.36344     0.27032    -0.43483    -0.63461
  largest force 102.1 meV/Å
point 4
DAV:  13    -0.344469103429E+03   -0.41549E-07   -0.82317E-06 11544   0.300E-02
   1 F= -.34446910E+03 E0= -.34446910E+03  d E =-.730688E-12  mag=    -0.0000
  in kB      -6.22503    -5.39521  -101.95924    -0.03657    -0.99758    -0.71832
  largest force 287.6 meV/Å
point 5
DAV:  13    -0.344477696791E+03   -0.34090E-06   -0.12273E-05 12376   0.299E-02
   1 F= -.34447770E+03 E0= -.34447770E+03  d E =-.238754E-12  mag=     0.0000
  in kB      -5.38881    -4.88613   -99.90624    -0.83961    -1.45627    -0.93995
  largest force 538.1 meV/Å
point 6
DAV:  15    -0.344461094322E+03    0.97779E-06   -0.32776E-06  9688   0.273E-02
   1 F= -.34446109E+03 E0= -.34446109E+03  d E =-.708028E-17  mag=     0.0000
  in kB      -7.31040    -7.52784   -91.92800    -0.33371    -2.14985    -0.23477
  largest force 372.9 meV/Å
point 7
DAV:  14    -0.344485716912E+03   -0.82867E-06   -0.54979E-06 10752   0.262E-02
   1 F= -.34448572E+03 E0= -.34448572E+03  d E =-.184662E-16  mag=     0.0000
  in kB      -7.03571    -7.01851   -94.18386    -0.16061    -0.44081    -0.48990
  largest force 104.2 meV/Å
point 8
DAV:  14    -0.344492144252E+03   -0.68278E-06   -0.20885E-06  9216   0.200E-02
   1 F= -.34449214E+03 E0= -.34449214E+03  d E =-.283568E-14  mag=    -0.0000
  in kB      -6.50814    -6.94616   -88.94718    -0.34477    -0.22534    -0.23800
  largest force 80.8 meV/Å
point 9
DAV:  15    -0.344491797416E+03   -0.13790E-05   -0.31079E-06  9872   0.266E-02
   1 F= -.34449180E+03 E0= -.34449180E+03  d E =-.123271E-16  mag=     0.0000
  in kB      -5.51099    -5.81982   -82.35098    -0.61870    -0.28487    -0.55707
  largest force 126.0 meV/Å
point 10
DAV:  14    -0.344494717186E+03   -0.49672E-06   -0.29860E-06  9808   0.210E-02
   1 F= -.34449472E+03 E0= -.34449472E+03  d E =-.615417E-13  mag=    -0.0000
  in kB      -5.67139    -5.60850   -85.90548     0.05772    -0.17465    -0.69422
  largest force 40.3 meV/Å
point 11
DAV:  11    -0.344495297121E+03   -0.68150E-07   -0.57399E-06 11208   0.252E-02
   1 F= -.34449530E+03 E0= -.34449530E+03  d E =-.338485E-14  mag=    -0.0000
  in kB      -5.80705    -5.95282   -85.40234    -0.24903    -0.15280    -0.84969
  largest force 62.0 meV/Å
point 12
DAV:  12    -0.344495682831E+03   -0.11583E-07   -0.86058E-07  8600   0.185E-02
   1 F= -.34449568E+03 E0= -.34449568E+03  d E =-.124014E-14  mag=    -0.0000
  in kB      -5.92395    -5.89686   -85.55261    -0.07334    -0.21000    -0.84070
  largest force 28.8 meV/Å
point 13
DAV:  11    -0.344496027768E+03   -0.67806E-06   -0.42831E-06 10552   0.254E-02
   1 F= -.34449603E+03 E0= -.34449603E+03  d E =-.183748E-15  mag=    -0.0000
  in kB      -6.11670    -6.04720   -85.20208    -0.00461    -0.36463    -0.79817
  largest force 17.2 meV/Å
```

The last point's cell, positions and forces are:

```
  volume of cell :      348.90
      direct lattice vectors                 reciprocal lattice vectors
     3.516421291 -0.003449216  0.044489079     0.284286711 -0.073296622  0.001693462
     1.692555558  6.561900243 -0.121602171     0.000503341  0.151745808 -0.028019353
     0.626887626  2.779480428 15.064232438    -0.000835519  0.001441396  0.066151226

 POSITION                                       TOTAL-FORCE (eV/Angst)
 -----------------------------------------------------------------------------------
      2.33874      3.31442     11.00913         0.000266     -0.001231     -0.003695
      4.69438      6.77690     11.35331         0.002193      0.002135      0.000584
      3.68634      1.34387      3.63377        -0.000402      0.001186      0.005733
      2.77894      4.75447      3.57678         0.001672      0.003380     -0.001347
      2.39349      2.87865      9.84877         0.000902      0.006103     -0.001439
      2.28461      3.69971     12.15742         0.000795     -0.000507     -0.002308
      3.67249      1.25387      2.41046        -0.001186      0.003073      0.012363
      3.68857      1.44381      4.86148         0.004545     -0.006194     -0.015344
      4.27829      6.43849     10.19858         0.002398      0.000107      0.001518
      4.22667      6.25487     12.48159        -0.001064     -0.000253      0.000820
      2.09496      7.65632     11.44985        -0.000329     -0.001490      0.000989
      0.78808      2.78214     14.70329        -0.000648     -0.000672      0.000388
      2.51019      5.95901      7.55696         0.002030     -0.001669     -0.001641
      2.61312      5.13632     14.96249         0.001940     -0.002422     -0.000131
      3.50477      5.65857      3.06105        -0.009066     -0.007667      0.003226
      2.30850      3.76327      2.92793         0.002801      0.006505      0.005994
      2.53224      4.81291      4.88524         0.002860      0.005371     -0.006772
      2.48924      1.46365      7.50301         0.002003      0.000352     -0.001132
      3.63253      4.64815      0.12347         0.001478     -0.000974      0.000384
      4.33291      3.81960      7.02590        -0.004267      0.001418     -0.000489
      4.00980      4.22352     13.34646         0.000231     -0.001760      0.001348
      2.57536      4.00984      8.13168        -0.003491     -0.008881      0.005593
      1.93791      2.63195      5.74667         0.001856      0.000491      0.000309
      3.51960      3.02707      1.26884        -0.010455      0.007714     -0.001063
      2.41239      7.79180      8.81783         0.000749      0.003349     -0.001590
      2.50200      7.21838     13.86834        -0.000816      0.000123      0.000546
      3.58852      6.73947      0.88569         0.000654     -0.002707     -0.000234
      4.30778      6.00014      6.23483         0.002351     -0.004879     -0.002610
 -----------------------------------------------------------------------------------
    total drift:                               -0.003166     -0.006684      0.000934
```

The levels, in eV, are:

```
on the mesh  k = 0.5000 0.0000 0.5000  spin 2  highest filled 4.2242  lowest empty 7.5288
on the mesh  k = 0.0000 0.0000 0.0000  spin 1  highest filled 3.9504  lowest empty 7.3005
```

The gap is 7.3005 − 4.2242 = 3.0763 eV.

Step 3:

```
point 1
DAV:  24    -0.343534467245E+03    0.71057E-07   -0.28442E-06  9368   0.184E-02
   1 F= -.34353447E+03 E0= -.34353447E+03  d E =-.135124E-11  mag=    -0.0000
  in kB     -26.60409   -31.42897  -216.94173    -4.28079   -15.07807     2.60612
  largest force 2511.3 meV/Å
point 2
DAV:  16    -0.343860387255E+03   -0.42305E-06   -0.53901E-06 10880   0.271E-02
   1 F= -.34386039E+03 E0= -.34386039E+03  d E =-.156883E-59  mag=     0.0000
  in kB      -5.79102    -6.30928  -121.24485    -1.26155    -0.56794    -0.12164
  largest force 370.2 meV/Å
point 3
DAV:  16    -0.343892572748E+03    0.66523E-06   -0.34656E-06 10128   0.233E-02
   1 F= -.34389257E+03 E0= -.34389257E+03  d E =-.197155E-13  mag=    -0.0000
  in kB      -5.85912    -7.98627  -118.91177    -3.70525    -0.56161    -0.26306
  largest force 864.0 meV/Å
point 4
DAV:  16    -0.343939976838E+03    0.10042E-06   -0.31433E-06  9856   0.242E-02
   1 F= -.34393998E+03 E0= -.34393998E+03  d E =-.484832E-45  mag=     0.0000
  in kB      -5.34922    -5.01728  -113.39228    -1.50520    -1.18271    -0.73532
  largest force 453.6 meV/Å
point 5
DAV:  15    -0.344031726184E+03    0.11256E-05   -0.70741E-06 11728   0.271E-02
   1 F= -.34403173E+03 E0= -.34403173E+03  d E =-.498392E-21  mag=    -0.0000
  in kB      -7.62345    -8.75861  -110.20792    -1.40747    -1.08788     0.96590
  largest force 578.2 meV/Å
point 6
DAV:  16    -0.344122263806E+03   -0.39532E-06   -0.41907E-06  9944   0.273E-02
   1 F= -.34412226E+03 E0= -.34412226E+03  d E =-.135642E-40  mag=    -0.0000
  in kB      -5.04458    -5.83644   -89.01548     1.44123    -0.72767     0.44953
  largest force 685.8 meV/Å
point 7
DAV:  17    -0.344163820985E+03   -0.11378E-05   -0.20608E-06  8976   0.201E-02
   1 F= -.34416382E+03 E0= -.34416382E+03  d E =-.407769E-44  mag=    -0.0000
  in kB      -6.82047   -11.17004   -83.22280    -2.33919    -0.77269     0.23717
  largest force 1029.8 meV/Å
point 8
DAV:  17    -0.344152563961E+03   -0.29344E-06   -0.24240E-06  9320   0.232E-02
   1 F= -.34415256E+03 E0= -.34415256E+03  d E =-.367389E-50  mag=     0.0000
  in kB      -6.91429   -10.25146   -75.45213    -2.76358     2.86311    -0.82430
  largest force 844.5 meV/Å
point 9
DAV:  15    -0.344202482917E+03   -0.51376E-06   -0.11816E-05 13112   0.327E-02
   1 F= -.34420248E+03 E0= -.34420248E+03  d E =-.192919E-32  mag=    -0.0000
  in kB      -5.89542    -6.67458   -79.91122     1.17918    -0.66150    -0.53575
  largest force 290.4 meV/Å
point 10
DAV:  13    -0.344227084862E+03   -0.22495E-06   -0.13527E-05 12376   0.353E-02
   1 F= -.34422708E+03 E0= -.34422708E+03  d E =-.135408E-17  mag=    -0.0000
  in kB      -5.78253    -6.97341   -79.65103     0.15361    -0.95668    -0.64545
  largest force 236.2 meV/Å
point 11
DAV:  14    -0.344232580110E+03   -0.13250E-05   -0.78257E-06 11592   0.297E-02
   1 F= -.34423258E+03 E0= -.34423258E+03  d E =-.870457E-16  mag=     0.0000
  in kB      -5.63389    -5.82524   -74.73510     0.10918    -0.43946    -1.08856
  largest force 244.5 meV/Å
point 12
DAV:  16    -0.344218427686E+03    0.27138E-06   -0.30497E-06  9272   0.242E-02
   1 F= -.34421843E+03 E0= -.34421843E+03  d E =-.307942E-20  mag=     0.0000
  in kB      -4.61137    -3.14033   -69.51321    -2.44007     3.32609    -3.00694
  largest force 807.5 meV/Å
point 13
DAV:  14    -0.344246048384E+03    0.21311E-06   -0.64704E-06 11648   0.243E-02
   1 F= -.34424605E+03 E0= -.34424605E+03  d E =-.459419E-14  mag=    -0.0000
  in kB      -5.76397    -5.68998   -74.95814     0.44889     0.11632    -1.09810
  largest force 208.7 meV/Å
point 14
DAV:  11    -0.344257707639E+03   -0.66051E-06   -0.12405E-05 12920   0.284E-02
   1 F= -.34425771E+03 E0= -.34425771E+03  d E =-.108278E-12  mag=    -0.0000
  in kB      -5.52784    -4.83120   -73.93309     0.08492     0.31676    -1.73080
  largest force 115.8 meV/Å
point 15
DAV:  15    -0.344276744315E+03   -0.37066E-06   -0.79720E-06 11688   0.294E-02
   1 F= -.34427674E+03 E0= -.34427674E+03  d E =-.558159E-14  mag=     0.0000
  in kB      -5.06984    -4.72768   -72.82402    -0.86938     0.90438    -2.44549
  largest force 173.6 meV/Å
point 16
DAV:  16    -0.344296302005E+03   -0.79727E-06   -0.33202E-06  9536   0.260E-02
   1 F= -.34429630E+03 E0= -.34429630E+03  d E =-.205229E-15  mag=     0.0000
  in kB      -3.55790    -5.24860   -71.20583    -2.24463     0.94717    -3.96148
  largest force 291.2 meV/Å
point 17
DAV:  15    -0.344265539504E+03   -0.65407E-06   -0.13520E-05 14416   0.332E-02
   1 F= -.34426554E+03 E0= -.34426554E+03  d E =-.393143E-26  mag=     0.0000
  in kB      -4.55132   -13.56807   -74.86630    -3.47583    -2.27291    -2.03749
  largest force 730.1 meV/Å
point 18
DAV:  15    -0.344315759995E+03   -0.23265E-06   -0.24299E-06  9128   0.269E-02
   1 F= -.34431576E+03 E0= -.34431576E+03  d E =-.240385E-18  mag=    -0.0000
  in kB      -5.44273    -7.28538   -72.26180    -1.32624     0.16260    -1.71557
  largest force 342.2 meV/Å
```

The last point's cell, positions and forces are:

```
  volume of cell :      358.95
      direct lattice vectors                 reciprocal lattice vectors
     3.579932253 -0.013062708  0.152399675     0.279344734 -0.073772917 -0.006554454
     1.700326055  6.442790098 -0.049781242     0.001748595  0.154535755 -0.027829439
     1.100537502  2.786397424 15.541902626    -0.002733578  0.001218380  0.064317319

 POSITION                                       TOTAL-FORCE (eV/Angst)
 -----------------------------------------------------------------------------------
      2.72361      3.31853     11.32759        -0.006734      0.021199      0.091486
      5.15577      6.65984     12.01911        -0.009584      0.009875     -0.015018
      3.53107      1.31590      3.74979         0.012587     -0.020307      0.192238
      2.99916      4.87401      3.88937         0.017725      0.022398     -0.238186
      2.70425      2.86869     10.19318        -0.025674      0.044262      0.016296
      2.73842      3.71724     12.49425        -0.020321     -0.054027     -0.193436
      3.51101      1.31796      2.52829         0.020140     -0.031556     -0.019130
      3.54232      1.38704      4.98753        -0.015962     -0.023393     -0.153536
      4.77050      6.27124     10.86792         0.068826      0.015544      0.172652
      4.64213      6.18515     13.15024         0.003234      0.037027     -0.096915
      2.50646      7.53382     11.99853        -0.064440     -0.055727     -0.026787
      4.65692      2.93499     15.23506        -0.014921      0.018545     -0.003348
      3.14405      5.59817      8.02120        -0.009620      0.012237     -0.011150
      1.71409      2.52532      0.24203        -0.016606      0.088250      0.032623
      3.48800      5.55711      2.94776        -0.084281     -0.178818      0.000440
      2.31522      3.79378      3.62569         0.042534      0.067069     -0.092529
      3.18312      5.19319      5.13514         0.037112      0.110378      0.321771
      4.93977      7.67766      8.12915         0.002262     -0.009975      0.023757
      3.45689      4.69881      0.19924         0.026181      0.016889     -0.049107
      1.40529      3.59546      6.99326        -0.012528      0.009664     -0.015097
      4.47355      4.08877     13.60299         0.040507     -0.023114     -0.013801
      3.14979      3.43311      8.14991        -0.006955      0.021804     -0.000453
      1.74604      2.64098      5.33031        -0.012116     -0.035342      0.054755
      3.37502      3.15092      1.46340        -0.037749      0.019050     -0.035366
      3.06274      7.35489      9.39856         0.005892     -0.033171     -0.009623
      2.81654      7.18827     14.45672         0.008499     -0.055124      0.089600
      1.71425      0.35698      0.97407         0.009258      0.067357      0.007281
      4.98167      5.86715      6.80966         0.042732     -0.060993     -0.029418
 -----------------------------------------------------------------------------------
    total drift:                                0.014946      0.003330     -0.002186
```

The levels, in eV, are:

```
on the mesh  k = -0.3333 0.3333 0.0000  spin 2  highest filled 4.3029  lowest empty 6.9639
on the mesh  k = 0.0000 0.0000 0.0000  spin 2  highest filled 3.9120  lowest empty 6.7767
```

The gap is 6.7767 − 4.3029 = 2.4738 eV.

The table follows the longest of each kind of bond that the unstrained crystal has, which are the contacts within 1.2 times an atom's nearest distance and under 1 Å longer than the sum of the covalent radii, or else under 1.1 times that sum, counting only a cation's distances to anions. Together, the steps are:

| strain (%) | stress (GPa) | energy (meV/atom) | volume (Å³/atom) | space group | gap on the mesh (eV) | cell's moment (μB) | largest atom's moment (μB) | longest C–N (Å) | longest C–O (Å) | longest Mn–N (Å) | longest Mn–O (Å) | longest Y–N (Å) | longest Y–O (Å) |
| --- | --- | --- | --- | --- | --- | --- | --- | --- | --- | --- | --- | --- | --- |
| 0.00 | -0.030 | 0.00 | 12.157 | P1 | 2.853 | 0.00 | 4.01 | 1.236 | 1.320 | 2.177 | 2.382 | 2.690 | 2.712 |
| 3.00 | 4.657 | 5.15 | 12.274 | P1 | 3.007 | 0.00 | 4.03 | 1.239 | 1.326 | 2.190 | 2.430 | 2.767 | 2.733 |
| 6.10 | 7.904 | 19.78 | 12.461 | P1 | 3.076 | 0.00 | 4.04 | 1.241 | 1.333 | 2.321 | 2.479 | 3.518 | 2.687 |
| 9.32 | 6.627 | 26.21 | 12.820 | P1 | 2.474 | 0.00 | 3.97 | 1.240 | 1.330 | 2.229 | 3.510 | 4.361 | 2.665 |

At step 3 the atoms were still moving when the relaxation stopped, with a force of 342 meV/Å, so that row is no relaxed state. In the relaxed steps the other five stresses stay within 0.042 GPa of the unstrained cell's. The first step's rise in stress over its strain is 156.2 GPa, where the elastic tensor, calculated separately, gives 149.3 for a very small one. The work of a step is the mean of stress times volume at its two ends, times its logarithmic strain, summed over the components. Up to step 2 that comes to 19.7 meV per atom, against a rise in energy of 19.8.

The stress was at its highest in the last relaxed step, and the next step did not settle, so that stress, 7.90 GPa at a strain of 6.1%, is only a lower bound on this path's strength. By the last relaxed step a new bond has formed, Mn–N, from 3.09 Å at rest to 2.29, so the structure is rearranging and not only stretching. A contact that was no bond at rest counts as a new one once it comes from beyond 1.25 to within 1.15 times its atom's nearest distance at rest, or from beyond 1.5 to within 1.2, if it is then under 1 Å longer than the sum of the covalent radii.

### The pull along [0 1 0]

In Cartesian axes the pull is along (0.25, 0.97, -0.01). Each step adds a strain of 3% to the last cell.

Step 1:

```
point 1
DAV:  24    -0.344816018980E+03   -0.16018E-06   -0.26484E-06  9168   0.173E-02
   1 F= -.34481602E+03 E0= -.34481602E+03  d E =-.206241E-57  mag=    -0.0000
  in kB     -38.57228   -69.98638   -36.81161   -19.24029    -1.91979     1.28489
  largest force 1412.0 meV/Å
point 2
DAV:  16    -0.344954655108E+03   -0.26343E-06   -0.19744E-06  8848   0.287E-02
   1 F= -.34495466E+03 E0= -.34495466E+03  d E =-.138062E-28  mag=     0.0000
  in kB      -7.00362   -30.89097    -8.86931    -6.59070    -0.44699    -0.81845
  largest force 274.8 meV/Å
point 3
DAV:  15    -0.344955206342E+03    0.11938E-05   -0.35838E-06 11184   0.205E-02
   1 F= -.34495521E+03 E0= -.34495521E+03  d E =-.746037E-12  mag=     0.0000
  in kB      -6.43910   -32.60406    -2.28435    -6.78756     0.15201     0.31961
  largest force 204.7 meV/Å
point 4
DAV:  13    -0.344960125695E+03    0.58790E-06   -0.39819E-06 10472   0.220E-02
   1 F= -.34496013E+03 E0= -.34496013E+03  d E =-.217376E-19  mag=     0.0000
  in kB      -8.04910   -33.83332    -5.88577    -7.16469    -0.19038     0.10615
  largest force 73.9 meV/Å
point 5
DAV:  12    -0.344960805607E+03   -0.52942E-06   -0.15357E-06  9088   0.240E-02
   1 F= -.34496081E+03 E0= -.34496081E+03  d E =-.586484E-22  mag=    -0.0000
  in kB      -8.04968   -32.57610    -7.45460    -7.01124    -0.26189    -0.23914
  largest force 81.0 meV/Å
point 6
DAV:  10    -0.344961291288E+03   -0.12416E-05   -0.14444E-06  8824   0.200E-02
   1 F= -.34496129E+03 E0= -.34496129E+03  d E =-.413246E-20  mag=    -0.0000
  in kB      -7.75138   -32.14777    -6.36922    -6.79259    -0.10840    -0.11826
  largest force 22.8 meV/Å
point 7
DAV:  10    -0.344961249198E+03    0.20542E-06   -0.34962E-06 10552   0.296E-02
   1 F= -.34496125E+03 E0= -.34496125E+03  d E =-.325004E-19  mag=    -0.0000
  in kB      -7.60808   -31.85074    -5.80605    -6.64610    -0.00054    -0.10767
  largest force 11.7 meV/Å
point 8
DAV:  11    -0.344961302351E+03    0.67218E-06   -0.16630E-06  8968   0.259E-02
   1 F= -.34496130E+03 E0= -.34496130E+03  d E =-.766005E-19  mag=    -0.0000
  in kB      -7.65869   -31.77917    -5.92029    -6.60740    -0.11301    -0.08331
  largest force 24.9 meV/Å
point 9
DAV:  16    -0.344953004061E+03    0.72522E-06   -0.61844E-06 12900   0.193E-02
   1 F= -.34495300E+03 E0= -.34495300E+03  d E =-.639482E-18  mag=     0.0000
  in kB      -8.33036   -31.09519    -8.83494    -6.61175    -1.10987     0.07344
  largest force 273.3 meV/Å
point 10
DAV:  16    -0.344961253366E+03    0.11028E-05   -0.22966E-06  9888   0.210E-02
   1 F= -.34496125E+03 E0= -.34496125E+03  d E =-.401898E-18  mag=    -0.0000
  in kB      -7.69585   -31.22697    -5.78662    -6.48051     0.08582    -0.12450
  largest force 43.1 meV/Å
point 11
DAV:   9    -0.344961351137E+03    0.55201E-06   -0.39591E-06 10160   0.304E-02
   1 F= -.34496135E+03 E0= -.34496135E+03  d E =-.500331E-18  mag=    -0.0000
  in kB      -7.70835   -31.48280    -6.05659    -6.56216    -0.07366    -0.10809
  largest force 11.7 meV/Å
```

The last point's cell, positions and forces are:

```
  volume of cell :      344.18
      direct lattice vectors                 reciprocal lattice vectors
     3.541433882  0.027486161  0.006848797     0.282920492 -0.072385091  0.006624915
     1.764079869  6.893914844 -0.011727441    -0.001063862  0.145271716 -0.032905689
     0.488553108  3.201787384 14.119424785    -0.000138118  0.000155772  0.070793870

 POSITION                                       TOTAL-FORCE (eV/Angst)
 -----------------------------------------------------------------------------------
      2.22963      3.73735     10.31100         0.000230      0.001825      0.001491
      4.61204      7.40365     10.62228        -0.001081      0.001182      0.000542
      0.41661      1.27993      3.40450        -0.000382      0.000325      0.003288
      2.84700      4.95009      3.48274        -0.001784     -0.002876      0.000534
      2.25379      3.22348      9.18633         0.000485      0.001183      0.000841
      2.20693      4.23772     11.41527         0.000718     -0.000012     -0.001473
      3.71454      1.21662      2.21113        -0.000640      0.000949      0.002727
      0.65722      1.35688      4.59761        -0.002007     -0.000534     -0.004900
      4.17794      7.10071      9.47623        -0.001335      0.002283      0.002110
      4.17338      6.84963     11.73559        -0.000831      0.002046     -0.000688
      1.98982      8.26391     10.76286        -0.002204      0.000491      0.001107
      2.42403     10.00173     13.72106        -0.001647     -0.000229      0.000954
      2.36593      6.57494      7.11165         0.001709      0.000020      0.000570
      2.52051      5.65859     14.06261        -0.001247     -0.000495      0.000808
      3.61518      5.85570      3.01270        -0.001071     -0.003264      0.002020
      2.56503      3.85323      2.89656         0.000864      0.007435      0.006435
      2.36723      5.12518      4.69124         0.003953     -0.004911     -0.005571
      2.33491      1.76427      6.86589         0.001331      0.000993      0.001295
      3.73249      4.84650      0.23360        -0.001264     -0.000979      0.000406
      4.17328      4.29902      6.69677         0.002698      0.001440     -0.000926
      3.95706      4.77595     12.51671         0.000763      0.000846      0.000406
      2.41381      4.67731      7.72727         0.007621     -0.005247     -0.007129
      1.73267      3.09746      5.43298         0.001265     -0.004352     -0.008347
      3.67010      3.07462      1.19853        -0.006042      0.000389      0.001648
      2.31036      8.51720      8.24501         0.000435      0.000853      0.001467
      2.43787      7.83562     13.07516        -0.001341      0.000605     -0.000097
      3.70617      6.98939      0.91268        -0.000356      0.001641     -0.000414
      4.12903      6.62537      5.77304         0.001160     -0.001606      0.000896
 -----------------------------------------------------------------------------------
    total drift:                                0.007113     -0.005730     -0.014330
```

The levels, in eV, are:

```
on the mesh  k = 0.0000 0.0000 0.0000  spin 2  highest filled 4.4559  lowest empty 7.3582
on the mesh  k = 0.0000 0.0000 0.0000  spin 1  highest filled 4.1559  lowest empty 7.2718
```

The gap is 7.2718 − 4.4559 = 2.8159 eV.

Step 2:

```
point 1
DAV:  24    -0.344555761483E+03    0.16680E-07   -0.23657E-06  9000   0.182E-02
   1 F= -.34455576E+03 E0= -.34455576E+03  d E =-.478501E-53  mag=     0.0000
  in kB     -37.86117   -94.28904   -37.22694   -24.20913    -2.64560     2.35118
  largest force 1527.3 meV/Å
point 2
DAV:  16    -0.344703678789E+03    0.25295E-06   -0.21194E-06  8856   0.238E-02
   1 F= -.34470368E+03 E0= -.34470368E+03  d E =-.124245E-33  mag=     0.0000
  in kB      -9.23195   -53.83343    -7.91702   -12.67145    -0.16703    -0.25079
  largest force 191.2 meV/Å
point 3
DAV:  15    -0.344707571317E+03    0.41971E-07   -0.12021E-06  8640   0.199E-02
   1 F= -.34470757E+03 E0= -.34470757E+03  d E =-.197970E-85  mag=     0.0000
  in kB      -8.62073   -55.89487    -5.83353   -12.84533    -0.55503     0.49401
  largest force 171.6 meV/Å
point 4
DAV:  13    -0.344708800062E+03    0.30016E-06   -0.53465E-06 11072   0.279E-02
   1 F= -.34470880E+03 E0= -.34470880E+03  d E =-.560901E-12  mag=     0.0000
  in kB      -9.50345   -55.64172    -8.06396   -13.04802    -0.48779     0.02606
  largest force 249.3 meV/Å
point 5
DAV:  11    -0.344710119730E+03    0.87811E-06   -0.41416E-06 10616   0.242E-02
   1 F= -.34471012E+03 E0= -.34471012E+03  d E =-.118146E-83  mag=    -0.0000
  in kB      -9.31528   -53.02808    -6.34800   -12.28808     0.52260    -0.64241
  largest force 169.0 meV/Å
point 6
DAV:  11    -0.344710768979E+03    0.80758E-06   -0.32194E-06 10376   0.227E-02
   1 F= -.34471077E+03 E0= -.34471077E+03  d E =-.520024E-86  mag=    -0.0000
  in kB      -9.17663   -52.79066    -5.47541   -12.02340    -0.18377     0.22911
  largest force 75.5 meV/Å
point 7
DAV:  10    -0.344711086197E+03   -0.46170E-06   -0.89348E-06 12928   0.271E-02
   1 F= -.34471109E+03 E0= -.34471109E+03  d E =-.437828E-82  mag=    -0.0000
  in kB      -8.94384   -52.89902    -6.59249   -12.02686    -0.23630    -0.13791
  largest force 78.7 meV/Å
point 8
DAV:  12    -0.344710902897E+03   -0.78193E-06   -0.11087E-06  8688   0.175E-02
   1 F= -.34471090E+03 E0= -.34471090E+03  d E =-.123517E-10  mag=    -0.0000
  in kB      -8.98232   -52.51814    -5.59024   -12.07885     0.52350    -0.17328
  largest force 59.1 meV/Å
point 9
DAV:  10    -0.344711355014E+03   -0.47011E-06   -0.60940E-06 11548   0.242E-02
   1 F= -.34471136E+03 E0= -.34471136E+03  d E =-.880886E-21  mag=    -0.0000
  in kB      -9.10649   -52.62891    -5.87453   -12.03151     0.02590    -0.08826
  largest force 6.5 meV/Å
```

The last point's cell, positions and forces are:

```
  volume of cell :      347.68
      direct lattice vectors                 reciprocal lattice vectors
     3.520502170  0.062025827  0.031911415     0.285293854 -0.073109737  0.004921702
     1.819179918  7.100641941  0.025441133    -0.002187436  0.141513638 -0.033738049
     0.615431236  3.342797504 13.981401776    -0.000647180 -0.000090637  0.071573744

 POSITION                                       TOTAL-FORCE (eV/Angst)
 -----------------------------------------------------------------------------------
      2.30158      3.91613     10.19763         0.000227     -0.002191     -0.001911
      4.69994      7.71584     10.57917         0.001895      0.002835      0.000592
      0.46355      1.30269      3.35773        -0.002123      0.002152     -0.001727
      2.98103      5.14709      3.54469         0.000346      0.003115      0.001677
      2.31513      3.37117      9.08729         0.000683      0.000704      0.002156
      2.28715      4.45785     11.28446         0.000485      0.000374      0.001976
      3.64979      1.26114      2.20929        -0.001781      0.000840     -0.002645
      0.79233      1.40504      4.52615         0.001990      0.003685      0.004896
      4.26782      7.43841      9.42750         0.001260      0.000036      0.001480
      4.28052      7.11784     11.67474         0.000889      0.001576     -0.000073
      2.07954      8.56062     10.71488        -0.003518     -0.004626      0.000720
      2.55580     10.31564     13.59411        -0.000591     -0.002046     -0.000911
      2.48613      6.79674      7.11304         0.000740     -0.001901     -0.000445
      2.62428      5.89712     13.95747        -0.000423     -0.002620      0.001215
      3.71417      6.01080      2.96199        -0.000247     -0.002043      0.000445
      2.78334      3.95015      3.11905        -0.002942     -0.004657     -0.003042
      2.45793      5.45110      4.69442         0.002506      0.005981      0.000256
      2.40108      1.84772      6.79097         0.000205     -0.002974      0.000472
      3.69848      4.98614      0.31414        -0.000496     -0.000256     -0.002275
      4.26488      4.45287      6.60681         0.000573     -0.002745     -0.000021
      4.01298      4.98816     12.41570         0.000096     -0.001212     -0.000269
      2.50425      4.84068      7.61668         0.000447      0.000126      0.000277
      1.85715      3.20863      5.32978         0.004887      0.001730     -0.001687
      3.62735      3.16179      1.23721        -0.005033      0.001270      0.000647
      2.43941      8.80296      8.19938         0.000780     -0.001317     -0.000984
      2.54964      8.10242     12.99742        -0.000619      0.004816     -0.000295
      3.70311      7.17202      0.94596         0.000344      0.000329     -0.001053
      4.23972      6.90524      5.77484        -0.000577     -0.000983      0.000532
 -----------------------------------------------------------------------------------
    total drift:                               -0.008025     -0.002880      0.015570
```

The levels, in eV, are:

```
on the mesh  k = 0.0000 0.0000 0.0000  spin 2  highest filled 4.3356  lowest empty 7.1743
on the mesh  k = 0.0000 0.0000 0.0000  spin 1  highest filled 4.0581  lowest empty 7.1201
```

The gap is 7.1201 − 4.3356 = 2.7845 eV.

Step 3:

```
point 1
DAV:  24    -0.344164920018E+03    0.37672E-06   -0.23230E-06  9192   0.193E-02
   1 F= -.34416492E+03 E0= -.34416492E+03  d E =-.412554E-43  mag=    -0.0000
  in kB     -37.21530  -113.26112   -37.21967   -27.60135    -2.75246     3.29071
  largest force 1561.2 meV/Å
point 2
DAV:  15    -0.344319343322E+03   -0.61769E-06   -0.11172E-05 12944   0.465E-02
   1 F= -.34431934E+03 E0= -.34431934E+03  d E =-.138309E-41  mag=     0.0000
  in kB      -9.79455   -65.14069    -6.53507   -16.55157     0.21029    -0.68882
  largest force 225.9 meV/Å
point 3
DAV:  15    -0.344324453793E+03    0.10464E-05   -0.45790E-06 10944   0.240E-02
   1 F= -.34432445E+03 E0= -.34432445E+03  d E =-.592324E-17  mag=    -0.0000
  in kB      -8.21968   -70.41656    -3.65385   -16.15632     0.17299     0.45111
  largest force 136.0 meV/Å
point 4
DAV:  12    -0.344329836846E+03   -0.97252E-06   -0.46977E-06 10648   0.241E-02
   1 F= -.34432984E+03 E0= -.34432984E+03  d E =-.477368E-20  mag=    -0.0000
  in kB     -10.30502   -70.40865    -5.86514   -16.54746     0.23800     0.11007
  largest force 39.8 meV/Å
point 5
DAV:  13    -0.344329544935E+03   -0.73847E-06   -0.90781E-07  8736   0.185E-02
   1 F= -.34432954E+03 E0= -.34432954E+03  d E =-.334267E-15  mag=    -0.0000
  in kB     -10.32250   -69.43839    -6.53908   -16.42686    -0.00000    -0.20614
  largest force 60.8 meV/Å
point 6
DAV:  10    -0.344330095377E+03   -0.99804E-06   -0.87960E-06 12388   0.265E-02
   1 F= -.34433010E+03 E0= -.34433010E+03  d E =-.573351E-18  mag=    -0.0000
  in kB      -9.98954   -69.17924    -5.72811   -16.31573     0.35196     0.02336
  largest force 10.9 meV/Å
point 7
DAV:  10    -0.344329916028E+03   -0.12249E-05   -0.54389E-06 11216   0.299E-02
   1 F= -.34432992E+03 E0= -.34432992E+03  d E =-.593022E-16  mag=    -0.0000
  in kB     -10.11300   -68.97147    -6.10149   -16.30957     0.21365    -0.14031
  largest force 36.8 meV/Å
point 8
DAV:  10    -0.344330042169E+03   -0.69373E-06   -0.22221E-06  9324   0.288E-02
   1 F= -.34433004E+03 E0= -.34433004E+03  d E =-.618790E-17  mag=    -0.0000
  in kB     -10.04849   -69.29918    -5.80385   -16.33076     0.31897    -0.01261
  largest force 2.4 meV/Å
```

The last point's cell, positions and forces are:

```
  volume of cell :      351.82
      direct lattice vectors                 reciprocal lattice vectors
     3.500576372  0.101071312  0.050450502     0.287760945 -0.074180045  0.003336136
     1.884330435  7.311002532  0.028113757    -0.003490729  0.137810113 -0.033876478
     0.722348543  3.425511206 13.860607307    -0.001040326 -0.000009519  0.072203480

 POSITION                                       TOTAL-FORCE (eV/Angst)
 -----------------------------------------------------------------------------------
      2.35718      4.04608     10.09907        -0.000428     -0.000215     -0.000028
      4.78627      7.98336     10.51228         0.000312      0.000061     -0.001053
      0.49198      1.33621      3.31444         0.000340      0.000001     -0.000062
      3.10539      5.34072      3.56798        -0.000591     -0.002116      0.001031
      2.37753      3.49398      8.99250         0.000012      0.000193      0.000315
      2.33419      4.60147     11.18131        -0.001384     -0.000316      0.000138
      3.60388      1.32903      2.19912        -0.000436      0.000005     -0.000937
      0.87368      1.45028      4.46537         0.001381      0.000107      0.000456
      4.35456      7.73335      9.35387         0.000027     -0.000357      0.000766
      4.39060      7.34130     11.58571         0.000475      0.000441     -0.000151
      2.16573      8.80913     10.64628         0.000063      0.000201      0.000317
      2.68573     10.57761     13.47373        -0.000167      0.000411     -0.000397
      2.59763      6.98554      7.08408         0.000446      0.000560      0.000721
      2.74639      6.11307     13.84432         0.000263     -0.001073      0.000003
      3.83669      6.15611      2.91371         0.000598     -0.001244     -0.001529
      2.93776      4.10116      3.24090        -0.001282      0.000122      0.001850
      2.56650      5.74819      4.66582         0.000986      0.001950     -0.000096
      2.44374      1.88640      6.73866         0.000487      0.000464     -0.000330
      3.69165      5.13752      0.35037         0.000068     -0.000424     -0.000873
      4.35751      4.57740      6.51408         0.000289      0.000196      0.000373
      4.04006      5.13776     12.33225        -0.001527     -0.000272     -0.000866
      2.59714      4.98150      7.50224         0.000275     -0.002354     -0.000033
      1.94952      3.25895      5.25572         0.000333      0.000987      0.000044
      3.63870      3.26925      1.24890        -0.000436      0.000526     -0.000074
      2.55589      9.04926      8.14327         0.000312      0.000131      0.000436
      2.66839      8.31738     12.90100        -0.000643      0.000906     -0.000352
      3.71935      7.33932      0.96230        -0.000289      0.000424     -0.000132
      4.33830      7.15510      5.74822         0.000515      0.000687      0.000465
 -----------------------------------------------------------------------------------
    total drift:                               -0.006560     -0.005594      0.000434
```

The levels, in eV, are:

```
on the mesh  k = 0.0000 0.0000 0.0000  spin 2  highest filled 4.1911  lowest empty 6.9899
on the mesh  k = 0.0000 0.0000 0.0000  spin 1  highest filled 3.9630  lowest empty 6.9690
```

The gap is 6.9690 − 4.1911 = 2.7779 eV.

Step 4:

```
point 1
DAV:  24    -0.343672763853E+03    0.56697E-06   -0.24338E-06  9096   0.195E-02
   1 F= -.34367276E+03 E0= -.34367276E+03  d E =-.864106E-65  mag=    -0.0000
  in kB     -36.80359  -126.69067   -36.60263   -30.10705    -2.60414     3.62329
  largest force 1573.6 meV/Å
point 2
DAV:  16    -0.343821357410E+03    0.79130E-06   -0.59289E-06 11448   0.286E-02
   1 F= -.34382136E+03 E0= -.34382136E+03  d E =-.509309E-57  mag=     0.0000
  in kB      -9.98906   -70.79448    -5.82135   -17.64509     0.12586    -0.26290
  largest force 313.4 meV/Å
point 3
DAV:  19    -0.343827846864E+03   -0.39996E-07   -0.11212E-06  9304   0.137E-02
   1 F= -.34382785E+03 E0= -.34382785E+03  d E =-.312512E-30  mag=    -0.0000
  in kB      -6.51293   -77.80706    -1.10927   -18.31869     1.07203    -0.82173
  largest force 283.7 meV/Å
point 4
DAV:  15    -0.343844045792E+03   -0.10374E-06   -0.17250E-06  8792   0.275E-02
   1 F= -.34384405E+03 E0= -.34384405E+03  d E =-.932720E-21  mag=     0.0000
  in kB     -11.42492   -83.83386    -6.37335   -19.32719    -0.06663     0.30375
  largest force 77.4 meV/Å
point 5
DAV:  13    -0.343846648995E+03   -0.22807E-06   -0.22594E-06  9456   0.224E-02
   1 F= -.34384665E+03 E0= -.34384665E+03  d E =-.287253E-24  mag=    -0.0000
  in kB     -11.70501   -80.18135    -7.50949   -19.50746     0.24048     0.36532
  largest force 121.1 meV/Å
point 6
DAV:  12    -0.343848085997E+03    0.12827E-06   -0.10630E-06  8696   0.232E-02
   1 F= -.34384809E+03 E0= -.34384809E+03  d E =-.784433E-19  mag=    -0.0000
  in kB     -10.57888   -78.71025    -5.69271   -18.95413     0.46464    -0.08335
  largest force 35.7 meV/Å
point 7
DAV:  11    -0.343848132067E+03   -0.97154E-06   -0.16191E-06  8688   0.227E-02
   1 F= -.34384813E+03 E0= -.34384813E+03  d E =-.241980E-15  mag=    -0.0000
  in kB     -10.58146   -79.42248    -5.71658   -19.05728     0.49731     0.06684
  largest force 13.6 meV/Å
point 8
DAV:  11    -0.343848199442E+03    0.83936E-06   -0.11511E-06  8640   0.213E-02
   1 F= -.34384820E+03 E0= -.34384820E+03  d E =-.177510E-13  mag=    -0.0000
  in kB     -10.80265   -79.20826    -5.71704   -19.10369     0.53872     0.01770
  largest force 12.4 meV/Å
point 9
DAV:   8    -0.343848206379E+03   -0.43857E-06   -0.58272E-06 11304   0.418E-02
   1 F= -.34384821E+03 E0= -.34384821E+03  d E =-.734695E-13  mag=    -0.0000
  in kB     -10.98192   -79.57451    -5.70482   -19.30147     0.63058     0.14045
  largest force 46.0 meV/Å
point 10
DAV:   8    -0.343848223222E+03   -0.70122E-06   -0.12993E-05 14860   0.354E-02
   1 F= -.34384822E+03 E0= -.34384822E+03  d E =-.127073E-11  mag=    -0.0000
  in kB     -10.81680   -79.30999    -5.81718   -19.06992     0.47883     0.10071
  largest force 20.6 meV/Å
point 11
DAV:  10    -0.343848214178E+03    0.13172E-05   -0.22382E-06  9112   0.200E-02
   1 F= -.34384821E+03 E0= -.34384821E+03  d E =-.870751E-11  mag=    -0.0000
  in kB     -10.64325   -78.92855    -5.85907   -18.92320     0.40548     0.02734
  largest force 13.0 meV/Å
```

The last point's cell, positions and forces are:

```
  volume of cell :      357.33
      direct lattice vectors                 reciprocal lattice vectors
     3.491052898  0.151734558  0.063210588     0.289729941 -0.076313642  0.001848857
     1.980649337  7.519648915 -0.000877633    -0.005235104  0.134359942 -0.033396649
     0.821924565  3.454033630 13.767276251    -0.001330590  0.000358949  0.072625391

 POSITION                                       TOTAL-FORCE (eV/Angst)
 -----------------------------------------------------------------------------------
      2.40427      4.14125     10.02432        -0.000100     -0.000495     -0.001349
      4.90881      8.23741     10.42586        -0.002919     -0.000556     -0.003080
      0.51280      1.36523      3.27669         0.002053     -0.000244      0.000701
      3.25581      5.50496      3.56598         0.002909      0.010723      0.002525
      2.47299      3.62002      8.90634        -0.001260      0.005219      0.010628
      2.33391      4.66666     11.12299         0.005054     -0.002694     -0.008763
      3.58303      1.39857      2.18404         0.000438      0.001647      0.001242
      0.92730      1.48983      4.41619        -0.000238      0.000104     -0.002781
      4.47603      8.01756      9.25878        -0.005057      0.006881     -0.003613
      4.53656      7.55190     11.47054        -0.004569     -0.002141      0.004843
      5.77405      9.17817     10.62592         0.005380      0.010838      0.002260
      2.82322     10.75761     13.37571         0.001759     -0.000378      0.001524
      2.73383      7.17288      7.03340        -0.002184     -0.002226     -0.003118
      2.90695      6.29226     13.73536        -0.000499     -0.000534     -0.001110
      4.00547      6.27524      2.86893        -0.001486      0.002409      0.003180
      3.08780      4.24978      3.30064        -0.004397     -0.012142     -0.001437
      2.71152      6.00021      4.61732        -0.000372     -0.005371     -0.003984
      2.47243      1.92310      6.69984        -0.000455     -0.001861     -0.002145
      3.72216      5.27888      0.34945         0.001772     -0.003379      0.000382
      4.50134      4.76473      6.42520        -0.004090     -0.011358      0.000871
      4.03449      5.18741     12.28340         0.006871     -0.000108      0.004362
      2.73425      5.12631      7.39777         0.001099     -0.002522     -0.001713
      1.99886      3.29190      5.19987         0.000462      0.002333      0.003197
      3.70843      3.37394      1.22848        -0.002134     -0.000086      0.000415
      2.68725      9.26648      8.07367         0.000574      0.000583      0.000886
      2.81284      8.46402     12.79410         0.001485      0.000436     -0.002556
      3.76039      7.46073      0.96967         0.000599      0.001986     -0.000329
      4.46529      7.38333      5.70276        -0.000696      0.002935     -0.001039
 -----------------------------------------------------------------------------------
    total drift:                                0.006800     -0.002910     -0.012650
```

The levels, in eV, are:

```
on the mesh  k = 0.0000 0.3333 0.0000  spin 2  highest filled 4.0688  lowest empty 6.9064
on the mesh  k = 0.0000 0.0000 0.0000  spin 2  highest filled 4.0662  lowest empty 6.7232
```

The gap is 6.7232 − 4.0688 = 2.6544 eV.

Step 5:

```
point 1
DAV:  24    -0.343122846168E+03    0.20509E-06   -0.25677E-06  9120   0.196E-02
   1 F= -.34312285E+03 E0= -.34312285E+03  d E =-.367103E-33  mag=    -0.0000
  in kB     -35.98455  -133.52859   -35.15335   -30.85925    -2.12627     3.69100
  largest force 1599.8 meV/Å
point 2
DAV:  16    -0.343302990755E+03   -0.71672E-07   -0.20674E-06  9048   0.221E-02
   1 F= -.34330299E+03 E0= -.34330299E+03  d E =-.347865E-21  mag=    -0.0000
  in kB      -9.35681   -78.36631    -7.19644   -17.79174    -1.31929     0.24640
  largest force 286.5 meV/Å
point 3
DAV:  17    -0.343322843399E+03   -0.87824E-06   -0.14373E-06  8640   0.209E-02
   1 F= -.34332284E+03 E0= -.34332284E+03  d E =-.900662E-12  mag=    -0.0000
  in kB      -6.75941   -78.99690    -5.62588   -17.04187    -1.36878    -0.16087
  largest force 343.9 meV/Å
point 4
DAV:  13    -0.343336655410E+03    0.20118E-06   -0.77851E-06 11776   0.325E-02
   1 F= -.34333666E+03 E0= -.34333666E+03  d E =-.247720E-12  mag=     0.0000
  in kB     -10.55092   -77.89579   -11.39766   -17.97870    -1.47367     0.89745
  largest force 582.7 meV/Å
point 5
DAV:  16    -0.343334123750E+03    0.16344E-06   -0.54154E-06 11036   0.207E-02
   1 F= -.34333412E+03 E0= -.34333412E+03  d E =-.856387E-15  mag=     0.0000
  in kB     -13.11389   -70.96846    -1.19603   -19.37235     3.15214    -1.03926
  largest force 726.6 meV/Å
point 6
DAV:  16    -0.343344959610E+03    0.19301E-06   -0.71288E-06 12264   0.202E-02
   1 F= -.34334496E+03 E0= -.34334496E+03  d E =-.239510E-64  mag=     0.0000
  in kB     -10.13839   -73.84537    -6.71980   -17.52968    -0.17653     0.31805
  largest force 152.2 meV/Å
point 7
DAV:  11    -0.343348664205E+03    0.66808E-06   -0.22969E-06  9368   0.253E-02
   1 F= -.34334866E+03 E0= -.34334866E+03  d E =-.232399E-61  mag=     0.0000
  in kB      -9.86009   -71.81795    -5.57089   -17.03691     0.23045     0.04344
  largest force 58.0 meV/Å
point 8
DAV:  12    -0.343353987601E+03    0.11337E-05   -0.18956E-06  9192   0.216E-02
   1 F= -.34335399E+03 E0= -.34335399E+03  d E =-.341700E-61  mag=     0.0000
  in kB      -9.77912   -69.49043    -4.61213   -16.66422     0.43547    -0.22393
  largest force 57.6 meV/Å
point 9
DAV:  11    -0.343362343676E+03   -0.91905E-06   -0.13521E-05 12560   0.366E-02
   1 F= -.34336234E+03 E0= -.34336234E+03  d E =-.190653E-61  mag=    -0.0000
  in kB      -9.73386   -66.31924    -4.04286   -15.78086     0.18047    -0.39265
  largest force 83.6 meV/Å
point 10
DAV:  15    -0.343377277621E+03   -0.88877E-06   -0.11515E-06  8640   0.217E-02
   1 F= -.34337728E+03 E0= -.34337728E+03  d E =-.714844E-61  mag=    -0.0000
  in kB      -9.80211   -62.47410    -4.79671   -14.32280    -0.75381    -0.23123
  largest force 102.7 meV/Å
point 11
DAV:  15    -0.343405562260E+03   -0.55573E-06   -0.25068E-06  9448   0.297E-02
   1 F= -.34340556E+03 E0= -.34340556E+03  d E =-.476531E-59  mag=    -0.0000
  in kB     -10.09249   -56.47964    -6.95699   -12.00617    -2.77822     0.29084
  largest force 350.1 meV/Å
point 12
DAV:  14    -0.343430820887E+03    0.52100E-06   -0.94982E-06 12280   0.296E-02
   1 F= -.34343082E+03 E0= -.34343082E+03  d E =-.505849E-56  mag=    -0.0000
  in kB      -9.59056   -52.59751    -4.05611   -10.79826    -4.19253    -2.05957
  largest force 640.8 meV/Å
point 13
DAV:  15    -0.343467848913E+03   -0.12524E-05   -0.39287E-06  9912   0.307E-02
   1 F= -.34346785E+03 E0= -.34346785E+03  d E =-.246978E-42  mag=     0.0000
  in kB     -11.50931   -45.41676   -20.01775    -8.34569    -8.13255     3.27296
  largest force 905.8 meV/Å
point 14
DAV:  14    -0.343466676786E+03    0.40906E-06   -0.11124E-05 12280   0.318E-02
   1 F= -.34346668E+03 E0= -.34346668E+03  d E =-.955731E-19  mag=    -0.0000
  in kB      -6.34824   -35.78060     5.81801    -8.85622     1.48249    -4.23169
  largest force 1594.4 meV/Å
point 15
DAV:  15    -0.343537012168E+03   -0.11062E-06   -0.33440E-06  9424   0.289E-02
   1 F= -.34353701E+03 E0= -.34353701E+03  d E =-.231900E-14  mag=    -0.0000
  in kB      -9.48883   -44.41202    -6.58404    -8.96766    -2.90487     0.26473
  largest force 267.7 meV/Å
point 16
DAV:  13    -0.343570576160E+03    0.16866E-06   -0.10753E-06  8712   0.209E-02
   1 F= -.34357058E+03 E0= -.34357058E+03  d E =-.672365E-18  mag=    -0.0000
  in kB      -8.13400   -42.42160    -3.88679   -10.08822    -1.46721    -1.90299
  largest force 347.0 meV/Å
point 17
DAV:  12    -0.343605811114E+03   -0.10030E-05   -0.11466E-05 13456   0.301E-02
   1 F= -.34360581E+03 E0= -.34360581E+03  d E =-.598198E-18  mag=     0.0000
  in kB      -7.02216   -40.13612    -0.91728   -10.86178    -0.03861    -2.61733
  largest force 613.5 meV/Å
point 18
DAV:  16    -0.343627475730E+03    0.22696E-06   -0.17041E-06  8968   0.226E-02
   1 F= -.34362748E+03 E0= -.34362748E+03  d E =-.653020E-21  mag=    -0.0000
  in kB      -5.48033   -33.88919    -2.18062   -11.22800     1.67981    -3.20656
  largest force 1579.5 meV/Å
```

The last point's cell, positions and forces are:

```
  volume of cell :      370.09
      direct lattice vectors                 reciprocal lattice vectors
     3.533008633  0.303993757  0.024545962     0.290695237 -0.088881200 -0.000385055
     2.342562465  7.663475823 -0.434170732    -0.011217786  0.132456292 -0.025802689
     0.867630729  2.777540476 13.881104225    -0.000864904  0.004300113  0.071234007

 POSITION                                       TOTAL-FORCE (eV/Angst)
 -----------------------------------------------------------------------------------
      2.68350      3.81889     10.00572        -0.669716      0.112613      1.426067
      5.20242      7.91995     10.18027        -0.002652     -0.005911      0.046659
      3.67343      1.76227      3.32812        -0.055814     -0.012880     -0.210698
      3.70641      5.66729      3.11565        -0.017281      0.090767      0.073488
      3.15361      3.59708      8.90864         0.425293     -0.205191     -1.036849
      2.25710      3.99087     11.14769         0.243752      0.067323     -0.343435
      3.55689      1.59325      2.11367         0.076972      0.058594      0.326953
      3.76860      1.92353      4.54867         0.207090     -0.058267     -0.290728
      4.73618      7.71483      9.00967        -0.028998      0.006012     -0.047234
      4.88361      7.19908     11.19420         0.022602     -0.006475     -0.000272
      6.05555      8.87500     10.35371         0.009202      0.003952     -0.036848
      6.63347     10.47318     13.14903         0.015029      0.040248      0.004003
      3.05166      6.83578      6.77377         0.025627     -0.069427      0.057277
      3.25123      5.83093     13.58661         0.018662     -0.032623      0.039256
      4.40766      6.63274      2.59550        -0.069295     -0.006102      0.008312
      3.60638      4.51275      2.63323        -0.012190      0.010310      0.045197
      3.14349      5.94731      4.25370         0.027158      0.010824     -0.085096
      4.58891      9.10244      6.54349         0.056914      0.101344     -0.169192
      4.03308      5.50930     -0.03397         0.002686     -0.039401      0.012824
      1.48627      4.49207      6.18609        -0.030518      0.039439      0.141740
      4.02215      4.43068     12.28509        -0.008965     -0.044376      0.021150
      3.23937      4.85495      7.26191         0.005750      0.013524     -0.059091
      2.00317      2.75927      5.40192        -0.351201     -0.013735      0.128622
      4.08859      3.55459      0.85856         0.045967      0.027144     -0.067665
      2.86061      8.74649      7.87233         0.048343     -0.018006      0.046864
      3.14142      7.90400     12.56874         0.000714      0.039729     -0.030210
      4.04775      7.60444      0.60465        -0.010548      0.034187      0.025261
      4.83932      7.04543      5.45855         0.025413     -0.143617     -0.026357
 -----------------------------------------------------------------------------------
    total drift:                               -0.001900     -0.011427     -0.000934
```

The levels, in eV, are:

```
on the mesh  k = 0.0000 0.3333 0.5000  spin 1  highest filled 3.5706  lowest empty 6.8228
on the mesh  k = 0.0000 0.0000 0.0000  spin 2  highest filled 3.5227  lowest empty 6.3004
```

The gap is 6.3004 − 3.5706 = 2.7298 eV.

The table follows the longest of each kind of bond that the unstrained crystal has, which are the contacts within 1.2 times an atom's nearest distance and under 1 Å longer than the sum of the covalent radii, or else under 1.1 times that sum, counting only a cation's distances to anions. Together, the steps are:

| strain (%) | stress (GPa) | energy (meV/atom) | volume (Å³/atom) | space group | gap on the mesh (eV) | cell's moment (μB) | largest atom's moment (μB) | longest C–N (Å) | longest C–O (Å) | longest Mn–N (Å) | longest Mn–O (Å) | longest Y–N (Å) | longest Y–O (Å) |
| --- | --- | --- | --- | --- | --- | --- | --- | --- | --- | --- | --- | --- | --- |
| 0.00 | -0.032 | 0.00 | 12.157 | P1 | 2.853 | 0.00 | 4.01 | 1.236 | 1.320 | 2.177 | 2.382 | 2.690 | 2.712 |
| 3.00 | 2.692 | 3.16 | 12.292 | P1 | 2.816 | 0.00 | 4.04 | 1.237 | 1.319 | 2.210 | 2.352 | 2.736 | 2.648 |
| 6.09 | 4.954 | 12.09 | 12.417 | P1 | 2.784 | 0.00 | 4.07 | 1.237 | 1.317 | 2.243 | 2.407 | 2.786 | 2.659 |
| 9.28 | 6.738 | 25.70 | 12.565 | P1 | 2.778 | 0.00 | 4.09 | 1.237 | 1.312 | 2.248 | 2.632 | 2.838 | 2.830 |
| 12.55 | 7.780 | 42.91 | 12.762 | P1 | 2.654 | 0.00 | 4.07 | 1.236 | 1.304 | 2.238 | 2.860 | 2.898 | 3.081 |
| 15.91 | 3.173 | 50.80 | 13.218 | P1 | 2.730 | 0.00 | 4.01 | 1.235 | 1.302 | 2.388 | 3.575 | 3.692 | 3.453 |

At step 5 the atoms were still moving when the relaxation stopped, with a force of 1580 meV/Å, so that row is no relaxed state. In the relaxed steps the other five stresses stay within 0.016 GPa of the unstrained cell's. The first step's rise in stress over its strain is 90.8 GPa, where the elastic tensor, calculated separately, gives 96.9 for a very small one. The work of a step is the mean of stress times volume at its two ends, times its logarithmic strain, summed over the components. Up to step 4 that comes to 42.4 meV per atom, against a rise in energy of 42.9.

The stress was at its highest in the last relaxed step, and the next step did not settle, so that stress, 7.78 GPa at a strain of 12.6%, is only a lower bound on this path's strength.

### The pull along [1 0 0]

In Cartesian axes the pull is along (1.00, 0.00, 0.00). Each step adds a strain of 3% to the last cell.

Step 1:

```
point 1
DAV:  23    -0.344861753514E+03   -0.37417E-06   -0.81272E-06 12008   0.260E-02
   1 F= -.34486175E+03 E0= -.34486175E+03  d E =-.415906E-44  mag=    -0.0000
  in kB     -63.22609   -34.54855   -31.24256    -6.25719     1.30062     1.36947
  largest force 950.8 meV/Å
point 2
DAV:  15    -0.344969113366E+03   -0.79643E-07   -0.21409E-06  8872   0.288E-02
   1 F= -.34496911E+03 E0= -.34496911E+03  d E =-.619450E-14  mag=    -0.0000
  in kB     -29.94957    -6.27880    -6.31697     0.37882     0.01075    -0.18169
  largest force 64.6 meV/Å
point 3
DAV:  13    -0.344970057782E+03    0.13813E-05   -0.33295E-06  9872   0.258E-02
   1 F= -.34497006E+03 E0= -.34497006E+03  d E =-.162426E-12  mag=    -0.0000
  in kB     -29.89307    -4.83104    -5.44017     0.25853     0.02486     0.01339
  largest force 56.5 meV/Å
point 4
DAV:  12    -0.344971023964E+03    0.35630E-07   -0.18405E-06  9096   0.215E-02
   1 F= -.34497102E+03 E0= -.34497102E+03  d E =-.114562E-19  mag=    -0.0000
  in kB     -30.47854    -5.87614    -5.86779    -0.02219    -0.12387    -0.05852
  largest force 31.9 meV/Å
point 5
DAV:  10    -0.344971252399E+03   -0.91513E-06   -0.13416E-05 15232   0.330E-02
   1 F= -.34497125E+03 E0= -.34497125E+03  d E =-.469497E-15  mag=     0.0000
  in kB     -30.42744    -6.24949    -6.05471    -0.14369    -0.17412    -0.19799
  largest force 17.9 meV/Å
point 6
DAV:  10    -0.344971420832E+03    0.11938E-05   -0.27156E-06  9392   0.294E-02
   1 F= -.34497142E+03 E0= -.34497142E+03  d E =-.208918E-11  mag=    -0.0000
  in kB     -30.24546    -5.87821    -5.91647     0.03954    -0.11437    -0.08272
  largest force 11.8 meV/Å
point 7
DAV:  10    -0.344971402683E+03    0.12861E-06   -0.18293E-06  8900   0.192E-02
   1 F= -.34497140E+03 E0= -.34497140E+03  d E =-.496167E-63  mag=    -0.0000
  in kB     -30.27433    -5.83473    -5.78532     0.01032    -0.14714    -0.10353
  largest force 12.7 meV/Å
point 8
DAV:   9    -0.344971435550E+03   -0.74877E-06   -0.30046E-06  9544   0.260E-02
   1 F= -.34497144E+03 E0= -.34497144E+03  d E =-.183312E-54  mag=    -0.0000
  in kB     -30.34210    -5.98063    -5.97923     0.00014    -0.13248    -0.11177
  largest force 8.5 meV/Å
point 9
DAV:   8    -0.344971379875E+03    0.50960E-06   -0.19165E-06  9096   0.285E-02
   1 F= -.34497138E+03 E0= -.34497138E+03  d E =-.258825E-49  mag=    -0.0000
  in kB     -30.43026    -6.06186    -5.94959    -0.11092    -0.20776    -0.21608
  largest force 14.1 meV/Å
```

The last point's cell, positions and forces are:

```
  volume of cell :      344.25
      direct lattice vectors                 reciprocal lattice vectors
     3.674897209  0.001865314  0.001910262     0.272149897 -0.073287906  0.007227637
     1.780022605  6.610060127  0.000621973    -0.000059550  0.151303713 -0.033183718
     0.460739254  3.108728639 14.173660166    -0.000036677  0.000003238  0.070553888

 POSITION                                       TOTAL-FORCE (eV/Angst)
 -----------------------------------------------------------------------------------
      2.27050      3.56321     10.40552         0.001555     -0.001253      0.002094
      4.76055      7.05598     10.63050         0.000788      0.001569     -0.001882
      0.40063      1.25525      3.42793        -0.000794     -0.000875      0.000483
      2.88788      4.75219      3.48901        -0.001970     -0.004019     -0.000139
      2.29606      3.09640      9.26366        -0.000299      0.001766      0.006764
      2.24496      4.00213     11.53733         0.008066     -0.001711     -0.004762
      3.89109      1.15859      2.22248        -0.001685     -0.002269     -0.013376
      0.58187      1.32462      4.63253         0.001838     -0.001041      0.008597
      4.32003      6.73076      9.49529         0.002168      0.002369      0.004385
      4.28618      6.57893     11.76526         0.003009      0.003930     -0.000477
      2.05382      7.89635     10.74897        -0.005536     -0.004587      0.000486
      0.67444      3.04603     13.84675        -0.000925     -0.002114     -0.000013
      2.37339      6.34698      7.09991         0.001117      0.001232      0.000565
      2.61686      5.45334     14.12134         0.002377      0.000639      0.004115
      3.73395      5.63684      3.11596        -0.002489     -0.001756     -0.000206
      2.51127      3.76800      2.77851         0.003414      0.002615      0.000329
      2.42583      4.84647      4.71931        -0.000671      0.000256      0.001643
      2.37697      1.73608      6.90192        -0.000311      0.001330      0.000276
      3.87458      4.65242      0.14811        -0.000119     -0.001076     -0.004903
      4.27367      4.11963      6.81377         0.000275     -0.002690     -0.001213
      4.05763      4.57036     12.54424        -0.012887     -0.004470     -0.003487
      2.44905      4.48928      7.77497        -0.001213      0.006418      0.000075
      1.64287      2.98552      5.47316         0.011324      0.007697      0.000124
      3.77582      2.97898      1.20422        -0.010787     -0.006007     -0.004511
      2.29536      8.22812      8.26506         0.000343     -0.002977     -0.001200
      2.48264      7.55118     13.10097         0.001827      0.000608      0.003545
      3.82580      6.73972      0.91720         0.002780      0.005609      0.000704
      4.20410      6.34464      5.81552        -0.001194      0.000809      0.001986
 -----------------------------------------------------------------------------------
    total drift:                                0.005269     -0.007200     -0.006737
```

The levels, in eV, are:

```
on the mesh  k = -0.3333 0.3333 0.5000  spin 2  highest filled 4.5107  lowest empty 8.0420
on the mesh  k = 0.0000 0.0000 0.0000  spin 1  highest filled 4.1099  lowest empty 7.3213
```

The gap is 7.3213 − 4.5107 = 2.8106 eV.

Step 2:

```
point 1
DAV:  23    -0.344635636183E+03    0.28359E-06   -0.87125E-06 11976   0.253E-02
   1 F= -.34463564E+03 E0= -.34463564E+03  d E =-.703058E-17  mag=    -0.0000
  in kB     -84.12208   -34.81428   -30.59729    -7.14011     1.43614     1.21972
  largest force 984.0 meV/Å
point 2
DAV:  15    -0.344741689125E+03   -0.13091E-05   -0.42267E-06  9600   0.348E-02
   1 F= -.34474169E+03 E0= -.34474169E+03  d E =-.220810E-12  mag=    -0.0000
  in kB     -52.01161    -5.97900    -6.14300    -0.26188     0.26586    -0.05428
  largest force 70.8 meV/Å
point 3
DAV:  12    -0.344743109049E+03   -0.43556E-06   -0.21937E-06  9552   0.249E-02
   1 F= -.34474311E+03 E0= -.34474311E+03  d E =-.113700E-49  mag=    -0.0000
  in kB     -52.71314    -5.52292    -5.60353     0.35961    -0.18426    -0.11817
  largest force 25.2 meV/Å
point 4
DAV:  12    -0.344743727859E+03    0.29140E-07   -0.10171E-06  8532   0.203E-02
   1 F= -.34474373E+03 E0= -.34474373E+03  d E =-.202048E-43  mag=     0.0000
  in kB     -53.05861    -6.24464    -5.81814    -0.12012    -0.14394    -0.03085
  largest force 21.6 meV/Å
point 5
DAV:  10    -0.344743792288E+03   -0.12314E-05   -0.35755E-06  9936   0.261E-02
   1 F= -.34474379E+03 E0= -.34474379E+03  d E =-.343501E-42  mag=     0.0000
  in kB     -52.59913    -6.00972    -5.97580    -0.05429    -0.17539    -0.05505
  largest force 12.1 meV/Å
point 6
DAV:   9    -0.344743940549E+03   -0.14161E-06   -0.23618E-06  9504   0.233E-02
   1 F= -.34474394E+03 E0= -.34474394E+03  d E =-.263537E-41  mag=     0.0000
  in kB     -52.53909    -5.76853    -5.82051     0.07550    -0.13041    -0.03774
  largest force 10.0 meV/Å
point 7
DAV:   9    -0.344743982492E+03    0.12167E-05   -0.18911E-06  8952   0.233E-02
   1 F= -.34474398E+03 E0= -.34474398E+03  d E =-.135140E-40  mag=     0.0000
  in kB     -52.63598    -5.94486    -5.91717     0.02567    -0.15206    -0.03587
  largest force 11.3 meV/Å
point 8
DAV:  10    -0.344743898273E+03   -0.93786E-06   -0.12352E-06  8636   0.219E-02
   1 F= -.34474390E+03 E0= -.34474390E+03  d E =-.101480E-39  mag=     0.0000
  in kB     -52.64072    -5.92063    -5.90982     0.01812    -0.11424    -0.01882
  largest force 12.4 meV/Å
point 9
DAV:   9    -0.344743889528E+03    0.12481E-05   -0.94650E-07  8032   0.193E-02
   1 F= -.34474389E+03 E0= -.34474389E+03  d E =-.235320E-39  mag=     0.0000
  in kB     -52.66884    -5.97491    -5.93620    -0.01867    -0.16709    -0.04425
  largest force 10.3 meV/Å
```

The last point's cell, positions and forces are:

```
  volume of cell :      347.84
      direct lattice vectors                 reciprocal lattice vectors
     3.785188645  0.003458045  0.008005679     0.264240375 -0.074462509  0.007223391
     1.836247623  6.519814825  0.037518327    -0.000068087  0.153594297 -0.034152627
     0.498669682  3.138910727 14.115600178    -0.000149683 -0.000366012  0.070930283

 POSITION                                       TOTAL-FORCE (eV/Angst)
 -----------------------------------------------------------------------------------
      2.34881      3.54586     10.39966         0.003266      0.001642     -0.000526
      4.94878      6.98786     10.59768         0.002319      0.003345      0.001095
      0.41809      1.26131      3.41263        -0.000584      0.000342      0.000123
      3.00012      4.71971      3.52374        -0.000773     -0.000307     -0.000075
      2.36413      3.09366      9.25298         0.000603      0.000159      0.004084
      2.33068      3.96858     11.54007         0.004649     -0.003658     -0.000904
      4.01661      1.13996      2.21568        -0.000154     -0.000274     -0.003132
      0.60100      1.34945      4.61579        -0.000362      0.000505      0.002293
      4.50862      6.65971      9.46648        -0.001861     -0.000383     -0.001212
      4.45499      6.54747     11.73700         0.000935      0.001118      0.002484
      2.15965      7.80200     10.70205        -0.000956      0.001057      0.000747
      2.55805      9.59052     13.85569        -0.000436     -0.000998      0.001655
      2.45005      6.32346      7.08695        -0.000354     -0.000162      0.000163
      2.76211      5.44473     14.07021         0.000950     -0.000835      0.000895
      3.88127      5.58284      3.17731        -0.001507     -0.001622      0.000325
      2.59808      3.76593      2.78664         0.001154      0.002159      0.000400
      2.52657      4.80819      4.74894        -0.000543     -0.001105      0.000561
      2.44537      1.78017      6.87103        -0.000397      0.000714      0.000178
      3.99875      4.58861      0.13028         0.000124      0.000046     -0.001538
      4.41168      4.09857      6.85171        -0.001278      0.000327     -0.000514
      4.18258      4.55489     12.48915        -0.010213      0.001000     -0.001016
      2.52614      4.46100      7.74573         0.006488     -0.002915     -0.003734
      1.64281      2.99597      5.44464         0.005067     -0.001110     -0.001976
      3.83441      2.95373      1.21812        -0.004665     -0.000870     -0.001521
      2.36064      8.19642      8.24676        -0.001191     -0.000169     -0.000115
      2.58646      7.51246     13.06022        -0.000388     -0.000781      0.001361
      3.94444      6.65538      0.93919         0.000271      0.002912     -0.001211
      4.33231      6.31021      5.84767        -0.000162     -0.000135      0.001109
 -----------------------------------------------------------------------------------
    total drift:                               -0.002783      0.002217     -0.009352
```

The levels, in eV, are:

```
on the mesh  k = -0.3333 0.3333 0.5000  spin 2  highest filled 4.4068  lowest empty 7.9461
on the mesh  k = 0.0000 0.0000 0.0000  spin 1  highest filled 3.9739  lowest empty 7.1946
```

The gap is 7.1946 − 4.4068 = 2.7878 eV.

Step 3:

```
point 1
DAV:  23    -0.344271125447E+03   -0.38046E-06   -0.10271E-05 12600   0.220E-02
   1 F= -.34427113E+03 E0= -.34427113E+03  d E =-.180543E-14  mag=    -0.0000
  in kB    -102.64102   -34.63129   -29.71642    -7.84898     1.60052     1.32165
  largest force 997.7 meV/Å
point 2
DAV:  14    -0.344374573967E+03    0.37145E-06   -0.82574E-06 12048   0.348E-02
   1 F= -.34437457E+03 E0= -.34437457E+03  d E =-.117794E-13  mag=    -0.0000
  in kB     -73.05031    -6.01913    -6.12716    -0.07615     0.00579     0.01242
  largest force 62.9 meV/Å
point 3
DAV:  11    -0.344376000992E+03   -0.13836E-05   -0.11048E-05 13320   0.333E-02
   1 F= -.34437600E+03 E0= -.34437600E+03  d E =-.177785E-59  mag=    -0.0000
  in kB     -72.77915    -5.78944    -5.73141     0.16138    -0.14986    -0.01514
  largest force 23.0 meV/Å
point 4
DAV:  11    -0.344376374946E+03    0.12791E-05   -0.26380E-06  9760   0.222E-02
   1 F= -.34437637E+03 E0= -.34437637E+03  d E =-.104282E-45  mag=    -0.0000
  in kB     -72.99820    -6.12832    -6.13516    -0.11812    -0.30478     0.03312
  largest force 50.7 meV/Å
point 5
DAV:  11    -0.344376371307E+03   -0.75463E-06   -0.10685E-06  8640   0.184E-02
   1 F= -.34437637E+03 E0= -.34437637E+03  d E =-.566626E-33  mag=    -0.0000
  in kB     -72.81778    -5.92267    -5.90721     0.01721    -0.21250     0.01430
  largest force 15.7 meV/Å
point 6
DAV:   8    -0.344376416001E+03    0.94360E-06   -0.71218E-06 12792   0.346E-02
   1 F= -.34437642E+03 E0= -.34437642E+03  d E =-.255709E-27  mag=    -0.0000
  in kB     -72.74306    -5.72807    -5.79206     0.10260    -0.13334     0.04129
  largest force 11.8 meV/Å
point 7
DAV:  10    -0.344376512863E+03   -0.70631E-07   -0.15978E-06  8784   0.210E-02
   1 F= -.34437651E+03 E0= -.34437651E+03  d E =-.288318E-24  mag=    -0.0000
  in kB     -72.80061    -5.85248    -5.90643     0.05404    -0.17223     0.04701
  largest force 11.1 meV/Å
point 8
DAV:  10    -0.344376469383E+03   -0.91918E-06   -0.18651E-06  8992   0.210E-02
   1 F= -.34437647E+03 E0= -.34437647E+03  d E =-.812696E-23  mag=    -0.0000
  in kB     -72.76992    -5.78991    -5.77281     0.06459    -0.14552     0.05525
  largest force 12.0 meV/Å
point 9
DAV:  10    -0.344376467657E+03   -0.35767E-06   -0.13639E-06  8720   0.218E-02
   1 F= -.34437647E+03 E0= -.34437647E+03  d E =-.994171E-22  mag=    -0.0000
  in kB     -72.98748    -6.14723    -5.86762    -0.07367    -0.25924     0.02077
  largest force 46.6 meV/Å
point 10
DAV:   7    -0.344376505669E+03   -0.50792E-06   -0.11367E-05 14868   0.338E-02
   1 F= -.34437651E+03 E0= -.34437651E+03  d E =-.282634E-21  mag=    -0.0000
  in kB     -72.96281    -6.03303    -5.87619    -0.01859    -0.21105    -0.01510
  largest force 15.8 meV/Å
```

The last point's cell, positions and forces are:

```
  volume of cell :      351.40
      direct lattice vectors                 reciprocal lattice vectors
     3.898760450  0.002304607  0.010260859     0.256516843 -0.075525227  0.007439487
     1.889454031  6.424017548  0.067020912    -0.000000125  0.156030984 -0.034997215
     0.520914698  3.154683203 14.064783800    -0.000187139 -0.000688413  0.071260904

 POSITION                                       TOTAL-FORCE (eV/Angst)
 -----------------------------------------------------------------------------------
      2.42440      3.51035     10.39941        -0.000379     -0.000970     -0.002016
      5.12919      6.89720     10.56077        -0.000957      0.002152     -0.002560
      0.42452      1.27238      3.40116        -0.001855      0.001656      0.002010
      3.10433      4.68671      3.54708        -0.000304     -0.001096     -0.004162
      2.42536      3.07820      9.24552         0.001272      0.000483      0.005713
      2.41719      3.90951     11.55022        -0.000675     -0.002679     -0.001013
      4.15088      1.12475      2.20693         0.000422     -0.001670     -0.014300
      0.59194      1.37902      4.60506         0.002700      0.004434      0.012805
      4.69189      6.56563      9.43213         0.002082      0.002880      0.001813
      4.61715      6.48955     11.70137         0.003036      0.000431      0.001443
      2.25021      7.69205     10.65712        -0.004144     -0.003927      0.000316
      2.64747      9.50274     13.86605         0.000581     -0.001235      0.001022
      2.51019      6.28202      7.07151        -0.000489      0.003817     -0.001208
      2.89597      5.41867     14.01814         0.000369     -0.001721      0.000026
      4.02130      5.53151      3.24132        -0.005191     -0.004490     -0.003281
      2.67713      3.78056      2.76569         0.009662      0.007107      0.010362
      2.62046      4.75224      4.76764        -0.002895     -0.000379     -0.005292
      2.49968      1.81391      6.84681         0.000015      0.000779     -0.000548
      4.12904      4.52011      0.10168         0.002206     -0.000974     -0.000156
      4.53395      4.06452      6.87957         0.000866      0.001050      0.000441
      4.30735      4.51992     12.44316        -0.004407     -0.001442      0.000801
      2.58663      4.41746      7.71964        -0.000220      0.000902     -0.000348
      1.64308      2.99907      5.42241        -0.003201     -0.006793     -0.003946
      3.90574      2.92760      1.22555         0.001887      0.000674     -0.000822
      2.40882      8.14587      8.22991        -0.000191     -0.000910     -0.000187
      2.67687      7.45708     13.01785        -0.000684      0.002189      0.001603
      4.06401      6.56005      0.95525        -0.001448      0.000932     -0.000010
      4.44193      6.25955      5.87624         0.001943     -0.001201      0.001491
 -----------------------------------------------------------------------------------
    total drift:                                0.007702     -0.007597      0.010558
```

The levels, in eV, are:

```
on the mesh  k = 0.5000 0.3333 0.0000  spin 2  highest filled 4.2797  lowest empty 7.8278
on the mesh  k = 0.0000 0.0000 0.0000  spin 1  highest filled 3.8279  lowest empty 7.0628
```

The gap is 7.0628 − 4.2797 = 2.7831 eV.

Step 4:

```
point 1
DAV:  23    -0.343776938761E+03   -0.46905E-06   -0.12003E-05 13184   0.235E-02
   1 F= -.34377694E+03 E0= -.34377694E+03  d E =-.141523E-11  mag=     0.0000
  in kB    -119.16130   -34.35619   -28.58997    -8.56359     1.56734     1.33940
  largest force 1013.6 meV/Å
point 2
DAV:  14    -0.343877982456E+03   -0.38757E-06   -0.10681E-05 13128   0.326E-02
   1 F= -.34387798E+03 E0= -.34387798E+03  d E =-.311845E-39  mag=     0.0000
  in kB     -90.15000    -6.20570    -6.29924    -0.19537    -0.58563    -0.23910
  largest force 127.3 meV/Å
point 3
DAV:  15    -0.343877767749E+03    0.42499E-06   -0.52142E-06 12112   0.177E-02
   1 F= -.34387777E+03 E0= -.34387777E+03  d E =-.227520E-25  mag=    -0.0000
  in kB     -89.92827    -4.50514    -5.34614     0.87099     0.22820     0.17999
  largest force 139.0 meV/Å
point 4
DAV:  15    -0.343880156289E+03    0.43306E-06   -0.24336E-06 10416   0.174E-02
   1 F= -.34388016E+03 E0= -.34388016E+03  d E =-.206047E-22  mag=    -0.0000
  in kB     -90.80116    -6.07749    -5.33388    -0.01212    -0.06195     0.14736
  largest force 26.2 meV/Å
point 5
DAV:  12    -0.343880358364E+03   -0.54779E-06   -0.27667E-06  9520   0.210E-02
   1 F= -.34388036E+03 E0= -.34388036E+03  d E =-.566932E-21  mag=    -0.0000
  in kB     -90.51754    -5.74710    -5.93156     0.12429    -0.12052     0.13980
  largest force 19.1 meV/Å
point 6
DAV:  11    -0.343880454625E+03    0.51540E-06   -0.11520E-06  8632   0.215E-02
   1 F= -.34388045E+03 E0= -.34388045E+03  d E =-.184454E-20  mag=    -0.0000
  in kB     -90.46334    -5.73735    -5.70154     0.07793    -0.17164     0.09899
  largest force 6.1 meV/Å
```

The last point's cell, positions and forces are:

```
  volume of cell :      355.17
      direct lattice vectors                 reciprocal lattice vectors
     4.015723294  0.000906309  0.010504244     0.249017927 -0.076547100  0.007833467
     1.943871354  6.333718416  0.098163715     0.000058260  0.158424298 -0.035941403
     0.536370744  3.178913972 14.013043905    -0.000187073 -0.001052409  0.071607986

 POSITION                                       TOTAL-FORCE (eV/Angst)
 -----------------------------------------------------------------------------------
      2.49447      3.48993     10.39558         0.000970     -0.001020      0.001061
      5.30257      6.82217     10.52634         0.000542     -0.000600      0.000407
      0.44017      1.27829      3.38972        -0.000098      0.000654      0.000650
      3.22078      4.65692      3.56967         0.000278     -0.002034     -0.002772
      2.47964      3.07394      9.23618        -0.001643     -0.001231     -0.002445
      2.50044      3.86949     11.55447         0.002758      0.000890      0.001679
      0.27425      1.10361      2.18719         0.000925      0.000180     -0.001729
      0.60093      1.40400      4.59281        -0.002767     -0.000728      0.001581
      4.86962      6.49304      9.39772        -0.001082     -0.000831     -0.000237
      4.77415      6.43953     11.66449         0.000046     -0.000364     -0.000406
      2.32757      7.59981     10.62186         0.001097     -0.001082     -0.000105
      2.72564      9.42514     13.87153         0.000427     -0.000900     -0.000427
      2.56939      6.24746      7.06393        -0.002102      0.000525     -0.000835
      3.01536      5.40179     13.97278         0.000901      0.000065      0.000228
      4.16972      5.48374      3.30322         0.000717     -0.001008     -0.000212
      2.77524      3.79906      2.74537         0.002849      0.003074      0.004487
      2.72476      4.69892      4.78280         0.000875     -0.000824     -0.002134
      2.55446      1.86147      6.82001        -0.001739      0.000504     -0.000127
      4.25732      4.45244      0.07831        -0.000085     -0.000419      0.000880
      4.65466      4.04147      6.88920        -0.002157      0.000761      0.000082
      4.41877      4.49778     12.40103         0.004382     -0.000562      0.002336
      2.63961      4.36909      7.67718        -0.003648      0.002105      0.001061
      1.64327      3.01093      5.39084        -0.002821      0.002671     -0.000647
      3.98706      2.89600      1.23092        -0.000704      0.000296     -0.000041
      2.45708      8.10031      8.22200        -0.000554     -0.000421      0.000024
      2.75254      7.41302     12.97992         0.001040      0.001962     -0.001281
      4.17875      6.46178      0.97433         0.000078     -0.002363     -0.000163
      4.54228      6.22067      5.90917         0.001516      0.000702     -0.000916
 -----------------------------------------------------------------------------------
    total drift:                                0.000826     -0.001278     -0.010365
```

The levels, in eV, are:

```
on the mesh  k = 0.5000 0.3333 0.0000  spin 2  highest filled 4.1597  lowest empty 7.6958
on the mesh  k = 0.0000 0.0000 0.0000  spin 1  highest filled 3.6538  lowest empty 6.9282
```

The gap is 6.9282 − 4.1597 = 2.7685 eV.

Step 5:

```
point 1
DAV:  23    -0.343169684040E+03   -0.49315E-06   -0.11658E-05 12744   0.265E-02
   1 F= -.34316968E+03 E0= -.34316968E+03  d E =-.225144E-13  mag=     0.0000
  in kB    -132.96401   -33.70487   -27.60893    -9.08565     1.64513     1.30184
  largest force 1015.9 meV/Å
point 2
DAV:  14    -0.343267971332E+03    0.86236E-06   -0.12122E-05 13960   0.350E-02
   1 F= -.34326797E+03 E0= -.34326797E+03  d E =-.381865E-25  mag=     0.0000
  in kB    -102.98997    -4.73674    -7.48030     0.32989    -0.84483    -0.14874
  largest force 124.4 meV/Å
point 3
DAV:  15    -0.343269086339E+03    0.25317E-06   -0.32356E-06 10656   0.188E-02
   1 F= -.34326909E+03 E0= -.34326909E+03  d E =-.263738E-18  mag=     0.0000
  in kB    -103.46312    -4.40799    -3.51617     0.65489     0.45708    -0.11285
  largest force 79.3 meV/Å
point 4
DAV:  15    -0.343272581908E+03   -0.35148E-06   -0.26228E-06 10168   0.144E-02
   1 F= -.34327258E+03 E0= -.34327258E+03  d E =-.281422E-15  mag=     0.0000
  in kB    -104.07548    -5.99408    -5.11106     0.09188     0.04884     0.07459
  largest force 36.8 meV/Å
point 5
DAV:  13    -0.343273109087E+03    0.62254E-06   -0.11757E-06  8824   0.195E-02
   1 F= -.34327311E+03 E0= -.34327311E+03  d E =-.396874E-18  mag=     0.0000
  in kB    -103.57343    -5.93910    -6.14623    -0.07175    -0.30438     0.35302
  largest force 48.3 meV/Å
point 6
DAV:  12    -0.343274769459E+03   -0.10115E-05   -0.12238E-06  8672   0.186E-02
   1 F= -.34327477E+03 E0= -.34327477E+03  d E =-.816540E-19  mag=     0.0000
  in kB    -102.72706    -5.52985    -6.14272     0.13720    -0.28061     0.07962
  largest force 34.5 meV/Å
point 7
DAV:  12    -0.343277072735E+03   -0.88607E-06   -0.10158E-05 11852   0.358E-02
   1 F= -.34327707E+03 E0= -.34327707E+03  d E =-.220723E-24  mag=     0.0000
  in kB    -100.87665    -5.23786    -6.76881     0.13603    -0.28318    -0.04812
  largest force 110.1 meV/Å
point 8
DAV:  12    -0.343280505847E+03   -0.99678E-06   -0.11386E-05 12728   0.424E-02
   1 F= -.34328051E+03 E0= -.34328051E+03  d E =-.902733E-22  mag=    -0.0000
  in kB    -100.06541    -5.74785    -6.46611     0.10013    -0.01989     0.03234
  largest force 83.5 meV/Å
point 9
DAV:  14    -0.343293385104E+03   -0.47808E-06   -0.49345E-06 10704   0.243E-02
   1 F= -.34329339E+03 E0= -.34329339E+03  d E =-.485591E-19  mag=    -0.0000
  in kB     -98.15524    -7.71054    -6.27037    -0.10836     0.50070     0.19188
  largest force 139.1 meV/Å
point 10
DAV:  13    -0.343321970062E+03   -0.39078E-06   -0.92208E-06 12608   0.261E-02
   1 F= -.34332197E+03 E0= -.34332197E+03  d E =-.403611E-11  mag=    -0.0000
  in kB     -94.74777    -8.17094    -6.96190    -0.22460     0.49569     0.01523
  largest force 225.7 meV/Å
point 11
DAV:  15    -0.343366348489E+03    0.64501E-08   -0.12036E-06  8716   0.176E-02
   1 F= -.34336635E+03 E0= -.34336635E+03  d E =-.148781E-14  mag=     0.0000
  in kB     -90.45991    -8.66789    -6.86412    -0.61119     0.83068    -0.19722
  largest force 260.7 meV/Å
point 12
DAV:  16    -0.343410433911E+03   -0.59055E-06   -0.76522E-07  8640   0.157E-02
   1 F= -.34341043E+03 E0= -.34341043E+03  d E =-.182385E-65  mag=    -0.0000
  in kB     -85.05850    -6.86472    -7.26063    -0.68891     0.75438    -0.94344
  largest force 232.7 meV/Å
point 13
DAV:  17    -0.343288856374E+03   -0.13496E-05   -0.29911E-06  9728   0.245E-02
   1 F= -.34328886E+03 E0= -.34328886E+03  d E =-.408172E-67  mag=     0.0000
  in kB     -72.34818     4.18646     3.06011     4.73547    -3.18679     3.64458
  largest force 1342.7 meV/Å
point 14
DAV:  15    -0.343429607855E+03    0.40047E-06   -0.76793E-06 11384   0.361E-02
   1 F= -.34342961E+03 E0= -.34342961E+03  d E =-.130802E-62  mag=    -0.0000
  in kB     -82.67321    -6.10288    -3.55110    -0.32940     1.49663    -0.79730
  largest force 128.3 meV/Å
point 15
DAV:  16    -0.343446457434E+03   -0.11787E-08   -0.61421E-07  8640   0.130E-02
   1 F= -.34344646E+03 E0= -.34344646E+03  d E =-.161743E-61  mag=     0.0000
  in kB     -79.98859    -5.28725    -5.52243    -0.61852     0.53352    -0.02615
  largest force 191.5 meV/Å
point 16
DAV:  16    -0.343438153664E+03    0.48673E-06   -0.77097E-06 12636   0.218E-02
   1 F= -.34343815E+03 E0= -.34343815E+03  d E =-.649596E-11  mag=     0.0000
  in kB     -78.58866    -4.59640    -7.86882    -0.61078    -3.17161    -0.67522
  largest force 454.3 meV/Å
point 17
DAV:  16    -0.343454525319E+03    0.10402E-05   -0.44656E-06 11032   0.237E-02
   1 F= -.34345453E+03 E0= -.34345453E+03  d E =-.411942E-64  mag=     0.0000
  in kB     -78.46021    -5.46244    -5.23105    -0.23610     0.42214     0.04190
  largest force 147.5 meV/Å
point 18
DAV:  14    -0.343462138979E+03    0.75995E-06   -0.17302E-06  9324   0.162E-02
   1 F= -.34346214E+03 E0= -.34346214E+03  d E =-.114729E-68  mag=     0.0000
  in kB     -78.36981    -5.62204    -5.30362    -0.25335    -0.70792    -0.03714
  largest force 79.8 meV/Å
```

The last point's cell, positions and forces are:

```
  volume of cell :      362.73
      direct lattice vectors                 reciprocal lattice vectors
     4.135856521  0.011015916 -0.032051426     0.242079881 -0.077917920  0.010898601
     2.016434522  6.282248238  0.124923243    -0.000714177  0.160145946 -0.037114765
     0.415886513  3.256230742 14.042258657     0.000558900 -0.001602544  0.071568673

 POSITION                                       TOTAL-FORCE (eV/Angst)
 -----------------------------------------------------------------------------------
      2.61124      3.32338     10.47811         0.013778     -0.004092     -0.008870
      5.56582      6.62944     10.50754         0.010973     -0.025383     -0.040258
      0.58218      1.43311      3.38594        -0.006046     -0.002969     -0.015114
      3.29717      4.71618      3.45154         0.000100      0.000730     -0.003228
      2.51853      3.09058      9.26773        -0.002879     -0.033354     -0.007282
      2.69153      3.51942     11.67637         0.047558     -0.047372      0.038120
      4.42091      1.22091      2.18036        -0.002159      0.012823      0.003803
      0.89960      1.59838      4.54740        -0.003905      0.020546      0.009014
      5.11770      6.11027      9.44033         0.035845      0.024326      0.067003
      5.06171      6.36782     11.67845         0.002624     -0.000188     -0.027746
      2.41593      7.45537     10.51702        -0.030781     -0.033896     -0.015875
      0.67120      3.24523     13.87636         0.001727      0.013217     -0.002020
      2.35619      6.24420      6.98581        -0.022894      0.030694     -0.001231
      2.98867      5.53446     13.92012         0.008097     -0.002360     -0.009246
      4.28695      5.51484      3.24223        -0.008001     -0.006049     -0.001308
      2.81270      3.95152      2.56630         0.007586      0.011046     -0.000250
      2.80808      4.72077      4.66501        -0.003365     -0.002268     -0.005205
      2.39923      1.78388      6.89713         0.023093     -0.019624      0.018595
      4.80790      7.74571     14.04292        -0.002563      0.006250      0.001015
      4.64826      4.01773      6.88705        -0.027645      0.003955      0.022836
      4.31215      4.63429     12.49335        -0.032803      0.038784      0.014470
      2.02550      4.71397      8.15751         0.009740      0.004037     -0.005626
      1.83024      3.16300      5.54928         0.001596     -0.007455     -0.011604
      4.06801      2.95650      1.17248        -0.000255      0.019529     -0.004286
      4.36976      1.91756      7.94795        -0.027835     -0.002969     -0.000381
      2.65883      7.59198     12.99959        -0.012709      0.024315     -0.011693
      4.29887      6.46765      0.98971         0.001548      0.000928      0.009792
      4.28875      6.16198      5.91406         0.019573     -0.023200     -0.013426
 -----------------------------------------------------------------------------------
    total drift:                               -0.008663      0.006050      0.001484
```

The levels, in eV, are:

```
on the mesh  k = 0.5000 0.0000 0.5000  spin 2  highest filled 3.9806  lowest empty 7.3450
on the mesh  k = 0.0000 0.0000 0.0000  spin 1  highest filled 3.3749  lowest empty 6.6814
```

The gap is 6.6814 − 3.9806 = 2.7008 eV.

The table follows the longest of each kind of bond that the unstrained crystal has, which are the contacts within 1.2 times an atom's nearest distance and under 1 Å longer than the sum of the covalent radii, or else under 1.1 times that sum, counting only a cation's distances to anions. Together, the steps are:

| strain (%) | stress (GPa) | energy (meV/atom) | volume (Å³/atom) | space group | gap on the mesh (eV) | cell's moment (μB) | largest atom's moment (μB) | longest C–N (Å) | longest C–O (Å) | longest Mn–N (Å) | longest Mn–O (Å) | longest Y–N (Å) | longest Y–O (Å) |
| --- | --- | --- | --- | --- | --- | --- | --- | --- | --- | --- | --- | --- | --- |
| 0.00 | -0.025 | 0.00 | 12.157 | P1 | 2.853 | 0.00 | 4.01 | 1.236 | 1.320 | 2.177 | 2.382 | 2.690 | 2.712 |
| 3.00 | 2.417 | 2.80 | 12.295 | P1 | 2.811 | 0.00 | 4.01 | 1.234 | 1.319 | 2.191 | 2.490 | 2.706 | 2.803 |
| 6.09 | 4.648 | 10.92 | 12.423 | P1 | 2.788 | 0.00 | 4.00 | 1.233 | 1.318 | 2.228 | 2.626 | 2.729 | 2.909 |
| 9.27 | 6.684 | 24.04 | 12.550 | P1 | 2.783 | 0.00 | 3.99 | 1.232 | 1.315 | 2.277 | 2.764 | 2.771 | 3.026 |
| 12.55 | 8.440 | 41.76 | 12.684 | P1 | 2.768 | 0.00 | 3.98 | 1.232 | 1.312 | 2.343 | 2.886 | 2.799 | 3.128 |
| 15.92 | 7.243 | 56.70 | 12.955 | P1 | 2.701 | 0.00 | 3.95 | 1.236 | 1.308 | 2.875 | 3.030 | 3.500 | 3.785 |

At step 5 the atoms were still moving when the relaxation stopped, with a force of 80 meV/Å, so that row is no relaxed state. In the relaxed steps the other five stresses stay within 0.023 GPa of the unstrained cell's. The first step's rise in stress over its strain is 81.4 GPa, where the elastic tensor, calculated separately, gives 83.6 for a very small one. The work of a step is the mean of stress times volume at its two ends, times its logarithmic strain, summed over the components. Up to step 4 that comes to 41.7 meV per atom, against a rise in energy of 41.8.

The stress was at its highest in the last relaxed step, and the next step did not settle, so that stress, 8.44 GPa at a strain of 12.6%, is only a lower bound on this path's strength.

### The shear on (0 0 −1) along [1 0 0]

In Cartesian axes the plane's normal is (0.00, -0.01, -1.00), and the side that it faces slides along (1.00, 0.00, 0.00). Each step adds a strain of 4% to the last cell. Step 4, where the stress falls, started without a guess.

Step 1:

```
point 1
DAV:  24    -0.344894740044E+03   -0.10049E-05   -0.48203E-06 10312   0.258E-02
   1 F= -.34489474E+03 E0= -.34489474E+03  d E =-.135672E-17  mag=    -0.0000
  in kB      -6.52298    -6.38903    -3.63931    -0.24014     6.97409    36.58994
  largest force 1008.7 meV/Å
point 2
DAV:  16    -0.344990326616E+03   -0.26326E-06   -0.21227E-06  9360   0.196E-02
   1 F= -.34499033E+03 E0= -.34499033E+03  d E =-.347209E-54  mag=    -0.0000
  in kB      -4.47315    -4.86397   -12.16804    -0.00267    -1.63908    11.33356
  largest force 593.4 meV/Å
point 3
DAV:  13    -0.344991219027E+03    0.11144E-05   -0.13471E-05 14152   0.306E-02
   1 F= -.34499122E+03 E0= -.34499122E+03  d E =-.428006E-38  mag=    -0.0000
  in kB      -5.09282    -5.97646    -0.35742     0.33817    -1.47852    10.05311
  largest force 375.9 meV/Å
point 4
DAV:  13    -0.345003246311E+03   -0.95584E-06   -0.57111E-06 11048   0.251E-02
   1 F= -.34500325E+03 E0= -.34500325E+03  d E =-.977392E-27  mag=     0.0000
  in kB      -6.57520    -6.41050    -5.28130     0.37862     0.24607    12.22587
  largest force 77.7 meV/Å
point 5
DAV:  13    -0.345001528032E+03   -0.95675E-07   -0.14844E-06  8944   0.207E-02
   1 F= -.34500153E+03 E0= -.34500153E+03  d E =-.753712E-21  mag=    -0.0000
  in kB      -6.20421    -6.06685    -8.22692    -0.46369    -0.36946    11.49398
  largest force 179.6 meV/Å
point 6
DAV:  12    -0.345004264846E+03    0.34420E-06   -0.30122E-06 10024   0.212E-02
   1 F= -.34500426E+03 E0= -.34500426E+03  d E =-.642410E-24  mag=    -0.0000
  in kB      -5.54186    -5.75366    -6.23197     0.09498    -0.07263    11.06776
  largest force 45.4 meV/Å
point 7
DAV:  11    -0.345004341324E+03   -0.12437E-05   -0.28432E-06  9784   0.233E-02
   1 F= -.34500434E+03 E0= -.34500434E+03  d E =-.984455E-21  mag=    -0.0000
  in kB      -5.79364    -5.96465    -6.68238    -0.10099    -0.33589    10.64602
  largest force 62.0 meV/Å
point 8
DAV:   9    -0.345004551282E+03    0.12720E-05   -0.62904E-06 11264   0.404E-02
   1 F= -.34500455E+03 E0= -.34500455E+03  d E =-.133757E-20  mag=    -0.0000
  in kB      -6.05245    -6.08144    -6.12844    -0.02302    -0.22364    10.90987
  largest force 19.1 meV/Å
point 9
DAV:  11    -0.345004612407E+03   -0.22069E-06   -0.73364E-07  8640   0.149E-02
   1 F= -.34500461E+03 E0= -.34500461E+03  d E =-.173586E-19  mag=    -0.0000
  in kB      -6.00355    -5.97177    -6.12756     0.10748    -0.04254    10.90258
  largest force 14.7 meV/Å
```

The last point's cell, positions and forces are:

```
  volume of cell :      339.18
      direct lattice vectors                 reciprocal lattice vectors
     3.551630741 -0.013383068 -0.010661849     0.281349122 -0.070927083  0.018515871
     1.692348896  6.692134661 -0.080324905     0.000467209  0.148935152 -0.031313164
    -0.182041007  2.991066601 14.223727489     0.000213533  0.000787908  0.070142105

 POSITION                                       TOTAL-FORCE (eV/Angst)
 -----------------------------------------------------------------------------------
      1.75742      3.51237     10.40246        -0.000420      0.000310      0.000660
      4.07300      7.03344     10.61936        -0.001288      0.000385     -0.000796
      0.22543      1.24632      3.45164         0.000676      0.000154     -0.005754
      2.52412      4.74981      3.37744         0.000539     -0.001624      0.004986
      1.85669      3.03796      9.26396         0.001005     -0.002530     -0.005659
      1.66702      3.95916     11.52350        -0.005356     -0.000474      0.005243
      0.20785      1.21318      2.22713         0.000473     -0.000834      0.013550
      0.24592      1.26746      4.67195         0.000971      0.002267     -0.009994
      3.65422      6.70812      9.46942         0.001807     -0.000660      0.001173
      3.59151      6.52717     11.73801         0.001076      0.000166     -0.000534
      1.46277      7.90698     10.76860         0.000694      0.001066      0.000923
      0.06865      2.94361     13.86796        -0.000799      0.000308      0.000265
      1.93820      6.27975      7.06227         0.002034      0.000528     -0.002122
      1.89915      5.37654     14.13024        -0.006391     -0.002166     -0.005027
      3.35076      5.67149      3.05407         0.005106      0.006308      0.001935
      2.20204      3.78357      2.61014        -0.005850     -0.005721     -0.012151
      2.03464      4.78384      4.59848         0.001187     -0.000043      0.005864
      1.97112      1.60178      6.95232         0.000374      0.000569      0.000090
      3.78735      4.72394      0.14553         0.001481     -0.000122     -0.000364
      3.77285      4.05195      6.71654         0.001255      0.002035      0.001627
      3.44267      4.51750     12.60873        -0.006884     -0.001416     -0.000830
      2.02635      4.45106      7.79662         0.004272     -0.001773      0.000242
      1.41590      2.92052      5.52925         0.000426      0.001227      0.001183
      3.77939      3.04926      1.22312         0.002957      0.002450      0.004263
      1.85419      8.16182      8.25910         0.001572     -0.000361     -0.000038
      1.82575      7.50164     13.11269        -0.000974      0.001498      0.001099
      3.69850      6.83514      0.84552         0.001106     -0.000775      0.000105
      3.71655      6.29536      5.72867        -0.001048     -0.000769      0.000060
 -----------------------------------------------------------------------------------
    total drift:                               -0.009271     -0.001169      0.003556
```

The levels, in eV, are:

```
on the mesh  k = 0.5000 0.3333 0.5000  spin 2  highest filled 4.5899  lowest empty 8.1977
on the mesh  k = 0.0000 0.0000 0.0000  spin 1  highest filled 4.3166  lowest empty 7.4598
```

The gap is 7.4598 − 4.5899 = 2.8699 eV.

Step 2:

```
point 1
DAV:  24    -0.344836222097E+03   -0.55629E-06   -0.34652E-06  9776   0.225E-02
   1 F= -.34483622E+03 E0= -.34483622E+03  d E =-.457149E-11  mag=     0.0000
  in kB      -7.35567    -5.15607    -5.89688     0.35720    -0.26255    21.55604
  largest force 102.0 meV/Å
point 2
DAV:  16    -0.344852194409E+03    0.64293E-06   -0.63348E-06 12156   0.212E-02
   1 F= -.34485219E+03 E0= -.34485219E+03  d E =-.241953E-35  mag=    -0.0000
  in kB      -6.98561    -5.73397   -10.99950    -0.87279    -0.30571    25.76669
  largest force 388.7 meV/Å
point 3
DAV:  12    -0.344857183609E+03    0.13592E-05   -0.51224E-06 11168   0.290E-02
   1 F= -.34485718E+03 E0= -.34485718E+03  d E =-.114137E-27  mag=    -0.0000
  in kB      -5.60631    -6.45446    -6.22316    -0.14375    -0.55311    23.59289
  largest force 67.3 meV/Å
point 4
DAV:  13    -0.344857807959E+03   -0.52754E-06   -0.17728E-06  9024   0.190E-02
   1 F= -.34485781E+03 E0= -.34485781E+03  d E =-.116917E-22  mag=     0.0000
  in kB      -5.99363    -5.45230    -5.62720     0.39795     0.09805    23.71456
  largest force 98.4 meV/Å
point 5
DAV:  12    -0.344858721569E+03   -0.50190E-06   -0.12145E-06  8636   0.175E-02
   1 F= -.34485872E+03 E0= -.34485872E+03  d E =-.184178E-22  mag=    -0.0000
  in kB      -5.96431    -6.08691    -6.47562     0.18017    -0.27959    23.99673
  largest force 35.2 meV/Å
point 6
DAV:  10    -0.344858975850E+03    0.17117E-06   -0.28913E-06  9736   0.225E-02
   1 F= -.34485898E+03 E0= -.34485898E+03  d E =-.116625E-20  mag=    -0.0000
  in kB      -5.85176    -6.01225    -6.29397     0.13736    -0.18429    23.90931
  largest force 16.8 meV/Å
point 7
DAV:  10    -0.344859196103E+03    0.67048E-07   -0.22382E-06  9216   0.212E-02
   1 F= -.34485920E+03 E0= -.34485920E+03  d E =-.530714E-18  mag=    -0.0000
  in kB      -5.84702    -5.97917    -6.06085     0.13859    -0.15352    23.77174
  largest force 17.6 meV/Å
point 8
DAV:  10    -0.344859566405E+03   -0.13291E-06   -0.46560E-06 10664   0.220E-02
   1 F= -.34485957E+03 E0= -.34485957E+03  d E =-.155015E-15  mag=    -0.0000
  in kB      -5.80916    -5.99563    -5.82940     0.19341    -0.13424    23.57817
  largest force 24.0 meV/Å
point 9
DAV:  11    -0.344860256071E+03    0.10287E-05   -0.66937E-06 10892   0.257E-02
   1 F= -.34486026E+03 E0= -.34486026E+03  d E =-.468689E-15  mag=    -0.0000
  in kB      -5.63285    -5.92797    -5.96357     0.28545    -0.24286    23.28742
  largest force 24.8 meV/Å
point 10
DAV:  10    -0.344860506499E+03   -0.29908E-06   -0.46298E-06 10824   0.237E-02
   1 F= -.34486051E+03 E0= -.34486051E+03  d E =-.611197E-15  mag=    -0.0000
  in kB      -5.83610    -5.99999    -6.07026     0.17650    -0.18870    23.21376
  largest force 16.6 meV/Å
```

The last point's cell, positions and forces are:

```
  volume of cell :      338.67
      direct lattice vectors                 reciprocal lattice vectors
     3.541406723 -0.022805015 -0.010545594     0.282011753 -0.069880178  0.029579867
     1.671054457  6.701700665 -0.099424539     0.000864558  0.148542007 -0.030889829
    -0.757021697  2.958931351 14.207625130     0.000215373  0.000987624  0.070190529

 POSITION                                       TOTAL-FORCE (eV/Angst)
 -----------------------------------------------------------------------------------
      1.38853      3.49845     10.38420        -0.000031     -0.001932     -0.002129
      3.59257      7.00694     10.59413        -0.000210     -0.001096      0.001741
      0.06270      1.24413      3.44736         0.001328     -0.000542      0.001315
      2.34159      4.72895      3.35135        -0.000586      0.000642      0.002201
      1.51543      3.02471      9.24658        -0.002387      0.000553      0.003458
      1.27657      3.94407     11.50285         0.005962      0.003133     -0.000303
      0.17303      1.22622      2.22697         0.002784      0.001866     -0.003928
     -0.03838      1.25574      4.66397         0.000377     -0.003782      0.003700
      3.20003      6.68067      9.43296        -0.000201     -0.000521     -0.000254
      3.07730      6.50296     11.69953         0.001669      0.002333     -0.000417
      0.99381      7.88278     10.75995         0.000547      0.000109     -0.000393
     -0.50905      2.91236     13.84674         0.000354     -0.000262     -0.001140
      1.61746      6.25799      7.02578         0.000923     -0.000315     -0.000652
      1.20124      5.34393     14.10412         0.002620     -0.000440      0.000403
      3.16026      5.67192      3.07355        -0.002801     -0.004176      0.005146
      2.08350      3.76748      2.55020         0.002009      0.000659     -0.000770
      1.79570      4.73438      4.54578         0.003153     -0.002624     -0.003927
      1.65980      1.56627      6.95265         0.000500      0.000498     -0.002875
      3.77209      4.73236      0.15391         0.000292     -0.000612      0.001359
      3.46111      4.02387      6.68383         0.000042      0.001750      0.000378
      3.07619      4.49767     12.60292        -0.015281     -0.004284     -0.004868
      1.72643      4.44030      7.78530        -0.001130     -0.000635      0.002473
      1.16705      2.90691      5.53503         0.000188      0.000228     -0.000672
      3.81270      3.06696      1.25134         0.000408      0.001398      0.002724
      1.51163      8.13720      8.23879         0.001084      0.000405     -0.000665
      1.25899      7.47000     13.10196        -0.000969      0.006480     -0.001495
      3.66013      6.85588      0.82110         0.001172     -0.000302     -0.002005
      3.40111      6.27834      5.69352        -0.001814      0.001471      0.001595
 -----------------------------------------------------------------------------------
    total drift:                               -0.000238      0.004453      0.003109
```

The levels, in eV, are:

```
on the mesh  k = 0.5000 0.3333 0.5000  spin 2  highest filled 4.5844  lowest empty 8.2133
on the mesh  k = 0.0000 0.0000 0.0000  spin 1  highest filled 4.3218  lowest empty 7.4812
```

The gap is 7.4812 − 4.5844 = 2.8968 eV.

Step 3:

```
point 1
DAV:  22    -0.344505826511E+03   -0.14880E-06   -0.13866E-05 11296   0.439E-02
   1 F= -.34450583E+03 E0= -.34450583E+03  d E =-.439450E-86  mag=     0.0000
  in kB      -5.87907    -4.51919   -13.54149    -0.34003     4.91897    61.00369
  largest force 909.2 meV/Å
point 2
DAV:  16    -0.344602396454E+03    0.31445E-06   -0.49695E-06 10848   0.262E-02
   1 F= -.34460240E+03 E0= -.34460240E+03  d E =-.117257E-39  mag=    -0.0000
  in kB      -3.41741    -6.19366    -8.31142     0.00450    -1.28187    36.27085
  largest force 309.6 meV/Å
point 3
DAV:  15    -0.344604690504E+03    0.12022E-05   -0.27524E-06  9448   0.261E-02
   1 F= -.34460469E+03 E0= -.34460469E+03  d E =-.155843E-30  mag=     0.0000
  in kB      -5.40655    -5.72863    -3.38661     0.73865    -0.15048    35.32279
  largest force 206.8 meV/Å
point 4
DAV:  12    -0.344607834326E+03   -0.11180E-05   -0.12131E-05 14144   0.316E-02
   1 F= -.34460783E+03 E0= -.34460783E+03  d E =-.958807E-17  mag=     0.0000
  in kB      -6.63214    -5.58962    -5.40357     0.35426     0.04140    36.73426
  largest force 69.3 meV/Å
point 5
DAV:  12    -0.344607977520E+03   -0.80946E-06   -0.39576E-06 10912   0.277E-02
   1 F= -.34460798E+03 E0= -.34460798E+03  d E =-.664604E-11  mag=    -0.0000
  in kB      -5.54389    -6.44495    -7.79585     0.04128    -0.34195    36.97212
  largest force 110.0 meV/Å
point 6
DAV:  11    -0.344608808487E+03    0.11886E-05   -0.38564E-06 10376   0.229E-02
   1 F= -.34460881E+03 E0= -.34460881E+03  d E =-.122249E-82  mag=     0.0000
  in kB      -5.71450    -5.88733    -6.22843     0.20699    -0.17207    36.39507
  largest force 16.9 meV/Å
point 7
DAV:  10    -0.344608560984E+03   -0.60238E-07   -0.92779E-06 12664   0.259E-02
   1 F= -.34460856E+03 E0= -.34460856E+03  d E =-.150935E-82  mag=     0.0000
  in kB      -5.91851    -5.92000    -5.56520     0.27288    -0.18142    36.38822
  largest force 55.3 meV/Å
point 8
DAV:  10    -0.344608992241E+03   -0.11601E-05   -0.74766E-06 12400   0.267E-02
   1 F= -.34460899E+03 E0= -.34460899E+03  d E =-.233851E-19  mag=    -0.0000
  in kB      -6.01271    -6.06034    -6.34771     0.21174    -0.22365    36.47317
  largest force 12.9 meV/Å
point 9
DAV:  10    -0.344608822252E+03   -0.26806E-06   -0.27748E-06  9524   0.207E-02
   1 F= -.34460882E+03 E0= -.34460882E+03  d E =-.408610E-19  mag=    -0.0000
  in kB      -6.01265    -6.01678    -6.20924     0.20333    -0.28330    36.52798
  largest force 29.9 meV/Å
point 10
DAV:   9    -0.344608989800E+03   -0.79516E-06   -0.13750E-06  8800   0.226E-02
   1 F= -.34460899E+03 E0= -.34460899E+03  d E =-.203682E-18  mag=    -0.0000
  in kB      -5.85611    -6.03533    -6.23342     0.18767    -0.19046    36.46561
  largest force 4.7 meV/Å
```

The last point's cell, positions and forces are:

```
  volume of cell :      339.19
      direct lattice vectors                 reciprocal lattice vectors
     3.542276010 -0.027194879 -0.010495353     0.281893398 -0.069274579  0.040792679
     1.665283858  6.712686495 -0.108205502     0.001046994  0.148217344 -0.030681372
    -1.329870378  2.948084378 14.196394839     0.000216383  0.001078504  0.070236722

 POSITION                                       TOTAL-FORCE (eV/Angst)
 -----------------------------------------------------------------------------------
      0.99475      3.49966     10.36143         0.000060     -0.000381     -0.000051
      3.13779      6.99730     10.58409        -0.000737     -0.000887     -0.000132
     -0.07769      1.24373      3.44064        -0.000379      0.000840      0.000493
      2.20011      4.70593      3.34983         0.000858      0.000394     -0.000070
      1.18917      3.03196      9.23100        -0.000013     -0.000497     -0.000680
      0.82064      3.94043     11.47429        -0.000015     -0.000065      0.000585
      0.15090      1.23399      2.23555         0.000084      0.000849     -0.001513
     -0.29356      1.24792      4.64272        -0.001115      0.000416      0.001121
      2.77300      6.67008      9.41208        -0.000195      0.000156     -0.000065
      2.59091      6.49130     11.67407        -0.000135     -0.000178      0.000440
      0.53391      7.87616     10.76995         0.000288      0.000069      0.000369
     -1.07961      2.90802     13.83148        -0.000431      0.000078      0.000183
      1.31805      6.26702      6.99498         0.000081     -0.000432     -0.000241
      0.58555      5.33606     14.09786        -0.000426      0.000039      0.000227
      2.99932      5.67656      3.11809         0.000016      0.000538     -0.000908
      2.01699      3.74687      2.52519        -0.000260      0.000378     -0.000101
      1.59392      4.68484      4.51296        -0.000167     -0.000572      0.000304
      1.36085      1.56059      6.94504         0.001055     -0.000346     -0.000304
      3.78094      4.74822      0.17004        -0.000634      0.000227      0.000406
      3.17986      4.02378      6.68068        -0.000779     -0.000595     -0.000232
      2.63060      4.47688     12.56958        -0.000244     -0.000158      0.000022
      1.44552      4.45862      7.78137         0.000445     -0.001284     -0.000433
      0.89513      2.91524      5.53479         0.004665      0.000356      0.000461
      3.80059      3.07030      1.26037        -0.001859      0.000738     -0.000083
      1.19191      8.14588      8.21605        -0.000244      0.000069      0.000152
      0.70413      7.46628     13.10836         0.000003      0.000018      0.000088
      3.64844      6.88196      0.81016        -0.000136     -0.000006     -0.000319
      3.10951      6.28790      5.66921         0.000213      0.000237      0.000280
 -----------------------------------------------------------------------------------
    total drift:                                0.001821      0.001857     -0.001197
```

The levels, in eV, are:

```
on the mesh  k = 0.5000 0.3333 0.5000  spin 2  highest filled 4.5656  lowest empty 8.2031
on the mesh  k = 0.0000 0.0000 0.0000  spin 1  highest filled 4.3811  lowest empty 7.4917
```

The gap is 7.4917 − 4.5656 = 2.9261 eV.

Step 4:

```
point 1
DAV:  22    -0.344133665102E+03   -0.31773E-06   -0.13963E-05 11616   0.399E-02
   1 F= -.34413367E+03 E0= -.34413367E+03  d E =-.155229E-13  mag=     0.0000
  in kB      -5.98032    -3.82907   -17.50771    -0.03786     3.64599    76.13368
  largest force 981.7 meV/Å
point 2
DAV:  16    -0.344249260903E+03    0.74892E-06   -0.10911E-05 14444   0.244E-02
   1 F= -.34424926E+03 E0= -.34424926E+03  d E =-.210268E-20  mag=    -0.0000
  in kB      -3.40573    -6.12301    -6.91599     0.16064    -1.26530    46.11745
  largest force 188.9 meV/Å
point 3
DAV:  14    -0.344250111352E+03    0.11602E-05   -0.58171E-06 10936   0.304E-02
   1 F= -.34425011E+03 E0= -.34425011E+03  d E =-.869619E-12  mag=     0.0000
  in kB      -5.28363    -6.16558    -4.18505     0.71058    -0.33528    45.33066
  largest force 170.9 meV/Å
point 4
DAV:  13    -0.344255742221E+03   -0.34391E-06   -0.24222E-06  9592   0.218E-02
   1 F= -.34425574E+03 E0= -.34425574E+03  d E =-.216314E-18  mag=    -0.0000
  in kB      -6.20401    -5.83264    -6.58757     0.42808    -0.35091    46.48668
  largest force 52.9 meV/Å
point 5
DAV:  12    -0.344256772423E+03    0.98796E-06   -0.14735E-06  8952   0.221E-02
   1 F= -.34425677E+03 E0= -.34425677E+03  d E =-.146454E-14  mag=    -0.0000
  in kB      -5.63670    -6.06299    -6.81626     0.23573    -0.57959    45.95189
  largest force 88.8 meV/Å
point 6
DAV:  12    -0.344258840421E+03    0.30591E-06   -0.92189E-06 12728   0.300E-02
   1 F= -.34425884E+03 E0= -.34425884E+03  d E =-.100620E-12  mag=     0.0000
  in kB      -5.23545    -6.14504    -7.12364     0.09669    -0.67614    44.47340
  largest force 115.1 meV/Å
point 7
DAV:  16    -0.344266413029E+03    0.46871E-06   -0.66368E-06 12704   0.228E-02
   1 F= -.34426641E+03 E0= -.34426641E+03  d E =-.219804E-13  mag=    -0.0000
  in kB      -4.64747    -6.63495    -9.15478    -0.06762    -1.42328    40.12937
  largest force 293.5 meV/Å
point 8
DAV:  16    -0.344273643297E+03   -0.11815E-06   -0.84243E-06 13856   0.235E-02
   1 F= -.34427364E+03 E0= -.34427364E+03  d E =-.602741E-12  mag=    -0.0000
  in kB      -4.55325    -7.26670   -11.38317    -0.12807    -1.61251    34.73273
  largest force 383.3 meV/Å
point 9
DAV:  17    -0.344268352781E+03   -0.14138E-06   -0.11067E-06  8752   0.137E-02
   1 F= -.34426835E+03 E0= -.34426835E+03  d E =-.316738E-13  mag=    -0.0000
  in kB      -5.42770    -7.79114    -3.52142    -0.82415     1.41746    27.32268
  largest force 849.1 meV/Å
point 10
DAV:  15    -0.344284266667E+03    0.56064E-06   -0.35723E-06 10136   0.273E-02
   1 F= -.34428427E+03 E0= -.34428427E+03  d E =-.242836E-70  mag=    -0.0000
  in kB      -6.15090    -6.70381    -7.78942     0.38217    -0.65505    33.85156
  largest force 191.0 meV/Å
point 11
DAV:  13    -0.344291622817E+03   -0.91493E-06   -0.69843E-06 11792   0.241E-02
   1 F= -.34429162E+03 E0= -.34429162E+03  d E =-.102395E-10  mag=    -0.0000
  in kB      -5.82612    -6.68099    -6.62136     0.07392    -0.24040    31.59804
  largest force 52.1 meV/Å
point 12
DAV:  17    -0.344299123434E+03    0.21318E-06   -0.15963E-06  8776   0.181E-02
   1 F= -.34429912E+03 E0= -.34429912E+03  d E =-.203975E-68  mag=     0.0000
  in kB      -6.26280    -6.67776    -8.68468    -0.20037    -0.47439    29.88204
  largest force 109.3 meV/Å
point 13
DAV:  17    -0.344300007256E+03    0.12722E-06   -0.75710E-06 12288   0.224E-02
   1 F= -.34430001E+03 E0= -.34430001E+03  d E =-.616818E-66  mag=    -0.0000
  in kB      -5.91072    -4.88484    -4.18896    -0.81232     0.60821    25.38610
  largest force 325.6 meV/Å
point 14
DAV:  15    -0.344302081204E+03    0.59475E-06   -0.80514E-06 13776   0.205E-02
   1 F= -.34430208E+03 E0= -.34430208E+03  d E =-.325869E-62  mag=     0.0000
  in kB      -6.14392    -5.84910    -5.73998    -0.22698    -0.17381    28.90210
  largest force 40.2 meV/Å
point 15
DAV:  13    -0.344303751977E+03   -0.97640E-07   -0.12496E-05 15904   0.392E-02
   1 F= -.34430375E+03 E0= -.34430375E+03  d E =-.735735E-58  mag=     0.0000
  in kB      -6.05416    -5.90082    -7.18396     0.07305    -0.11871    27.59827
  largest force 93.6 meV/Å
point 16
DAV:  11    -0.344304116707E+03    0.89202E-06   -0.18793E-06  8896   0.197E-02
   1 F= -.34430412E+03 E0= -.34430412E+03  d E =-.503280E-59  mag=     0.0000
  in kB      -5.86522    -5.93451    -5.95644    -0.20634     0.01427    27.56762
  largest force 62.3 meV/Å
point 17
DAV:  12    -0.344304217311E+03    0.86195E-07   -0.10290E-06  8864   0.168E-02
   1 F= -.34430422E+03 E0= -.34430422E+03  d E =-.316428E-59  mag=     0.0000
  in kB      -5.97895    -6.01092    -6.40809    -0.27068    -0.09988    27.72080
  largest force 25.3 meV/Å
point 18
DAV:  10    -0.344304189817E+03   -0.31791E-06   -0.11574E-06  8640   0.224E-02
   1 F= -.34430419E+03 E0= -.34430419E+03  d E =-.209106E-58  mag=     0.0000
  in kB      -5.93428    -5.93635    -5.96185    -0.10975    -0.06892    27.45668
  largest force 16.9 meV/Å
```

The last point's cell, positions and forces are:

```
  volume of cell :      341.76
      direct lattice vectors                 reciprocal lattice vectors
     3.573301045 -0.004986531 -0.010196089     0.279897720 -0.070480441  0.050045518
     1.723546527  6.660160622 -0.259877163     0.000130820  0.149057138 -0.027051413
    -1.897800026  2.589904975 14.261567784     0.000202492  0.002665760  0.069661361

 POSITION                                       TOTAL-FORCE (eV/Angst)
 -----------------------------------------------------------------------------------
      0.74661      3.25008     10.33036         0.004129     -0.000710     -0.007010
      2.33772      6.60126     10.60647        -0.002244      0.001211     -0.002977
     -0.14555      1.19415      3.43067         0.000429      0.001478     -0.002160
      2.17287      4.60637      3.27479         0.002100      0.002223      0.003513
      1.26957      2.95916      9.24119        -0.008986      0.001934      0.011031
      0.25887      3.51261     11.40448         0.001210     -0.004354     -0.006884
      0.01766      1.12981      2.21533        -0.002876     -0.000995     -0.012697
     -0.29720      1.24748      4.64069         0.003244      0.002777      0.016385
      1.90095      6.36901      9.42810        -0.002882      0.004501     -0.005845
      1.84233      5.97427     11.66950        -0.004292     -0.005795      0.006982
      3.25119      7.44535     10.83401         0.001528      0.006526      0.002862
     -0.06714      9.10737     13.60962        -0.002785     -0.002065      0.002802
      1.34135      6.19955      6.80332         0.002344      0.003230     -0.002264
     -0.14977      4.83914     14.12483        -0.001332     -0.000844      0.000178
      3.00018      5.55226      3.04865         0.006713      0.003123      0.001770
      1.92759      3.67357      2.44597        -0.007515     -0.004188     -0.010653
      1.60274      4.59255      4.46626         0.004245      0.004092      0.006841
      1.37089      1.50137      6.90561         0.008907      0.000279     -0.003776
      3.67715      4.62408      0.07044        -0.000875     -0.000858     -0.001390
      3.20453      3.90214      6.80170         0.003857      0.000757      0.000533
      2.11026      3.95631     12.53636        -0.000213     -0.001975      0.000201
      1.48621      4.54664      7.90786        -0.004154     -0.003879      0.000367
      0.93028      2.91108      5.55150         0.011408      0.000266     -0.004561
      3.72104      2.97553      1.19519        -0.005025     -0.000770     -0.001361
     -0.43235      1.51624      8.17038        -0.006540     -0.003240      0.008392
      0.00894      6.92588     13.07850        -0.000682     -0.000294     -0.000457
      3.58948      6.76521      0.62601         0.000238     -0.001796     -0.000288
      3.14684      6.19025      5.52206         0.000049     -0.000635      0.000467
 -----------------------------------------------------------------------------------
    total drift:                               -0.008454     -0.002034      0.004587
```

The levels, in eV, are:

```
on the mesh  k = 0.5000 0.3333 0.5000  spin 2  highest filled 4.5891  lowest empty 8.1305
on the mesh  k = 0.0000 0.0000 0.0000  spin 1  highest filled 4.2724  lowest empty 7.4213
```

The gap is 7.4213 − 4.5891 = 2.8322 eV.

The table follows the longest of each kind of bond that the unstrained crystal has, which are the contacts within 1.2 times an atom's nearest distance and under 1 Å longer than the sum of the covalent radii, or else under 1.1 times that sum, counting only a cation's distances to anions. Together, the steps are:

| strain (%) | stress (GPa) | energy (meV/atom) | volume (Å³/atom) | space group | gap on the mesh (eV) | cell's moment (μB) | largest atom's moment (μB) | longest C–N (Å) | longest C–O (Å) | longest Mn–N (Å) | longest Mn–O (Å) | longest Y–N (Å) | longest Y–O (Å) |
| --- | --- | --- | --- | --- | --- | --- | --- | --- | --- | --- | --- | --- | --- |
| 0.00 | -0.014 | 0.00 | 12.157 | P1 | 2.853 | 0.00 | 4.01 | 1.236 | 1.320 | 2.177 | 2.382 | 2.690 | 2.712 |
| 3.98 | 1.090 | 1.61 | 12.113 | P1 | 2.870 | 0.00 | 4.01 | 1.237 | 1.319 | 2.199 | 2.378 | 2.688 | 2.669 |
| 7.96 | 2.321 | 6.76 | 12.095 | P1 | 2.897 | 0.00 | 4.02 | 1.239 | 1.320 | 2.222 | 2.547 | 2.687 | 2.747 |
| 11.96 | 3.647 | 15.74 | 12.114 | P1 | 2.926 | 0.00 | 4.03 | 1.239 | 1.320 | 2.234 | 2.694 | 2.697 | 2.851 |
| 16.10 | 2.746 | 26.63 | 12.206 | P1 | 2.832 | 0.00 | 4.04 | 1.243 | 1.330 | 2.259 | 2.900 | 2.773 | 3.790 |

In the relaxed steps the other five stresses stay within 0.028 GPa of the unstrained cell's. The first step's rise in stress over its strain is 27.7 GPa, where the elastic tensor, calculated separately, gives 26.6 for a very small one. The work of a step is the mean of stress times volume at its two ends, times its logarithmic strain, summed over the components. Up to step 3 that comes to 15.8 meV per atom, against a rise in energy of 15.7.

The highest stress is 3.65 GPa, at step 3, so the peak lies at a strain between 8.0 and 16.1%. The curve doesn't bend steadily downwards before it, so the steps set no upper limit, and the strength is at least that. At step 4 the bond that has stretched most in proportion, which need not be the longest, is Y–O, from 2.54 Å at rest to 3.79. By the last relaxed step a new bond has formed, Mn–O, from 2.75 Å at rest to 2.23, so the structure is rearranging and not only stretching. A contact that was no bond at rest counts as a new one once it comes from beyond 1.25 to within 1.15 times its atom's nearest distance at rest, or from beyond 1.5 to within 1.2, if it is then under 1 Å longer than the sum of the covalent radii.

### All the loads

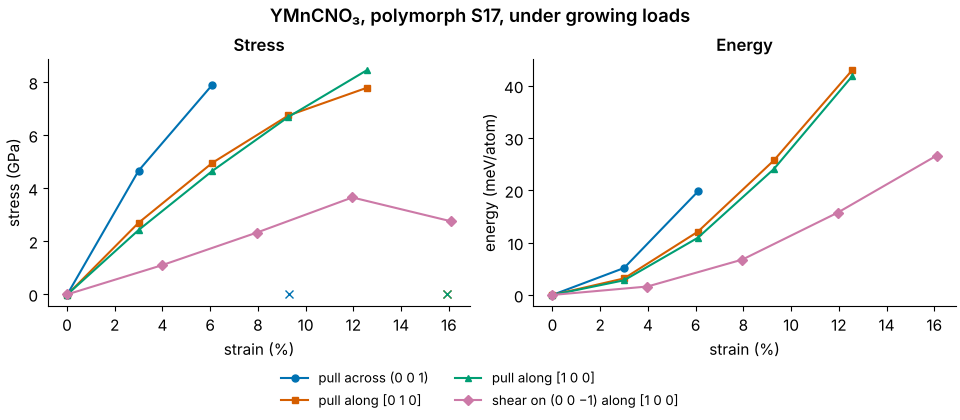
The stress (left) and the energy (right) of polymorph S17 along each load, with the other strains and the atoms relaxed at every step. A curve's peak, which lies near its highest point, is its ideal strength. A curve that ends without a peak gives only a lower bound on its strength. A cross at zero stress marks the strain of a further step, which isn't drawn since its atoms didn't settle.

In the pull across (0 0 1), the atoms were still moving when the last step stopped, with a force of 342 meV/Å. By then one Mn–O contact had come from 2.98 Å at rest to a bond's 2.14, so the structure may have been changing into another. In the pull along [0 1 0], the atoms were still moving when the last step stopped, with a force of 1580 meV/Å. By then the volume had changed by +3.6% in that step and one Mn–N contact had come from 3.09 Å at rest to a bond's 2.13, so the structure may have been changing into another. In the pull along [1 0 0], the atoms were still moving when the last step stopped, with a force of 80 meV/Å. By then one Y–O contact had come from 3.00 Å at rest to a bond's 2.37, so the structure may have been changing into another. These strengths are for a perfect crystal at 0 K, with its symmetry kept, and along these loads alone. The weakest direction may be another, and vibrations and flaws would lower them all. Their ranges come from the steps' size alone, and leave out the k-mesh and the functional's error.

## Vibrations at the zone centre, in DFT: polymorph S17 of YMnCNO3

### The relaxed cell

A calculation with spin can converge on a state that isn't the lowest. With a U, here 3.85 eV on Mn, several fillings of a partly filled shell can each be self-consistent too. So a single point in r²SCAN+rVV10+U came before the relaxation, on a coarse k-mesh and with scf.lower_state_search set to standard. At that setting our DFT code can try other magnetic orders of the same cell and keep a lower one. It doesn't always try any, and no setting proves that a state is the lowest.

That run ended at an energy of -40432.9727 eV, with a net moment of 0.00 μB in its cell. The magnetic atoms kept the relative signs that they started with. The relaxed cell has a net moment of 0.00 μB, with opposed moments (2 Mn up, 2 Mn down). The table has each atom that was given a starting moment or ended either run with at least 0.3 μB. These moments needn't add up to the cell's.

| Atom | Start (μB) | After the single point (μB) | Relaxed (μB) |
|---|---:|---:|---:|
| Mn1 | 4.13 | 4.14 | 4.13 |
| Mn2 | -4.05 | -4.02 | -4.01 |
| Mn3 | 4.13 | 4.11 | 4.10 |
| Mn4 | -4.05 | -4.09 | -4.09 |

Frequencies are curvatures of the energy at its minimum, and a low one moves a lot with a small error in the structure. So the cell and the atoms were relaxed again with the settings that give the forces: r²SCAN+rVV10 with a Hubbard U of 3.85 eV on Mn in our DFT code, with projector-augmented waves up to 500 eV and a mesh of 7×4×2 k-points through Γ. All the runs here are without spin–orbit coupling. Our DFT code's steps follow, between which the energy can also shift slightly as the basis follows the cell. The aim was forces under 0.004 eV/Å and stresses under 0.01 GPa.

| Step | Energy above the lowest (meV/atom) | Largest force component (eV/Å) | Pressure (GPa) |
| --- | --- | --- | --- |
| 1 | 0.088 | 0.1169 | -0.157 |
| 2 | 0.075 | 0.0999 | -0.212 |
| 3 | 0.037 | 0.0632 | 0.083 |
| 4 | 0.009 | 0.0313 | 0.006 |
| 5 | 0.001 | 0.0108 | -0.002 |
| 6 | 0.000 | 0.0044 | 0.002 |
| 7 | 0.000 | 0.0010 | -0.001 |

The volume went from 12.294 to 12.250 Å³ per atom. The total energy at rest is -1444.0349 eV per atom, which compares only with runs of the same build and settings and the same U. The space group is P1 and the point group 1. The gap on this mesh is 3.36 eV. The primitive cell that it returned, averaged over that symmetry, has these vectors, as rows in Å. They fix the Cartesian axes x, y and z of every tensor below:

```
 3.5661  -0.0013  -0.0048
 1.7170   6.7268  -0.0107
 0.3734   2.9784  14.2926
```

| Atom | Fractional coordinates in the primitive cell | Moment (μB) |
| --- | --- | --- |
| C1 | 0.43788 0.19378 0.73255 | 0.01 |
| C2 | 0.85107 0.71696 0.75090 | 0.00 |
| C3 | 0.03967 0.07468 0.24191 | 0.00 |
| C4 | 0.45213 0.60391 0.24347 | 0.00 |
| N1 | 0.47112 0.16012 0.65246 | 0.02 |
| N2 | 0.40681 0.22487 0.81130 | -0.01 |
| N3 | 0.99026 0.10296 0.15704 | 0.01 |
| N4 | 0.08950 0.04381 0.32656 | 0.00 |
| O1 | 0.74498 0.70399 0.67086 | 0.00 |
| O2 | 0.76723 0.60600 0.82948 | 0.01 |
| O3 | 0.05173 0.84219 0.76038 | 0.00 |
| O4 | 0.06073 0.00172 0.97548 | 0.02 |
| O5 | 0.23378 0.72243 0.50151 | -0.02 |
| O6 | 0.40041 0.35895 0.99589 | -0.03 |
| O7 | 0.61150 0.75006 0.21473 | 0.00 |
| O8 | 0.41956 0.47386 0.19578 | -0.01 |
| O9 | 0.33113 0.58085 0.32986 | 0.00 |
| O10 | 0.57444 0.02868 0.48778 | 0.02 |
| O11 | 0.71494 0.69944 0.01255 | -0.02 |
| O12 | 0.90540 0.40179 0.47596 | -0.03 |
| Mn1 | 0.87048 0.27814 0.88706 | 4.13 |
| Mn2 | 0.39243 0.42355 0.55104 | -4.01 |
| Mn3 | 0.29175 0.26784 0.38643 | 4.10 |
| Mn4 | 0.83960 0.41201 0.08629 | -4.09 |
| Y1 | 0.08894 0.96411 0.58441 | 0.00 |
| Y2 | 0.21645 0.70934 0.92476 | 0.00 |
| Y3 | 0.55621 0.98763 0.06514 | 0.00 |
| Y4 | 0.72165 0.76489 0.40929 | 0.00 |

The spins are collinear and not all parallel, with 0.0 μB in the cell: opposed moments (2 Mn up, 2 Mn down); started from the lowest order of the magnetic calculations.

The U is the same as in the magnetic calculations, where it is calculated by linear response. A U belongs to its program's projectors, so this one is our DFT code's alone.

The tensors are averaged over the crystal's symmetry without its spins, which this order may break slightly.

### Displaced cells and force constants

Each atom that symmetry doesn't relate to an earlier one was moved by 0.015 Å, in as many directions as its site's symmetry needs, and in both senses unless symmetry turns one into the other. That takes 168 cells, where there would be 168 without symmetry. Our DFT code returned these energies in eV (at zero smearing) and forces along x, y and z in eV/Å, with the shifts in Å:

```
at rest; energy -40432.976570
C1 -0.00001 -0.00016 0.00033
C2 0.00039 0.00059 0.00010
C3 0.00007 -0.00044 -0.00089
C4 -0.00093 -0.00061 -0.00008
N1 -0.00007 0.00007 -0.00022
N2 -0.00014 0.00003 -0.00038
N3 -0.00003 0.00053 0.00055
N4 -0.00016 0.00008 -0.00001
O1 -0.00008 -0.00018 -0.00029
O2 -0.00037 -0.00022 0.00030
O3 -0.00002 -0.00009 -0.00031
O4 0.00001 -0.00021 -0.00008
O5 0.00007 -0.00023 -0.00045
O6 0.00042 -0.00039 0.00043
O7 0.00025 0.00014 0.00064
O8 0.00045 0.00002 0.00003
O9 0.00050 0.00048 -0.00060
O10 -0.00031 0.00038 -0.00027
O11 -0.00005 -0.00015 -0.00014
O12 0.00020 0.00001 -0.00026
Mn1 -0.00009 0.00023 0.00007
Mn2 -0.00018 0.00000 0.00018
Mn3 0.00005 -0.00029 0.00035
Mn4 -0.00052 0.00040 -0.00025
Y1 0.00030 -0.00028 0.00101
Y2 0.00022 0.00010 0.00000
Y3 -0.00011 0.00004 0.00012
Y4 0.00012 0.00008 0.00014

C1 moved by 0.01500 -0.00001 -0.00002; energy -40432.975078
C1 -0.19887 0.01795 0.04834
C2 0.00024 -0.00150 0.00127
C3 -0.00004 -0.00048 -0.00172
C4 -0.00077 -0.00076 -0.00060
N1 0.09335 -0.00583 -0.01902
N2 0.09779 -0.01121 -0.02896
N3 0.00002 0.00052 0.00120
N4 -0.00011 0.00011 0.00057
O1 0.00006 0.00078 -0.00083
O2 0.00081 0.00018 -0.00018
O3 0.00252 -0.00129 -0.00057
O4 0.00175 0.00001 -0.00024
O5 -0.00045 -0.00030 -0.00013
O6 -0.00021 0.00020 0.00145
O7 0.00019 0.00008 0.00089
O8 0.00046 0.00020 0.00035
O9 0.00047 0.00048 -0.00013
O10 -0.00110 -0.00001 -0.00042
O11 0.00000 -0.00012 -0.00003
O12 0.00203 -0.00034 0.00032
Mn1 0.00158 0.00017 -0.00005
Mn2 -0.00066 0.00066 -0.00074
Mn3 0.00012 -0.00041 -0.00020
Mn4 -0.00047 0.00034 -0.00070
Y1 0.00075 -0.00008 0.00114
Y2 0.00045 0.00007 0.00030
Y3 0.00001 0.00022 -0.00089
Y4 0.00008 0.00028 -0.00039

C1 moved by -0.01500 0.00001 0.00002; energy -40432.975079
C1 0.19880 -0.01730 -0.04568
C2 0.00041 0.00261 -0.00125
C3 0.00019 -0.00039 0.00003
C4 -0.00110 -0.00045 0.00048
N1 -0.09430 0.00934 0.02662
N2 -0.09718 0.00718 0.01805
N3 -0.00009 0.00053 -0.00019
N4 -0.00022 0.00004 -0.00066
O1 -0.00019 -0.00109 0.00037
O2 -0.00154 -0.00064 0.00086
O3 -0.00250 0.00102 0.00005
O4 -0.00174 -0.00035 0.00002
O5 0.00060 -0.00016 -0.00079
O6 0.00108 -0.00100 -0.00063
O7 0.00033 0.00021 0.00035
O8 0.00045 -0.00018 -0.00033
O9 0.00055 0.00047 -0.00112
O10 0.00047 0.00068 -0.00027
O11 -0.00011 -0.00017 -0.00024
O12 -0.00164 0.00039 -0.00087
Mn1 -0.00178 0.00041 0.00042
Mn2 0.00027 -0.00076 0.00134
Mn3 -0.00001 -0.00016 0.00095
Mn4 -0.00057 0.00047 0.00026
Y1 -0.00012 -0.00063 0.00070
Y2 0.00001 0.00014 -0.00035
Y3 -0.00023 -0.00015 0.00119
Y4 0.00015 -0.00010 0.00072

C1 moved by 0.00371 0.01453 -0.00002; energy -40432.973259
C1 -0.03292 -0.44763 -0.65175
C2 0.00422 0.01501 -0.01792
C3 0.00186 -0.00005 0.01362
C4 -0.00354 0.00096 0.00879
N1 0.01775 0.20671 0.28138
N2 0.01436 0.21338 0.34802
N3 -0.00094 -0.00074 -0.01120
N4 -0.00140 -0.00042 -0.01012
O1 0.00082 -0.00322 0.00939
O2 -0.00441 -0.01076 0.01141
O3 -0.00290 -0.00023 0.00932
O4 0.00092 0.00467 -0.01426
O5 -0.00001 0.00083 -0.00481
O6 0.00095 -0.00313 -0.00435
O7 0.00165 0.00176 -0.00432
O8 0.00058 -0.00226 -0.00494
O9 0.00232 0.00044 -0.00856
O10 -0.00064 -0.00114 -0.00089
O11 0.00014 0.00198 -0.00265
O12 0.00140 0.00099 -0.01306
Mn1 0.00059 0.01357 0.01972
Mn2 -0.00052 -0.00585 0.00174
Mn3 -0.00063 0.00287 0.00767
Mn4 -0.00082 0.00045 0.00642
Y1 0.00157 0.01983 0.01137
Y2 -0.00051 -0.00535 -0.00415
Y3 -0.00004 0.00073 0.01511
Y4 0.00014 -0.00347 0.00904

C1 moved by -0.00371 -0.01453 0.00002; energy -40432.973256
C1 0.03335 0.44879 0.65185
C2 -0.00349 -0.01405 0.01813
C3 -0.00173 -0.00083 -0.01544
C4 0.00168 -0.00217 -0.00896
N1 -0.01566 -0.20213 -0.28936
N2 -0.01727 -0.21864 -0.34074
N3 0.00088 0.00180 0.01231
N4 0.00108 0.00058 0.01013
O1 -0.00101 0.00301 -0.00993
O2 0.00368 0.01030 -0.01088
O3 0.00287 -0.00012 -0.00992
O4 -0.00094 -0.00515 0.01428
O5 0.00016 -0.00129 0.00393
O6 -0.00008 0.00241 0.00514
O7 -0.00114 -0.00148 0.00561
O8 0.00032 0.00229 0.00499
O9 -0.00131 0.00051 0.00736
O10 0.00002 0.00181 0.00042
O11 -0.00025 -0.00232 0.00236
O12 -0.00100 -0.00093 0.01246
Mn1 -0.00065 -0.01350 -0.01949
Mn2 0.00013 0.00568 -0.00126
Mn3 0.00073 -0.00342 -0.00697
Mn4 -0.00021 0.00036 -0.00691
Y1 -0.00108 -0.02024 -0.00960
Y2 0.00097 0.00574 0.00430
Y3 -0.00019 -0.00068 -0.01497
Y4 0.00009 0.00361 -0.00880

C1 moved by 0.00038 0.00306 0.01468; energy -40432.960584
C1 0.04192 -0.77199 -2.02252
C2 0.00340 0.01375 -0.06894
C3 0.00535 0.00100 0.04205
C4 -0.00808 0.00438 0.02521
N1 -0.01920 0.32488 0.83058
N2 -0.02281 0.42046 1.09508
N3 -0.00278 -0.00222 -0.03410
N4 -0.00379 -0.00149 -0.03018
O1 0.00801 -0.00627 0.04109
O2 -0.01067 -0.03094 0.03277
O3 -0.00116 -0.00615 0.03463
O4 -0.00061 0.00918 -0.03272
O5 -0.00013 0.00130 -0.01408
O6 0.00192 -0.00562 -0.01885
O7 0.00403 0.00420 -0.01345
O8 0.00068 -0.00675 -0.01471
O9 0.00564 -0.00008 -0.02308
O10 -0.00176 0.00002 -0.01427
O11 0.00035 0.00338 -0.00982
O12 0.00196 0.00183 -0.02813
Mn1 0.00043 0.03043 0.05521
Mn2 -0.00178 -0.02600 0.03560
Mn3 -0.00089 0.00535 0.02168
Mn4 -0.00140 0.00027 0.02022
Y1 0.00304 0.05247 0.02221
Y2 -0.00167 -0.01126 0.00208
Y3 -0.00022 0.00155 0.03957
Y4 0.00018 -0.00571 0.02691

C1 moved by -0.00038 -0.00306 -0.01468; energy -40432.960655
C1 -0.04158 0.76608 2.00805
C2 -0.00269 -0.01272 0.06919
C3 -0.00522 -0.00188 -0.04391
C4 0.00622 -0.00561 -0.02542
N1 0.02277 -0.36723 -0.92374
N2 0.01844 -0.37316 -0.98776
N3 0.00271 0.00327 0.03517
N4 0.00349 0.00167 0.03028
O1 -0.00821 0.00607 -0.04184
O2 0.00991 0.03051 -0.03211
O3 0.00116 0.00617 -0.03541
O4 0.00064 -0.00946 0.03248
O5 0.00028 -0.00178 0.01308
O6 -0.00107 0.00472 0.01971
O7 -0.00352 -0.00391 0.01475
O8 0.00022 0.00678 0.01477
O9 -0.00464 0.00103 0.02193
O10 0.00111 0.00101 0.01389
O11 -0.00046 -0.00367 0.00964
O12 -0.00157 -0.00188 0.02774
Mn1 -0.00056 -0.02956 -0.05498
Mn2 0.00148 0.02664 -0.03545
Mn3 0.00101 -0.00594 -0.02106
Mn4 0.00037 0.00056 -0.02076
Y1 -0.00249 -0.05359 -0.01994
Y2 0.00213 0.01143 -0.00235
Y3 0.00000 -0.00150 -0.03928
Y4 0.00005 0.00588 -0.02665

C2 moved by 0.01500 -0.00001 -0.00002; energy -40432.971326
C1 -0.00008 0.00386 0.00276
C2 -0.70387 -0.31396 -0.10703
C3 0.00026 -0.00048 0.00047
C4 -0.00125 -0.00074 0.00063
N1 0.00264 -0.00655 0.00450
N2 0.00172 -0.00860 -0.00188
N3 -0.00014 -0.00017 -0.00066
N4 -0.00023 0.00036 -0.00103
O1 0.18773 0.05556 0.14645
O2 0.14879 0.04777 -0.07105
O3 0.34109 0.22081 0.02697
O4 -0.00036 -0.00357 -0.00431
O5 0.00288 0.00168 -0.00422
O6 0.00142 0.00062 0.00271
O7 0.00040 0.00044 0.00009
O8 0.00048 -0.00001 -0.00028
O9 0.00071 0.00028 -0.00124
O10 0.00015 0.00265 -0.00045
O11 -0.00037 0.00284 0.00199
O12 0.00035 -0.00136 0.00030
Mn1 0.00247 0.01790 -0.00197
Mn2 -0.00069 0.00552 -0.00040
Mn3 0.00008 -0.00006 0.00036
Mn4 -0.00043 -0.00019 -0.00087
Y1 0.00356 -0.01005 -0.02865
Y2 0.01251 -0.01596 0.03062
Y3 -0.00011 0.00137 0.00297
Y4 0.00027 -0.00005 0.00324

C2 moved by -0.01500 0.00001 0.00002; energy -40432.971436
C1 0.00009 -0.00418 -0.00197
C2 0.68020 0.29247 0.10303
C3 -0.00013 -0.00040 -0.00229
C4 -0.00061 -0.00049 -0.00081
N1 -0.00274 0.00657 -0.00495
N2 -0.00199 0.00870 0.00108
N3 0.00007 0.00121 0.00178
N4 -0.00009 -0.00020 0.00103
O1 -0.18631 -0.05834 -0.15236
O2 -0.14986 -0.05124 0.07660
O3 -0.31779 -0.19317 -0.02323
O4 0.00039 0.00311 0.00415
O5 -0.00271 -0.00209 0.00332
O6 -0.00061 -0.00141 -0.00177
O7 0.00011 -0.00015 0.00120
O8 0.00042 0.00005 0.00034
O9 0.00030 0.00067 0.00005
O10 -0.00076 -0.00187 -0.00005
O11 0.00026 -0.00309 -0.00225
O12 0.00005 0.00136 -0.00081
Mn1 -0.00261 -0.01731 0.00212
Mn2 0.00032 -0.00548 0.00076
Mn3 0.00002 -0.00050 0.00032
Mn4 -0.00060 0.00098 0.00033
Y1 -0.00313 0.00967 0.03008
Y2 -0.01215 0.01614 -0.02998
Y3 -0.00011 -0.00127 -0.00274
Y4 -0.00003 0.00020 -0.00295

C2 moved by 0.00371 0.01453 -0.00002; energy -40432.970458
C1 -0.00202 0.01592 0.01096
C2 -0.48079 -0.72521 -0.06742
C3 0.00009 -0.00055 -0.00084
C4 -0.00095 -0.00095 -0.00049
N1 0.00206 -0.00864 0.00176
N2 0.00173 -0.01581 -0.00510
N3 -0.00005 -0.00010 0.00031
N4 -0.00016 0.00035 -0.00015
O1 0.09063 0.18460 0.13679
O2 0.07336 0.18469 -0.09627
O3 0.29465 0.37312 0.03055
O4 -0.00036 -0.00186 -0.00510
O5 0.00108 0.00094 -0.00327
O6 0.00101 -0.00059 0.00240
O7 0.00024 0.00039 0.00074
O8 0.00048 0.00017 0.00038
O9 0.00048 0.00035 -0.00032
O10 -0.00034 0.00349 -0.00102
O11 -0.00170 0.00395 0.00649
O12 0.00018 -0.00099 0.00143
Mn1 0.00327 0.02325 -0.00715
Mn2 -0.00072 0.00597 -0.00045
Mn3 0.00021 -0.00037 -0.00032
Mn4 -0.00048 0.00083 -0.00167
Y1 0.00766 -0.01497 -0.03925
Y2 0.01033 -0.02858 0.03243
Y3 -0.00009 0.00015 0.00253
Y4 0.00018 0.00039 0.00206

C2 moved by -0.00371 -0.01453 0.00002; energy -40432.970614
C1 0.00197 -0.01621 -0.01041
C2 0.44990 0.69815 0.05668
C3 0.00004 -0.00033 -0.00097
C4 -0.00090 -0.00028 0.00029
N1 -0.00214 0.00881 -0.00207
N2 -0.00199 0.01592 0.00436
N3 -0.00001 0.00114 0.00080
N4 -0.00016 -0.00018 0.00014
O1 -0.09290 -0.18313 -0.14218
O2 -0.07898 -0.18773 0.10696
O3 -0.25622 -0.34375 -0.02542
O4 0.00037 0.00153 0.00484
O5 -0.00096 -0.00145 0.00228
O6 -0.00019 -0.00029 -0.00151
O7 0.00026 -0.00011 0.00055
O8 0.00043 -0.00013 -0.00031
O9 0.00052 0.00060 -0.00086
O10 -0.00032 -0.00267 0.00045
O11 0.00153 -0.00417 -0.00664
O12 0.00021 0.00100 -0.00187
Mn1 -0.00351 -0.02274 0.00773
Mn2 0.00035 -0.00585 0.00069
Mn3 -0.00010 -0.00023 0.00100
Mn4 -0.00055 0.00001 0.00113
Y1 -0.00685 0.01393 0.04089
Y2 -0.00974 0.02839 -0.03251
Y3 -0.00014 -0.00010 -0.00227
Y4 0.00005 -0.00019 -0.00175

C2 moved by 0.00038 0.00306 0.01468; energy -40432.968278
C1 0.00071 -0.01550 -0.06266
C2 -0.16571 -0.16353 -1.08468
C3 0.00402 0.00136 0.03118
C4 -0.00566 0.00380 0.01877
N1 -0.00054 0.01680 0.04474
N2 -0.00096 0.01767 0.04056
N3 -0.00211 -0.00030 -0.02493
N4 -0.00268 -0.00016 -0.02306
O1 0.16031 0.15201 0.52088
O2 -0.07944 -0.06235 0.30739
O3 0.08351 0.09831 0.18303
O4 -0.00038 -0.00987 -0.00509
O5 0.00091 -0.00175 -0.02464
O6 0.00090 0.00812 -0.01552
O7 0.00262 0.00181 -0.00991
O8 0.00045 -0.00509 -0.01186
O9 0.00429 -0.00153 -0.01688
O10 -0.00084 0.00631 -0.01849
O11 -0.00002 -0.00401 -0.02229
O12 0.00100 -0.00297 -0.00664
Mn1 -0.00178 -0.03203 -0.00050
Mn2 -0.00011 0.01812 0.00643
Mn3 0.00050 -0.00077 0.01440
Mn4 -0.00121 -0.00380 0.01728
Y1 -0.00808 -0.05782 0.02935
Y2 0.01048 0.02995 0.06432
Y3 -0.00052 0.00518 0.02060
Y4 0.00030 0.00199 0.02824

C2 moved by -0.00038 -0.00306 -0.01468; energy -40432.968057
C1 -0.00074 0.01517 0.06346
C2 0.20246 0.19559 1.12128
C3 -0.00391 -0.00225 -0.03311
C4 0.00381 -0.00504 -0.01901
N1 0.00040 -0.01669 -0.04551
N2 0.00069 -0.01759 -0.04129
N3 0.00205 0.00135 0.02610
N4 0.00237 0.00032 0.02319
O1 -0.18778 -0.17034 -0.58370
O2 0.06729 0.04749 -0.27992
O3 -0.08146 -0.09771 -0.18513
O4 0.00040 0.00941 0.00500
O5 -0.00086 0.00126 0.02392
O6 -0.00010 -0.00891 0.01657
O7 -0.00211 -0.00153 0.01122
O8 0.00046 0.00514 0.01195
O9 -0.00329 0.00250 0.01575
O10 0.00017 -0.00563 0.01797
O11 -0.00013 0.00373 0.02195
O12 -0.00061 0.00304 0.00611
Mn1 0.00158 0.03257 0.00062
Mn2 -0.00025 -0.01828 -0.00601
Mn3 -0.00040 0.00019 -0.01374
Mn4 0.00018 0.00457 -0.01786
Y1 0.00908 0.05815 -0.02738
Y2 -0.00956 -0.02970 -0.06385
Y3 0.00030 -0.00505 -0.02045
Y4 -0.00007 -0.00182 -0.02814

C3 moved by 0.01500 -0.00001 -0.00002; energy -40432.974843
C1 -0.00011 0.00172 0.00531
C2 0.00059 0.00057 0.00412
C3 -0.23059 -0.01619 -0.25629
C4 -0.00046 -0.00485 -0.00685
N1 -0.00003 -0.00106 -0.00434
N2 -0.00011 -0.00105 -0.00417
N3 0.10756 0.01017 0.12502
N4 0.10761 0.00861 0.12370
O1 -0.00048 -0.00037 -0.00314
O2 0.00019 0.00028 -0.00261
O3 -0.00024 -0.00007 -0.00232
O4 0.00185 -0.00109 -0.00391
O5 0.00086 0.00016 -0.00316
O6 0.00315 0.00022 -0.00270
O7 0.00227 -0.00329 0.00463
O8 0.00091 0.00315 0.00482
O9 -0.00050 0.00239 0.00418
O10 0.00399 0.00034 -0.00330
O11 -0.00030 -0.00061 -0.00080
O12 0.00009 -0.00046 -0.00176
Mn1 -0.00014 0.00015 0.00336
Mn2 -0.00022 -0.00072 0.00209
Mn3 0.00216 0.00455 0.00412
Mn4 -0.00052 -0.00449 0.00118
Y1 0.00034 0.00046 0.00630
Y2 0.00032 0.00028 0.00356
Y3 0.00199 0.00439 0.00183
Y4 -0.00022 -0.00324 0.00115

C3 moved by -0.01500 0.00001 0.00002; energy -40432.974840
C1 0.00010 -0.00202 -0.00460
C2 0.00019 0.00061 -0.00388
C3 0.23089 0.01534 0.25490
C4 -0.00157 0.00354 0.00681
N1 -0.00011 0.00119 0.00386
N2 -0.00018 0.00109 0.00337
N3 -0.10370 -0.00862 -0.11673
N4 -0.11200 -0.00864 -0.13122
O1 0.00031 0.00001 0.00255
O2 -0.00093 -0.00071 0.00318
O3 0.00019 -0.00011 0.00168
O4 -0.00181 0.00060 0.00364
O5 -0.00072 -0.00064 0.00230
O6 -0.00229 -0.00097 0.00352
O7 -0.00169 0.00352 -0.00342
O8 0.00004 -0.00294 -0.00478
O9 0.00155 -0.00143 -0.00542
O10 -0.00466 0.00043 0.00270
O11 0.00019 0.00030 0.00055
O12 0.00032 0.00048 0.00124
Mn1 -0.00004 0.00030 -0.00318
Mn2 -0.00015 0.00072 -0.00172
Mn3 -0.00212 -0.00501 -0.00338
Mn4 -0.00046 0.00515 -0.00161
Y1 0.00026 -0.00101 -0.00425
Y2 0.00013 -0.00006 -0.00353
Y3 -0.00225 -0.00436 -0.00186
Y4 0.00050 0.00319 -0.00070

C3 moved by 0.00371 0.01453 -0.00002; energy -40432.974913
C1 -0.00007 0.00069 0.00285
C2 0.00040 0.00049 0.00286
C3 -0.07204 -0.20942 -0.14150
C4 0.00295 0.01185 -0.00548
N1 -0.00003 -0.00045 -0.00234
N2 -0.00018 -0.00081 -0.00227
N3 0.03617 0.09177 0.08019
N4 0.03484 0.09392 0.05812
O1 -0.00030 -0.00041 -0.00223
O2 0.00001 0.00031 -0.00180
O3 -0.00011 0.00000 -0.00154
O4 0.00092 -0.00005 0.00298
O5 0.00038 0.00142 -0.00572
O6 0.00169 0.00073 -0.00505
O7 -0.00398 0.00103 0.00357
O8 -0.00182 0.00024 0.00269
O9 -0.00092 0.00080 0.00452
O10 0.00119 -0.00179 -0.00040
O11 -0.00012 0.00064 -0.00097
O12 0.00015 0.00200 0.00059
Mn1 -0.00028 0.00158 0.00225
Mn2 -0.00019 -0.00149 0.00094
Mn3 0.00151 0.00567 0.00791
Mn4 -0.00145 0.00187 -0.01068
Y1 0.00030 0.00139 0.00405
Y2 0.00031 -0.00216 0.00234
Y3 -0.00015 0.00430 0.00800
Y4 0.00080 -0.00417 -0.00384

C3 moved by -0.00371 -0.01453 0.00002; energy -40432.974925
C1 0.00006 -0.00100 -0.00218
C2 0.00037 0.00069 -0.00266
C3 0.07241 0.20856 0.14058
C4 -0.00492 -0.01329 0.00551
N1 -0.00011 0.00060 0.00189
N2 -0.00010 0.00087 0.00151
N3 -0.03470 -0.08854 -0.07074
N4 -0.03683 -0.09588 -0.06746
O1 0.00014 0.00005 0.00166
O2 -0.00075 -0.00075 0.00241
O3 0.00007 -0.00018 0.00093
O4 -0.00089 -0.00044 -0.00325
O5 -0.00023 -0.00193 0.00489
O6 -0.00085 -0.00140 0.00590
O7 0.00450 -0.00088 -0.00234
O8 0.00274 0.00001 -0.00268
O9 0.00197 0.00011 -0.00585
O10 -0.00184 0.00263 -0.00008
O11 0.00001 -0.00104 0.00077
O12 0.00025 -0.00201 -0.00115
Mn1 0.00010 -0.00114 -0.00211
Mn2 -0.00018 0.00150 -0.00056
Mn3 -0.00129 -0.00639 -0.00711
Mn4 0.00038 -0.00130 0.01006
Y1 0.00030 -0.00196 -0.00207
Y2 0.00013 0.00238 -0.00236
Y3 -0.00012 -0.00387 -0.00771
Y4 -0.00064 0.00454 0.00421

C3 moved by 0.00038 0.00306 0.01468; energy -40432.960768
C1 -0.00082 0.01490 0.04058
C2 0.00177 0.00032 0.03273
C3 -0.26292 -0.12429 -2.12079
C4 0.01724 -0.00272 -0.06143
N1 0.00032 -0.00927 -0.03379
N2 0.00006 -0.00883 -0.03112
N3 0.12018 0.06461 0.94263
N4 0.14094 0.05120 1.07672
O1 -0.00363 -0.00169 -0.02335
O2 0.00404 0.00363 -0.02332
O3 -0.00177 0.00013 -0.01670
O4 -0.00053 -0.00127 -0.02581
O5 0.00046 0.00132 -0.02011
O6 0.00269 0.00654 -0.02644
O7 -0.00891 -0.01337 0.04129
O8 -0.00469 0.01806 0.03853
O9 -0.01349 0.00660 0.04300
O10 -0.00026 0.00162 -0.03168
O11 -0.00033 -0.00670 -0.00777
O12 0.00199 -0.00331 -0.01330
Mn1 -0.00056 -0.00031 0.02628
Mn2 -0.00021 -0.00473 0.01614
Mn3 0.00760 0.04200 0.02360
Mn4 0.00340 -0.03861 0.01227
Y1 0.00033 0.00504 0.04204
Y2 0.00057 0.00126 0.02953
Y3 -0.00094 0.04134 0.04745
Y4 -0.00257 -0.04351 0.02286

C3 moved by -0.00038 -0.00306 -0.01468; energy -40432.960805
C1 0.00080 -0.01526 -0.04001
C2 -0.00102 0.00084 -0.03254
C3 0.26281 0.12512 2.11696
C4 -0.01921 0.00140 0.06141
N1 -0.00046 0.00941 0.03334
N2 -0.00036 0.00891 0.03049
N3 -0.13690 -0.06572 -1.04825
N4 -0.12460 -0.05123 -0.96760
O1 0.00347 0.00134 0.02278
O2 -0.00479 -0.00407 0.02394
O3 0.00175 -0.00029 0.01610
O4 0.00054 0.00102 0.02591
O5 -0.00030 -0.00170 0.01931
O6 -0.00186 -0.00741 0.02721
O7 0.00950 0.01392 -0.04016
O8 0.00557 -0.01811 -0.03861
O9 0.01455 -0.00559 -0.04418
O10 -0.00034 -0.00084 0.03101
O11 0.00022 0.00650 0.00742
O12 -0.00159 0.00326 0.01287
Mn1 0.00037 0.00082 -0.02618
Mn2 -0.00016 0.00475 -0.01582
Mn3 -0.00725 -0.04211 -0.02302
Mn4 -0.00447 0.03986 -0.01270
Y1 0.00027 -0.00561 -0.03995
Y2 -0.00013 -0.00114 -0.02953
Y3 0.00078 -0.04154 -0.04729
Y4 0.00276 0.04342 -0.02286

C4 moved by 0.01500 -0.00001 -0.00002; energy -40432.971933
C1 0.00014 -0.00292 -0.00646
C2 0.00006 0.00064 -0.00478
C3 0.00069 0.00349 0.01703
C4 -0.61970 -0.30782 0.14014
N1 -0.00004 0.00094 0.00527
N2 -0.00027 0.00125 0.00458
N3 0.00363 -0.01596 -0.00717
N4 0.00019 -0.00452 -0.01134
O1 0.00047 0.00024 0.00313
O2 -0.00106 -0.00025 0.00388
O3 0.00038 -0.00009 0.00223
O4 -0.00027 0.00004 0.00605
O5 -0.00017 0.00365 0.00346
O6 0.00029 -0.00433 -0.00028
O7 0.28923 0.20095 -0.09356
O8 0.16350 0.09767 0.05012
O9 0.15007 0.00128 -0.09282
O10 0.00001 -0.00142 0.00047
O11 0.00041 0.00781 0.00412
O12 0.00402 -0.00049 0.00540
Mn1 -0.00015 0.00172 -0.00354
Mn2 0.00003 0.00060 -0.00519
Mn3 0.00681 0.01615 -0.00874
Mn4 -0.00655 -0.00223 0.00491
Y1 0.00042 -0.00045 -0.00361
Y2 0.00024 -0.00300 -0.00435
Y3 0.00451 0.01407 -0.02712
Y4 0.00309 -0.00706 0.01819

C4 moved by -0.01500 0.00001 0.00002; energy -40432.972040
C1 -0.00016 0.00259 0.00709
C2 0.00071 0.00054 0.00495
C3 -0.00050 -0.00439 -0.01872
C4 0.60208 0.28708 -0.13448
N1 -0.00009 -0.00078 -0.00569
N2 -0.00002 -0.00119 -0.00532
N3 -0.00365 0.01689 0.00816
N4 -0.00051 0.00467 0.01131
O1 -0.00063 -0.00060 -0.00367
O2 0.00032 -0.00018 -0.00326
O3 -0.00041 -0.00009 -0.00283
O4 0.00029 -0.00049 -0.00620
O5 0.00032 -0.00404 -0.00428
O6 0.00056 0.00357 0.00111
O7 -0.27496 -0.17884 0.08444
O8 -0.16070 -0.09989 -0.05105
O9 -0.14901 -0.00050 0.09691
O10 -0.00064 0.00216 -0.00102
O11 -0.00050 -0.00811 -0.00429
O12 -0.00364 0.00051 -0.00588
Mn1 -0.00003 -0.00127 0.00367
Mn2 -0.00040 -0.00059 0.00547
Mn3 -0.00656 -0.01671 0.00952
Mn4 0.00538 0.00288 -0.00550
Y1 0.00018 -0.00011 0.00561
Y2 0.00021 0.00321 0.00432
Y3 -0.00474 -0.01369 0.02716
Y4 -0.00291 0.00732 -0.01751

C4 moved by 0.00371 0.01453 -0.00002; energy -40432.968651
C1 -0.00011 0.00074 0.00319
C2 0.00019 0.00030 0.00328
C3 -0.00384 0.01417 -0.00110
C4 -0.45151 -0.97389 -0.06809
N1 0.00000 -0.00028 -0.00285
N2 -0.00031 -0.00138 -0.00261
N3 0.00304 -0.02799 0.00547
N4 0.00118 -0.01337 -0.00046
O1 -0.00032 -0.00036 -0.00230
O2 0.00012 0.00042 -0.00226
O3 -0.00001 0.00027 -0.00170
O4 0.00000 0.00160 0.00683
O5 -0.00029 0.00080 -0.00028
O6 -0.00009 -0.01045 -0.00867
O7 0.27337 0.39270 -0.11616
O8 0.13514 0.39991 0.17723
O9 0.03079 0.14598 0.00398
O10 0.00019 -0.00221 -0.00115
O11 0.00103 0.01763 -0.00369
O12 0.00109 0.00298 -0.00402
Mn1 -0.00048 0.00380 0.00250
Mn2 -0.00021 -0.00023 0.00178
Mn3 0.00739 0.00499 -0.02812
Mn4 -0.00831 0.01773 0.03716
Y1 0.00027 -0.00014 0.00377
Y2 0.00043 -0.00585 0.00648
Y3 0.00430 0.02227 -0.04433
Y4 0.00692 0.00978 0.03614

C4 moved by -0.00371 -0.01453 0.00002; energy -40432.968670
C1 0.00010 -0.00110 -0.00263
C2 0.00058 0.00088 -0.00315
C3 0.00398 -0.01499 -0.00055
C4 0.42959 0.97902 0.11823
N1 -0.00014 0.00044 0.00250
N2 0.00002 0.00146 0.00193
N3 -0.00310 0.02913 -0.00447
N4 -0.00144 0.01347 0.00036
O1 0.00016 0.00001 0.00179
O2 -0.00087 -0.00086 0.00291
O3 -0.00003 -0.00045 0.00112
O4 0.00001 -0.00202 -0.00694
O5 0.00042 -0.00115 -0.00053
O6 0.00095 0.00964 0.00956
O7 -0.23828 -0.35968 0.09960
O8 -0.14993 -0.43878 -0.20800
O9 -0.02908 -0.14499 -0.00708
O10 -0.00083 0.00300 0.00055
O11 -0.00120 -0.01796 0.00349
O12 -0.00065 -0.00308 0.00370
Mn1 0.00030 -0.00336 -0.00242
Mn2 -0.00015 0.00024 -0.00155
Mn3 -0.00739 -0.00531 0.02928
Mn4 0.00754 -0.01695 -0.03805
Y1 0.00033 -0.00041 -0.00179
Y2 0.00001 0.00607 -0.00653
Y3 -0.00439 -0.02220 0.04421
Y4 -0.00653 -0.01015 -0.03549

C4 moved by 0.00038 0.00306 0.01468; energy -40432.969300
C1 -0.00053 0.00924 0.02456
C2 0.00108 -0.00002 0.01989
C3 -0.00755 -0.00142 -0.06202
C4 0.07071 -0.31468 -0.93159
N1 0.00012 -0.00325 -0.02038
N2 -0.00005 -0.00570 -0.01833
N3 0.00536 -0.00569 0.03469
N4 0.00233 -0.00526 0.03674
O1 -0.00211 -0.00171 -0.01387
O2 0.00247 0.00081 -0.01458
O3 -0.00120 0.00048 -0.01018
O4 0.00001 0.00379 -0.00742
O5 0.00030 -0.00741 -0.01362
O6 0.00020 -0.00627 -0.01126
O7 -0.04276 -0.02091 0.18628
O8 0.08351 0.26009 0.30424
O9 -0.09872 0.06383 0.40773
O10 -0.00066 -0.00160 -0.00445
O11 0.00128 0.00671 -0.01952
O12 -0.00088 0.00676 -0.02296
Mn1 -0.00039 0.00186 0.01427
Mn2 -0.00054 -0.00296 0.01593
Mn3 -0.00718 -0.04642 -0.00894
Mn4 -0.00628 0.02866 0.03905
Y1 -0.00006 0.00112 0.01961
Y2 0.00052 -0.00011 0.02507
Y3 -0.00286 -0.01382 0.01040
Y4 0.00384 0.05383 0.02069

C4 moved by -0.00038 -0.00306 -0.01468; energy -40432.969452
C1 0.00051 -0.00956 -0.02390
C2 -0.00031 0.00120 -0.01970
C3 0.00767 0.00048 0.05996
C4 -0.04308 0.33958 0.89569
N1 -0.00026 0.00340 0.01991
N2 -0.00024 0.00577 0.01760
N3 -0.00539 0.00695 -0.03364
N4 -0.00265 0.00523 -0.03652
O1 0.00195 0.00134 0.01331
O2 -0.00322 -0.00124 0.01520
O3 0.00116 -0.00065 0.00958
O4 -0.00001 -0.00427 0.00718
O5 -0.00017 0.00695 0.01279
O6 0.00066 0.00559 0.01210
O7 0.04254 0.01984 -0.18293
O8 -0.09235 -0.28885 -0.31832
O9 0.08042 -0.05851 -0.36144
O10 0.00002 0.00237 0.00396
O11 -0.00145 -0.00713 0.01941
O12 0.00117 -0.00673 0.02237
Mn1 0.00021 -0.00143 -0.01412
Mn2 0.00016 0.00296 -0.01557
Mn3 0.00713 0.04545 0.00954
Mn4 0.00553 -0.02841 -0.03974
Y1 0.00066 -0.00169 -0.01761
Y2 -0.00007 0.00034 -0.02515
Y3 0.00268 0.01412 -0.00976
Y4 -0.00329 -0.05317 -0.02017

N1 moved by 0.01500 -0.00001 -0.00002; energy -40432.975951
C1 0.09426 -0.00954 -0.02861
C2 0.00312 0.00211 -0.00100
C3 0.00014 -0.00040 -0.00032
C4 -0.00093 -0.00052 0.00020
N1 -0.08255 0.00591 0.02832
N2 -0.04836 -0.00247 -0.00451
N3 -0.00007 0.00053 0.00009
N4 -0.00021 0.00006 -0.00041
O1 -0.00039 -0.00006 -0.00032
O2 -0.00132 -0.00051 0.00128
O3 0.00527 -0.00558 0.00431
O4 -0.00082 -0.00012 -0.00013
O5 -0.00233 0.00065 -0.00060
O6 0.00070 -0.00085 -0.00021
O7 0.00029 0.00019 0.00046
O8 0.00044 -0.00008 -0.00018
O9 0.00075 0.00041 -0.00087
O10 0.00005 -0.00059 -0.00068
O11 -0.00008 -0.00014 -0.00008
O12 0.00486 -0.00109 -0.00032
Mn1 0.00242 0.00078 0.00050
Mn2 0.00104 0.00490 -0.00258
Mn3 0.00010 -0.00003 0.00050
Mn4 -0.00055 0.00049 0.00005
Y1 0.02401 0.00604 0.00449
Y2 0.00022 -0.00002 -0.00078
Y3 -0.00017 -0.00012 0.00074
Y4 0.00010 0.00002 0.00067

N1 moved by -0.01500 0.00001 0.00002; energy -40432.975956
C1 -0.09343 0.00484 0.01864
C2 -0.00226 -0.00085 0.00085
C3 0.00004 -0.00046 -0.00119
C4 -0.00097 -0.00067 -0.00021
N1 0.08182 0.00101 -0.01756
N2 0.04815 0.00245 0.00346
N3 -0.00001 0.00051 0.00078
N4 -0.00014 0.00009 0.00019
O1 0.00022 -0.00026 -0.00005
O2 0.00049 -0.00014 -0.00044
O3 -0.00538 0.00511 -0.00459
O4 0.00084 -0.00020 -0.00023
O5 0.00249 -0.00134 -0.00049
O6 0.00016 0.00001 0.00092
O7 0.00023 0.00012 0.00073
O8 0.00047 0.00007 0.00014
O9 0.00029 0.00053 -0.00048
O10 -0.00069 0.00139 0.00001
O11 -0.00002 -0.00012 -0.00024
O12 -0.00445 0.00120 -0.00040
Mn1 -0.00260 -0.00018 -0.00018
Mn2 -0.00153 -0.00548 0.00347
Mn3 0.00000 -0.00052 0.00033
Mn4 -0.00049 0.00032 -0.00042
Y1 -0.02353 -0.00793 -0.00330
Y2 0.00022 0.00017 0.00072
Y3 -0.00005 0.00019 -0.00025
Y4 0.00013 0.00011 -0.00021

N1 moved by 0.00371 0.01453 -0.00002; energy -40432.974457
C1 0.01534 0.20208 0.29506
C2 -0.00529 -0.00617 0.01786
C3 -0.00101 -0.00068 -0.00982
C4 -0.00012 -0.00115 -0.00315
N1 -0.01688 -0.28591 -0.29849
N2 -0.01406 -0.01647 0.05516
N3 0.00058 0.00122 0.00795
N4 0.00057 0.00043 0.00682
O1 -0.00393 0.01463 -0.01058
O2 0.00447 0.00799 -0.01253
O3 0.00279 0.01069 -0.01368
O4 -0.00046 -0.00440 0.00807
O5 -0.00112 0.01470 0.00238
O6 0.00026 0.00257 0.00416
O7 -0.00010 -0.00027 0.00267
O8 0.00050 0.00086 0.00217
O9 -0.00011 0.00115 0.00192
O10 0.00162 0.00257 0.02601
O11 -0.00017 -0.00155 -0.00016
O12 0.00161 -0.00413 -0.00758
Mn1 0.00041 -0.00923 -0.00768
Mn2 0.00511 0.05320 -0.04698
Mn3 -0.00126 0.00537 -0.00399
Mn4 -0.00041 0.00023 -0.00363
Y1 0.01095 0.01522 -0.00554
Y2 0.00084 0.00409 0.00679
Y3 -0.00018 -0.00005 -0.00826
Y4 0.00006 -0.00699 -0.00492

N1 moved by -0.00371 -0.01453 0.00002; energy -40432.974426
C1 -0.01733 -0.20701 -0.28922
C2 0.00606 0.00725 -0.01801
C3 0.00117 -0.00019 0.00820
C4 -0.00177 -0.00005 0.00308
N1 0.02004 0.29119 0.29626
N2 0.01353 0.01584 -0.05535
N3 -0.00065 -0.00018 -0.00699
N4 -0.00090 -0.00027 -0.00695
O1 0.00386 -0.01523 0.01028
O2 -0.00526 -0.00858 0.01331
O3 -0.00288 -0.01095 0.01327
O4 0.00046 0.00405 -0.00834
O5 0.00128 -0.01513 -0.00338
O6 0.00060 -0.00339 -0.00341
O7 0.00063 0.00057 -0.00145
O8 0.00041 -0.00085 -0.00218
O9 0.00114 -0.00020 -0.00321
O10 -0.00228 -0.00182 -0.02673
O11 0.00007 0.00127 -0.00013
O12 -0.00120 0.00414 0.00695
Mn1 -0.00058 0.00975 0.00797
Mn2 -0.00548 -0.05128 0.04438
Mn3 0.00136 -0.00591 0.00478
Mn4 -0.00063 0.00059 0.00322
Y1 -0.01140 -0.01699 0.00654
Y2 -0.00039 -0.00389 -0.00683
Y3 -0.00004 0.00012 0.00864
Y4 0.00018 0.00713 0.00532

N1 moved by 0.00038 0.00306 0.01468; energy -40432.967793
C1 -0.02205 0.35941 0.92528
C2 0.00375 -0.00017 0.04918
C3 -0.00426 -0.00166 -0.03633
C4 0.00463 -0.00486 -0.02036
N1 0.02122 -0.39097 -1.13257
N2 -0.00475 0.05810 0.12907
N3 0.00224 0.00242 0.02907
N4 0.00284 0.00158 0.02501
O1 -0.00556 0.00176 -0.03259
O2 0.00426 0.01831 -0.02130
O3 -0.00020 -0.00525 -0.01942
O4 0.00023 -0.00874 0.02402
O5 -0.00033 0.00470 0.00686
O6 -0.00014 0.00534 0.01880
O7 -0.00268 -0.00293 0.01189
O8 0.00036 0.00557 0.01203
O9 -0.00347 0.00103 0.01735
O10 0.00043 0.01686 0.03380
O11 -0.00038 -0.00207 0.00742
O12 -0.00024 -0.00496 0.02350
Mn1 -0.00026 -0.01599 -0.02740
Mn2 -0.00333 -0.03904 0.03723
Mn3 0.00028 -0.00232 -0.01759
Mn4 0.00011 0.00048 -0.01717
Y1 0.00614 -0.00249 0.02704
Y2 0.00119 0.00503 -0.00178
Y3 -0.00005 -0.00059 -0.03125
Y4 -0.00001 0.00142 -0.01976

N1 moved by -0.00038 -0.00306 -0.01468; energy -40432.968307
C1 0.01850 -0.31862 -0.83196
C2 -0.00310 0.00111 -0.04810
C3 0.00432 0.00076 0.03394
C4 -0.00639 0.00357 0.01983
N1 -0.01749 0.34704 1.03749
N2 0.00423 -0.05586 -0.12577
N3 -0.00227 -0.00134 -0.02754
N4 -0.00310 -0.00139 -0.02455
O1 0.00529 -0.00206 0.03151
O2 -0.00487 -0.01833 0.02144
O3 0.00023 0.00532 0.01831
O4 -0.00022 0.00819 -0.02376
O5 0.00050 -0.00536 -0.00763
O6 0.00099 -0.00602 -0.01763
O7 0.00314 0.00316 -0.01043
O8 0.00054 -0.00544 -0.01178
O9 0.00441 -0.00007 -0.01823
O10 -0.00105 -0.01617 -0.03458
O11 0.00027 0.00172 -0.00757
O12 0.00059 0.00510 -0.02376
Mn1 0.00008 0.01613 0.02703
Mn2 0.00315 0.04129 -0.03799
Mn3 -0.00015 0.00166 0.01797
Mn4 -0.00114 0.00032 0.01639
Y1 -0.00584 0.00046 -0.02505
Y2 -0.00071 -0.00471 0.00183
Y3 -0.00017 0.00067 0.03096
Y4 0.00024 -0.00119 0.01964

N2 moved by 0.01500 -0.00001 -0.00002; energy -40432.975555
C1 0.09702 -0.00657 -0.01622
C2 0.00224 0.00201 -0.00095
C3 0.00010 -0.00049 -0.00075
C4 -0.00104 -0.00075 0.00000
N1 -0.04837 -0.00188 -0.00313
N2 -0.13511 0.00620 0.01627
N3 -0.00004 0.00029 0.00038
N4 -0.00018 0.00009 -0.00012
O1 -0.00014 -0.00050 -0.00006
O2 0.00416 -0.00354 0.00119
O3 0.00036 -0.00126 -0.00118
O4 0.00670 0.00166 -0.00433
O5 0.00026 -0.00027 -0.00049
O6 -0.00135 0.00072 0.00230
O7 0.00031 0.00025 0.00052
O8 0.00049 0.00012 0.00009
O9 0.00051 0.00052 -0.00066
O10 -0.00004 0.00046 -0.00023
O11 0.00016 0.00032 -0.00028
O12 -0.00048 0.00019 -0.00036
Mn1 0.07451 0.00348 0.00618
Mn2 -0.00100 -0.00021 0.00009
Mn3 0.00004 -0.00026 0.00045
Mn4 -0.00030 0.00018 -0.00051
Y1 0.00160 -0.00022 0.00080
Y2 -0.00070 -0.00123 0.00065
Y3 0.00011 0.00060 0.00015
Y4 0.00014 0.00003 0.00021

N2 moved by -0.01500 0.00001 0.00002; energy -40432.975555
C1 -0.09798 0.01166 0.03015
C2 -0.00148 -0.00090 0.00156
C3 0.00001 -0.00039 -0.00129
C4 -0.00078 -0.00049 -0.00032
N1 0.04815 0.00210 0.00308
N2 0.13564 -0.01377 -0.03480
N3 -0.00001 0.00078 0.00092
N4 -0.00012 0.00008 0.00028
O1 -0.00009 0.00020 -0.00079
O2 -0.00484 0.00348 -0.00075
O3 -0.00041 0.00101 0.00035
O4 -0.00664 -0.00221 0.00456
O5 -0.00011 -0.00021 -0.00036
O6 0.00219 -0.00149 -0.00136
O7 0.00017 0.00001 0.00084
O8 0.00041 -0.00005 0.00005
O9 0.00047 0.00043 -0.00041
O10 -0.00058 0.00035 -0.00019
O11 -0.00026 -0.00064 0.00008
O12 0.00087 -0.00017 0.00002
Mn1 -0.07455 -0.00092 -0.00208
Mn2 0.00064 0.00034 0.00021
Mn3 0.00008 -0.00034 0.00012
Mn4 -0.00073 0.00064 -0.00011
Y1 -0.00102 -0.00067 0.00120
Y2 0.00115 0.00150 -0.00071
Y3 -0.00033 -0.00054 -0.00015
Y4 0.00010 0.00016 -0.00007

N2 moved by 0.00371 0.01453 -0.00002; energy -40432.974896
C1 0.01687 0.21861 0.33706
C2 -0.00749 -0.01275 0.02038
C3 -0.00097 -0.00103 -0.00949
C4 0.00021 -0.00237 -0.00541
N1 -0.01417 -0.01553 0.05838
N2 -0.02645 -0.22535 -0.41087
N3 0.00052 -0.00021 0.00720
N4 0.00056 0.00060 0.00595
O1 0.00087 0.00335 -0.00891
O2 0.00300 0.02257 -0.00791
O3 0.00384 0.00895 -0.00490
O4 0.00347 -0.00338 -0.00436
O5 0.00015 -0.00057 0.00132
O6 0.00046 0.00289 0.01337
O7 -0.00034 -0.00028 0.00324
O8 0.00058 0.00194 0.00350
O9 -0.00050 0.00067 0.00417
O10 -0.00012 0.00235 0.00261
O11 -0.00005 0.00239 0.00154
O12 -0.00036 -0.00067 0.00665
Mn1 0.01992 0.01534 0.00922
Mn2 -0.00001 0.00664 -0.00358
Mn3 0.00035 -0.00166 -0.00419
Mn4 -0.00038 -0.00042 -0.00573
Y1 0.00002 -0.01292 0.00020
Y2 -0.00026 -0.01339 -0.00004
Y3 0.00013 0.00264 -0.00462
Y4 0.00011 0.00155 -0.00476

N2 moved by -0.00371 -0.01453 0.00002; energy -40432.974931
C1 -0.01461 -0.21347 -0.34240
C2 0.00830 0.01392 -0.01994
C3 0.00110 0.00016 0.00758
C4 -0.00205 0.00114 0.00517
N1 0.01432 0.01655 -0.05919
N2 0.02242 0.21926 0.41613
N3 -0.00057 0.00128 -0.00601
N4 -0.00087 -0.00043 -0.00588
O1 -0.00108 -0.00365 0.00815
O2 -0.00371 -0.02277 0.00851
O3 -0.00389 -0.00922 0.00411
O4 -0.00352 0.00304 0.00438
O5 0.00000 0.00011 -0.00221
O6 0.00037 -0.00369 -0.01246
O7 0.00083 0.00054 -0.00192
O8 0.00033 -0.00189 -0.00341
O9 0.00149 0.00028 -0.00531
O10 -0.00051 -0.00157 -0.00308
O11 -0.00006 -0.00271 -0.00173
O12 0.00075 0.00069 -0.00707
Mn1 -0.01888 -0.01533 -0.00871
Mn2 -0.00035 -0.00655 0.00392
Mn3 -0.00024 0.00108 0.00482
Mn4 -0.00065 0.00125 0.00519
Y1 0.00056 0.01217 0.00184
Y2 0.00074 0.01373 -0.00014
Y3 -0.00036 -0.00260 0.00472
Y4 0.00013 -0.00137 0.00497

N2 moved by 0.00038 0.00306 0.01468; energy -40432.967250
C1 -0.01904 0.37817 0.98709
C2 -0.00276 -0.00658 0.04591
C3 -0.00385 -0.00156 -0.03295
C4 0.00409 -0.00450 -0.01841
N1 -0.00539 0.05276 0.12613
N2 0.01951 -0.44966 -1.15705
N3 0.00203 0.00223 0.02628
N4 0.00254 0.00133 0.02261
O1 -0.00451 0.00353 -0.02607
O2 0.00581 0.02151 -0.02561
O3 0.00163 0.00277 -0.02117
O4 -0.00143 -0.01301 0.02823
O5 0.00021 -0.00006 0.00839
O6 0.00151 0.00998 0.02285
O7 -0.00236 -0.00266 0.01072
O8 0.00042 0.00520 0.01092
O9 -0.00318 0.00104 0.01571
O10 0.00064 0.00466 0.01566
O11 -0.00034 -0.00230 0.00419
O12 -0.00088 -0.00180 0.01810
Mn1 0.00440 0.01092 0.03048
Mn2 0.00053 0.01749 -0.01310
Mn3 0.00038 -0.00320 -0.01570
Mn4 -0.00009 -0.00008 -0.01503
Y1 -0.00130 -0.03366 -0.00828
Y2 0.00133 0.00458 0.00794
Y3 0.00001 0.00023 -0.02843
Y4 0.00005 0.00263 -0.01937

N2 moved by -0.00038 -0.00306 -0.01468; energy -40432.966677
C1 0.02287 -0.42499 -1.09380
C2 0.00345 0.00782 -0.04640
C3 0.00405 0.00070 0.03167
C4 -0.00604 0.00334 0.01853
N1 0.00550 -0.05453 -0.13014
N2 -0.02425 0.49725 1.26589
N3 -0.00213 -0.00121 -0.02564
N4 -0.00291 -0.00119 -0.02296
O1 0.00445 -0.00396 0.02595
O2 -0.00666 -0.02224 0.02650
O3 -0.00163 -0.00283 0.02092
O4 0.00138 0.01271 -0.02859
O5 -0.00006 -0.00047 -0.00944
O6 -0.00061 -0.01079 -0.02206
O7 0.00292 0.00299 -0.00961
O8 0.00048 -0.00525 -0.01105
O9 0.00424 -0.00010 -0.01716
O10 -0.00129 -0.00396 -0.01652
O11 0.00024 0.00202 -0.00456
O12 0.00129 0.00188 -0.01888
Mn1 -0.00417 -0.00954 -0.02940
Mn2 -0.00092 -0.01786 0.01375
Mn3 -0.00026 0.00264 0.01665
Mn4 -0.00095 0.00090 0.01480
Y1 0.00193 0.03373 0.01044
Y2 -0.00090 -0.00449 -0.00796
Y3 -0.00023 -0.00016 0.02912
Y4 0.00018 -0.00248 0.01994

N3 moved by 0.01500 -0.00001 -0.00002; energy -40432.975636
C1 0.00004 -0.00104 -0.00208
C2 0.00029 0.00059 -0.00186
C3 0.10376 0.00896 0.11931
C4 0.00283 0.00164 0.00461
N1 -0.00009 0.00067 0.00179
N2 -0.00015 0.00056 0.00148
N3 -0.12398 0.00262 -0.13841
N4 -0.04127 -0.00198 0.01812
O1 0.00012 -0.00010 0.00114
O2 -0.00055 -0.00042 0.00165
O3 0.00011 -0.00006 0.00069
O4 0.00924 0.00017 0.00270
O5 -0.00024 -0.00070 0.00085
O6 0.00684 -0.00157 0.00202
O7 0.00539 -0.00333 0.00040
O8 0.00180 -0.00574 -0.00327
O9 0.00069 -0.00024 -0.00376
O10 -0.00191 0.00052 0.00161
O11 -0.00071 0.00034 0.00022
O12 0.00020 0.00026 0.00021
Mn1 -0.00017 0.00054 -0.00154
Mn2 -0.00017 0.00036 -0.00064
Mn3 -0.00043 -0.00229 0.00072
Mn4 0.00017 0.00039 0.00032
Y1 0.00028 -0.00067 -0.00172
Y2 0.00037 -0.00023 -0.00164
Y3 0.03574 -0.00220 -0.00357
Y4 0.00181 0.00292 0.00067

N3 moved by -0.01500 0.00001 0.00002; energy -40432.975615
C1 -0.00006 0.00084 0.00305
C2 0.00050 0.00059 0.00232
C3 -0.10755 -0.01037 -0.13033
C4 -0.00450 -0.00285 -0.00516
N1 -0.00004 -0.00060 -0.00248
N2 -0.00013 -0.00056 -0.00247
N3 0.12836 0.00142 0.15135
N4 0.04042 0.00214 -0.01866
O1 -0.00032 -0.00027 -0.00188
O2 -0.00016 0.00001 -0.00123
O3 -0.00017 -0.00011 -0.00144
O4 -0.00922 -0.00064 -0.00316
O5 0.00038 0.00028 -0.00188
O6 -0.00597 0.00095 -0.00134
O7 -0.00500 0.00327 0.00123
O8 -0.00092 0.00591 0.00352
O9 0.00022 0.00121 0.00283
O10 0.00127 0.00025 -0.00241
O11 0.00061 -0.00091 -0.00055
O12 0.00021 -0.00027 -0.00081
Mn1 -0.00002 -0.00012 0.00187
Mn2 -0.00019 -0.00040 0.00111
Mn3 0.00061 0.00200 0.00004
Mn4 -0.00117 -0.00013 -0.00069
Y1 0.00032 0.00015 0.00407
Y2 0.00008 0.00050 0.00187
Y3 -0.03599 0.00075 0.00156
Y4 -0.00157 -0.00309 -0.00032

N3 moved by 0.00371 0.01453 -0.00002; energy -40432.975376
C1 -0.00001 -0.00161 -0.00261
C2 -0.00030 0.00013 -0.00101
C3 0.03428 0.08869 0.06916
C4 -0.01590 -0.02461 0.00015
N1 -0.00006 0.00090 0.00191
N2 -0.00038 -0.00055 0.00186
N3 -0.02897 -0.15755 -0.06898
N4 -0.01154 -0.04057 0.01309
O1 0.00022 0.00001 0.00082
O2 -0.00035 0.00048 0.00055
O3 0.00042 0.00046 0.00058
O4 0.00309 0.00154 0.01953
O5 -0.00003 -0.00099 0.00226
O6 0.00327 -0.00369 -0.01346
O7 0.00526 0.02542 -0.01346
O8 0.00027 0.02175 0.01099
O9 0.00375 0.00285 -0.00173
O10 -0.00094 0.00146 0.00082
O11 -0.00046 0.00975 -0.00021
O12 0.00023 -0.00075 -0.00032
Mn1 -0.00074 0.00607 -0.00044
Mn2 -0.00018 0.00086 -0.00063
Mn3 0.00057 -0.00210 -0.00076
Mn4 -0.00057 0.05438 -0.02676
Y1 0.00029 -0.00128 -0.00149
Y2 0.00038 -0.00976 -0.00104
Y3 0.00801 0.02454 0.01070
Y4 0.00036 0.00412 0.00051

N3 moved by -0.00371 -0.01453 0.00002; energy -40432.975363
C1 -0.00001 0.00137 0.00348
C2 0.00108 0.00104 0.00138
C3 -0.03608 -0.09179 -0.08214
C4 0.01413 0.02329 -0.00070
N1 -0.00007 -0.00080 -0.00251
N2 0.00010 0.00056 -0.00277
N3 0.03215 0.15755 0.08462
N4 0.01114 0.04054 -0.01333
O1 -0.00040 -0.00038 -0.00150
O2 -0.00037 -0.00090 -0.00007
O3 -0.00047 -0.00064 -0.00128
O4 -0.00316 -0.00199 -0.01990
O5 0.00017 0.00056 -0.00323
O6 -0.00239 0.00293 0.01414
O7 -0.00479 -0.02543 0.01503
O8 0.00054 -0.02141 -0.01071
O9 -0.00283 -0.00186 0.00083
O10 0.00031 -0.00069 -0.00155
O11 0.00034 -0.01010 -0.00012
O12 0.00018 0.00074 -0.00024
Mn1 0.00056 -0.00562 0.00071
Mn2 -0.00019 -0.00089 0.00105
Mn3 -0.00040 0.00178 0.00148
Mn4 -0.00079 -0.04991 0.02383
Y1 0.00030 0.00076 0.00373
Y2 0.00007 0.00998 0.00122
Y3 -0.00901 -0.02452 -0.01119
Y4 -0.00013 -0.00424 -0.00024

N3 moved by 0.00038 0.00306 0.01468; energy -40432.967364
C1 0.00063 -0.01262 -0.03262
C2 -0.00100 0.00051 -0.02576
C3 0.13265 0.06662 1.04741
C4 -0.01180 0.00129 0.03324
N1 -0.00037 0.00795 0.02708
N2 -0.00042 0.00672 0.02482
N3 -0.15518 -0.07585 -1.25379
N4 0.02428 -0.00121 0.13934
O1 0.00281 0.00101 0.01815
O2 -0.00375 -0.00328 0.01869
O3 0.00151 0.00005 0.01282
O4 0.00101 0.00889 0.03908
O5 0.00009 -0.00310 0.01536
O6 -0.00055 -0.01118 0.02074
O7 0.00546 0.00876 -0.02375
O8 0.00138 -0.00725 -0.02174
O9 0.00824 -0.00254 -0.02511
O10 0.00060 0.00053 0.02568
O11 0.00004 0.01057 0.00133
O12 -0.00108 0.00253 0.00961
Mn1 -0.00006 0.00332 -0.02117
Mn2 -0.00014 0.00393 -0.01253
Mn3 -0.00597 -0.02786 -0.00827
Mn4 -0.00155 -0.00992 0.02439
Y1 0.00028 -0.00467 -0.03296
Y2 -0.00003 -0.00466 -0.02128
Y3 0.00208 0.01123 0.03251
Y4 0.00081 0.03018 -0.01122

N3 moved by -0.00038 -0.00306 -0.01468; energy -40432.967875
C1 -0.00063 0.01214 0.03282
C2 0.00174 0.00066 0.02561
C3 -0.11659 -0.06532 -0.94335
C4 0.00964 -0.00246 -0.03250
N1 0.00023 -0.00771 -0.02719
N2 0.00013 -0.00655 -0.02518
N3 0.13858 0.07624 1.14697
N4 -0.02365 0.00117 -0.13522
O1 -0.00294 -0.00136 -0.01847
O2 0.00296 0.00280 -0.01783
O3 -0.00152 -0.00022 -0.01325
O4 -0.00100 -0.00934 -0.03945
O5 0.00006 0.00258 -0.01600
O6 0.00137 0.01047 -0.01971
O7 -0.00487 -0.00802 0.02447
O8 -0.00038 0.00693 0.02130
O9 -0.00705 0.00344 0.02328
O10 -0.00122 0.00026 -0.02584
O11 -0.00015 -0.01091 -0.00147
O12 0.00146 -0.00248 -0.01001
Mn1 -0.00012 -0.00288 0.02100
Mn2 -0.00023 -0.00387 0.01273
Mn3 0.00595 0.02672 0.00891
Mn4 0.00046 0.01113 -0.02484
Y1 0.00031 0.00406 0.03452
Y2 0.00048 0.00487 0.02092
Y3 -0.00247 -0.01296 -0.03361
Y4 -0.00058 -0.02944 0.01141

N4 moved by 0.01500 -0.00001 -0.00002; energy -40432.975855
C1 0.00005 -0.00150 -0.00321
C2 0.00031 0.00061 -0.00255
C3 0.11187 0.00870 0.13299
C4 -0.00059 0.00067 0.00227
N1 -0.00010 0.00087 0.00274
N2 -0.00017 0.00079 0.00233
N3 -0.04059 -0.00066 0.02648
N4 -0.09621 -0.02768 -0.16377
O1 0.00028 -0.00005 0.00155
O2 -0.00075 -0.00057 0.00222
O3 0.00011 -0.00011 0.00105
O4 -0.00074 0.00050 0.00273
O5 0.00305 -0.00044 0.00067
O6 -0.00042 -0.00106 0.00271
O7 0.00151 -0.00250 -0.00412
O8 0.00134 -0.00118 -0.00355
O9 0.00136 0.00158 -0.00246
O10 0.01133 -0.00071 0.00355
O11 0.00004 0.00024 -0.00002
O12 -0.00101 0.00108 0.00144
Mn1 -0.00007 0.00033 -0.00227
Mn2 -0.00026 -0.00004 -0.00156
Mn3 0.00827 0.01903 0.00801
Mn4 -0.00133 0.00424 0.00049
Y1 0.00046 -0.00037 -0.00245
Y2 0.00017 -0.00005 -0.00225
Y3 0.00084 -0.00417 -0.00148
Y4 0.00122 0.00238 -0.00149

N4 moved by -0.01500 0.00001 0.00002; energy -40432.975884
C1 -0.00006 0.00108 0.00361
C2 0.00045 0.00057 0.00254
C3 -0.10778 -0.00937 -0.12526
C4 -0.00134 -0.00187 -0.00217
N1 -0.00004 -0.00065 -0.00295
N2 -0.00012 -0.00068 -0.00287
N3 0.04108 0.00183 -0.02476
N4 0.09108 0.02737 0.15276
O1 -0.00042 -0.00031 -0.00197
O2 -0.00002 0.00011 -0.00147
O3 -0.00014 -0.00006 -0.00155
O4 0.00077 -0.00089 -0.00269
O5 -0.00291 0.00000 -0.00144
O6 0.00126 0.00024 -0.00168
O7 -0.00099 0.00276 0.00513
O8 -0.00041 0.00116 0.00335
O9 -0.00029 -0.00056 0.00102
O10 -0.01200 0.00151 -0.00361
O11 -0.00015 -0.00050 -0.00022
O12 0.00142 -0.00116 -0.00189
Mn1 -0.00011 0.00014 0.00223
Mn2 -0.00011 0.00007 0.00181
Mn3 -0.00784 -0.01890 -0.00692
Mn4 0.00028 -0.00320 -0.00098
Y1 0.00014 -0.00022 0.00419
Y2 0.00027 0.00024 0.00207
Y3 -0.00107 0.00397 0.00153
Y4 -0.00097 -0.00274 0.00220

N4 moved by 0.00371 0.01453 -0.00002; energy -40432.975636
C1 0.00004 -0.00101 -0.00204
C2 0.00063 0.00079 -0.00086
C3 0.03647 0.09560 0.06730
C4 -0.00533 -0.01260 -0.00194
N1 -0.00009 0.00063 0.00193
N2 -0.00014 0.00074 0.00145
N3 -0.01211 -0.03973 0.01405
N4 -0.05177 -0.11629 -0.09646
O1 0.00010 -0.00062 0.00014
O2 -0.00064 -0.00038 0.00126
O3 -0.00013 -0.00042 0.00035
O4 -0.00036 -0.00013 -0.00045
O5 0.00102 0.00187 -0.01401
O6 0.00001 -0.00087 0.00320
O7 0.00252 0.00704 0.00378
O8 0.00382 0.00682 -0.00266
O9 0.00131 0.01877 -0.00185
O10 0.00450 -0.01090 0.01023
O11 0.00000 -0.00039 0.00021
O12 -0.00140 0.01147 0.00626
Mn1 -0.00001 -0.00045 -0.00141
Mn2 -0.00022 -0.00454 -0.00159
Mn3 0.02093 0.02954 0.00721
Mn4 -0.00083 0.00283 0.00144
Y1 0.00024 0.00405 -0.00141
Y2 0.00018 0.00112 -0.00123
Y3 0.00029 -0.00192 -0.00170
Y4 0.00092 0.00892 0.00882

N4 moved by -0.00371 -0.01453 0.00002; energy -40432.975658
C1 -0.00005 0.00062 0.00250
C2 0.00013 0.00039 0.00091
C3 -0.03442 -0.09444 -0.05652
C4 0.00337 0.01136 0.00208
N1 -0.00005 -0.00045 -0.00221
N2 -0.00015 -0.00064 -0.00206
N3 0.01214 0.04099 -0.01273
N4 0.04779 0.11257 0.08185
O1 -0.00025 0.00028 -0.00060
O2 -0.00012 -0.00007 -0.00056
O3 0.00010 0.00024 -0.00089
O4 0.00037 -0.00026 0.00044
O5 -0.00091 -0.00230 0.01334
O6 0.00083 0.00005 -0.00222
O7 -0.00195 -0.00673 -0.00276
O8 -0.00288 -0.00682 0.00243
O9 -0.00019 -0.01807 0.00047
O10 -0.00511 0.01166 -0.01073
O11 -0.00011 0.00013 -0.00048
O12 0.00180 -0.01144 -0.00664
Mn1 -0.00017 0.00091 0.00142
Mn2 -0.00015 0.00458 0.00184
Mn3 -0.01888 -0.02753 -0.00504
Mn4 -0.00022 -0.00181 -0.00188
Y1 0.00036 -0.00465 0.00325
Y2 0.00026 -0.00091 0.00111
Y3 -0.00052 0.00174 0.00181
Y4 -0.00104 -0.00942 -0.00815

N4 moved by 0.00038 0.00306 0.01468; energy -40432.967958
C1 0.00056 -0.01062 -0.02791
C2 -0.00060 0.00071 -0.02294
C3 0.12302 0.05189 0.96698
C4 -0.01281 -0.00073 0.03557
N1 -0.00033 0.00716 0.02325
N2 -0.00031 0.00616 0.02129
N3 0.01630 0.00115 0.13558
N4 -0.15697 -0.07565 -1.13554
O1 0.00245 0.00059 0.01604
O2 -0.00348 -0.00292 0.01694
O3 0.00121 -0.00019 0.01131
O4 0.00059 0.00244 0.01948
O5 0.00028 -0.00687 0.01552
O6 -0.00061 -0.00519 0.01815
O7 0.00514 0.00967 -0.01822
O8 0.00341 -0.00808 -0.02126
O9 0.00860 0.00057 -0.02834
O10 0.00103 0.00080 0.03578
O11 0.00006 0.00345 0.00534
O12 -0.00054 0.00439 0.00770
Mn1 0.00017 0.00086 -0.01854
Mn2 -0.00016 0.00305 -0.00993
Mn3 0.01538 0.00794 0.01376
Mn4 -0.00222 0.02301 -0.00240
Y1 0.00020 -0.00345 -0.02806
Y2 -0.00003 -0.00112 -0.02056
Y3 -0.00079 -0.02436 -0.02148
Y4 0.00043 0.01528 0.01251

N4 moved by -0.00038 -0.00306 -0.01468; energy -40432.967414
C1 -0.00058 0.01048 0.02904
C2 0.00138 0.00046 0.02354
C3 -0.13908 -0.05320 -1.07690
C4 0.01111 -0.00054 -0.03629
N1 0.00020 -0.00714 -0.02412
N2 0.00002 -0.00620 -0.02237
N3 -0.01715 0.00025 -0.13867
N4 0.17280 0.07487 1.24659
O1 -0.00267 -0.00097 -0.01690
O2 0.00279 0.00253 -0.01662
O3 -0.00126 0.00002 -0.01212
O4 -0.00059 -0.00291 -0.02003
O5 -0.00011 0.00638 -0.01643
O6 0.00147 0.00453 -0.01761
O7 -0.00470 -0.00944 0.01990
O8 -0.00255 0.00823 0.02170
O9 -0.00773 0.00051 0.02758
O10 -0.00171 0.00002 -0.03636
O11 -0.00017 -0.00387 -0.00567
O12 0.00096 -0.00441 -0.00830
Mn1 -0.00036 -0.00043 0.01900
Mn2 -0.00020 -0.00309 0.01047
Mn3 -0.01440 -0.00700 -0.01285
Mn4 0.00122 -0.02274 0.00193
Y1 0.00039 0.00296 0.03068
Y2 0.00048 0.00136 0.02090
Y3 0.00060 0.02497 0.02210
Y4 -0.00020 -0.01570 -0.01219

O1 moved by 0.01500 -0.00001 -0.00002; energy -40432.974952
C1 0.00013 0.00071 0.00826
C2 0.18664 0.04854 0.16440
C3 -0.00032 -0.00056 -0.00436
C4 -0.00040 -0.00098 -0.00202
N1 -0.00038 -0.00387 -0.00479
N2 -0.00017 0.00108 -0.00505
N3 0.00018 0.00079 0.00332
N4 0.00018 0.00018 0.00249
O1 -0.21564 -0.12422 -0.22022
O2 -0.02932 0.00202 -0.01556
O3 0.05397 0.06447 0.07887
O4 0.00012 0.00151 0.00143
O5 0.00389 -0.00067 0.00065
O6 0.00032 -0.00160 0.00099
O7 -0.00002 -0.00008 0.00178
O8 0.00044 0.00045 0.00122
O9 0.00014 0.00064 0.00102
O10 0.00319 -0.00265 0.00364
O11 -0.00031 -0.00021 0.00195
O12 0.00037 0.00059 0.00000
Mn1 -0.00011 -0.00142 0.00090
Mn2 -0.00145 -0.00212 -0.00045
Mn3 -0.00016 0.00002 -0.00109
Mn4 -0.00049 0.00112 -0.00179
Y1 -0.00054 0.01374 -0.00158
Y2 -0.00057 0.00409 -0.00785
Y3 -0.00008 -0.00104 -0.00254
Y4 0.00037 -0.00058 -0.00358

O1 moved by -0.01500 0.00001 0.00002; energy -40432.974946
C1 -0.00014 -0.00111 -0.00783
C2 -0.18746 -0.04537 -0.15916
C3 0.00048 -0.00030 0.00275
C4 -0.00149 -0.00022 0.00196
N1 0.00025 0.00401 0.00456
N2 -0.00012 -0.00095 0.00446
N3 -0.00026 0.00026 -0.00237
N4 -0.00052 -0.00002 -0.00264
O1 0.21717 0.11941 0.21443
O2 0.02851 -0.00256 0.01485
O3 -0.05441 -0.06281 -0.07733
O4 -0.00010 -0.00197 -0.00161
O5 -0.00381 0.00019 -0.00174
O6 0.00053 0.00087 -0.00021
O7 0.00054 0.00037 -0.00057
O8 0.00047 -0.00045 -0.00123
O9 0.00089 0.00031 -0.00232
O10 -0.00386 0.00342 -0.00429
O11 0.00021 -0.00012 -0.00236
O12 0.00003 -0.00058 -0.00056
Mn1 -0.00009 0.00170 -0.00076
Mn2 0.00111 0.00220 0.00081
Mn3 0.00026 -0.00059 0.00187
Mn4 -0.00055 -0.00034 0.00140
Y1 0.00163 -0.01357 0.00295
Y2 0.00099 -0.00372 0.00804
Y3 -0.00014 0.00114 0.00289
Y4 -0.00014 0.00075 0.00403

O1 moved by 0.00371 0.01453 -0.00002; energy -40432.974742
C1 0.00093 -0.00332 -0.00327
C2 0.10240 0.18077 0.16407
C3 -0.00020 -0.00065 -0.00314
C4 -0.00040 -0.00098 -0.00199
N1 -0.00005 0.01413 -0.00248
N2 -0.00049 0.00390 0.00153
N3 0.00010 0.00076 0.00231
N4 0.00005 -0.00038 0.00143
O1 -0.17353 -0.20731 -0.21618
O2 -0.00786 -0.03201 -0.03221
O3 0.07236 0.02993 0.09045
O4 0.00003 0.00114 0.00133
O5 -0.00085 -0.00647 0.00693
O6 0.00053 -0.00137 0.00106
O7 0.00001 -0.00015 0.00165
O8 0.00044 0.00058 0.00109
O9 0.00009 0.00082 0.00115
O10 0.00140 -0.00118 -0.00657
O11 0.00002 -0.00058 0.00008
O12 0.00001 0.00257 0.00161
Mn1 -0.00012 -0.00242 0.00282
Mn2 -0.00028 -0.00665 -0.00437
Mn3 0.00049 -0.00238 0.00007
Mn4 -0.00048 0.00061 -0.00140
Y1 0.00596 0.02416 0.00867
Y2 -0.00064 0.00422 -0.00851
Y3 -0.00009 -0.00033 -0.00200
Y4 0.00015 0.00256 -0.00411

O1 moved by -0.00371 -0.01453 0.00002; energy -40432.974747
C1 -0.00094 0.00296 0.00371
C2 -0.10058 -0.18209 -0.15944
C3 0.00036 -0.00021 0.00148
C4 -0.00148 -0.00022 0.00189
N1 -0.00010 -0.01375 0.00219
N2 0.00019 -0.00380 -0.00211
N3 -0.00017 0.00029 -0.00131
N4 -0.00038 0.00054 -0.00154
O1 0.16965 0.20813 0.21055
O2 0.00699 0.03183 0.03178
O3 -0.07038 -0.02995 -0.08883
O4 -0.00002 -0.00159 -0.00149
O5 0.00095 0.00603 -0.00793
O6 0.00032 0.00063 -0.00026
O7 0.00050 0.00044 -0.00042
O8 0.00047 -0.00056 -0.00108
O9 0.00093 0.00013 -0.00242
O10 -0.00198 0.00192 0.00598
O11 -0.00012 0.00026 -0.00045
O12 0.00039 -0.00257 -0.00217
Mn1 -0.00007 0.00274 -0.00273
Mn2 -0.00011 0.00673 0.00482
Mn3 -0.00038 0.00182 0.00069
Mn4 -0.00056 0.00018 0.00097
Y1 -0.00455 -0.02404 -0.00736
Y2 0.00109 -0.00389 0.00869
Y3 -0.00013 0.00043 0.00231
Y4 0.00008 -0.00240 0.00452

O1 moved by 0.00038 0.00306 0.01468; energy -40432.970559
C1 -0.00035 0.00915 0.03899
C2 0.17773 0.15115 0.58792
C3 -0.00281 -0.00177 -0.02412
C4 0.00249 -0.00363 -0.01356
N1 -0.00023 -0.00755 -0.03058
N2 0.00012 -0.00795 -0.02421
N3 0.00150 0.00139 0.01903
N4 0.00163 -0.00007 0.01676
O1 -0.25960 -0.21280 -0.77992
O2 0.00448 -0.01654 0.13352
O3 0.08247 0.06901 0.04288
O4 0.00028 0.00611 0.00532
O5 -0.00228 0.00187 0.02434
O6 0.00057 -0.00632 0.01021
O7 -0.00143 -0.00110 0.00828
O8 0.00045 0.00362 0.00849
O9 -0.00222 0.00218 0.01102
O10 0.00053 -0.00744 0.01402
O11 -0.00057 0.00345 0.01545
O12 -0.00028 0.00265 0.00274
Mn1 0.00108 0.01471 -0.00014
Mn2 -0.00033 -0.01365 0.00125
Mn3 -0.00041 0.00042 -0.00920
Mn4 -0.00006 0.00357 -0.01266
Y1 -0.00273 0.02433 0.02022
Y2 -0.00014 -0.00925 -0.03021
Y3 0.00014 -0.00399 -0.01535
Y4 -0.00005 -0.00160 -0.02047

O1 moved by -0.00038 -0.00306 -0.01468; energy -40432.970919
C1 0.00032 -0.00939 -0.03794
C2 -0.15021 -0.13190 -0.52541
C3 0.00292 0.00088 0.02214
C4 -0.00432 0.00238 0.01328
N1 0.00009 0.00746 0.02987
N2 -0.00039 0.00796 0.02319
N3 -0.00155 -0.00033 -0.01780
N4 -0.00193 0.00023 -0.01662
O1 0.22979 0.19310 0.71242
O2 -0.00497 0.01532 -0.12754
O3 -0.08004 -0.06759 -0.04327
O4 -0.00026 -0.00645 -0.00547
O5 0.00250 -0.00236 -0.02539
O6 0.00028 0.00546 -0.00925
O7 0.00193 0.00138 -0.00694
O8 0.00045 -0.00356 -0.00837
O9 0.00321 -0.00121 -0.01212
O10 -0.00120 0.00828 -0.01459
O11 0.00044 -0.00368 -0.01552
O12 0.00067 -0.00262 -0.00321
Mn1 -0.00123 -0.01399 0.00040
Mn2 -0.00004 0.01359 -0.00098
Mn3 0.00052 -0.00100 0.00980
Mn4 -0.00097 -0.00273 0.01204
Y1 0.00345 -0.02431 -0.01870
Y2 0.00060 0.00927 0.02997
Y3 -0.00036 0.00403 0.01549
Y4 0.00028 0.00176 0.02056

O2 moved by 0.01500 -0.00001 -0.00002; energy -40432.974877
C1 0.00115 -0.00462 -0.00917
C2 0.14981 0.04229 -0.08954
C3 0.00062 -0.00018 0.00349
C4 -0.00161 0.00007 0.00266
N1 -0.00097 0.00530 0.00330
N2 0.00436 0.00226 0.00534
N3 -0.00023 0.00058 -0.00284
N4 -0.00052 -0.00010 -0.00313
O1 -0.02913 -0.00058 0.00579
O2 -0.22518 -0.12417 0.15396
O3 0.06562 0.07898 -0.06097
O4 -0.00024 -0.00075 0.00085
O5 -0.00030 -0.00115 -0.00208
O6 0.00363 0.00090 -0.00239
O7 0.00057 0.00027 -0.00089
O8 0.00047 -0.00065 -0.00172
O9 0.00103 0.00029 -0.00291
O10 -0.00065 0.00055 -0.00324
O11 0.00954 -0.00384 -0.00648
O12 0.00029 0.00015 -0.00167
Mn1 -0.00130 -0.00325 -0.00357
Mn2 -0.00019 -0.00027 0.00118
Mn3 0.00011 -0.00045 0.00259
Mn4 -0.00050 -0.00055 0.00269
Y1 0.00086 0.00047 0.01062
Y2 0.02263 0.00680 -0.00719
Y3 -0.00002 0.00116 0.00206
Y4 0.00011 0.00045 0.00329

O2 moved by -0.01500 0.00001 0.00002; energy -40432.974887
C1 -0.00117 0.00437 0.01010
C2 -0.14884 -0.03854 0.08542
C3 -0.00051 -0.00070 -0.00546
C4 -0.00023 -0.00132 -0.00293
N1 0.00083 -0.00523 -0.00392
N2 -0.00466 -0.00239 -0.00626
N3 0.00017 0.00047 0.00408
N4 0.00021 0.00026 0.00324
O1 0.02865 -0.00013 -0.00513
O2 0.22464 0.11722 -0.15054
O3 -0.06588 -0.07668 0.05848
O4 0.00025 0.00052 -0.00100
O5 0.00043 0.00071 0.00130
O6 -0.00289 -0.00179 0.00338
O7 -0.00008 0.00000 0.00222
O8 0.00044 0.00071 0.00183
O9 -0.00004 0.00067 0.00179
O10 0.00002 0.00017 0.00280
O11 -0.00969 0.00355 0.00627
O12 0.00010 -0.00011 0.00120
Mn1 0.00111 0.00412 0.00375
Mn2 -0.00018 0.00020 -0.00085
Mn3 0.00000 -0.00012 -0.00197
Mn4 -0.00053 0.00138 -0.00330
Y1 -0.00025 -0.00081 -0.00870
Y2 -0.02187 -0.00519 0.00932
Y3 -0.00020 -0.00110 -0.00194
Y4 0.00013 -0.00029 -0.00317

O2 moved by 0.00371 0.01453 -0.00002; energy -40432.974199
C1 0.00063 -0.01192 -0.03013
C2 0.08722 0.18560 -0.11849
C3 0.00069 0.00004 0.00391
C4 -0.00114 0.00021 0.00148
N1 -0.00044 0.00969 0.01697
N2 -0.00240 0.02401 0.01785
N3 -0.00029 0.00127 -0.00345
N4 -0.00058 -0.00004 -0.00346
O1 -0.00512 -0.03296 -0.00753
O2 -0.17672 -0.28065 0.20808
O3 0.08896 0.06115 -0.08817
O4 -0.00057 0.00742 -0.00179
O5 0.00043 -0.00153 -0.00368
O6 0.00208 -0.00385 -0.01233
O7 0.00026 0.00044 0.00005
O8 0.00032 -0.00123 -0.00117
O9 0.00082 0.00010 -0.00223
O10 -0.00071 0.00130 -0.00266
O11 0.00278 -0.00235 0.01123
O12 0.00028 -0.00036 -0.00022
Mn1 0.00047 0.02091 -0.00600
Mn2 -0.00020 0.00292 -0.00070
Mn3 0.00020 -0.00056 0.00203
Mn4 -0.00060 0.00477 0.00350
Y1 0.00026 -0.00705 0.01488
Y2 0.00332 0.02871 -0.00408
Y3 -0.00009 -0.00664 0.00258
Y4 0.00012 0.00055 0.00356

O2 moved by -0.00371 -0.01453 0.00002; energy -40432.974214
C1 -0.00066 0.01166 0.03115
C2 -0.08269 -0.18233 0.10894
C3 -0.00057 -0.00092 -0.00578
C4 -0.00072 -0.00145 -0.00169
N1 0.00031 -0.00965 -0.01767
N2 0.00211 -0.02427 -0.01876
N3 0.00024 -0.00023 0.00462
N4 0.00027 0.00020 0.00350
O1 0.00474 0.03207 0.00820
O2 0.16861 0.28089 -0.19836
O3 -0.08590 -0.06014 0.08488
O4 0.00059 -0.00788 0.00163
O5 -0.00028 0.00108 0.00286
O6 -0.00129 0.00306 0.01339
O7 0.00025 -0.00017 0.00124
O8 0.00059 0.00129 0.00125
O9 0.00018 0.00086 0.00106
O10 0.00007 -0.00057 0.00218
O11 -0.00281 0.00201 -0.01160
O12 0.00011 0.00040 -0.00029
Mn1 -0.00075 -0.02343 0.00770
Mn2 -0.00017 -0.00300 0.00107
Mn3 -0.00009 -0.00001 -0.00136
Mn4 -0.00044 -0.00400 -0.00407
Y1 0.00037 0.00672 -0.01290
Y2 -0.00208 -0.02863 0.00462
Y3 -0.00013 0.00678 -0.00241
Y4 0.00012 -0.00040 -0.00337

O2 moved by 0.00038 0.00306 0.01468; energy -40432.973340
C1 -0.00037 0.00886 0.02397
C2 -0.05204 -0.03907 0.27925
C3 -0.00268 -0.00178 -0.02326
C4 0.00252 -0.00398 -0.01408
N1 0.00069 -0.01129 -0.01513
N2 0.00017 -0.00335 -0.02082
N3 0.00135 0.00066 0.01801
N4 0.00159 0.00054 0.01599
O1 -0.01489 -0.03465 0.13215
O2 0.11202 0.10242 -0.46096
O3 -0.04088 -0.05331 -0.01771
O4 -0.00018 0.00951 -0.00289
O5 -0.00066 0.00214 0.01318
O6 -0.00071 -0.00972 0.01231
O7 -0.00152 -0.00069 0.00846
O8 0.00045 0.00353 0.00885
O9 -0.00224 0.00171 0.01129
O10 0.00045 -0.00262 0.01302
O11 -0.00107 0.00957 0.03140
O12 -0.00038 0.00090 0.00596
Mn1 -0.00091 0.00439 0.02020
Mn2 -0.00020 -0.00520 -0.00487
Mn3 -0.00017 0.00002 -0.01025
Mn4 0.00007 0.00552 -0.01279
Y1 0.00186 0.01665 -0.02034
Y2 -0.00249 0.00646 0.03861
Y3 0.00022 -0.00613 -0.01099
Y4 0.00000 -0.00116 -0.01855

O2 moved by -0.00038 -0.00306 -0.01468; energy -40432.973224
C1 0.00035 -0.00927 -0.02381
C2 0.06425 0.05363 -0.30373
C3 0.00282 0.00090 0.02147
C4 -0.00437 0.00275 0.01389
N1 -0.00082 0.01150 0.01503
N2 -0.00048 0.00374 0.02039
N3 -0.00142 0.00039 -0.01694
N4 -0.00191 -0.00038 -0.01599
O1 0.01508 0.03576 -0.13797
O2 -0.12442 -0.11933 0.48746
O3 0.04087 0.05316 0.01868
O4 0.00019 -0.00983 0.00264
O5 0.00082 -0.00262 -0.01412
O6 0.00156 0.00879 -0.01142
O7 0.00203 0.00097 -0.00718
O8 0.00045 -0.00350 -0.00880
O9 0.00324 -0.00076 -0.01248
O10 -0.00109 0.00343 -0.01360
O11 0.00097 -0.00965 -0.03105
O12 0.00078 -0.00089 -0.00642
Mn1 0.00073 -0.00396 -0.01978
Mn2 -0.00017 0.00530 0.00516
Mn3 0.00029 -0.00061 0.01094
Mn4 -0.00110 -0.00466 0.01230
Y1 -0.00126 -0.01748 0.02227
Y2 0.00278 -0.00493 -0.03707
Y3 -0.00044 0.00613 0.01129
Y4 0.00024 0.00134 0.01885

O3 moved by 0.01500 -0.00001 -0.00002; energy -40432.973140
C1 0.00248 -0.00371 -0.00020
C2 0.31852 0.18696 0.03193
C3 -0.00015 -0.00047 -0.00265
C4 -0.00054 -0.00070 -0.00126
N1 0.00528 0.00170 -0.00093
N2 0.00028 0.00391 0.00048
N3 0.00011 0.00095 0.00198
N4 -0.00004 -0.00007 0.00126
O1 0.05430 0.05866 0.06796
O2 0.06543 0.07195 -0.05770
O3 -0.45383 -0.32076 -0.04897
O4 -0.00016 0.00266 0.00192
O5 0.00007 -0.00200 0.00223
O6 0.00120 -0.00230 -0.00122
O7 0.00006 -0.00007 0.00139
O8 0.00042 0.00019 0.00065
O9 0.00025 0.00063 0.00041
O10 -0.00128 -0.00064 -0.00018
O11 -0.00102 -0.00088 0.00052
O12 0.00020 0.00100 0.00017
Mn1 0.00003 -0.00944 0.00285
Mn2 -0.00016 -0.00340 -0.00051
Mn3 0.00009 -0.00066 -0.00014
Mn4 -0.00052 0.00127 -0.00067
Y1 0.00573 0.00790 0.01131
Y2 0.00334 0.00820 -0.00636
Y3 -0.00016 -0.00135 -0.00188
Y4 0.00007 0.00043 -0.00236

O3 moved by -0.01500 0.00001 0.00002; energy -40432.973030
C1 -0.00254 0.00355 0.00087
C2 -0.34044 -0.21276 -0.03587
C3 0.00029 -0.00040 0.00088
C4 -0.00132 -0.00052 0.00111
N1 -0.00537 -0.00146 0.00039
N2 -0.00050 -0.00387 -0.00126
N3 -0.00017 0.00010 -0.00089
N4 -0.00029 0.00023 -0.00129
O1 -0.05406 -0.06093 -0.07017
O2 -0.06607 -0.07494 0.05981
O3 0.47586 0.35170 0.05290
O4 0.00018 -0.00311 -0.00207
O5 0.00009 0.00158 -0.00316
O6 -0.00036 0.00154 0.00211
O7 0.00045 0.00035 -0.00012
O8 0.00049 -0.00016 -0.00060
O9 0.00076 0.00033 -0.00163
O10 0.00063 0.00140 -0.00035
O11 0.00086 0.00059 -0.00082
O12 0.00020 -0.00099 -0.00071
Mn1 -0.00019 0.00998 -0.00277
Mn2 -0.00021 0.00342 0.00090
Mn3 0.00002 0.00010 0.00084
Mn4 -0.00051 -0.00048 0.00018
Y1 -0.00508 -0.00849 -0.00929
Y2 -0.00283 -0.00800 0.00623
Y3 -0.00007 0.00145 0.00213
Y4 0.00016 -0.00028 0.00267

O3 moved by 0.00371 0.01453 -0.00002; energy -40432.972319
C1 -0.00050 -0.00081 -0.00598
C2 0.26396 0.34248 0.03336
C3 0.00004 -0.00036 -0.00110
C4 -0.00084 -0.00027 0.00013
N1 -0.00395 0.01267 -0.00808
N2 -0.00116 0.01044 0.00074
N3 0.00002 0.00117 0.00089
N4 -0.00016 -0.00028 0.00024
O1 0.07396 0.02877 0.07887
O2 0.08970 0.05875 -0.07640
O3 -0.41969 -0.47104 -0.02432
O4 0.00033 -0.00012 0.00495
O5 0.00026 -0.00155 0.00342
O6 0.00093 0.00035 -0.00187
O7 0.00024 -0.00009 0.00069
O8 0.00042 -0.00012 -0.00022
O9 0.00048 0.00069 -0.00072
O10 -0.00042 -0.00177 -0.00102
O11 -0.00016 -0.00246 -0.00289
O12 0.00022 0.00131 -0.00206
Mn1 -0.00014 -0.01795 -0.00054
Mn2 -0.00064 -0.00718 0.00211
Mn3 -0.00003 -0.00020 0.00102
Mn4 -0.00057 0.00014 0.00076
Y1 -0.00039 0.02340 0.01158
Y2 -0.00187 0.02431 -0.00934
Y3 -0.00017 -0.00025 -0.00229
Y4 0.00011 -0.00010 -0.00192

O3 moved by -0.00371 -0.01453 0.00002; energy -40432.972122
C1 0.00051 0.00057 0.00661
C2 -0.30081 -0.37091 -0.03883
C3 0.00011 -0.00052 -0.00065
C4 -0.00102 -0.00095 -0.00028
N1 0.00380 -0.01241 0.00747
N2 0.00084 -0.01023 -0.00145
N3 -0.00009 -0.00012 0.00018
N4 -0.00017 0.00044 -0.00029
O1 -0.07618 -0.02918 -0.08132
O2 -0.09370 -0.06039 0.07928
O3 0.46248 0.50125 0.02923
O4 -0.00031 -0.00034 -0.00509
O5 -0.00012 0.00111 -0.00435
O6 -0.00010 -0.00109 0.00275
O7 0.00027 0.00037 0.00057
O8 0.00049 0.00015 0.00025
O9 0.00053 0.00026 -0.00050
O10 -0.00023 0.00253 0.00046
O11 0.00000 0.00216 0.00260
O12 0.00018 -0.00130 0.00152
Mn1 -0.00005 0.01847 0.00062
Mn2 0.00027 0.00719 -0.00173
Mn3 0.00014 -0.00036 -0.00031
Mn4 -0.00047 0.00065 -0.00124
Y1 0.00109 -0.02397 -0.00958
Y2 0.00244 -0.02402 0.00931
Y3 -0.00006 0.00034 0.00255
Y4 0.00013 0.00026 0.00224

O3 moved by 0.00038 0.00306 0.01468; energy -40432.974489
C1 -0.00044 0.00965 0.03209
C2 0.07495 0.09199 0.18651
C3 -0.00192 -0.00119 -0.01712
C4 0.00155 -0.00261 -0.00955
N1 0.00332 -0.01213 -0.01773
N2 -0.00114 -0.00222 -0.02032
N3 0.00104 0.00135 0.01348
N4 0.00113 0.00033 0.01166
O1 0.08958 0.07448 0.04081
O2 -0.04095 -0.06196 -0.01681
O3 -0.12923 -0.10650 -0.25773
O4 0.00035 0.00794 0.00382
O5 0.00030 0.00351 0.00918
O6 0.00030 -0.00762 0.00476
O7 -0.00101 -0.00081 0.00606
O8 0.00042 0.00234 0.00587
O9 -0.00140 0.00134 0.00749
O10 0.00022 -0.00188 0.00973
O11 0.00225 0.00177 0.00969
O12 -0.00006 0.00045 0.00267
Mn1 -0.00052 0.00264 0.00514
Mn2 -0.00057 -0.00566 -0.00080
Mn3 -0.00026 0.00076 -0.00724
Mn4 -0.00024 0.00356 -0.00852
Y1 0.00286 0.01419 0.00551
Y2 -0.00077 -0.00775 0.02554
Y3 0.00014 -0.00423 -0.01113
Y4 0.00009 -0.00180 -0.01303

O3 moved by -0.00038 -0.00306 -0.01468; energy -40432.974500
C1 0.00042 -0.00994 -0.03128
C2 -0.07569 -0.09167 -0.18459
C3 0.00205 0.00031 0.01527
C4 -0.00339 0.00138 0.00933
N1 -0.00343 0.01216 0.01734
N2 0.00085 0.00241 0.01950
N3 -0.00110 -0.00029 -0.01234
N4 -0.00144 -0.00017 -0.01163
O1 -0.09220 -0.07670 -0.04181
O2 0.04091 0.06179 0.01598
O3 0.13184 0.10926 0.25598
O4 -0.00033 -0.00822 -0.00395
O5 -0.00015 -0.00401 -0.01001
O6 0.00056 0.00674 -0.00398
O7 0.00151 0.00108 -0.00476
O8 0.00049 -0.00230 -0.00580
O9 0.00240 -0.00038 -0.00865
O10 -0.00082 0.00263 -0.01026
O11 -0.00226 -0.00204 -0.00990
O12 0.00046 -0.00041 -0.00314
Mn1 0.00032 -0.00247 -0.00482
Mn2 0.00021 0.00564 0.00110
Mn3 0.00037 -0.00135 0.00791
Mn4 -0.00079 -0.00270 0.00800
Y1 -0.00221 -0.01444 -0.00577
Y2 0.00162 0.00742 -0.02225
Y3 -0.00036 0.00422 0.01131
Y4 0.00015 0.00199 0.01324

O4 moved by 0.01500 -0.00001 -0.00002; energy -40432.975284
C1 0.00173 0.00033 -0.00057
C2 -0.00001 0.00030 -0.00030
C3 0.00189 0.00002 -0.00176
C4 -0.00114 -0.00047 -0.00011
N1 -0.00089 -0.00018 0.00016
N2 0.00650 0.00200 -0.00239
N3 0.00922 0.00150 0.00120
N4 -0.00091 -0.00010 0.00074
O1 0.00004 -0.00018 0.00004
O2 -0.00061 -0.00077 0.00027
O3 -0.00018 0.00030 0.00001
O4 -0.17148 0.00477 -0.00963
O5 0.00004 -0.00020 -0.00016
O6 0.01303 -0.00251 -0.00142
O7 -0.00088 0.00010 0.00013
O8 0.00052 -0.00007 -0.00005
O9 0.00052 0.00029 -0.00046
O10 -0.00030 0.00039 0.00005
O11 0.03563 0.00196 -0.00166
O12 0.00021 0.00001 -0.00004
Mn1 0.00260 -0.00697 0.00615
Mn2 -0.00014 0.00008 -0.00004
Mn3 0.00002 -0.00040 0.00008
Mn4 0.00043 0.00060 0.00050
Y1 0.00034 -0.00038 0.00049
Y2 0.01111 0.00033 0.00127
Y3 0.09248 -0.00102 0.00778
Y4 0.00022 0.00022 -0.00025

O4 moved by -0.01500 0.00001 0.00002; energy -40432.975286
C1 -0.00176 -0.00073 0.00094
C2 0.00073 0.00085 0.00034
C3 -0.00178 -0.00091 -0.00045
C4 -0.00056 -0.00059 -0.00014
N1 0.00076 0.00037 -0.00040
N2 -0.00684 -0.00182 0.00169
N3 -0.00925 -0.00018 0.00009
N4 0.00061 0.00026 -0.00053
O1 -0.00018 -0.00017 -0.00049
O2 -0.00013 0.00031 0.00040
O3 0.00017 -0.00045 -0.00053
O4 0.17120 -0.00501 0.00234
O5 0.00011 -0.00025 -0.00062
O6 -0.01215 0.00215 0.00188
O7 0.00129 -0.00007 0.00136
O8 0.00034 0.00005 0.00007
O9 0.00043 0.00063 -0.00062
O10 -0.00032 0.00038 -0.00044
O11 -0.03565 -0.00357 0.00139
O12 0.00018 0.00002 -0.00036
Mn1 -0.00265 0.00723 -0.00570
Mn2 -0.00023 -0.00005 0.00028
Mn3 0.00009 -0.00020 0.00050
Mn4 -0.00147 0.00023 -0.00080
Y1 0.00026 -0.00021 0.00130
Y2 -0.01065 -0.00022 -0.00090
Y3 -0.09258 0.00193 -0.00090
Y4 0.00001 -0.00004 0.00033

O4 moved by 0.00371 0.01453 -0.00002; energy -40432.975018
C1 0.00062 0.00483 0.00834
C2 -0.00295 -0.00037 -0.00911
C3 -0.00028 0.00004 -0.00209
C4 -0.00078 0.00109 0.00355
N1 -0.00025 -0.00422 -0.00767
N2 0.00339 -0.00324 -0.01287
N3 0.00262 0.00227 0.00922
N4 0.00032 -0.00005 0.00270
O1 0.00163 0.00075 0.00567
O2 -0.00101 0.00744 0.00814
O3 0.00273 -0.00056 0.00773
O4 -0.03723 -0.20329 0.02540
O5 0.00004 -0.00013 0.00008
O6 -0.00015 0.04450 0.00236
O7 0.00001 -0.00230 -0.00042
O8 0.00018 0.00059 -0.00279
O9 0.00084 0.00008 -0.00219
O10 -0.00029 -0.00009 0.00017
O11 0.01270 0.04110 -0.02362
O12 0.00022 0.00029 -0.00098
Mn1 -0.00772 0.04924 -0.03736
Mn2 -0.00020 -0.00148 0.00100
Mn3 -0.00021 -0.00104 0.00067
Mn4 0.00007 -0.01750 0.00052
Y1 0.00061 0.00305 -0.00159
Y2 0.00190 0.03540 0.01028
Y3 0.02300 0.04271 0.01475
Y4 0.00019 0.00086 0.00013

O4 moved by -0.00371 -0.01453 0.00002; energy -40432.975007
C1 -0.00062 -0.00523 -0.00777
C2 0.00373 0.00151 0.00960
C3 0.00044 -0.00098 0.00057
C4 -0.00115 -0.00242 -0.00372
N1 0.00010 0.00442 0.00724
N2 -0.00364 0.00322 0.01222
N3 -0.00275 -0.00146 -0.00830
N4 -0.00065 0.00023 -0.00287
O1 -0.00182 -0.00113 -0.00639
O2 0.00031 -0.00793 -0.00776
O3 -0.00279 0.00045 -0.00850
O4 0.03805 0.20607 -0.02045
O5 0.00011 -0.00034 -0.00104
O6 0.00111 -0.04528 -0.00125
O7 0.00053 0.00268 0.00163
O8 0.00075 -0.00052 0.00291
O9 0.00019 0.00090 0.00097
O10 -0.00034 0.00086 -0.00078
O11 -0.01345 -0.04177 0.02398
O12 0.00018 -0.00027 0.00043
Mn1 0.00669 -0.04549 0.03422
Mn2 -0.00016 0.00148 -0.00061
Mn3 0.00032 0.00049 0.00007
Mn4 -0.00110 0.01841 -0.00126
Y1 -0.00002 -0.00363 0.00375
Y2 -0.00114 -0.04080 -0.01255
Y3 -0.02293 -0.04282 -0.01455
Y4 0.00005 -0.00072 0.00023

O4 moved by 0.00038 0.00306 0.01468; energy -40432.975235
C1 -0.00009 -0.01354 -0.02757
C2 -0.00441 -0.00354 -0.00600
C3 -0.00379 0.00373 -0.02779
C4 0.00511 0.00521 -0.00790
N1 0.00000 0.00748 0.02039
N2 -0.00386 -0.00387 0.02623
N3 0.00321 0.02028 0.03780
N4 0.00265 -0.00106 0.02053
O1 0.00176 0.00106 0.00612
O2 0.00039 -0.00059 -0.00036
O3 0.00251 0.00433 0.00426
O4 -0.00969 -0.01935 -0.17788
O5 0.00006 0.00016 0.00893
O6 0.00124 0.01890 -0.02547
O7 -0.00284 -0.00756 0.00812
O8 -0.00089 -0.00060 -0.00029
O9 -0.00185 -0.00073 0.00727
O10 0.00039 0.00094 0.01155
O11 0.00114 -0.01414 -0.03415
O12 -0.00046 -0.00006 0.00870
Mn1 0.00461 -0.02407 0.04128
Mn2 -0.00009 0.00331 -0.00914
Mn3 -0.00032 -0.00307 -0.00959
Mn4 -0.00028 -0.00644 0.00916
Y1 0.00021 -0.00462 -0.01669
Y2 0.00062 0.02106 0.04859
Y3 0.00458 0.01427 0.09901
Y4 0.00007 0.00244 -0.01509

O4 moved by -0.00038 -0.00306 -0.01468; energy -40432.975251
C1 0.00008 0.01321 0.02821
C2 0.00526 0.00478 0.00614
C3 0.00391 -0.00457 0.02598
C4 -0.00695 -0.00636 0.00774
N1 -0.00014 -0.00732 -0.02080
N2 0.00363 0.00413 -0.02702
N3 -0.00327 -0.01893 -0.03625
N4 -0.00295 0.00120 -0.02044
O1 -0.00195 -0.00143 -0.00668
O2 -0.00115 0.00007 0.00105
O3 -0.00259 -0.00459 -0.00489
O4 0.00928 0.01820 0.17531
O5 0.00009 -0.00063 -0.00981
O6 -0.00037 -0.01995 0.02624
O7 0.00334 0.00780 -0.00685
O8 0.00179 0.00060 0.00028
O9 0.00286 0.00167 -0.00849
O10 -0.00102 -0.00017 -0.01208
O11 -0.00120 0.01423 0.03378
O12 0.00085 0.00008 -0.00920
Mn1 -0.00496 0.02593 -0.04162
Mn2 -0.00028 -0.00332 0.00948
Mn3 0.00043 0.00248 0.01028
Mn4 -0.00076 0.00714 -0.00947
Y1 0.00039 0.00406 0.01870
Y2 -0.00015 -0.02235 -0.04905
Y3 -0.00435 -0.01376 -0.09584
Y4 0.00016 -0.00225 0.01533

O5 moved by 0.01500 -0.00001 -0.00002; energy -40432.975433
C1 -0.00053 -0.00007 0.00028
C2 0.00318 0.00093 0.00103
C3 0.00088 -0.00031 -0.00036
C4 -0.00114 -0.00084 0.00030
N1 -0.00248 -0.00059 -0.00051
N2 0.00004 0.00004 -0.00035
N3 -0.00035 0.00049 0.00047
N4 0.00282 0.00042 -0.00001
O1 0.00378 -0.00210 -0.00246
O2 -0.00072 0.00026 -0.00063
O3 -0.00004 0.00011 -0.00019
O4 -0.00003 -0.00024 -0.00017
O5 -0.15159 0.00043 0.00515
O6 0.00044 -0.00035 0.00027
O7 0.00022 0.00029 0.00078
O8 0.00032 -0.00016 -0.00023
O9 0.00326 0.00114 -0.00134
O10 0.03102 0.00567 -0.00012
O11 -0.00005 -0.00017 -0.00029
O12 0.01925 0.00222 -0.00098
Mn1 -0.00011 0.00012 0.00013
Mn2 0.00347 -0.00303 0.00215
Mn3 0.00047 -0.00080 0.00035
Mn4 -0.00051 0.00040 -0.00004
Y1 0.01384 -0.00071 0.00037
Y2 0.00025 0.00021 0.00034
Y3 -0.00012 0.00007 0.00033
Y4 0.07442 -0.00346 -0.00421

O5 moved by -0.01500 0.00001 0.00002; energy -40432.975431
C1 0.00051 -0.00017 0.00065
C2 -0.00243 0.00024 -0.00055
C3 -0.00071 -0.00055 -0.00110
C4 -0.00064 -0.00023 -0.00037
N1 0.00234 0.00069 -0.00004
N2 -0.00032 -0.00003 -0.00058
N3 0.00027 0.00055 0.00044
N4 -0.00315 -0.00010 -0.00011
O1 -0.00391 0.00174 0.00189
O2 0.00001 -0.00067 0.00109
O3 -0.00001 -0.00028 -0.00054
O4 0.00004 -0.00018 -0.00012
O5 0.15176 -0.00199 0.00034
O6 0.00041 -0.00042 0.00045
O7 0.00021 -0.00008 0.00032
O8 0.00056 0.00012 0.00021
O9 -0.00229 -0.00038 0.00017
O10 -0.03170 -0.00382 -0.00012
O11 -0.00005 -0.00013 -0.00010
O12 -0.01883 -0.00276 0.00080
Mn1 -0.00008 0.00034 0.00016
Mn2 -0.00389 0.00357 -0.00242
Mn3 -0.00035 0.00021 0.00018
Mn4 -0.00053 0.00040 -0.00032
Y1 -0.01326 0.00024 0.00138
Y2 0.00020 0.00001 -0.00012
Y3 -0.00010 0.00001 0.00015
Y4 -0.07409 0.00360 -0.00171

O5 moved by 0.00371 0.01453 -0.00002; energy -40432.974570
C1 -0.00021 0.00093 0.00147
C2 0.00295 0.00144 -0.00134
C3 0.00064 0.00115 0.00028
C4 0.00273 -0.00069 -0.00726
N1 0.00030 0.01463 0.00161
N2 -0.00013 -0.00028 -0.00001
N3 -0.00058 -0.00013 -0.00207
N4 0.00034 0.00222 -0.00698
O1 0.00044 -0.00684 0.00248
O2 -0.00137 -0.00117 0.00268
O3 -0.00178 -0.00097 0.00371
O4 0.00003 -0.00012 0.00032
O5 -0.03671 -0.26500 0.00306
O6 0.00045 -0.00042 0.00106
O7 -0.00115 -0.00170 0.00337
O8 -0.00005 0.00265 0.00369
O9 -0.00242 0.00040 0.01167
O10 0.00999 0.04695 -0.01604
O11 -0.00006 -0.00020 0.00115
O12 0.00514 0.04064 0.01661
Mn1 -0.00006 0.00052 -0.00022
Mn2 -0.00245 0.09134 -0.03878
Mn3 0.00279 -0.01898 0.00121
Mn4 -0.00030 -0.00053 -0.00162
Y1 0.00086 0.04920 0.02089
Y2 0.00003 -0.00009 -0.00230
Y3 -0.00005 0.00094 -0.00110
Y4 0.02060 0.04405 0.00248

O5 moved by -0.00371 -0.01453 0.00002; energy -40432.974559
C1 0.00019 -0.00128 -0.00106
C2 -0.00209 -0.00019 0.00158
C3 -0.00053 -0.00208 -0.00226
C4 -0.00457 -0.00057 0.00695
N1 -0.00045 -0.01439 -0.00205
N2 -0.00016 0.00037 -0.00058
N3 0.00053 0.00120 0.00329
N4 -0.00069 -0.00220 0.00704
O1 -0.00062 0.00641 -0.00316
O2 0.00060 0.00074 -0.00205
O3 0.00170 0.00070 -0.00426
O4 -0.00001 -0.00030 -0.00038
O5 0.03609 0.26837 -0.01057
O6 0.00040 -0.00035 -0.00013
O7 0.00167 0.00198 -0.00202
O8 0.00096 -0.00256 -0.00355
O9 0.00345 0.00072 -0.01284
O10 -0.01007 -0.04568 0.01510
O11 -0.00004 -0.00009 -0.00136
O12 -0.00504 -0.04086 -0.01741
Mn1 -0.00013 -0.00008 0.00026
Mn2 0.00279 -0.09954 0.04318
Mn3 -0.00265 0.01837 -0.00034
Mn4 -0.00073 0.00134 0.00104
Y1 -0.00059 -0.04561 -0.01562
Y2 0.00041 0.00030 0.00219
Y3 -0.00017 -0.00087 0.00119
Y4 -0.02027 -0.04390 -0.00213

O5 moved by 0.00038 0.00306 0.01468; energy -40432.975244
C1 0.00027 -0.00443 -0.01202
C2 -0.00289 -0.00115 -0.02409
C3 -0.00253 -0.00480 -0.01933
C4 0.00360 -0.00149 -0.01472
N1 0.00003 0.00614 0.00680
N2 -0.00019 0.00176 0.00820
N3 0.00122 0.00283 0.01514
N4 0.00093 -0.01343 0.01738
O1 0.00111 0.00575 0.02388
O2 -0.00221 -0.00331 0.01516
O3 0.00227 0.00302 0.00940
O4 0.00025 0.00034 0.00926
O5 -0.00123 -0.05215 -0.16902
O6 0.00023 -0.00131 0.00976
O7 -0.00041 -0.00097 0.00831
O8 0.00055 0.00590 0.01023
O9 -0.00513 0.01401 0.02077
O10 -0.00076 -0.00024 -0.03757
O11 -0.00022 0.00050 0.00867
O12 0.00243 0.01855 -0.02148
Mn1 0.00016 0.00165 -0.01026
Mn2 0.00056 -0.01590 0.02738
Mn3 0.00059 -0.00501 0.01203
Mn4 -0.00003 0.00135 -0.01050
Y1 -0.00113 0.03262 0.05436
Y2 0.00000 -0.00146 -0.01682
Y3 0.00003 -0.00134 -0.01581
Y4 0.00246 0.01253 0.09491

O5 moved by -0.00038 -0.00306 -0.01468; energy -40432.975253
C1 -0.00029 0.00413 0.01274
C2 0.00364 0.00231 0.02416
C3 0.00266 0.00394 0.01749
C4 -0.00548 0.00023 0.01455
N1 -0.00017 -0.00586 -0.00726
N2 -0.00009 -0.00172 -0.00899
N3 -0.00128 -0.00179 -0.01401
N4 -0.00124 0.01377 -0.01744
O1 -0.00131 -0.00605 -0.02410
O2 0.00146 0.00284 -0.01448
O3 -0.00229 -0.00315 -0.00996
O4 -0.00023 -0.00074 -0.00941
O5 0.00182 0.04807 0.17005
O6 0.00061 0.00052 -0.00889
O7 0.00092 0.00126 -0.00703
O8 0.00035 -0.00590 -0.01023
O9 0.00620 -0.01334 -0.02239
O10 0.00009 0.00062 0.03687
O11 0.00011 -0.00079 -0.00892
O12 -0.00206 -0.01826 0.02128
Mn1 -0.00034 -0.00117 0.01039
Mn2 -0.00094 0.01620 -0.02753
Mn3 -0.00047 0.00443 -0.01153
Mn4 -0.00101 -0.00054 0.00999
Y1 0.00158 -0.03005 -0.05066
Y2 0.00045 0.00166 0.01677
Y3 -0.00025 0.00140 0.01603
Y4 -0.00248 -0.01205 -0.09746

O6 moved by 0.01500 -0.00001 -0.00002; energy -40432.976133
C1 -0.00064 0.00055 0.00176
C2 0.00136 0.00094 0.00053
C3 0.00278 0.00017 0.00126
C4 -0.00107 -0.00110 -0.00021
N1 0.00020 -0.00017 -0.00076
N2 -0.00190 0.00054 0.00067
N3 0.00636 0.00175 -0.00083
N4 -0.00100 -0.00012 -0.00100
O1 -0.00018 -0.00004 -0.00018
O2 0.00290 0.00078 -0.00122
O3 0.00078 0.00026 -0.00051
O4 0.01259 -0.00433 0.00123
O5 0.00008 -0.00021 -0.00065
O6 -0.05892 -0.00501 -0.00797
O7 0.00051 0.00053 0.00053
O8 0.00088 0.00017 0.00008
O9 0.00049 0.00058 -0.00056
O10 -0.00039 0.00036 -0.00059
O11 0.01707 0.00081 0.00153
O12 0.00023 0.00001 -0.00044
Mn1 -0.00877 -0.00254 -0.00637
Mn2 -0.00016 -0.00011 0.00039
Mn3 0.00008 -0.00004 0.00051
Mn4 0.00925 0.00612 0.01240
Y1 0.00033 -0.00007 0.00138
Y2 0.00868 0.00153 -0.00077
Y3 0.00839 -0.00124 -0.00065
Y4 0.00004 -0.00017 0.00047

O6 moved by -0.01500 0.00001 0.00002; energy -40432.976126
C1 0.00064 -0.00086 -0.00110
C2 -0.00067 0.00022 -0.00032
C3 -0.00267 -0.00108 -0.00306
C4 -0.00080 -0.00013 0.00002
N1 -0.00034 0.00033 0.00036
N2 0.00164 -0.00042 -0.00131
N3 -0.00645 -0.00085 0.00206
N4 0.00069 0.00030 0.00104
O1 0.00003 -0.00031 -0.00040
O2 -0.00362 -0.00106 0.00168
O3 -0.00078 -0.00042 -0.00006
O4 -0.01260 0.00344 -0.00143
O5 0.00006 -0.00025 -0.00023
O6 0.05851 0.00355 0.00719
O7 0.00000 -0.00022 0.00071
O8 -0.00002 -0.00016 -0.00007
O9 0.00053 0.00037 -0.00065
O10 -0.00024 0.00040 0.00006
O11 -0.01726 -0.00056 -0.00180
O12 0.00016 0.00001 -0.00007
Mn1 0.00924 0.00273 0.00603
Mn2 -0.00020 0.00011 -0.00005
Mn3 0.00003 -0.00055 0.00018
Mn4 -0.00946 -0.00441 -0.01092
Y1 0.00027 -0.00049 0.00062
Y2 -0.00829 -0.00121 0.00081
Y3 -0.00863 0.00111 0.00094
Y4 0.00020 0.00035 -0.00021

O6 moved by 0.00371 0.01453 -0.00002; energy -40432.975726
C1 0.00041 -0.00290 -0.00386
C2 0.00168 0.00032 0.00872
C3 0.00133 0.00067 0.00639
C4 -0.00475 -0.00970 -0.00397
N1 -0.00041 0.00311 0.00464
N2 0.00051 0.00321 0.00947
N3 0.00030 -0.00203 -0.00990
N4 -0.00101 -0.00029 -0.00503
O1 -0.00133 -0.00086 -0.00595
O2 0.00173 -0.00386 -0.00848
O3 -0.00173 0.00116 -0.00775
O4 0.00084 0.04426 0.01000
O5 0.00011 -0.00027 -0.00141
O6 -0.01856 -0.11132 -0.00410
O7 0.00243 0.00669 -0.00269
O8 0.00302 0.00492 0.00740
O9 0.00085 0.00254 0.00159
O10 -0.00036 0.00073 -0.00147
O11 0.00585 0.04601 0.01060
O12 0.00025 -0.00022 -0.00010
Mn1 -0.00464 0.01412 -0.00927
Mn2 -0.00015 0.00102 -0.00002
Mn3 0.00040 0.00109 0.00024
Mn4 0.00801 0.02629 0.00090
Y1 0.00004 -0.00288 0.00411
Y2 0.00361 0.00260 -0.00385
Y3 0.00147 -0.02322 0.00258
Y4 0.00009 -0.00126 0.00124

O6 moved by -0.00371 -0.01453 0.00002; energy -40432.975740
C1 -0.00042 0.00258 0.00444
C2 -0.00080 0.00093 -0.00851
C3 -0.00120 -0.00151 -0.00813
C4 0.00299 0.00867 0.00382
N1 0.00027 -0.00294 -0.00502
N2 -0.00078 -0.00306 -0.01022
N3 -0.00040 0.00331 0.01098
N4 0.00069 0.00043 0.00499
O1 0.00113 0.00047 0.00533
O2 -0.00246 0.00325 0.00908
O3 0.00162 -0.00139 0.00699
O4 -0.00093 -0.04478 -0.01035
O5 0.00004 -0.00019 0.00051
O6 0.01883 0.10954 0.00524
O7 -0.00199 -0.00655 0.00412
O8 -0.00214 -0.00502 -0.00743
O9 0.00013 -0.00163 -0.00279
O10 -0.00027 0.00004 0.00092
O11 -0.00568 -0.04616 -0.01059
O12 0.00014 0.00024 -0.00041
Mn1 0.00453 -0.01395 0.00926
Mn2 -0.00022 -0.00102 0.00038
Mn3 -0.00029 -0.00166 0.00047
Mn4 -0.00852 -0.02527 -0.00086
Y1 0.00055 0.00230 -0.00205
Y2 -0.00328 0.00046 0.00257
Y3 -0.00170 0.02145 -0.00174
Y4 0.00014 0.00142 -0.00097

O6 moved by 0.00038 0.00306 0.01468; energy -40432.975781
C1 0.00108 -0.00585 -0.01886
C2 0.00278 0.00190 -0.01449
C3 -0.00282 -0.00502 -0.02518
C4 -0.00246 -0.01162 -0.01066
N1 -0.00068 0.00470 0.01818
N2 0.00183 0.01318 0.02133
N3 0.00155 -0.01449 0.02156
N4 0.00186 0.00223 0.01634
O1 0.00027 0.00021 0.00814
O2 -0.00283 -0.01317 0.01295
O3 -0.00200 -0.00173 0.00299
O4 -0.00179 0.01152 -0.02419
O5 0.00001 0.00040 0.00855
O6 -0.01033 -0.02648 -0.10212
O7 0.00162 0.00317 0.00161
O8 0.00375 0.01117 0.01164
O9 -0.00084 0.00312 0.00979
O10 0.00039 0.00063 0.01063
O11 0.00016 0.01641 -0.02711
O12 -0.00041 0.00003 0.00830
Mn1 -0.00589 -0.00696 0.01108
Mn2 -0.00009 0.00269 -0.00861
Mn3 -0.00004 -0.00165 -0.00997
Mn4 0.01397 0.00207 0.03198
Y1 0.00023 -0.00365 -0.01571
Y2 0.00034 0.00689 0.04046
Y3 0.00013 0.00920 0.03526
Y4 0.00018 0.00107 -0.01390

O6 moved by -0.00038 -0.00306 -0.01468; energy -40432.975771
C1 -0.00111 0.00550 0.01948
C2 -0.00204 -0.00074 0.01469
C3 0.00295 0.00412 0.02339
C4 0.00055 0.01032 0.01052
N1 0.00055 -0.00456 -0.01869
N2 -0.00218 -0.01335 -0.02233
N3 -0.00160 0.01537 -0.02046
N4 -0.00218 -0.00205 -0.01634
O1 -0.00042 -0.00056 -0.00870
O2 0.00209 0.01288 -0.01242
O3 0.00199 0.00158 -0.00355
O4 0.00180 -0.01183 0.02416
O5 0.00014 -0.00086 -0.00945
O6 0.00955 0.02573 0.10292
O7 -0.00107 -0.00283 -0.00041
O8 -0.00277 -0.01102 -0.01147
O9 0.00186 -0.00214 -0.01100
O10 -0.00102 0.00013 -0.01118
O11 -0.00028 -0.01688 0.02671
O12 0.00080 0.00000 -0.00882
Mn1 0.00648 0.00696 -0.01198
Mn2 -0.00028 -0.00271 0.00898
Mn3 0.00015 0.00108 0.01067
Mn4 -0.01416 -0.00063 -0.03116
Y1 0.00037 0.00312 0.01774
Y2 0.00009 -0.00657 -0.04073
Y3 -0.00036 -0.00919 -0.03473
Y4 0.00006 -0.00090 0.01419

O7 moved by 0.01500 -0.00001 -0.00002; energy -40432.973926
C1 -0.00007 0.00131 0.00389
C2 0.00054 0.00054 0.00253
C3 0.00202 -0.00526 -0.00936
C4 0.27455 0.18035 -0.08645
N1 -0.00004 -0.00031 -0.00311
N2 -0.00007 -0.00060 -0.00295
N3 0.00521 0.00446 0.00488
N4 0.00113 0.00206 0.00459
O1 -0.00037 -0.00036 -0.00196
O2 -0.00005 -0.00030 -0.00151
O3 -0.00022 -0.00006 -0.00159
O4 -0.00109 -0.00021 -0.00321
O5 0.00008 -0.00168 -0.00083
O6 0.00068 0.00182 0.00133
O7 -0.35063 -0.29142 0.16147
O8 0.02302 0.07947 0.01223
O9 0.04194 0.04176 -0.07697
O10 -0.00060 0.00243 -0.00114
O11 -0.00204 -0.00464 -0.00319
O12 0.00044 -0.00059 -0.00453
Mn1 -0.00002 -0.00065 0.00187
Mn2 -0.00024 0.00032 0.00286
Mn3 -0.00311 -0.00831 0.00406
Mn4 0.00261 0.00074 -0.00680
Y1 0.00025 -0.00078 0.00341
Y2 0.00001 0.00199 0.00229
Y3 0.00455 -0.00546 0.00988
Y4 0.00151 0.00333 -0.01164

O7 moved by -0.01500 0.00001 0.00002; energy -40432.973860
C1 0.00006 -0.00163 -0.00325
C2 0.00024 0.00064 -0.00234
C3 -0.00190 0.00453 0.00761
C4 -0.28969 -0.20281 0.09597
N1 -0.00009 0.00047 0.00270
N2 -0.00021 0.00066 0.00221
N3 -0.00520 -0.00330 -0.00385
N4 -0.00141 -0.00190 -0.00462
O1 0.00021 0.00000 0.00140
O2 -0.00069 -0.00013 0.00212
O3 0.00018 -0.00012 0.00099
O4 0.00109 -0.00022 0.00306
O5 0.00006 0.00124 -0.00006
O6 0.00017 -0.00261 -0.00047
O7 0.36281 0.31515 -0.17211
O8 -0.02128 -0.08087 -0.01221
O9 -0.04039 -0.04184 0.07761
O10 -0.00003 -0.00168 0.00060
O11 0.00191 0.00436 0.00299
O12 -0.00003 0.00061 0.00406
Mn1 -0.00016 0.00110 -0.00174
Mn2 -0.00013 -0.00033 -0.00253
Mn3 0.00323 0.00777 -0.00334
Mn4 -0.00365 0.00003 0.00635
Y1 0.00035 0.00023 -0.00140
Y2 0.00043 -0.00178 -0.00230
Y3 -0.00472 0.00559 -0.00950
Y4 -0.00117 -0.00318 0.01207

O7 moved by 0.00371 0.01453 -0.00002; energy -40432.972115
C1 -0.00008 0.00185 0.00492
C2 0.00071 0.00076 0.00233
C3 -0.00278 0.00020 -0.01683
C4 0.23635 0.35977 -0.10768
N1 -0.00003 -0.00046 -0.00388
N2 -0.00001 -0.00058 -0.00374
N3 -0.00198 0.02781 0.00448
N4 -0.00241 0.00816 0.00916
O1 -0.00037 -0.00047 -0.00188
O2 -0.00016 0.00004 -0.00104
O3 -0.00027 -0.00026 -0.00153
O4 -0.00020 -0.00276 -0.00795
O5 0.00025 -0.00249 -0.00126
O6 0.00086 0.00668 0.00222
O7 -0.36326 -0.51302 0.17994
O8 0.08563 0.12433 0.02164
O9 0.05169 0.00069 -0.07270
O10 -0.00073 0.00198 -0.00009
O11 -0.00087 -0.00954 0.00529
O12 0.00067 0.00039 -0.00589
Mn1 0.00007 -0.00226 0.00277
Mn2 -0.00025 0.00012 0.00353
Mn3 -0.00328 -0.01469 0.00750
Mn4 0.00229 -0.01153 -0.01807
Y1 0.00023 -0.00070 0.00324
Y2 0.00019 0.00394 0.00070
Y3 -0.00019 0.00782 0.00681
Y4 -0.00208 0.01415 -0.01195

O7 moved by -0.00371 -0.01453 0.00002; energy -40432.971893
C1 0.00006 -0.00216 -0.00424
C2 0.00006 0.00042 -0.00213
C3 0.00290 -0.00094 0.01506
C4 -0.27203 -0.39346 0.12560
N1 -0.00010 0.00060 0.00343
N2 -0.00027 0.00063 0.00297
N3 0.00182 -0.02664 -0.00356
N4 0.00202 -0.00790 -0.00908
O1 0.00021 0.00011 0.00131
O2 -0.00059 -0.00046 0.00164
O3 0.00023 0.00008 0.00092
O4 0.00019 0.00228 0.00778
O5 -0.00011 0.00202 0.00037
O6 0.00000 -0.00748 -0.00143
O7 0.40197 0.54814 -0.19640
O8 -0.08854 -0.12872 -0.02232
O9 -0.05119 0.00132 0.07231
O10 0.00010 -0.00122 -0.00043
O11 0.00075 0.00935 -0.00539
O12 -0.00027 -0.00036 0.00535
Mn1 -0.00025 0.00271 -0.00261
Mn2 -0.00012 -0.00013 -0.00317
Mn3 0.00340 0.01400 -0.00688
Mn4 -0.00332 0.01221 0.01780
Y1 0.00036 0.00015 -0.00123
Y2 0.00025 -0.00375 -0.00071
Y3 0.00005 -0.00707 -0.00739
Y4 0.00240 -0.01379 0.01242

O7 moved by 0.00038 0.00306 0.01468; energy -40432.975028
C1 0.00022 -0.00486 -0.01181
C2 -0.00010 0.00084 -0.01006
C3 0.00341 0.00186 0.03603
C4 -0.04120 -0.01202 0.18192
N1 -0.00018 0.00209 0.00977
N2 -0.00026 0.00257 0.00857
N3 -0.00097 -0.00804 -0.01977
N4 -0.00523 0.00616 -0.01801
O1 0.00102 0.00052 0.00682
O2 -0.00184 -0.00037 0.00794
O3 0.00067 -0.00024 0.00487
O4 -0.00059 -0.00161 0.00598
O5 0.00035 0.00200 0.00649
O6 0.00042 -0.00233 0.00255
O7 0.09220 0.04365 -0.22206
O8 0.03041 0.04521 -0.04446
O9 -0.07597 -0.07123 0.06018
O10 -0.00012 0.00225 0.00327
O11 -0.00085 0.00644 0.01485
O12 -0.00099 -0.00275 0.00794
Mn1 -0.00006 0.00084 -0.00663
Mn2 -0.00009 0.00189 -0.00655
Mn3 0.00112 0.01194 0.00198
Mn4 -0.00034 -0.00676 0.00118
Y1 0.00044 -0.00171 -0.00939
Y2 0.00012 -0.00237 -0.01114
Y3 0.00178 0.00213 0.01734
Y4 -0.00340 -0.01616 -0.01778

O7 moved by -0.00038 -0.00306 -0.01468; energy -40432.975003
C1 -0.00024 0.00458 0.01255
C2 0.00088 0.00033 0.01033
C3 -0.00329 -0.00269 -0.03813
C4 0.04047 0.01210 -0.18376
N1 0.00004 -0.00196 -0.01029
N2 -0.00003 -0.00252 -0.00938
N3 0.00098 0.00933 0.02103
N4 0.00488 -0.00598 0.01814
O1 -0.00119 -0.00089 -0.00744
O2 0.00112 -0.00008 -0.00740
O3 -0.00072 0.00007 -0.00552
O4 0.00062 0.00119 -0.00624
O5 -0.00019 -0.00248 -0.00740
O6 0.00043 0.00165 -0.00162
O7 -0.09160 -0.04485 0.22476
O8 -0.02903 -0.04444 0.04531
O9 0.07511 0.07071 -0.06062
O10 -0.00051 -0.00145 -0.00386
O11 0.00080 -0.00702 -0.01548
O12 0.00137 0.00276 -0.00853
Mn1 -0.00011 -0.00042 0.00681
Mn2 -0.00028 -0.00189 0.00696
Mn3 -0.00106 -0.01262 -0.00113
Mn4 -0.00064 0.00752 -0.00206
Y1 0.00015 0.00115 0.01149
Y2 0.00033 0.00266 0.01119
Y3 -0.00186 -0.00120 -0.01815
Y4 0.00356 0.01641 0.01846

O8 moved by 0.01500 -0.00001 -0.00002; energy -40432.975359
C1 0.00000 0.00000 0.00061
C2 0.00042 0.00060 0.00016
C3 0.00048 -0.00294 -0.00584
C4 0.16021 0.10537 0.06317
N1 -0.00008 0.00011 -0.00038
N2 -0.00010 0.00013 -0.00049
N3 0.00134 -0.00007 0.00164
N4 0.00073 0.00328 0.00246
O1 -0.00010 -0.00020 -0.00032
O2 -0.00035 -0.00036 0.00028
O3 -0.00006 -0.00012 -0.00037
O4 0.00010 -0.00052 -0.00139
O5 -0.00004 -0.00075 -0.00030
O6 0.00088 0.00213 0.00315
O7 0.02201 0.08500 0.01307
O8 -0.16162 -0.16688 -0.03880
O9 -0.03852 -0.01222 -0.01761
O10 -0.00043 0.00093 0.00004
O11 0.00179 0.00052 -0.00294
O12 -0.00003 -0.00016 -0.00086
Mn1 0.00011 -0.00019 0.00035
Mn2 -0.00023 0.00015 0.00057
Mn3 0.00024 -0.00309 0.00514
Mn4 0.01313 -0.01197 -0.02444
Y1 0.00028 -0.00050 0.00095
Y2 0.00027 0.00117 -0.00113
Y3 -0.00082 -0.00100 0.00798
Y4 0.00042 0.00151 -0.00468

O8 moved by -0.01500 0.00001 0.00002; energy -40432.975335
C1 -0.00002 -0.00028 0.00016
C2 0.00036 0.00057 0.00014
C3 -0.00037 0.00200 0.00376
C4 -0.16406 -0.10493 -0.06285
N1 -0.00005 0.00002 -0.00014
N2 -0.00018 -0.00010 -0.00035
N3 -0.00139 0.00095 -0.00038
N4 -0.00105 -0.00320 -0.00230
O1 -0.00007 -0.00017 -0.00031
O2 -0.00038 -0.00007 0.00025
O3 0.00001 -0.00006 -0.00029
O4 -0.00008 0.00011 0.00122
O5 0.00019 0.00025 -0.00069
O6 -0.00003 -0.00295 -0.00239
O7 -0.02230 -0.08326 -0.01154
O8 0.16469 0.16527 0.04040
O9 0.03963 0.01234 0.01538
O10 -0.00019 -0.00020 -0.00059
O11 -0.00198 -0.00071 0.00256
O12 0.00041 0.00023 0.00028
Mn1 -0.00030 0.00066 -0.00015
Mn2 -0.00013 -0.00019 -0.00015
Mn3 -0.00019 0.00237 -0.00453
Mn4 -0.01346 0.01226 0.02288
Y1 0.00031 -0.00004 0.00115
Y2 0.00017 -0.00098 0.00124
Y3 0.00062 0.00116 -0.00781
Y4 -0.00017 -0.00112 0.00507

O8 moved by 0.00371 0.01453 -0.00002; energy -40432.971949
C1 0.00017 -0.00246 -0.00585
C2 0.00036 0.00074 -0.00502
C3 0.00317 -0.00173 0.01594
C4 0.14250 0.43964 0.21776
N1 -0.00014 0.00097 0.00504
N2 -0.00005 0.00196 0.00440
N3 -0.00531 0.02337 -0.01097
N4 -0.00110 0.00796 -0.00893
O1 0.00036 0.00028 0.00318
O2 -0.00102 -0.00134 0.00405
O3 0.00014 -0.00027 0.00203
O4 -0.00002 0.00025 -0.00113
O5 -0.00009 0.00230 0.00491
O6 0.00071 0.00521 0.01103
O7 0.08527 0.12990 0.02452
O8 -0.21046 -0.59074 -0.33052
O9 -0.00876 0.00763 0.07598
O10 -0.00063 0.00293 -0.00028
O11 0.00147 -0.00850 -0.00064
O12 0.00162 -0.00393 0.00447
Mn1 0.00029 -0.00191 -0.00447
Mn2 -0.00009 0.00164 -0.00384
Mn3 -0.00025 0.01069 0.01326
Mn4 -0.00640 0.00206 -0.00997
Y1 0.00039 -0.00151 -0.00344
Y2 0.00016 0.00430 -0.00525
Y3 -0.00142 -0.01397 0.01850
Y4 -0.00089 -0.01551 -0.01474

O8 moved by -0.00371 -0.01453 0.00002; energy -40432.972168
C1 -0.00018 0.00212 0.00643
C2 0.00041 0.00044 0.00514
C3 -0.00298 0.00073 -0.01752
C4 -0.13027 -0.40226 -0.18719
N1 0.00000 -0.00080 -0.00541
N2 -0.00024 -0.00188 -0.00509
N3 0.00531 -0.02236 0.01180
N4 0.00074 -0.00785 0.00890
O1 -0.00051 -0.00064 -0.00369
O2 0.00027 0.00091 -0.00339
O3 -0.00018 0.00009 -0.00260
O4 0.00005 -0.00073 0.00093
O5 0.00023 -0.00275 -0.00575
O6 0.00014 -0.00591 -0.01022
O7 -0.08122 -0.12511 -0.02196
O8 0.19375 0.54916 0.29761
O9 0.00963 -0.00752 -0.07631
O10 0.00000 -0.00215 -0.00021
O11 -0.00161 0.00799 0.00058
O12 -0.00122 0.00394 -0.00493
Mn1 -0.00047 0.00234 0.00456
Mn2 -0.00028 -0.00163 0.00415
Mn3 0.00035 -0.01133 -0.01256
Mn4 0.00548 -0.00151 0.00935
Y1 0.00021 0.00095 0.00537
Y2 0.00028 -0.00408 0.00509
Y3 0.00119 0.01413 -0.01786
Y4 0.00111 0.01568 0.01483

O8 moved by 0.00038 0.00306 0.01468; energy -40432.972684
C1 0.00034 -0.00576 -0.01465
C2 0.00006 0.00103 -0.01295
C3 0.00545 0.00090 0.04083
C4 0.07859 0.28160 0.32019
N1 -0.00022 0.00251 0.01232
N2 -0.00009 0.00393 0.01088
N3 -0.00453 0.01709 -0.02574
N4 -0.00377 -0.00001 -0.02296
O1 0.00122 0.00072 0.00867
O2 -0.00223 -0.00122 0.01011
O3 0.00063 -0.00051 0.00608
O4 -0.00006 -0.00295 0.00008
O5 -0.00016 0.00406 0.01018
O6 0.00055 0.00814 0.01251
O7 0.02893 0.04336 -0.04452
O8 -0.08295 -0.43871 -0.43973
O9 0.00016 0.10284 0.12928
O10 0.00014 0.00167 0.00396
O11 -0.00274 -0.01426 0.01500
O12 0.00053 -0.00306 0.00909
Mn1 0.00034 -0.00231 -0.00913
Mn2 -0.00004 0.00258 -0.00876
Mn3 0.00392 0.01652 -0.00336
Mn4 -0.02341 0.00130 0.01463
Y1 0.00048 -0.00222 -0.01188
Y2 -0.00005 0.00289 -0.01607
Y3 -0.00100 -0.00062 0.01785
Y4 -0.00012 -0.01955 -0.01187

O8 moved by -0.00038 -0.00306 -0.01468; energy -40432.972798
C1 -0.00036 0.00545 0.01532
C2 0.00071 0.00014 0.01317
C3 -0.00532 -0.00184 -0.04274
C4 -0.07035 -0.25402 -0.30592
N1 0.00008 -0.00237 -0.01277
N2 -0.00020 -0.00387 -0.01164
N3 0.00448 -0.01612 0.02689
N4 0.00349 0.00030 0.02299
O1 -0.00139 -0.00108 -0.00925
O2 0.00149 0.00078 -0.00952
O3 -0.00067 0.00034 -0.00670
O4 0.00008 0.00256 -0.00018
O5 0.00030 -0.00448 -0.01098
O6 0.00028 -0.00904 -0.01180
O7 -0.02873 -0.04399 0.04472
O8 0.07238 0.40753 0.42315
O9 0.00056 -0.09759 -0.12543
O10 -0.00078 -0.00086 -0.00456
O11 0.00270 0.01410 -0.01544
O12 -0.00011 0.00302 -0.00962
Mn1 -0.00052 0.00279 0.00927
Mn2 -0.00033 -0.00256 0.00910
Mn3 -0.00381 -0.01700 0.00439
Mn4 0.02421 -0.00146 -0.01685
Y1 0.00012 0.00165 0.01393
Y2 0.00050 -0.00271 0.01613
Y3 0.00078 0.00073 -0.01790
Y4 0.00038 0.01955 0.01225

O9 moved by 0.01500 -0.00001 -0.00002; energy -40432.975241
C1 -0.00004 0.00172 0.00515
C2 0.00060 0.00052 0.00395
C3 -0.00097 -0.00169 -0.01487
C4 0.14858 -0.00794 -0.09622
N1 0.00016 -0.00062 -0.00407
N2 -0.00013 -0.00099 -0.00392
N3 0.00020 0.00391 0.00761
N4 0.00067 0.00059 0.00814
O1 -0.00046 -0.00052 -0.00296
O2 0.00016 -0.00003 -0.00253
O3 -0.00028 -0.00005 -0.00223
O4 0.00005 0.00010 -0.00255
O5 0.00285 -0.00398 -0.00553
O6 0.00040 0.00001 -0.00099
O7 0.04113 0.04313 -0.08761
O8 -0.03879 0.00069 0.00125
O9 -0.17734 -0.04539 0.18525
O10 -0.00145 0.00141 -0.00052
O11 -0.00006 -0.00164 -0.00322
O12 0.01288 -0.00063 -0.00459
Mn1 -0.00013 -0.00002 0.00282
Mn2 -0.00025 -0.00088 0.00351
Mn3 0.00472 0.00412 -0.00253
Mn4 -0.00004 0.00269 0.00005
Y1 0.00032 0.00034 0.00458
Y2 0.00025 0.00089 0.00437
Y3 -0.00084 -0.00539 0.00690
Y4 0.00782 0.00962 0.00077

O9 moved by -0.01500 0.00001 0.00002; energy -40432.975223
C1 0.00003 -0.00209 -0.00462
C2 0.00017 0.00066 -0.00386
C3 0.00114 0.00081 0.01332
C4 -0.15054 0.00707 0.09182
N1 -0.00029 0.00080 0.00375
N2 -0.00016 0.00109 0.00327
N3 -0.00029 -0.00278 -0.00667
N4 -0.00100 -0.00055 -0.00834
O1 0.00031 0.00016 0.00246
O2 -0.00091 -0.00042 0.00321
O3 0.00024 -0.00013 0.00167
O4 -0.00003 -0.00054 0.00243
O5 -0.00269 0.00353 0.00469
O6 0.00045 -0.00074 0.00194
O7 -0.04118 -0.04197 0.08676
O8 0.03930 -0.00005 0.00019
O9 0.17892 0.04368 -0.18281
O10 0.00081 -0.00050 0.00002
O11 -0.00006 0.00129 0.00306
O12 -0.01252 0.00053 0.00444
Mn1 -0.00005 0.00046 -0.00277
Mn2 -0.00013 0.00089 -0.00324
Mn3 -0.00450 -0.00468 0.00349
Mn4 -0.00092 -0.00199 -0.00071
Y1 0.00028 -0.00089 -0.00267
Y2 0.00019 -0.00066 -0.00450
Y3 0.00060 0.00551 -0.00669
Y4 -0.00718 -0.00854 0.00039

O9 moved by 0.00371 0.01453 -0.00002; energy -40432.974911
C1 -0.00001 0.00026 0.00095
C2 0.00025 0.00049 -0.00094
C3 0.00169 -0.00082 0.00189
C4 0.03667 0.14268 0.00785
N1 -0.00007 0.00060 -0.00075
N2 -0.00010 -0.00003 -0.00071
N3 -0.00069 0.00387 -0.00130
N4 0.00106 0.01848 -0.00189
O1 -0.00001 0.00004 0.00068
O2 -0.00043 -0.00051 0.00092
O3 0.00006 0.00010 0.00004
O4 -0.00015 -0.00051 -0.00178
O5 0.00155 -0.00148 0.01191
O6 0.00052 0.00177 0.00226
O7 0.05124 -0.00038 -0.09051
O8 -0.02087 0.01106 0.09674
O9 -0.08689 -0.20622 -0.00331
O10 -0.00140 0.00937 -0.00157
O11 -0.00066 -0.00379 0.00020
O12 0.00289 -0.00894 -0.01158
Mn1 0.00000 -0.00038 -0.00006
Mn2 -0.00044 0.00404 0.00086
Mn3 0.00751 0.02763 -0.00193
Mn4 0.00206 -0.00227 -0.00548
Y1 0.00032 -0.00460 0.00039
Y2 0.00014 0.00131 -0.00102
Y3 0.00037 -0.00424 0.00856
Y4 0.00536 0.01243 -0.01042

O9 moved by -0.00371 -0.01453 0.00002; energy -40432.974879
C1 0.00000 -0.00063 -0.00044
C2 0.00052 0.00069 0.00102
C3 -0.00149 0.00005 -0.00306
C4 -0.03946 -0.14415 -0.00519
N1 -0.00007 -0.00042 0.00043
N2 -0.00019 0.00012 0.00006
N3 0.00058 -0.00285 0.00205
N4 -0.00143 -0.01812 0.00152
O1 -0.00014 -0.00040 -0.00117
O2 -0.00033 0.00006 -0.00023
O3 -0.00010 -0.00028 -0.00059
O4 0.00016 0.00007 0.00168
O5 -0.00132 0.00106 -0.01269
O6 0.00033 -0.00253 -0.00133
O7 -0.05012 -0.00009 0.09097
O8 0.02194 -0.01039 -0.09779
O9 0.08829 0.20996 -0.00100
O10 0.00075 -0.00859 0.00107
O11 0.00055 0.00348 -0.00038
O12 -0.00251 0.00890 0.01115
Mn1 -0.00018 0.00084 0.00010
Mn2 0.00006 -0.00401 -0.00067
Mn3 -0.00847 -0.03140 0.00431
Mn4 -0.00305 0.00297 0.00482
Y1 0.00028 0.00403 0.00150
Y2 0.00031 -0.00110 0.00089
Y3 -0.00058 0.00443 -0.00850
Y4 -0.00435 -0.01175 0.01148

O9 moved by 0.00038 0.00306 0.01468; energy -40432.971991
C1 0.00045 -0.00827 -0.02040
C2 -0.00030 0.00098 -0.01654
C3 0.00516 0.00360 0.04231
C4 -0.08039 0.05779 0.36145
N1 -0.00024 0.00285 0.01693
N2 -0.00024 0.00486 0.01502
N3 -0.00341 0.00062 -0.02385
N4 -0.00164 0.00317 -0.02816
O1 0.00158 0.00127 0.01118
O2 -0.00267 -0.00134 0.01262
O3 0.00101 -0.00040 0.00790
O4 0.00007 -0.00187 0.00782
O5 -0.00042 0.01230 0.02149
O6 0.00050 0.00224 0.01073
O7 -0.06485 -0.05425 0.05719
O8 -0.01857 0.08175 0.12887
O9 0.15591 -0.08764 -0.60089
O10 -0.00059 0.00370 0.00036
O11 -0.00048 -0.00286 0.01336
O12 0.00187 -0.01204 0.02460
Mn1 0.00018 -0.00048 -0.01227
Mn2 0.00010 0.00342 -0.01121
Mn3 -0.00172 0.00879 0.02487
Mn4 0.00397 -0.01147 -0.01819
Y1 0.00060 -0.00296 -0.01351
Y2 0.00005 -0.00023 -0.01922
Y3 0.00042 0.00983 -0.01473
Y4 0.00363 -0.01340 0.02226

O9 moved by -0.00038 -0.00306 -0.01468; energy -40432.971754
C1 -0.00046 0.00802 0.02121
C2 0.00107 0.00019 0.01686
C3 -0.00509 -0.00447 -0.04475
C4 0.09697 -0.06254 -0.40815
N1 0.00010 -0.00272 -0.01752
N2 -0.00005 -0.00484 -0.01588
N3 0.00339 0.00038 0.02527
N4 0.00137 -0.00296 0.02852
O1 -0.00176 -0.00164 -0.01183
O2 0.00195 0.00091 -0.01211
O3 -0.00106 0.00024 -0.00858
O4 -0.00005 0.00147 -0.00801
O5 0.00054 -0.01255 -0.02191
O6 0.00034 -0.00307 -0.00998
O7 0.06718 0.05577 -0.05645
O8 0.02033 -0.08518 -0.13382
O9 -0.17606 0.09354 0.65052
O10 -0.00006 -0.00285 -0.00098
O11 0.00037 0.00262 -0.01371
O12 -0.00142 0.01178 -0.02511
Mn1 -0.00036 0.00095 0.01251
Mn2 -0.00047 -0.00340 0.01168
Mn3 0.00176 -0.00966 -0.02412
Mn4 -0.00505 0.01240 0.01791
Y1 -0.00001 0.00236 0.01567
Y2 0.00040 0.00042 0.01937
Y3 -0.00065 -0.00980 0.01499
Y4 -0.00324 0.01458 -0.02159

O10 moved by 0.01500 -0.00001 -0.00002; energy -40432.975499
C1 -0.00079 -0.00034 -0.00116
C2 0.00091 0.00053 -0.00046
C3 0.00439 0.00001 -0.00123
C4 -0.00060 -0.00018 -0.00059
N1 0.00033 0.00205 0.00006
N2 0.00013 0.00017 0.00060
N3 -0.00162 0.00029 0.00164
N4 0.01152 0.00204 0.00060
O1 0.00341 0.00061 0.00033
O2 -0.00073 -0.00057 0.00122
O3 -0.00102 0.00003 0.00037
O4 0.00002 -0.00018 0.00068
O5 0.03148 0.00154 -0.00227
O6 0.00035 -0.00042 0.00120
O7 -0.00004 -0.00022 0.00095
O8 0.00033 -0.00026 0.00060
O9 -0.00064 -0.00035 -0.00064
O10 -0.14263 0.01876 -0.02950
O11 -0.00010 -0.00016 0.00055
O12 0.01334 -0.00283 -0.00315
Mn1 -0.00008 0.00026 -0.00077
Mn2 0.00231 -0.00040 0.00175
Mn3 0.00850 -0.01564 0.01898
Mn4 -0.00052 0.00048 -0.00115
Y1 0.05757 -0.00647 0.01057
Y2 0.00018 0.00005 -0.00132
Y3 -0.00010 -0.00008 -0.00107
Y4 0.01407 0.00124 0.00324

O10 moved by -0.01500 0.00001 0.00002; energy -40432.975510
C1 0.00079 -0.00005 0.00163
C2 -0.00001 0.00079 0.00049
C3 -0.00427 -0.00090 -0.00097
C4 -0.00124 -0.00107 0.00030
N1 -0.00043 -0.00171 -0.00055
N2 -0.00042 -0.00009 -0.00126
N3 0.00156 0.00077 -0.00034
N4 -0.01181 -0.00190 -0.00067
O1 -0.00363 -0.00111 -0.00086
O2 -0.00007 0.00006 -0.00047
O3 0.00089 -0.00027 -0.00065
O4 0.00000 -0.00023 -0.00072
O5 -0.03123 -0.00314 0.00111
O6 0.00050 -0.00037 -0.00023
O7 0.00053 0.00049 0.00040
O8 0.00058 0.00033 -0.00047
O9 0.00163 0.00129 -0.00049
O10 0.14152 -0.01694 0.02464
O11 -0.00001 -0.00012 -0.00071
O12 -0.01290 0.00317 0.00232
Mn1 -0.00010 0.00022 0.00079
Mn2 -0.00268 0.00050 -0.00119
Mn3 -0.00830 0.01546 -0.01849
Mn4 -0.00051 0.00035 0.00053
Y1 -0.05672 0.00551 -0.00357
Y2 0.00026 0.00015 0.00109
Y3 -0.00012 0.00012 0.00111
Y4 -0.01382 -0.00134 -0.00274

O10 moved by 0.00371 0.01453 -0.00002; energy -40432.975422
C1 -0.00055 -0.00160 -0.00013
C2 0.00269 0.00308 0.00538
C3 0.00110 -0.00251 0.00078
C4 -0.00259 -0.00264 -0.00157
N1 -0.00094 0.00286 0.01575
N2 -0.00001 0.00201 0.00366
N3 -0.00029 0.00150 0.00068
N4 0.00164 -0.01040 0.00287
O1 -0.00215 -0.00072 -0.00771
O2 -0.00026 0.00060 -0.00273
O3 -0.00124 -0.00195 -0.00204
O4 0.00002 -0.00068 0.00071
O5 0.01214 0.04523 -0.01059
O6 0.00039 -0.00004 0.00074
O7 0.00218 0.00116 0.00220
O8 0.00097 0.00231 0.00085
O9 0.00117 0.00899 0.00070
O10 -0.01730 -0.15324 0.01592
O11 -0.00006 -0.00021 -0.00022
O12 0.00144 0.03980 -0.00195
Mn1 -0.00014 -0.00079 -0.00095
Mn2 0.00078 -0.02525 -0.00281
Mn3 -0.01445 0.03354 -0.02707
Mn4 -0.00049 0.00023 -0.00030
Y1 0.01436 0.04119 0.00622
Y2 0.00027 0.00055 0.00072
Y3 -0.00009 0.00042 -0.00088
Y4 0.00141 0.01649 0.00180

O10 moved by -0.00371 -0.01453 0.00002; energy -40432.975399
C1 0.00051 0.00125 0.00091
C2 -0.00193 -0.00192 -0.00508
C3 -0.00096 0.00165 -0.00258
C4 0.00072 0.00147 0.00159
N1 0.00074 -0.00292 -0.01606
N2 -0.00027 -0.00195 -0.00448
N3 0.00024 -0.00046 0.00043
N4 -0.00196 0.01066 -0.00277
O1 0.00201 0.00045 0.00710
O2 -0.00046 -0.00102 0.00325
O3 0.00121 0.00178 0.00135
O4 0.00000 0.00026 -0.00091
O5 -0.01258 -0.04623 0.01007
O6 0.00046 -0.00074 0.00007
O7 -0.00167 -0.00085 -0.00104
O8 -0.00007 -0.00235 -0.00088
O9 -0.00014 -0.00810 -0.00205
O10 0.01833 0.15668 -0.01285
O11 -0.00004 -0.00008 -0.00010
O12 -0.00090 -0.03958 0.00142
Mn1 -0.00004 0.00125 0.00114
Mn2 -0.00114 0.02524 0.00296
Mn3 0.01356 -0.03299 0.02588
Mn4 -0.00055 0.00060 -0.00013
Y1 -0.01414 -0.04180 -0.00423
Y2 0.00018 -0.00033 -0.00061
Y3 -0.00014 -0.00037 0.00121
Y4 -0.00099 -0.01966 -0.00357

O10 moved by 0.00038 0.00306 0.01468; energy -40432.975109
C1 -0.00020 -0.00104 -0.01361
C2 0.00064 0.00040 -0.01685
C3 -0.00281 -0.00034 -0.03189
C4 -0.00054 -0.00210 -0.00445
N1 -0.00057 0.02765 0.03205
N2 -0.00012 0.00333 0.01597
N3 0.00196 0.00146 0.02605
N4 0.00344 0.00752 0.03434
O1 0.00330 -0.00769 0.01390
O2 -0.00328 -0.00171 0.01339
O3 -0.00016 -0.00124 0.00947
O4 0.00026 0.00012 0.01179
O5 0.00182 -0.00624 -0.03647
O6 0.00011 -0.00142 0.01163
O7 -0.00019 0.00074 0.00449
O8 0.00088 0.00041 0.00449
O9 0.00039 0.00101 0.00067
O10 -0.02690 -0.01162 -0.19586
O11 -0.00021 0.00075 0.00888
O12 0.00312 0.00602 -0.02607
Mn1 0.00013 0.00026 -0.01280
Mn2 -0.00027 -0.01094 0.01645
Mn3 0.01247 -0.02061 0.04966
Mn4 -0.00033 0.00371 -0.01131
Y1 0.00731 0.00747 0.08513
Y2 -0.00002 -0.00081 -0.01759
Y3 -0.00003 -0.00416 -0.01865
Y4 -0.00022 0.00903 0.04724

O10 moved by -0.00038 -0.00306 -0.01468; energy -40432.975118
C1 0.00017 0.00087 0.01443
C2 0.00013 0.00077 0.01707
C3 0.00294 -0.00053 0.03018
C4 -0.00128 0.00088 0.00420
N1 0.00039 -0.02700 -0.03190
N2 -0.00016 -0.00329 -0.01668
N3 -0.00203 -0.00041 -0.02508
N4 -0.00381 -0.00742 -0.03473
O1 -0.00344 0.00722 -0.01441
O2 0.00254 0.00128 -0.01279
O3 0.00012 0.00106 -0.01010
O4 -0.00025 -0.00054 -0.01196
O5 -0.00162 0.00618 0.03567
O6 0.00073 0.00065 -0.01078
O7 0.00068 -0.00049 -0.00318
O8 0.00002 -0.00036 -0.00440
O9 0.00058 -0.00010 -0.00179
O10 0.02662 0.01242 0.19457
O11 0.00011 -0.00105 -0.00914
O12 -0.00273 -0.00634 0.02564
Mn1 -0.00031 0.00019 0.01294
Mn2 -0.00010 0.01087 -0.01588
Mn3 -0.01318 0.02202 -0.05046
Mn4 -0.00070 -0.00292 0.01081
Y1 -0.00621 -0.00844 -0.08037
Y2 0.00047 0.00102 0.01759
Y3 -0.00019 0.00426 0.01890
Y4 0.00049 -0.01084 -0.04831

O11 moved by 0.01500 -0.00001 -0.00002; energy -40432.975234
C1 0.00005 0.00004 0.00075
C2 0.00016 -0.00094 0.00069
C3 -0.00016 -0.00044 -0.00104
C4 -0.00053 0.00042 0.00120
N1 -0.00010 -0.00003 -0.00058
N2 0.00007 -0.00004 -0.00068
N3 -0.00069 0.00027 0.00064
N4 -0.00007 0.00011 0.00001
O1 -0.00038 -0.00007 -0.00095
O2 0.00925 0.00007 -0.00117
O3 -0.00103 0.00010 0.00177
O4 0.03562 0.00487 -0.00068
O5 0.00007 -0.00025 -0.00069
O6 0.01760 0.00087 0.00013
O7 -0.00169 -0.00021 -0.00019
O8 0.00238 0.00110 -0.00308
O9 0.00052 -0.00015 -0.00100
O10 -0.00036 0.00038 -0.00052
O11 -0.17807 -0.00707 0.01225
O12 0.00022 0.00002 -0.00048
Mn1 0.00033 0.00009 0.00020
Mn2 -0.00019 -0.00005 0.00040
Mn3 0.00001 -0.00037 0.00072
Mn4 0.00148 0.00193 -0.00112
Y1 0.00028 -0.00028 0.00135
Y2 0.10368 -0.00038 -0.00770
Y3 0.01140 -0.00023 -0.00075
Y4 0.00013 0.00018 0.00054

O11 moved by -0.01500 0.00001 0.00002; energy -40432.975237
C1 -0.00006 -0.00035 -0.00001
C2 0.00080 0.00225 -0.00017
C3 0.00032 -0.00042 -0.00051
C4 -0.00142 -0.00166 -0.00118
N1 -0.00004 0.00020 0.00006
N2 -0.00035 0.00006 -0.00010
N3 0.00063 0.00077 0.00032
N4 -0.00026 0.00004 -0.00019
O1 0.00015 -0.00035 0.00018
O2 -0.01000 -0.00074 0.00168
O3 0.00084 -0.00023 -0.00279
O4 -0.03566 -0.00395 0.00053
O5 0.00008 -0.00023 -0.00033
O6 -0.01672 -0.00221 0.00115
O7 0.00225 0.00047 0.00129
O8 -0.00138 -0.00112 0.00307
O9 0.00052 0.00111 -0.00035
O10 -0.00028 0.00038 -0.00017
O11 0.17778 0.00666 -0.00475
O12 0.00018 0.00001 -0.00014
Mn1 -0.00051 0.00039 -0.00021
Mn2 -0.00018 0.00003 0.00005
Mn3 0.00010 -0.00021 0.00011
Mn4 -0.00253 -0.00062 0.00012
Y1 0.00031 -0.00029 0.00095
Y2 -0.10303 -0.00037 0.00082
Y3 -0.01165 0.00034 0.00064
Y4 0.00011 -0.00001 -0.00005

O11 moved by 0.00371 0.01453 -0.00002; energy -40432.974678
C1 0.00004 0.00204 0.00347
C2 0.00318 0.00354 -0.00450
C3 -0.00046 0.00051 -0.00783
C4 0.00691 0.01551 0.00361
N1 -0.00009 -0.00138 -0.00188
N2 0.00037 0.00244 -0.00312
N3 0.00042 0.01031 0.00928
N4 0.00024 -0.00026 0.00380
O1 -0.00018 -0.00055 0.00325
O2 -0.00156 -0.00128 0.00989
O3 -0.00095 -0.00219 0.00266
O4 0.01181 0.04181 -0.02310
O5 0.00005 -0.00028 0.00018
O6 0.00523 0.04582 0.00711
O7 -0.00459 -0.00834 0.00895
O8 0.00148 -0.00810 -0.01307
O9 -0.00092 -0.00296 -0.00268
O10 -0.00034 0.00032 0.00062
O11 -0.05068 -0.24729 0.02055
O12 0.00015 0.00006 -0.00026
Mn1 0.00114 -0.01693 -0.00011
Mn2 -0.00020 -0.00041 0.00015
Mn3 -0.00017 -0.00145 0.00090
Mn4 0.00003 0.07580 -0.04027
Y1 0.00040 0.00080 -0.00059
Y2 0.02741 0.04360 0.01215
Y3 0.00121 0.04772 0.01213
Y4 0.00004 0.00110 -0.00126

O11 moved by -0.00371 -0.01453 0.00002; energy -40432.974686
C1 -0.00005 -0.00235 -0.00282
C2 -0.00240 -0.00230 0.00443
C3 0.00056 -0.00137 0.00573
C4 -0.00875 -0.01667 -0.00373
N1 -0.00005 0.00150 0.00146
N2 -0.00066 -0.00237 0.00234
N3 -0.00050 -0.00913 -0.00797
N4 -0.00053 0.00042 -0.00361
O1 0.00004 0.00019 -0.00366
O2 0.00081 0.00106 -0.00907
O3 0.00094 0.00196 -0.00314
O4 -0.01117 -0.04186 0.02234
O5 0.00009 -0.00017 -0.00101
O6 -0.00463 -0.04676 -0.00650
O7 0.00508 0.00850 -0.00768
O8 -0.00061 0.00818 0.01310
O9 0.00192 0.00390 0.00150
O10 -0.00029 0.00044 -0.00107
O11 0.05072 0.24626 -0.02730
O12 0.00024 -0.00003 -0.00021
Mn1 -0.00130 0.01725 0.00044
Mn2 -0.00017 0.00040 0.00016
Mn3 0.00028 0.00084 -0.00026
Mn4 -0.00082 -0.08083 0.04415
Y1 0.00020 -0.00132 0.00247
Y2 -0.02739 -0.04314 -0.01203
Y3 -0.00178 -0.04174 -0.00945
Y4 0.00020 -0.00089 0.00144

O11 moved by 0.00038 0.00306 0.01468; energy -40432.975247
C1 0.00009 -0.00228 -0.00825
C2 0.00300 0.00727 -0.02423
C3 -0.00070 -0.00096 -0.00969
C4 0.00485 -0.00186 -0.01796
N1 0.00002 -0.00023 0.00696
N2 -0.00021 0.00225 0.00312
N3 0.00046 0.00245 0.00373
N4 0.00002 0.00034 0.00617
O1 0.00202 -0.00050 0.01589
O2 -0.00704 0.01256 0.03071
O3 0.00048 -0.00345 0.01063
O4 -0.00008 -0.01541 -0.03377
O5 -0.00001 0.00106 0.00821
O6 0.00260 0.01971 -0.02713
O7 -0.00376 0.00461 0.01655
O8 -0.00207 -0.00171 0.01264
O9 -0.00286 0.00085 0.01237
O10 0.00031 0.00016 0.00894
O11 0.00225 -0.03022 -0.17332
O12 -0.00029 -0.00016 0.00705
Mn1 -0.00066 -0.00770 0.00744
Mn2 -0.00012 0.00068 -0.00686
Mn3 0.00049 0.00143 -0.00880
Mn4 -0.00045 -0.02714 0.03795
Y1 0.00061 0.00095 -0.01612
Y2 0.00127 0.01553 0.10455
Y3 -0.00006 0.02414 0.04763
Y4 -0.00016 -0.00240 -0.01439

O11 moved by -0.00038 -0.00306 -0.01468; energy -40432.975240
C1 -0.00010 0.00193 0.00885
C2 -0.00228 -0.00619 0.02456
C3 0.00085 0.00008 0.00801
C4 -0.00660 0.00081 0.01775
N1 -0.00015 0.00042 -0.00735
N2 -0.00008 -0.00217 -0.00379
N3 -0.00053 -0.00137 -0.00273
N4 -0.00035 -0.00018 -0.00625
O1 -0.00220 0.00016 -0.01657
O2 0.00637 -0.01324 -0.03066
O3 -0.00051 0.00330 -0.01125
O4 0.00005 0.01460 0.03374
O5 0.00016 -0.00152 -0.00911
O6 -0.00176 -0.02019 0.02816
O7 0.00418 -0.00424 -0.01491
O8 0.00293 0.00159 -0.01257
O9 0.00384 0.00007 -0.01355
O10 -0.00094 0.00061 -0.00950
O11 -0.00200 0.02967 0.17564
O12 0.00068 0.00018 -0.00756
Mn1 0.00049 0.00826 -0.00750
Mn2 -0.00024 -0.00067 0.00722
Mn3 -0.00037 -0.00198 0.00951
Mn4 -0.00062 0.02721 -0.03855
Y1 -0.00001 -0.00153 0.01818
Y2 -0.00101 -0.01575 -0.10747
Y3 -0.00022 -0.02245 -0.04690
Y4 0.00039 0.00255 0.01465

O12 moved by 0.01500 -0.00001 -0.00002; energy -40432.975387
C1 0.00182 0.00064 0.00194
C2 0.00053 0.00053 0.00093
C3 -0.00005 -0.00046 0.00090
C4 0.00285 -0.00067 -0.00121
N1 0.00456 0.00031 -0.00085
N2 -0.00082 -0.00038 -0.00138
N3 -0.00003 0.00055 -0.00073
N4 -0.00137 -0.00126 -0.00043
O1 0.00009 -0.00041 -0.00072
O2 -0.00028 -0.00015 -0.00031
O3 -0.00002 -0.00007 -0.00058
O4 0.00002 -0.00019 -0.00074
O5 0.01907 0.00033 0.00128
O6 0.00046 -0.00035 -0.00020
O7 0.00052 0.00057 -0.00067
O8 0.00024 0.00153 0.00003
O9 0.01322 0.00013 0.00062
O10 0.01281 -0.00196 0.00284
O11 -0.00004 -0.00019 -0.00062
O12 -0.15790 0.02965 0.03618
Mn1 -0.00007 0.00025 0.00084
Mn2 0.07512 -0.00077 -0.00348
Mn3 0.01679 -0.02944 -0.03343
Mn4 -0.00052 0.00023 0.00038
Y1 0.00354 -0.00218 0.00047
Y2 0.00022 0.00015 0.00090
Y3 -0.00010 0.00025 0.00108
Y4 0.00930 0.00329 -0.00302

O12 moved by -0.01500 0.00001 0.00002; energy -40432.975382
C1 -0.00185 -0.00094 -0.00132
C2 0.00023 0.00064 -0.00076
C3 0.00017 -0.00041 -0.00281
C4 -0.00479 -0.00052 0.00099
N1 -0.00474 -0.00024 0.00042
N2 0.00053 0.00045 0.00067
N3 -0.00002 0.00050 0.00191
N4 0.00107 0.00145 0.00050
O1 -0.00025 0.00008 0.00016
O2 -0.00046 -0.00028 0.00093
O3 -0.00001 -0.00011 -0.00003
O4 -0.00001 -0.00023 0.00063
O5 -0.01901 -0.00038 -0.00222
O6 0.00039 -0.00043 0.00109
O7 0.00004 -0.00028 0.00195
O8 0.00068 -0.00150 0.00002
O9 -0.01220 0.00101 -0.00220
O10 -0.01345 0.00234 -0.00342
O11 -0.00007 -0.00010 0.00037
O12 0.15808 -0.03044 -0.04039
Mn1 -0.00011 0.00020 -0.00074
Mn2 -0.07588 0.00249 0.00904
Mn3 -0.01589 0.02763 0.03285
Mn4 -0.00052 0.00059 -0.00090
Y1 -0.00296 0.00148 0.00176
Y2 0.00023 0.00006 -0.00094
Y3 -0.00012 -0.00019 -0.00090
Y4 -0.00910 -0.00289 0.00337

O12 moved by 0.00371 0.01453 -0.00002; energy -40432.975876
C1 0.00009 0.00115 0.00248
C2 -0.00090 -0.00009 -0.00251
C3 -0.00041 0.00168 -0.00403
C4 -0.00043 0.00254 0.00563
N1 -0.00005 -0.00363 -0.00464
N2 -0.00014 -0.00083 -0.00238
N3 0.00022 -0.00029 0.00279
N4 0.00063 0.01096 0.00180
O1 0.00053 0.00217 0.00172
O2 -0.00022 -0.00062 0.00111
O3 0.00094 0.00099 -0.00018
O4 0.00001 0.00008 -0.00040
O5 0.00739 0.04013 0.00997
O6 0.00043 -0.00061 0.00031
O7 -0.00029 0.00075 -0.00252
O8 0.00020 -0.00350 -0.00217
O9 0.00309 -0.00848 -0.01018
O10 -0.00002 0.04020 -0.00168
O11 -0.00004 -0.00011 -0.00045
O12 -0.01085 -0.09325 -0.03255
Mn1 -0.00007 0.00066 0.00048
Mn2 0.01777 0.02480 0.00657
Mn3 -0.01999 0.02594 0.01334
Mn4 -0.00061 0.00112 0.00002
Y1 0.00044 -0.03161 0.01430
Y2 0.00024 -0.00003 0.00002
Y3 -0.00016 -0.00090 0.00085
Y4 0.00219 -0.00926 0.00232

O12 moved by -0.00371 -0.01453 0.00002; energy -40432.975885
C1 -0.00012 -0.00137 -0.00164
C2 0.00167 0.00126 0.00267
C3 0.00056 -0.00254 0.00239
C4 -0.00136 -0.00377 -0.00593
N1 -0.00011 0.00394 0.00403
N2 -0.00015 0.00084 0.00152
N3 -0.00030 0.00132 -0.00181
N4 -0.00095 -0.01072 -0.00195
O1 -0.00070 -0.00256 -0.00224
O2 -0.00052 0.00016 -0.00050
O3 -0.00099 -0.00114 -0.00040
O4 0.00001 -0.00049 0.00021
O5 -0.00692 -0.04030 -0.01054
O6 0.00042 -0.00017 0.00052
O7 0.00075 -0.00052 0.00381
O8 0.00069 0.00355 0.00224
O9 -0.00205 0.00929 0.00908
O10 -0.00074 -0.03961 0.00116
O11 -0.00006 -0.00018 0.00017
O12 0.00933 0.09154 0.03379
Mn1 -0.00011 -0.00019 -0.00030
Mn2 -0.01726 -0.02490 -0.00625
Mn3 0.02096 -0.02693 -0.01339
Mn4 -0.00042 -0.00033 -0.00050
Y1 0.00016 0.03089 -0.01257
Y2 0.00021 0.00023 0.00001
Y3 -0.00006 0.00099 -0.00056
Y4 -0.00198 0.01163 -0.00298

O12 moved by 0.00038 0.00306 0.01468; energy -40432.975430
C1 0.00051 -0.01302 -0.02453
C2 0.00065 0.00197 -0.00713
C3 -0.00152 0.00123 -0.01493
C4 0.00454 -0.00528 -0.02051
N1 -0.00010 -0.00812 0.02410
N2 -0.00028 0.00689 0.01630
N3 0.00054 0.00020 0.01090
N4 0.00168 0.00845 0.00711
O1 0.00031 0.00217 0.00270
O2 -0.00173 0.00010 0.00661
O3 0.00062 -0.00178 0.00300
O4 0.00018 -0.00090 0.00898
O5 0.00017 0.02553 -0.02340
O6 0.00025 -0.00022 0.00894
O7 -0.00404 -0.00431 0.00930
O8 -0.00014 0.00413 0.00791
O9 -0.00367 -0.01156 0.02432
O10 -0.00330 0.00783 -0.02620
O11 -0.00021 -0.00011 0.00711
O12 0.03825 -0.06252 -0.14273
Mn1 0.00001 -0.00090 -0.01079
Mn2 -0.00246 0.01075 0.05828
Mn3 -0.03158 0.02375 0.05400
Mn4 -0.00003 0.00024 -0.00992
Y1 0.00097 0.01077 0.01624
Y2 0.00022 -0.00013 -0.01220
Y3 0.00003 -0.00019 -0.01449
Y4 0.00011 0.00498 0.04107

O12 moved by -0.00038 -0.00306 -0.01468; energy -40432.975427
C1 -0.00053 0.01264 0.02516
C2 0.00013 -0.00079 0.00741
C3 0.00165 -0.00213 0.01313
C4 -0.00643 0.00406 0.02041
N1 -0.00002 0.00812 -0.02443
N2 0.00000 -0.00678 -0.01702
N3 -0.00060 0.00086 -0.00980
N4 -0.00201 -0.00841 -0.00708
O1 -0.00049 -0.00253 -0.00332
O2 0.00100 -0.00053 -0.00605
O3 -0.00066 0.00160 -0.00365
O4 -0.00016 0.00048 -0.00914
O5 -0.00004 -0.02613 0.02234
O6 0.00059 -0.00056 -0.00809
O7 0.00458 0.00463 -0.00804
O8 0.00105 -0.00411 -0.00787
O9 0.00470 0.01280 -0.02579
O10 0.00267 -0.00698 0.02572
O11 0.00010 -0.00018 -0.00740
O12 -0.04046 0.06449 0.14382
Mn1 -0.00019 0.00135 0.01094
Mn2 0.00211 -0.01048 -0.05716
Mn3 0.03427 -0.02676 -0.05542
Mn4 -0.00100 0.00057 0.00945
Y1 -0.00038 -0.01127 -0.01393
Y2 0.00023 0.00034 0.01224
Y3 -0.00026 0.00026 0.01475
Y4 0.00011 -0.00461 -0.04113

Mn1 moved by 0.01500 -0.00001 -0.00002; energy -40432.975942
C1 0.00167 0.00002 0.00070
C2 0.00287 0.00341 -0.00217
C3 0.00002 -0.00062 -0.00137
C4 -0.00098 -0.00100 -0.00033
N1 0.00244 -0.00002 -0.00035
N2 0.07428 -0.00017 -0.00049
N3 -0.00010 -0.00011 0.00075
N4 -0.00014 0.00016 0.00027
O1 -0.00010 -0.00020 0.00085
O2 -0.00158 0.00059 -0.00070
O3 0.00011 -0.00013 -0.00075
O4 0.00255 -0.00803 0.00620
O5 0.00006 -0.00019 -0.00020
O6 -0.00892 -0.00272 -0.00493
O7 0.00032 0.00028 0.00064
O8 0.00065 0.00035 0.00039
O9 0.00046 0.00058 -0.00033
O10 -0.00030 0.00033 -0.00002
O11 0.00036 0.00099 -0.00096
O12 0.00021 0.00003 -0.00013
Mn1 -0.08348 0.00764 0.00376
Mn2 -0.00014 -0.00006 0.00004
Mn3 0.00006 -0.00027 0.00012
Mn4 -0.00128 0.00067 0.00048
Y1 0.00029 -0.00003 0.00051
Y2 0.00431 -0.00524 0.00089
Y3 0.00621 0.00363 -0.00264
Y4 0.00012 0.00005 -0.00021

Mn1 moved by -0.01500 0.00001 0.00002; energy -40432.975939
C1 -0.00170 -0.00033 0.00002
C2 -0.00220 -0.00229 0.00256
C3 0.00012 -0.00024 -0.00043
C4 -0.00087 -0.00021 0.00016
N1 -0.00258 0.00021 -0.00001
N2 -0.07478 -0.00216 -0.00485
N3 0.00004 0.00120 0.00036
N4 -0.00018 0.00000 -0.00029
O1 -0.00008 -0.00015 -0.00152
O2 0.00083 -0.00128 0.00136
O3 -0.00011 0.00000 0.00010
O4 -0.00269 0.00806 -0.00670
O5 0.00009 -0.00028 -0.00071
O6 0.00909 0.00216 0.00625
O7 0.00019 -0.00001 0.00064
O8 0.00025 -0.00033 -0.00035
O9 0.00055 0.00037 -0.00088
O10 -0.00033 0.00044 -0.00053
O11 -0.00048 -0.00133 0.00073
O12 0.00018 -0.00001 -0.00036
Mn1 0.08438 -0.00525 0.00045
Mn2 -0.00022 0.00006 0.00033
Mn3 0.00005 -0.00031 0.00057
Mn4 0.00025 0.00011 -0.00105
Y1 0.00030 -0.00056 0.00155
Y2 -0.00384 0.00576 -0.00093
Y3 -0.00638 -0.00377 0.00305
Y4 0.00011 0.00012 0.00049

Mn1 moved by 0.00371 0.01453 -0.00002; energy -40432.975414
C1 0.00029 0.01358 0.02735
C2 0.01804 0.02004 -0.03695
C3 -0.00002 0.00089 -0.00188
C4 0.00050 0.00250 0.00077
N1 0.00100 -0.00965 -0.01429
N2 0.01988 0.01518 0.00695
N3 0.00027 0.00612 0.00247
N4 -0.00006 -0.00060 0.00086
O1 -0.00157 -0.00237 0.01481
O2 -0.00417 0.02464 -0.00136
O3 -0.00938 -0.01593 0.00570
O4 -0.00585 0.04536 -0.03183
O5 -0.00004 0.00012 0.00096
O6 -0.00442 0.01378 -0.01078
O7 -0.00058 -0.00209 0.00175
O8 0.00009 -0.00191 -0.00197
O9 0.00026 -0.00004 -0.00112
O10 -0.00029 -0.00066 0.00005
O11 -0.00010 -0.01691 -0.00479
O12 0.00022 0.00044 -0.00143
Mn1 -0.01447 -0.15559 0.04114
Mn2 -0.00028 -0.00318 0.00144
Mn3 -0.00007 -0.00017 0.00067
Mn4 -0.00084 0.00391 0.01251
Y1 0.00066 0.00748 -0.00230
Y2 -0.00191 0.05969 0.01800
Y3 0.00271 -0.00450 -0.02587
Y4 0.00009 -0.00015 -0.00084

Mn1 moved by -0.00371 -0.01453 0.00002; energy -40432.975413
C1 -0.00039 -0.01366 -0.02643
C2 -0.01725 -0.01858 0.03682
C3 0.00016 -0.00177 0.00011
C4 -0.00237 -0.00372 -0.00092
N1 -0.00112 0.00964 0.01356
N2 -0.02125 -0.01490 -0.00804
N3 -0.00034 -0.00509 -0.00141
N4 -0.00026 0.00076 -0.00089
O1 0.00142 0.00200 -0.01518
O2 0.00355 -0.02201 0.00039
O3 0.00939 0.01571 -0.00621
O4 0.00671 -0.04891 0.03474
O5 0.00018 -0.00057 -0.00185
O6 0.00514 -0.01438 0.01179
O7 0.00109 0.00238 -0.00050
O8 0.00082 0.00195 0.00201
O9 0.00075 0.00100 -0.00011
O10 -0.00034 0.00141 -0.00061
O11 0.00000 0.01663 0.00433
O12 0.00017 -0.00041 0.00089
Mn1 0.01451 0.15514 -0.04252
Mn2 -0.00009 0.00312 -0.00104
Mn3 0.00017 -0.00040 0.00005
Mn4 -0.00019 -0.00321 -0.01297
Y1 -0.00005 -0.00792 0.00428
Y2 0.00241 -0.05934 -0.01768
Y3 -0.00299 0.00478 0.02626
Y4 0.00014 0.00031 0.00113

Mn1 moved by 0.00038 0.00306 0.01468; energy -40432.975540
C1 -0.00016 0.02259 0.05693
C2 0.00202 -0.00241 -0.00653
C3 0.00329 0.00127 0.02479
C4 -0.00413 0.00347 0.01369
N1 0.00039 -0.01001 -0.02884
N2 0.00610 0.01089 0.02897
N3 -0.00167 0.00156 -0.02009
N4 -0.00237 -0.00096 -0.01837
O1 0.00041 0.00194 0.00196
O2 -0.00470 -0.00137 0.02151
O3 0.00078 -0.00467 0.00610
O4 0.00456 -0.02825 0.04205
O5 0.00002 -0.00042 -0.01044
O6 -0.00678 -0.00491 0.01199
O7 0.00184 0.00192 -0.00636
O8 0.00061 -0.00505 -0.00866
O9 0.00317 -0.00043 -0.01302
O10 -0.00109 -0.00071 -0.01289
O11 0.00014 -0.00407 0.00652
O12 0.00096 0.00028 -0.01144
Mn1 0.00103 0.00989 -0.14248
Mn2 -0.00022 -0.00486 0.01204
Mn3 0.00004 0.00143 0.01248
Mn4 -0.00102 0.01192 0.02348
Y1 0.00076 0.00871 0.01803
Y2 -0.00098 0.01313 -0.04319
Y3 -0.00314 -0.01978 0.02472
Y4 0.00015 -0.00114 0.01709

Mn1 moved by -0.00038 -0.00306 -0.01468; energy -40432.975538
C1 0.00011 -0.02300 -0.05630
C2 -0.00128 0.00362 0.00697
C3 -0.00315 -0.00213 -0.02653
C4 0.00228 -0.00467 -0.01384
N1 -0.00052 0.01008 0.02813
N2 -0.00678 -0.01152 -0.03040
N3 0.00160 -0.00048 0.02112
N4 0.00205 0.00111 0.01834
O1 -0.00058 -0.00234 -0.00262
O2 0.00397 0.00079 -0.02085
O3 -0.00078 0.00455 -0.00678
O4 -0.00437 0.02660 -0.04187
O5 0.00013 -0.00006 0.00953
O6 0.00688 0.00462 -0.01018
O7 -0.00133 -0.00164 0.00764
O8 0.00031 0.00506 0.00869
O9 -0.00217 0.00138 0.01181
O10 0.00046 0.00147 0.01233
O11 -0.00025 0.00369 -0.00668
O12 -0.00057 -0.00026 0.01091
Mn1 -0.00017 -0.00760 0.14200
Mn2 -0.00014 0.00484 -0.01167
Mn3 0.00007 -0.00200 -0.01176
Mn4 0.00000 -0.01089 -0.02372
Y1 -0.00016 -0.00926 -0.01596
Y2 0.00144 -0.01289 0.04298
Y3 0.00285 0.01953 -0.02445
Y4 0.00008 0.00131 -0.01679

Mn2 moved by 0.01500 -0.00001 -0.00002; energy -40432.975875
C1 -0.00047 -0.00040 -0.00142
C2 -0.00009 0.00017 0.00031
C3 0.00003 -0.00043 -0.00097
C4 -0.00071 -0.00070 -0.00047
N1 0.00124 0.00549 -0.00491
N2 -0.00096 0.00045 0.00039
N3 -0.00002 0.00053 0.00063
N4 -0.00023 0.00009 0.00004
O1 -0.00137 0.00003 -0.00049
O2 -0.00037 -0.00022 0.00028
O3 -0.00002 -0.00058 -0.00062
O4 0.00006 -0.00025 0.00005
O5 0.00375 -0.00422 0.00105
O6 0.00044 -0.00035 0.00055
O7 0.00019 0.00008 0.00077
O8 0.00040 0.00014 0.00017
O9 0.00044 0.00021 -0.00023
O10 0.00216 0.00076 -0.00058
O11 -0.00006 -0.00016 -0.00006
O12 0.07585 -0.00201 -0.00687
Mn1 -0.00005 0.00011 0.00002
Mn2 -0.09258 -0.00360 0.00638
Mn3 -0.00116 0.00382 0.00670
Mn4 -0.00051 0.00038 -0.00039
Y1 0.00449 -0.00197 0.00134
Y2 0.00021 0.00013 -0.00009
Y3 -0.00011 0.00006 -0.00010
Y4 0.00941 0.00241 -0.00146

Mn2 moved by -0.01500 0.00001 0.00002; energy -40432.975883
C1 0.00046 0.00004 0.00187
C2 0.00092 0.00102 -0.00001
C3 0.00010 -0.00044 -0.00088
C4 -0.00115 -0.00052 0.00026
N1 -0.00132 -0.00486 0.00401
N2 0.00068 -0.00033 -0.00100
N3 -0.00004 0.00052 0.00051
N4 -0.00008 0.00012 -0.00003
O1 0.00119 -0.00047 -0.00017
O2 -0.00037 -0.00020 0.00029
O3 -0.00007 0.00037 -0.00002
O4 -0.00004 -0.00018 -0.00017
O5 -0.00360 0.00299 -0.00172
O6 0.00040 -0.00042 0.00034
O7 0.00031 0.00019 0.00052
O8 0.00050 -0.00010 -0.00010
O9 0.00057 0.00070 -0.00095
O10 -0.00281 0.00002 -0.00008
O11 -0.00005 -0.00013 -0.00020
O12 -0.07515 0.00040 0.00142
Mn1 -0.00013 0.00033 0.00008
Mn2 0.09176 0.00548 -0.00057
Mn3 0.00143 -0.00437 -0.00588
Mn4 -0.00053 0.00043 -0.00014
Y1 -0.00390 0.00112 0.00077
Y2 0.00024 0.00009 0.00008
Y3 -0.00011 0.00001 0.00029
Y4 -0.00922 -0.00183 0.00151

Mn2 moved by 0.00371 0.01453 -0.00002; energy -40432.974917
C1 0.00054 -0.00629 -0.02505
C2 0.00562 0.00507 0.01713
C3 -0.00065 -0.00176 -0.00535
C4 -0.00030 -0.00101 -0.00304
N1 0.00522 0.05123 -0.05019
N2 -0.00058 0.00685 0.01597
N3 0.00034 0.00131 0.00429
N4 -0.00022 -0.00448 0.00403
O1 -0.00252 -0.00626 -0.01253
O2 -0.00060 0.00280 -0.00554
O3 -0.00333 -0.00658 -0.00459
O4 0.00009 -0.00171 0.00356
O5 -0.00263 0.09929 -0.03791
O6 0.00033 0.00067 0.00293
O7 0.00057 0.00018 0.00253
O8 0.00061 0.00164 0.00227
O9 -0.00037 0.00468 0.00200
O10 -0.00016 -0.02463 -0.00581
O11 -0.00009 -0.00055 0.00064
O12 0.01688 0.02509 0.00389
Mn1 -0.00015 -0.00295 -0.00412
Mn2 -0.02647 -0.22151 0.10475
Mn3 0.00401 0.00732 0.02145
Mn4 -0.00041 0.00030 -0.00246
Y1 0.00004 0.05763 0.00906
Y2 0.00033 0.00142 0.00032
Y3 -0.00010 0.00014 -0.00438
Y4 0.00400 0.01204 -0.03382

Mn2 moved by -0.00371 -0.01453 0.00002; energy -40432.974947
C1 -0.00054 0.00577 0.02552
C2 -0.00484 -0.00386 -0.01679
C3 0.00078 0.00088 0.00351
C4 -0.00158 -0.00019 0.00292
N1 -0.00538 -0.05323 0.05318
N2 0.00030 -0.00672 -0.01663
N3 -0.00040 -0.00026 -0.00315
N4 -0.00010 0.00462 -0.00399
O1 0.00233 0.00595 0.01185
O2 -0.00013 -0.00322 0.00609
O3 0.00328 0.00636 0.00393
O4 -0.00007 0.00129 -0.00370
O5 0.00202 -0.09146 0.03328
O6 0.00052 -0.00145 -0.00206
O7 -0.00004 0.00012 -0.00127
O8 0.00030 -0.00162 -0.00223
O9 0.00138 -0.00369 -0.00324
O10 -0.00048 0.02546 0.00546
O11 -0.00002 0.00026 -0.00091
O12 -0.01732 -0.02482 -0.00450
Mn1 -0.00004 0.00339 0.00422
Mn2 0.02774 0.21514 -0.10359
Mn3 -0.00397 -0.00768 -0.02102
Mn4 -0.00062 0.00051 0.00196
Y1 0.00049 -0.05826 -0.00678
Y2 0.00012 -0.00121 -0.00031
Y3 -0.00012 -0.00008 0.00460
Y4 -0.00361 -0.01207 0.03369

Mn2 moved by 0.00038 0.00306 0.01468; energy -40432.975512
C1 -0.00086 0.00024 0.03020
C2 0.00095 0.00115 0.01005
C3 0.00181 -0.00041 0.01408
C4 -0.00598 0.00233 0.01452
N1 -0.00198 -0.03530 0.03671
N2 -0.00029 -0.00227 -0.00945
N3 -0.00083 0.00004 -0.01118
N4 -0.00184 -0.00219 -0.00908
O1 -0.00118 -0.00600 -0.00078
O2 0.00057 -0.00074 -0.00574
O3 -0.00142 0.00065 -0.00257
O4 -0.00015 0.00032 -0.00881
O5 0.00177 -0.02212 0.02858
O6 0.00061 -0.00043 -0.00780
O7 0.00295 0.00284 -0.00635
O8 0.00083 -0.00377 -0.00758
O9 0.00360 0.00128 -0.01159
O10 0.00111 -0.00819 0.01530
O11 0.00010 -0.00029 -0.00701
O12 -0.00426 0.01323 0.05669
Mn1 -0.00023 0.00086 0.01079
Mn2 -0.00004 0.05973 -0.15684
Mn3 0.00631 0.02418 0.02479
Mn4 -0.00093 0.00006 0.00873
Y1 0.00009 0.00007 -0.04009
Y2 0.00017 0.00047 0.01186
Y3 -0.00022 0.00081 0.01412
Y4 -0.00065 -0.02662 0.00851

Mn2 moved by -0.00038 -0.00306 -0.01468; energy -40432.975510
C1 0.00083 -0.00087 -0.02961
C2 -0.00016 0.00009 -0.00973
C3 -0.00166 -0.00046 -0.01580
C4 0.00415 -0.00357 -0.01476
N1 0.00169 0.03362 -0.03608
N2 0.00000 0.00247 0.00900
N3 0.00076 0.00100 0.01222
N4 0.00152 0.00238 0.00901
O1 0.00100 0.00556 0.00021
O2 -0.00131 0.00030 0.00631
O3 0.00135 -0.00087 0.00196
O4 0.00016 -0.00074 0.00864
O5 -0.00160 0.02131 -0.02865
O6 0.00024 -0.00034 0.00865
O7 -0.00245 -0.00257 0.00763
O8 0.00008 0.00382 0.00765
O9 -0.00261 -0.00033 0.01036
O10 -0.00175 0.00889 -0.01596
O11 -0.00021 -0.00001 0.00673
O12 0.00463 -0.01355 -0.05771
Mn1 0.00005 -0.00042 -0.01064
Mn2 0.00010 -0.05681 0.15597
Mn3 -0.00640 -0.02522 -0.02437
Mn4 -0.00010 0.00074 -0.00921
Y1 0.00051 -0.00045 0.04187
Y2 0.00028 -0.00025 -0.01183
Y3 0.00000 -0.00073 -0.01386
Y4 0.00089 0.02695 -0.00796

Mn3 moved by 0.01500 -0.00001 -0.00002; energy -40432.976238
C1 0.00006 -0.00088 -0.00051
C2 0.00042 0.00074 0.00051
C3 0.00219 0.00041 0.00634
C4 0.00572 0.00536 -0.00877
N1 -0.00002 -0.00128 0.00030
N2 -0.00016 0.00034 -0.00010
N3 -0.00054 0.00116 -0.00562
N4 0.00770 0.01814 0.01090
O1 -0.00029 0.00032 -0.00084
O2 -0.00032 -0.00008 0.00005
O3 0.00002 -0.00019 -0.00060
O4 -0.00003 -0.00047 -0.00039
O5 0.00048 0.00246 -0.00050
O6 0.00045 -0.00004 0.00027
O7 -0.00290 -0.00248 0.00236
O8 0.00069 -0.00037 0.00402
O9 0.00509 0.00760 -0.00403
O10 0.00802 -0.01625 0.01611
O11 -0.00010 -0.00036 0.00036
O12 0.01616 -0.02477 -0.02846
Mn1 -0.00009 0.00011 0.00006
Mn2 -0.00154 0.00441 0.00574
Mn3 -0.04403 0.01093 0.00485
Mn4 -0.00009 -0.00106 -0.00100
Y1 0.00237 0.00408 -0.00245
Y2 0.00023 0.00015 -0.00016
Y3 -0.00006 0.00142 0.00022
Y4 0.00058 -0.00942 0.00137

Mn3 moved by -0.01500 0.00001 0.00002; energy -40432.976229
C1 -0.00007 0.00058 0.00119
C2 0.00035 0.00043 -0.00031
C3 -0.00210 -0.00139 -0.00825
C4 -0.00765 -0.00652 0.00861
N1 -0.00012 0.00145 -0.00076
N2 -0.00012 -0.00030 -0.00067
N3 0.00051 -0.00009 0.00675
N4 -0.00842 -0.01879 -0.01138
O1 0.00013 -0.00069 0.00028
O2 -0.00042 -0.00035 0.00055
O3 -0.00006 0.00001 -0.00001
O4 0.00005 0.00005 0.00024
O5 -0.00034 -0.00296 -0.00040
O6 0.00040 -0.00074 0.00058
O7 0.00344 0.00280 -0.00113
O8 0.00026 0.00039 -0.00402
O9 -0.00412 -0.00648 0.00277
O10 -0.00877 0.01683 -0.01643
O11 -0.00001 0.00008 -0.00064
O12 -0.01654 0.02600 0.02925
Mn1 -0.00010 0.00036 0.00008
Mn2 0.00105 -0.00443 -0.00539
Mn3 0.04557 -0.01187 -0.00502
Mn4 -0.00094 0.00188 0.00051
Y1 -0.00170 -0.00470 0.00453
Y2 0.00022 0.00006 0.00017
Y3 -0.00016 -0.00136 0.00002
Y4 -0.00037 0.00968 -0.00110

Mn3 moved by 0.00371 0.01453 -0.00002; energy -40432.975216
C1 -0.00010 0.00283 0.00502
C2 0.00060 0.00050 -0.00027
C3 0.00524 0.00459 0.04142
C4 0.01666 0.00193 -0.04856
N1 0.00018 0.00532 -0.00321
N2 -0.00011 -0.00127 -0.00289
N3 -0.00228 -0.00073 -0.02767
N4 0.01928 0.02711 0.00384
O1 0.00016 -0.00223 0.00074
O2 -0.00052 -0.00042 0.00062
O3 -0.00038 0.00006 0.00065
O4 -0.00010 -0.00102 -0.00273
O5 -0.00033 -0.01811 -0.00134
O6 0.00068 0.00101 -0.00123
O7 -0.00829 -0.01286 0.01604
O8 -0.00212 0.01171 0.01529
O9 0.00648 0.03236 0.00081
O10 -0.01290 0.03289 -0.02389
O11 -0.00014 -0.00132 0.00192
O12 -0.02374 0.02738 0.01164
Mn1 -0.00007 0.00031 0.00172
Mn2 0.00352 0.00753 0.02465
Mn3 0.00018 -0.18608 0.00506
Mn4 0.00050 -0.00717 -0.00291
Y1 0.00214 -0.00017 -0.01984
Y2 0.00017 0.00009 -0.00041
Y3 0.00019 0.00833 0.00195
Y4 -0.00491 0.06739 0.00362

Mn3 moved by -0.00371 -0.01453 0.00002; energy -40432.975223
C1 0.00009 -0.00315 -0.00437
C2 0.00017 0.00068 0.00048
C3 -0.00520 -0.00563 -0.04314
C4 -0.01839 -0.00313 0.04794
N1 -0.00031 -0.00517 0.00276
N2 -0.00017 0.00133 0.00214
N3 0.00222 0.00184 0.02870
N4 -0.02150 -0.02971 -0.00556
O1 -0.00033 0.00186 -0.00131
O2 -0.00022 -0.00001 -0.00002
O3 0.00033 -0.00024 -0.00126
O4 0.00012 0.00060 0.00258
O5 0.00047 0.01765 0.00031
O6 0.00017 -0.00178 0.00209
O7 0.00884 0.01314 -0.01469
O8 0.00303 -0.01148 -0.01517
O9 -0.00439 -0.02800 -0.00360
O10 0.01319 -0.03315 0.02507
O11 0.00003 0.00103 -0.00219
O12 0.02331 -0.02703 -0.01142
Mn1 -0.00012 0.00015 -0.00159
Mn2 -0.00383 -0.00764 -0.02403
Mn3 0.00047 0.18560 -0.00360
Mn4 -0.00152 0.00796 0.00243
Y1 -0.00157 -0.00027 0.02199
Y2 0.00027 0.00012 0.00042
Y3 -0.00041 -0.00824 -0.00174
Y4 0.00522 -0.06737 -0.00319

Mn3 moved by 0.00038 0.00306 0.01468; energy -40432.975315
C1 -0.00057 0.00806 0.02116
C2 0.00047 -0.00009 0.01420
C3 0.00477 0.00719 0.02970
C4 -0.00634 -0.02672 -0.01320
N1 0.00003 -0.00325 -0.01774
N2 0.00001 -0.00487 -0.01613
N3 -0.00018 -0.00097 -0.01369
N4 0.01088 0.00935 0.01277
O1 -0.00148 -0.00058 -0.00951
O2 0.00181 0.00086 -0.01051
O3 -0.00058 0.00073 -0.00782
O4 -0.00023 -0.00003 -0.01064
O5 0.00007 -0.00331 0.01104
O6 0.00063 -0.00027 -0.01020
O7 0.00217 0.00379 0.00389
O8 0.00460 0.01416 -0.00339
O9 -0.00140 0.00422 0.02499
O10 0.01557 -0.02462 0.05092
O11 0.00021 0.00010 -0.00898
O12 -0.03887 0.02957 0.05502
Mn1 -0.00029 0.00063 0.01246
Mn2 0.00696 0.02164 0.02561
Mn3 0.00705 -0.03656 -0.16440
Mn4 -0.00101 -0.00042 0.01316
Y1 -0.00321 -0.01471 0.02647
Y2 0.00038 0.00065 0.01614
Y3 -0.00018 0.00309 0.01616
Y4 -0.00127 0.01231 -0.04746

Mn3 moved by -0.00038 -0.00306 -0.01468; energy -40432.975323
C1 0.00054 -0.00836 -0.02050
C2 0.00030 0.00126 -0.01403
C3 -0.00472 -0.00827 -0.03138
C4 0.00454 0.02597 0.01353
N1 -0.00018 0.00341 0.01726
N2 -0.00029 0.00492 0.01539
N3 0.00009 0.00206 0.01454
N4 -0.01192 -0.01026 -0.01305
O1 0.00133 0.00022 0.00898
O2 -0.00256 -0.00131 0.01113
O3 0.00055 -0.00090 0.00722
O4 0.00025 -0.00039 0.01048
O5 0.00007 0.00280 -0.01185
O6 0.00022 -0.00050 0.01107
O7 -0.00164 -0.00355 -0.00276
O8 -0.00377 -0.01439 0.00334
O9 0.00239 -0.00341 -0.02627
O10 -0.01532 0.02332 -0.05017
O11 -0.00032 -0.00041 0.00872
O12 0.03666 -0.02695 -0.05340
Mn1 0.00011 -0.00017 -0.01233
Mn2 -0.00705 -0.02112 -0.02490
Mn3 -0.00450 0.03644 0.16151
Mn4 -0.00002 0.00120 -0.01373
Y1 0.00371 0.01391 -0.02444
Y2 0.00007 -0.00044 -0.01616
Y3 -0.00004 -0.00302 -0.01590
Y4 0.00148 -0.01210 0.04772

Mn4 moved by 0.01500 -0.00001 -0.00002; energy -40432.976278
C1 0.00004 -0.00049 -0.00054
C2 0.00046 0.00060 -0.00063
C3 0.00002 -0.00134 0.00319
C4 -0.00689 -0.00722 -0.00461
N1 -0.00010 0.00020 0.00043
N2 0.00008 0.00013 0.00007
N3 0.00063 0.00071 -0.00063
N4 -0.00096 -0.00002 -0.00165
O1 -0.00005 -0.00014 0.00019
O2 -0.00035 -0.00032 0.00093
O3 -0.00003 -0.00014 -0.00001
O4 0.00096 0.00018 0.00003
O5 0.00008 -0.00001 0.00002
O6 0.00930 0.00535 0.01230
O7 0.00335 0.00219 0.00028
O8 0.01331 -0.00928 -0.02212
O9 0.00097 0.00298 0.00345
O10 -0.00032 0.00041 -0.00007
O11 0.00195 -0.00053 0.00006
O12 0.00020 -0.00009 0.00027
Mn1 -0.00084 0.00008 -0.00041
Mn2 -0.00017 0.00010 -0.00028
Mn3 0.00047 0.00064 -0.00037
Mn4 -0.03805 0.00707 0.00969
Y1 0.00031 -0.00035 0.00035
Y2 0.00995 0.00028 -0.00079
Y3 0.00565 -0.00012 0.00142
Y4 0.00001 -0.00092 -0.00055

Mn4 moved by -0.01500 0.00001 0.00002; energy -40432.976284
C1 -0.00005 0.00018 0.00119
C2 0.00030 0.00057 0.00084
C3 0.00007 0.00049 -0.00522
C4 0.00507 0.00621 0.00447
N1 -0.00004 -0.00005 -0.00085
N2 -0.00036 -0.00006 -0.00080
N3 -0.00070 0.00078 0.00151
N4 0.00067 0.00020 0.00178
O1 -0.00012 -0.00021 -0.00076
O2 -0.00038 -0.00014 -0.00033
O3 -0.00001 -0.00004 -0.00061
O4 -0.00095 -0.00056 -0.00024
O5 0.00007 -0.00046 -0.00091
O6 -0.00942 -0.00698 -0.01330
O7 -0.00293 -0.00205 0.00103
O8 -0.01330 0.00984 0.02327
O9 0.00008 -0.00210 -0.00473
O10 -0.00031 0.00035 -0.00045
O11 -0.00207 -0.00045 0.00007
O12 0.00020 0.00011 -0.00078
Mn1 0.00069 0.00039 0.00061
Mn2 -0.00019 -0.00011 0.00063
Mn3 -0.00038 -0.00125 0.00109
Mn4 0.03888 -0.00570 -0.00925
Y1 0.00029 -0.00021 0.00166
Y2 -0.00950 0.00026 0.00049
Y3 -0.00585 -0.00021 -0.00120
Y4 0.00022 0.00113 0.00083

Mn4 moved by 0.00371 0.01453 -0.00002; energy -40432.975015
C1 -0.00006 -0.00019 -0.00006
C2 -0.00017 0.00115 -0.00434
C3 -0.00466 0.00199 -0.03913
C4 -0.00497 0.01548 0.02334
N1 0.00001 -0.00009 0.00008
N2 -0.00032 -0.00072 -0.00057
N3 0.00051 0.05066 -0.01972
N4 0.00328 0.00151 0.02182
O1 0.00064 -0.00013 0.00294
O2 -0.00130 0.00440 0.00458
O3 0.00083 -0.00057 0.00296
O4 0.00041 -0.01813 -0.00296
O5 0.00008 -0.00111 0.00081
O6 0.00757 0.02558 -0.00059
O7 0.00144 -0.01122 -0.00411
O8 -0.00791 0.00243 -0.00495
O9 0.00288 -0.00205 -0.01075
O10 -0.00025 0.00019 0.00311
O11 0.00150 0.08066 -0.04555
O12 0.00002 0.00075 -0.00043
Mn1 0.00001 0.00373 0.01047
Mn2 -0.00021 -0.00008 -0.00026
Mn3 -0.00127 -0.00725 0.00087
Mn4 -0.00356 -0.21335 0.08448
Y1 0.00036 0.00017 -0.00284
Y2 0.00269 -0.00509 -0.03174
Y3 0.00190 0.06353 0.01230
Y4 0.00049 0.00769 0.00027

Mn4 moved by -0.00371 -0.01453 0.00002; energy -40432.975011
C1 0.00004 -0.00013 0.00072
C2 0.00093 0.00003 0.00455
C3 0.00481 -0.00305 0.03742
C4 0.00288 -0.01711 -0.02347
N1 -0.00014 0.00024 -0.00051
N2 0.00003 0.00077 -0.00018
N3 -0.00029 -0.05349 0.02348
N4 -0.00359 -0.00129 -0.02185
O1 -0.00080 -0.00023 -0.00351
O2 0.00056 -0.00480 -0.00397
O3 -0.00086 0.00039 -0.00356
O4 -0.00040 0.01770 0.00295
O5 0.00007 0.00065 -0.00170
O6 -0.00723 -0.02642 0.00097
O7 -0.00079 0.01162 0.00525
O8 0.00891 -0.00242 0.00498
O9 -0.00185 0.00310 0.00960
O10 -0.00038 0.00057 -0.00366
O11 -0.00189 -0.07531 0.04101
O12 0.00037 -0.00073 -0.00008
Mn1 -0.00019 -0.00316 -0.01033
Mn2 -0.00016 0.00007 0.00061
Mn3 0.00137 0.00669 -0.00021
Mn4 0.00305 0.21319 -0.08276
Y1 0.00024 -0.00072 0.00486
Y2 -0.00215 0.00500 0.03157
Y3 -0.00229 -0.06367 -0.01219
Y4 -0.00025 -0.00755 0.00002

Mn4 moved by 0.00038 0.00306 0.01468; energy -40432.975517
C1 -0.00046 0.00672 0.01936
C2 -0.00029 -0.00053 0.01704
C3 0.00044 -0.01078 0.00547
C4 0.00344 0.03988 0.03676
N1 0.00016 -0.00351 -0.01625
N2 -0.00040 -0.00561 -0.01421
N3 0.00056 -0.01431 0.02596
N4 0.00133 0.00189 0.00228
O1 -0.00152 -0.00099 -0.01178
O2 0.00235 0.00380 -0.01210
O3 -0.00027 0.00092 -0.00812
O4 0.00071 -0.00320 0.00839
O5 0.00020 -0.00182 -0.01016
O6 0.01276 0.00261 0.03102
O7 -0.00603 -0.01885 0.00489
O8 -0.02565 -0.00257 0.01750
O9 0.00135 -0.00546 -0.01981
O10 -0.00114 0.00045 -0.01063
O11 -0.00030 -0.02574 0.03798
O12 0.00078 0.00026 -0.01005
Mn1 0.00072 0.01357 0.02312
Mn2 -0.00030 -0.00222 0.00954
Mn3 -0.00096 -0.00430 0.01450
Mn4 0.01027 0.03667 -0.15127
Y1 0.00017 0.00166 0.01921
Y2 0.00116 -0.02706 0.02216
Y3 0.00068 0.01387 -0.04678
Y4 0.00024 0.00457 0.01600

Mn4 moved by -0.00038 -0.00306 -0.01468; energy -40432.975527
C1 0.00045 -0.00703 -0.01868
C2 0.00108 0.00172 -0.01681
C3 -0.00033 0.00972 -0.00761
C4 -0.00552 -0.04078 -0.03655
N1 -0.00029 0.00365 0.01577
N2 0.00012 0.00568 0.01344
N3 -0.00063 0.01501 -0.02491
N4 -0.00160 -0.00168 -0.00201
O1 0.00134 0.00062 0.01118
O2 -0.00310 -0.00427 0.01266
O3 0.00022 -0.00110 0.00748
O4 -0.00070 0.00287 -0.00865
O5 -0.00005 0.00135 0.00925
O6 -0.01277 -0.00406 -0.03135
O7 0.00655 0.01900 -0.00360
O8 0.02490 0.00353 -0.01591
O9 -0.00032 0.00640 0.01860
O10 0.00051 0.00031 0.01008
O11 0.00021 0.02621 -0.03803
O12 -0.00038 -0.00024 0.00951
Mn1 -0.00094 -0.01330 -0.02316
Mn2 -0.00006 0.00221 -0.00916
Mn3 0.00106 0.00367 -0.01374
Mn4 -0.00854 -0.03687 0.15006
Y1 0.00042 -0.00221 -0.01715
Y2 -0.00073 0.02755 -0.02203
Y3 -0.00090 -0.01368 0.04704
Y4 0.00000 -0.00435 -0.01569

Y1 moved by 0.01500 -0.00001 -0.00002; energy -40432.975685
C1 0.00044 0.00107 0.00280
C2 0.00408 0.00747 -0.00998
C3 0.00009 -0.00045 -0.00101
C4 -0.00080 -0.00069 -0.00048
N1 0.02379 0.00640 0.00473
N2 0.00115 -0.00058 -0.00195
N3 -0.00004 0.00053 0.00065
N4 0.00001 0.00001 0.00001
O1 -0.00149 0.00518 -0.00445
O2 0.00013 -0.00052 0.00194
O3 0.00521 -0.00235 0.00283
O4 0.00005 0.00012 -0.00019
O5 0.01364 -0.00312 -0.00187
O6 0.00045 -0.00067 0.00046
O7 0.00020 0.00008 0.00082
O8 0.00044 0.00012 0.00022
O9 0.00053 0.00048 -0.00029
O10 0.05664 0.00079 0.00299
O11 -0.00006 -0.00003 0.00021
O12 0.00347 -0.00071 0.00037
Mn1 -0.00009 0.00061 0.00041
Mn2 0.00402 -0.00111 0.00017
Mn3 0.00199 0.00127 -0.00366
Mn4 -0.00051 0.00048 -0.00044
Y1 -0.11817 -0.01649 0.00510
Y2 -0.00001 -0.00016 -0.00088
Y3 -0.00009 -0.00005 -0.00002
Y4 0.00492 0.00227 0.00153

Y1 moved by -0.01500 0.00001 0.00002; energy -40432.975672
C1 -0.00044 -0.00140 -0.00221
C2 -0.00267 -0.00588 0.01053
C3 0.00003 -0.00042 -0.00096
C4 -0.00106 -0.00054 0.00029
N1 -0.02375 -0.00454 -0.00392
N2 -0.00145 0.00063 0.00112
N3 -0.00001 0.00052 0.00058
N4 -0.00032 0.00022 0.00009
O1 0.00068 -0.00617 0.00425
O2 -0.00095 -0.00010 -0.00135
O3 -0.00558 0.00196 -0.00295
O4 -0.00003 -0.00052 0.00008
O5 -0.01345 0.00238 0.00062
O6 0.00039 -0.00013 0.00045
O7 0.00030 0.00020 0.00047
O8 0.00047 -0.00009 -0.00015
O9 0.00049 0.00044 -0.00094
O10 -0.05766 0.00057 -0.00756
O11 -0.00004 -0.00025 -0.00042
O12 -0.00305 0.00067 -0.00108
Mn1 -0.00009 -0.00013 -0.00031
Mn2 -0.00437 0.00156 0.00014
Mn3 -0.00208 -0.00157 0.00417
Mn4 -0.00053 0.00035 -0.00011
Y1 0.11953 0.01446 -0.00025
Y2 0.00043 0.00036 0.00072
Y3 -0.00013 0.00010 0.00016
Y4 -0.00468 -0.00275 -0.00142

Y1 moved by 0.00371 0.01453 -0.00002; energy -40432.975178
C1 0.00047 0.02026 0.04929
C2 -0.00830 -0.00969 -0.05704
C3 0.00079 0.00104 0.00397
C4 -0.00104 -0.00047 0.00109
N1 0.01303 0.01663 -0.00332
N2 0.00034 -0.01277 -0.03143
N3 -0.00043 -0.00039 -0.00351
N4 -0.00019 0.00440 -0.00406
O1 0.01251 0.02142 0.01838
O2 0.00036 -0.00735 0.01913
O3 0.00921 0.02101 0.00989
O4 -0.00007 0.00323 -0.00507
O5 0.00311 0.04446 0.01889
O6 0.00063 -0.00311 -0.00233
O7 -0.00026 -0.00019 -0.00062
O8 0.00022 -0.00111 -0.00155
O9 0.00108 -0.00398 -0.00216
O10 0.00813 0.04331 -0.00006
O11 -0.00005 0.00094 0.00100
O12 -0.00076 -0.03087 0.01745
Mn1 0.00018 0.00797 0.00743
Mn2 -0.00060 0.05798 -0.01165
Mn3 0.00483 -0.00112 -0.01475
Mn4 -0.00058 0.00089 0.00148
Y1 -0.04453 -0.17943 -0.04520
Y2 -0.00019 -0.00317 -0.00589
Y3 -0.00007 -0.00054 0.00501
Y4 0.00214 0.01061 0.03566

Y1 moved by -0.00371 -0.01453 0.00002; energy -40432.975168
C1 -0.00043 -0.02038 -0.04856
C2 0.00923 0.01109 0.05740
C3 -0.00066 -0.00194 -0.00581
C4 -0.00079 -0.00078 -0.00140
N1 -0.01226 -0.01483 0.00386
N2 -0.00065 0.01281 0.03078
N3 0.00037 0.00145 0.00463
N4 -0.00013 -0.00429 0.00406
O1 -0.01350 -0.02286 -0.01824
O2 -0.00117 0.00683 -0.01843
O3 -0.00935 -0.02125 -0.01045
O4 0.00009 -0.00364 0.00494
O5 -0.00275 -0.04923 -0.02266
O6 0.00022 0.00232 0.00323
O7 0.00075 0.00045 0.00195
O8 0.00068 0.00118 0.00166
O9 -0.00010 0.00494 0.00108
O10 -0.00851 -0.04269 -0.00062
O11 -0.00006 -0.00123 -0.00122
O12 0.00115 0.03105 -0.01761
Mn1 -0.00036 -0.00750 -0.00730
Mn2 0.00030 -0.05797 0.01196
Mn3 -0.00465 0.00023 0.01538
Mn4 -0.00045 -0.00008 -0.00203
Y1 0.04450 0.18239 0.04843
Y2 0.00063 0.00337 0.00579
Y3 -0.00015 0.00062 -0.00484
Y4 -0.00199 -0.01012 -0.03595

Y1 moved by 0.00038 0.00306 0.01468; energy -40432.974584
C1 0.00034 0.01474 0.02936
C2 -0.03051 -0.03519 0.02427
C3 0.00543 0.00169 0.04058
C4 -0.00545 0.00341 0.01811
N1 0.00596 -0.00342 0.02661
N2 -0.00029 -0.00341 -0.01593
N3 -0.00300 -0.00161 -0.03356
N4 -0.00346 -0.00058 -0.02973
O1 0.00055 0.01302 0.02162
O2 0.00922 0.00991 -0.01972
O3 0.01188 0.01252 0.00663
O4 -0.00043 -0.00211 -0.01826
O5 -0.00002 0.02673 0.05178
O6 0.00082 0.00204 -0.01751
O7 0.00250 0.00173 -0.01049
O8 0.00029 -0.00467 -0.01230
O9 0.00416 -0.00194 -0.01535
O10 0.00667 0.01317 0.08018
O11 0.00012 -0.00154 -0.01672
O12 -0.00069 0.00735 0.01552
Mn1 -0.00052 -0.00133 0.01926
Mn2 -0.00016 0.01996 -0.04486
Mn3 -0.00234 -0.02055 0.02705
Mn4 -0.00115 -0.00319 0.01908
Y1 -0.00343 -0.08467 -0.25350
Y2 0.00132 0.00171 0.03588
Y3 -0.00033 0.00487 0.03080
Y4 0.00250 0.03132 0.04120

Y1 moved by -0.00038 -0.00306 -0.01468; energy -40432.974547
C1 -0.00032 -0.01486 -0.02884
C2 0.03079 0.03573 -0.02424
C3 -0.00532 -0.00258 -0.04248
C4 0.00357 -0.00462 -0.01823
N1 -0.00580 0.00433 -0.02649
N2 -0.00002 0.00352 0.01547
N3 0.00294 0.00268 0.03470
N4 0.00315 0.00071 0.02992
O1 -0.00060 -0.01337 -0.02176
O2 -0.00993 -0.01029 0.02041
O3 -0.01191 -0.01273 -0.00488
O4 0.00045 0.00169 0.01813
O5 0.00031 -0.03038 -0.05434
O6 0.00003 -0.00282 0.01839
O7 -0.00198 -0.00142 0.01175
O8 0.00062 0.00469 0.01234
O9 -0.00315 0.00291 0.01410
O10 -0.00788 -0.01215 -0.08333
O11 -0.00023 0.00124 0.01647
O12 0.00111 -0.00715 -0.01631
Mn1 0.00034 0.00178 -0.01916
Mn2 -0.00020 -0.02027 0.04539
Mn3 0.00254 0.02025 -0.02634
Mn4 0.00011 0.00401 -0.01960
Y1 0.00447 0.08715 0.25672
Y2 -0.00088 -0.00151 -0.03586
Y3 0.00011 -0.00482 -0.03059
Y4 -0.00235 -0.03178 -0.04132

Y2 moved by 0.01500 -0.00001 -0.00002; energy -40432.975231
C1 0.00021 -0.00099 -0.00146
C2 0.01313 0.00802 0.00821
C3 0.00016 -0.00036 -0.00053
C4 -0.00092 -0.00038 0.00022
N1 -0.00007 0.00072 0.00061
N2 -0.00106 -0.00025 0.00085
N3 0.00011 0.00067 0.00026
N4 -0.00021 0.00005 -0.00028
O1 -0.00093 -0.00096 -0.00048
O2 0.02173 -0.00377 -0.00330
O3 0.00282 -0.00313 -0.00127
O4 0.01087 -0.00146 0.00028
O5 0.00010 -0.00044 -0.00066
O6 0.00892 0.00110 0.00009
O7 0.00005 0.00014 0.00050
O8 0.00052 -0.00006 -0.00029
O9 0.00054 0.00038 -0.00080
O10 -0.00036 0.00043 -0.00055
O11 0.10317 0.00220 0.00086
O12 0.00019 0.00003 -0.00028
Mn1 0.00397 -0.00322 -0.00055
Mn2 -0.00020 0.00011 0.00011
Mn3 0.00006 -0.00034 0.00055
Mn4 0.00920 0.00020 0.00061
Y1 0.00007 -0.00064 0.00228
Y2 -0.17866 0.00104 -0.00706
Y3 0.00643 0.00071 0.00167
Y4 0.00012 0.00016 0.00042

Y2 moved by -0.01500 0.00001 0.00002; energy -40432.975222
C1 -0.00023 0.00064 0.00210
C2 -0.01149 -0.00636 -0.00841
C3 -0.00001 -0.00050 -0.00113
C4 -0.00097 -0.00079 -0.00022
N1 -0.00008 -0.00053 -0.00107
N2 0.00079 0.00029 -0.00157
N3 -0.00018 0.00041 0.00079
N4 -0.00012 0.00010 0.00018
O1 0.00061 0.00041 -0.00014
O2 -0.02280 0.00204 0.00213
O3 -0.00335 0.00288 0.00016
O4 -0.01089 0.00100 -0.00030
O5 0.00005 -0.00004 -0.00033
O6 -0.00804 -0.00168 0.00097
O7 0.00048 0.00010 0.00067
O8 0.00042 0.00007 0.00021
O9 0.00049 0.00057 -0.00053
O10 -0.00028 0.00033 -0.00009
O11 -0.10357 -0.00155 0.00502
O12 0.00021 0.00000 -0.00030
Mn1 -0.00419 0.00341 0.00065
Mn2 -0.00017 -0.00012 0.00031
Mn3 0.00005 -0.00024 0.00025
Mn4 -0.01026 0.00007 -0.00074
Y1 0.00050 0.00007 -0.00002
Y2 0.17959 -0.00088 0.00270
Y3 -0.00669 0.00021 -0.00125
Y4 0.00011 0.00002 0.00000

Y2 moved by 0.00371 0.01453 -0.00002; energy -40432.975171
C1 0.00001 -0.00604 -0.01049
C2 -0.01194 -0.02198 0.03737
C3 0.00026 -0.00273 0.00089
C4 -0.00393 -0.00576 0.00087
N1 -0.00016 0.00435 0.00415
N2 -0.00170 -0.01324 0.00744
N3 -0.00036 -0.00923 -0.00224
N4 -0.00032 0.00112 -0.00154
O1 0.00344 0.00268 -0.01039
O2 0.01065 0.02609 -0.00098
O3 0.00851 0.02129 -0.01302
O4 0.00291 0.04048 0.01461
O5 0.00018 -0.00051 -0.00200
O6 0.00389 -0.00079 0.00734
O7 0.00202 0.00354 -0.00261
O8 0.00152 0.00391 0.00191
O9 0.00126 0.00147 -0.00117
O10 -0.00037 0.00086 -0.00133
O11 0.02586 0.04376 0.00566
O12 0.00024 -0.00013 -0.00044
Mn1 -0.00441 0.06031 0.00016
Mn2 -0.00017 0.00137 0.00022
Mn3 0.00010 -0.00032 0.00092
Mn4 0.00181 -0.00444 -0.02601
Y1 -0.00001 -0.00365 0.00364
Y2 -0.04327 -0.18228 -0.05565
Y3 0.00377 0.03957 0.04055
Y4 0.00019 0.00027 0.00217

Y2 moved by -0.00371 -0.01453 0.00002; energy -40432.975181
C1 -0.00001 0.00545 0.01056
C2 0.01307 0.02346 -0.03666
C3 -0.00010 0.00186 -0.00251
C4 0.00207 0.00454 -0.00106
N1 0.00001 -0.00398 -0.00424
N2 0.00139 0.01332 -0.00769
N3 0.00029 0.01027 0.00317
N4 -0.00002 -0.00096 0.00141
O1 -0.00374 -0.00316 0.00943
O2 -0.01202 -0.02685 0.00083
O3 -0.00871 -0.02154 0.01203
O4 -0.00305 -0.03499 -0.01260
O5 -0.00003 0.00002 0.00104
O6 -0.00297 -0.00297 -0.00527
O7 -0.00152 -0.00322 0.00389
O8 -0.00060 -0.00393 -0.00185
O9 -0.00025 -0.00052 -0.00005
O10 -0.00026 -0.00007 0.00073
O11 -0.02528 -0.04390 -0.00594
O12 0.00015 0.00015 -0.00007
Mn1 0.00419 -0.05977 -0.00032
Mn2 -0.00020 -0.00131 0.00013
Mn3 0.00001 -0.00024 -0.00019
Mn4 -0.00295 0.00561 0.02569
Y1 0.00059 0.00292 -0.00138
Y2 0.04368 0.17933 0.05225
Y3 -0.00382 -0.03946 -0.03948
Y4 0.00005 -0.00011 -0.00182

Y2 moved by 0.00038 0.00306 0.01468; energy -40432.974122
C1 0.00031 -0.00564 0.00136
C2 0.02686 0.02072 0.06541
C3 0.00360 0.00060 0.02849
C4 -0.00575 0.00601 0.02373
N1 -0.00082 0.00794 -0.00268
N2 0.00023 -0.00284 0.00908
N3 -0.00185 -0.00226 -0.02085
N4 -0.00232 -0.00036 -0.02077
O1 -0.00712 -0.00629 -0.03085
O2 -0.00645 0.00279 0.03798
O3 -0.00464 -0.00298 0.02111
O4 0.00145 0.01999 0.04937
O5 0.00030 -0.00262 -0.01704
O6 0.00021 -0.00352 0.04309
O7 0.00285 0.00096 -0.01127
O8 -0.00054 -0.00408 -0.01463
O9 0.00497 -0.00141 -0.01967
O10 -0.00153 0.00142 -0.01821
O11 -0.00131 0.02274 0.10595
O12 0.00109 -0.00026 -0.01247
Mn1 -0.00027 0.03067 -0.04646
Mn2 -0.00024 0.00062 0.01195
Mn3 -0.00008 -0.00066 0.01667
Mn4 -0.00086 -0.03258 0.02293
Y1 -0.00050 -0.00657 0.03850
Y2 -0.00915 -0.09250 -0.31378
Y3 0.00123 0.04853 0.02757
Y4 0.00028 0.00157 0.02551

Y2 moved by -0.00038 -0.00306 -0.01468; energy -40432.974113
C1 -0.00033 0.00542 -0.00053
C2 -0.02673 -0.01995 -0.06584
C3 -0.00349 -0.00149 -0.03047
C4 0.00393 -0.00718 -0.02390
N1 0.00069 -0.00791 0.00212
N2 -0.00053 0.00295 -0.00995
N3 0.00179 0.00331 0.02210
N4 0.00202 0.00053 0.02093
O1 0.00698 0.00593 0.03030
O2 0.00603 -0.00394 -0.03887
O3 0.00415 0.00350 -0.02504
O4 -0.00149 -0.01854 -0.04923
O5 -0.00015 0.00216 0.01622
O6 0.00066 0.00206 -0.04208
O7 -0.00236 -0.00071 0.01260
O8 0.00139 0.00415 0.01465
O9 -0.00397 0.00236 0.01851
O10 0.00091 -0.00067 0.01774
O11 0.00144 -0.02243 -0.10331
O12 -0.00070 0.00029 0.01200
Mn1 0.00009 -0.03024 0.04704
Mn2 -0.00012 -0.00064 -0.01162
Mn3 0.00018 0.00007 -0.01602
Mn4 -0.00015 0.03311 -0.02364
Y1 0.00109 0.00610 -0.03666
Y2 0.01011 0.09092 0.31576
Y3 -0.00139 -0.04780 -0.02740
Y4 -0.00004 -0.00139 -0.02535

Y3 moved by 0.01500 -0.00001 -0.00002; energy -40432.975232
C1 0.00011 -0.00018 0.00006
C2 0.00036 0.00059 -0.00037
C3 0.00223 -0.00099 -0.00177
C4 0.00394 0.00291 -0.00377
N1 -0.00013 0.00006 -0.00003
N2 0.00006 0.00024 -0.00019
N3 0.03585 0.00094 0.00318
N4 0.00076 0.00026 -0.00080
O1 -0.00004 -0.00016 0.00001
O2 -0.00028 -0.00024 0.00063
O3 -0.00006 -0.00011 -0.00001
O4 0.09244 -0.00053 -0.00099
O5 0.00006 -0.00016 -0.00026
O6 0.00895 -0.00099 0.00042
O7 0.00476 -0.00134 0.00276
O8 -0.00033 -0.00126 -0.00069
O9 -0.00030 0.00111 -0.00005
O10 -0.00030 0.00041 -0.00013
O11 0.01150 -0.00162 -0.00023
O12 0.00021 -0.00006 -0.00004
Mn1 0.00614 0.00179 -0.00361
Mn2 -0.00018 0.00002 0.00000
Mn3 0.00012 0.00003 0.00016
Mn4 0.00522 0.00127 0.00037
Y1 0.00032 -0.00027 0.00068
Y2 0.00679 0.00187 0.00060
Y3 -0.17824 -0.00321 0.00450
Y4 0.00000 -0.00044 -0.00040

Y3 moved by -0.01500 0.00001 0.00002; energy -40432.975234
C1 -0.00013 -0.00023 0.00041
C2 0.00037 0.00055 0.00054
C3 -0.00201 0.00015 0.00002
C4 -0.00537 -0.00377 0.00354
N1 -0.00001 0.00014 -0.00026
N2 -0.00037 -0.00017 -0.00041
N3 -0.03590 0.00174 0.00034
N4 -0.00115 -0.00010 0.00067
O1 -0.00011 -0.00019 -0.00054
O2 -0.00045 -0.00024 -0.00007
O3 0.00003 -0.00003 -0.00058
O4 -0.09262 -0.00067 -0.00498
O5 0.00009 -0.00029 -0.00057
O6 -0.00807 0.00007 0.00025
O7 -0.00449 0.00128 -0.00122
O8 0.00113 0.00111 0.00065
O9 0.00116 -0.00023 -0.00094
O10 -0.00032 0.00036 -0.00033
O11 -0.01156 0.00122 -0.00023
O12 0.00018 0.00006 -0.00040
Mn1 -0.00644 -0.00094 0.00346
Mn2 -0.00019 0.00000 0.00028
Mn3 0.00002 -0.00055 0.00047
Mn4 -0.00628 -0.00004 -0.00079
Y1 0.00028 -0.00032 0.00123
Y2 -0.00633 -0.00248 -0.00072
Y3 0.17829 0.00298 -0.00030
Y4 0.00023 0.00054 0.00051

Y3 moved by 0.00371 0.01453 -0.00002; energy -40432.975068
C1 0.00020 0.00050 0.00160
C2 0.00168 0.00042 0.00495
C3 0.00490 0.00246 0.03899
C4 0.01382 0.01931 -0.01891
N1 -0.00024 0.00002 -0.00075
N2 0.00046 0.00260 -0.00065
N3 0.00772 0.02554 0.00815
N4 -0.00389 -0.00074 -0.02420
O1 -0.00113 -0.00029 -0.00407
O2 0.00071 -0.00722 -0.00416
O3 -0.00140 -0.00007 -0.00434
O4 0.02115 0.04276 0.00521
O5 0.00009 0.00068 -0.00191
O6 0.00144 -0.02165 0.01390
O7 -0.00406 0.00824 0.00149
O8 -0.00083 -0.01418 0.00190
O9 -0.00500 -0.00240 0.01000
O10 -0.00041 0.00080 -0.00444
O11 0.00266 0.04116 0.01244
O12 0.00041 -0.00101 -0.00020
Mn1 0.00508 -0.00518 -0.01931
Mn2 -0.00015 0.00011 0.00085
Mn3 0.00142 0.00771 0.00163
Mn4 0.00104 0.06422 0.00049
Y1 0.00024 -0.00083 0.00577
Y2 0.00207 0.04015 0.03915
Y3 -0.04746 -0.19393 -0.06205
Y4 -0.00057 -0.00926 -0.00150

Y3 moved by -0.00371 -0.01453 0.00002; energy -40432.975043
C1 -0.00022 -0.00080 -0.00096
C2 -0.00088 0.00080 -0.00491
C3 -0.00474 -0.00334 -0.04103
C4 -0.01542 -0.01999 0.01914
N1 0.00010 0.00011 0.00035
N2 -0.00074 -0.00246 -0.00010
N3 -0.00721 -0.02404 -0.00610
N4 0.00359 0.00087 0.02440
O1 0.00097 -0.00007 0.00359
O2 -0.00149 0.00678 0.00492
O3 0.00135 -0.00015 0.00380
O4 -0.02175 -0.04351 -0.00540
O5 0.00005 -0.00114 0.00106
O6 -0.00052 0.02267 -0.01348
O7 0.00438 -0.00873 0.00064
O8 0.00164 0.01401 -0.00219
O9 0.00591 0.00324 -0.01121
O10 -0.00022 -0.00004 0.00397
O11 -0.00255 -0.04775 -0.01499
O12 -0.00002 0.00103 -0.00029
Mn1 -0.00516 0.00524 0.01929
Mn2 -0.00021 -0.00011 -0.00053
Mn3 -0.00131 -0.00832 -0.00093
Mn4 -0.00194 -0.06325 -0.00069
Y1 0.00036 0.00028 -0.00385
Y2 -0.00178 -0.03984 -0.04003
Y3 0.04699 0.19899 0.06387
Y4 0.00080 0.00947 0.00169

Y3 moved by 0.00038 0.00306 0.01468; energy -40432.974376
C1 -0.00092 0.01544 0.03681
C2 0.00346 0.00227 0.02132
C3 0.00286 0.00779 0.05326
C4 -0.02461 -0.03466 0.01477
N1 0.00034 -0.00862 -0.02966
N2 0.00009 -0.00426 -0.02815
N3 -0.00178 0.01808 0.03329
N4 -0.00245 -0.00153 -0.02640
O1 -0.00299 -0.00172 -0.01618
O2 0.00182 0.00032 -0.01235
O3 -0.00229 -0.00202 -0.01197
O4 0.00620 0.02242 0.09399
O5 0.00014 -0.00125 -0.01645
O6 -0.00032 -0.00233 0.03774
O7 0.00869 0.00621 0.01795
O8 0.00801 0.01357 0.01479
O9 0.00599 0.00681 -0.01485
O10 -0.00143 -0.00034 -0.01975
O11 -0.00038 0.01941 0.04753
O12 0.00119 0.00025 -0.01500
Mn1 -0.00191 -0.02636 0.02616
Mn2 -0.00035 -0.00445 0.01527
Mn3 0.00046 0.00325 0.01628
Mn4 0.00086 0.02571 -0.04977
Y1 0.00024 0.00464 0.03172
Y2 0.00191 0.04820 0.02745
Y3 -0.00315 -0.10454 -0.27701
Y4 0.00028 -0.00236 0.02924

Y3 moved by -0.00038 -0.00306 -0.01468; energy -40432.974368
C1 0.00092 -0.01583 -0.03621
C2 -0.00271 -0.00112 -0.02097
C3 -0.00280 -0.00852 -0.05517
C4 0.02261 0.03308 -0.01477
N1 -0.00048 0.00879 0.02920
N2 -0.00036 0.00427 0.02756
N3 0.00191 -0.01585 -0.03102
N4 0.00218 0.00167 0.02672
O1 0.00281 0.00135 0.01552
O2 -0.00253 -0.00074 0.01281
O3 0.00225 0.00188 0.01129
O4 -0.00671 -0.02341 -0.09705
O5 0.00000 0.00077 0.01554
O6 0.00119 0.00211 -0.03706
O7 -0.00831 -0.00696 -0.01515
O8 -0.00701 -0.01339 -0.01463
O9 -0.00503 -0.00577 0.01366
O10 0.00080 0.00110 0.01919
O11 0.00036 -0.02157 -0.04820
O12 -0.00080 -0.00022 0.01448
Mn1 0.00178 0.02707 -0.02588
Mn2 -0.00002 0.00444 -0.01489
Mn3 -0.00035 -0.00383 -0.01556
Mn4 -0.00189 -0.02503 0.04891
Y1 0.00036 -0.00520 -0.02963
Y2 -0.00150 -0.04868 -0.02739
Y3 0.00335 0.10700 0.27762
Y4 -0.00004 0.00255 -0.02890

Y4 moved by 0.01500 -0.00001 -0.00002; energy -40432.975623
C1 -0.00004 -0.00011 0.00043
C2 0.00054 0.00062 0.00033
C3 -0.00030 0.00041 -0.00372
C4 0.00226 0.00563 0.00205
N1 -0.00008 0.00004 -0.00033
N2 -0.00012 0.00001 -0.00046
N3 0.00166 0.00036 0.00124
N4 0.00095 0.00111 -0.00023
O1 0.00018 -0.00024 -0.00049
O2 -0.00038 -0.00021 0.00015
O3 -0.00007 -0.00010 -0.00035
O4 0.00012 -0.00017 -0.00015
O5 0.07426 0.00187 0.00205
O6 0.00034 -0.00039 0.00048
O7 0.00146 -0.00259 -0.00249
O8 0.00073 -0.00111 0.00005
O9 0.00778 0.00309 0.00165
O10 0.01362 -0.00189 -0.00044
O11 -0.00005 -0.00024 -0.00042
O12 0.00941 -0.00026 -0.00037
Mn1 -0.00009 0.00020 0.00013
Mn2 0.00916 0.00121 -0.00109
Mn3 0.00053 -0.00573 0.00013
Mn4 -0.00062 0.00082 -0.00019
Y1 0.00508 0.00097 0.00324
Y2 0.00023 0.00018 0.00018
Y3 -0.00023 -0.00065 0.00047
Y4 -0.12634 -0.00289 -0.00184

Y4 moved by -0.01500 0.00001 0.00002; energy -40432.975617
C1 0.00002 -0.00016 0.00036
C2 0.00025 0.00057 0.00005
C3 0.00042 -0.00126 0.00208
C4 -0.00372 -0.00663 -0.00243
N1 -0.00005 0.00014 -0.00014
N2 -0.00016 0.00003 -0.00037
N3 -0.00171 0.00072 -0.00017
N4 -0.00125 -0.00032 -0.00046
O1 -0.00035 -0.00019 -0.00021
O2 -0.00035 -0.00020 0.00034
O3 0.00001 -0.00010 -0.00033
O4 -0.00010 -0.00025 -0.00008
O5 -0.07428 -0.00240 0.00205
O6 0.00050 -0.00037 0.00031
O7 -0.00124 0.00270 0.00353
O8 0.00013 0.00105 0.00008
O9 -0.00723 -0.00312 -0.00364
O10 -0.01426 0.00276 0.00018
O11 -0.00006 -0.00007 0.00007
O12 -0.00899 0.00013 0.00014
Mn1 -0.00010 0.00025 0.00009
Mn2 -0.00948 -0.00197 0.00164
Mn3 -0.00041 0.00503 0.00061
Mn4 -0.00041 0.00000 -0.00023
Y1 -0.00452 -0.00073 -0.00097
Y2 0.00022 0.00004 -0.00004
Y3 0.00000 0.00069 -0.00007
Y4 0.12708 0.00360 -0.00236

Y4 moved by 0.00371 0.01453 -0.00002; energy -40432.975317
C1 0.00016 -0.00373 -0.00460
C2 0.00028 0.00091 0.00192
C3 -0.00317 -0.00377 -0.04383
C4 -0.00707 0.01270 0.05107
N1 -0.00011 -0.00697 0.00247
N2 -0.00020 0.00149 0.00181
N3 0.00334 0.00392 0.02943
N4 0.00277 0.00937 0.01321
O1 -0.00066 0.00248 -0.00248
O2 -0.00001 0.00016 -0.00104
O3 0.00032 -0.00034 -0.00213
O4 0.00016 0.00056 0.00207
O5 0.01501 0.04519 0.00241
O6 0.00015 -0.00167 0.00169
O7 0.00367 0.01260 -0.01907
O8 0.00176 -0.01624 -0.01608
O9 0.01085 0.01052 -0.01646
O10 0.00438 0.01929 0.00655
O11 0.00004 0.00080 -0.00285
O12 0.00546 -0.01242 0.00701
Mn1 -0.00012 0.00000 -0.00108
Mn2 0.00407 0.01205 -0.02896
Mn3 -0.00911 0.06821 -0.00199
Mn4 -0.00153 0.00839 0.00256
Y1 0.00401 0.00951 0.03084
Y2 0.00029 0.00029 0.00146
Y3 -0.00062 -0.00938 -0.00030
Y4 -0.03414 -0.16397 -0.01360

Y4 moved by -0.00371 -0.01453 0.00002; energy -40432.975320
C1 -0.00018 0.00347 0.00543
C2 0.00046 0.00025 -0.00172
C3 0.00335 0.00304 0.04207
C4 0.00529 -0.01387 -0.05138
N1 -0.00002 0.00712 -0.00305
N2 -0.00009 -0.00147 -0.00267
N3 -0.00340 -0.00293 -0.02838
N4 -0.00279 -0.00806 -0.01380
O1 0.00049 -0.00279 0.00193
O2 -0.00071 -0.00060 0.00162
O3 -0.00035 0.00020 0.00149
O4 -0.00015 -0.00098 -0.00227
O5 -0.01489 -0.04556 -0.00319
O6 0.00069 0.00089 -0.00087
O7 -0.00329 -0.01241 0.02027
O8 -0.00090 0.01614 0.01605
O9 -0.01044 -0.01069 0.01455
O10 -0.00503 -0.01509 -0.00541
O11 -0.00014 -0.00110 0.00254
O12 -0.00510 0.01009 -0.00676
Mn1 -0.00006 0.00047 0.00127
Mn2 -0.00459 -0.01181 0.02969
Mn3 0.00913 -0.06861 0.00241
Mn4 0.00050 -0.00757 -0.00301
Y1 -0.00331 -0.01039 -0.02839
Y2 0.00015 -0.00008 -0.00139
Y3 0.00040 0.00943 0.00062
Y4 0.03495 0.16287 0.01236

Y4 moved by 0.00038 0.00306 0.01468; energy -40432.974803
C1 -0.00048 0.00824 0.02412
C2 0.00346 0.00187 0.02841
C3 0.00036 -0.00537 0.01408
C4 0.01500 0.03346 0.02397
N1 0.00033 -0.00673 -0.01822
N2 -0.00005 -0.00462 -0.01850
N3 0.00107 0.00145 -0.00495
N4 -0.00139 0.01098 0.01327
O1 -0.00399 -0.00308 -0.02053
O2 0.00284 0.00254 -0.01935
O3 -0.00244 -0.00165 -0.01346
O4 -0.00027 -0.00005 -0.01483
O5 0.00030 0.01199 0.09720
O6 0.00068 0.00036 -0.01358
O7 -0.01062 -0.00649 -0.01944
O8 -0.00404 -0.01704 -0.01246
O9 0.00273 -0.00869 0.01999
O10 0.00327 0.00713 0.04891
O11 0.00024 -0.00140 -0.01491
O12 -0.00200 0.00098 0.04172
Mn1 -0.00042 -0.00072 0.01696
Mn2 -0.00097 -0.03132 0.00921
Mn3 -0.00074 0.01729 -0.04832
Mn4 -0.00138 0.00236 0.01614
Y1 0.00249 0.03796 0.04112
Y2 0.00048 0.00214 0.02532
Y3 -0.00062 -0.00334 0.02938
Y4 -0.00387 -0.04831 -0.23122

Y4 moved by -0.00038 -0.00306 -0.01468; energy -40432.974815
C1 0.00046 -0.00860 -0.02355
C2 -0.00264 -0.00064 -0.02809
C3 -0.00016 0.00464 -0.01546
C4 -0.01725 -0.03529 -0.02421
N1 -0.00047 0.00684 0.01784
N2 -0.00024 0.00471 0.01782
N3 -0.00120 -0.00048 0.00568
N4 0.00108 -0.01075 -0.01344
O1 0.00377 0.00268 0.01981
O2 -0.00358 -0.00296 0.01990
O3 0.00238 0.00144 0.01282
O4 0.00028 -0.00038 0.01467
O5 0.00012 -0.01251 -0.09531
O6 0.00017 -0.00113 0.01442
O7 0.01125 0.00683 0.02042
O8 0.00500 0.01717 0.01246
O9 -0.00177 0.00918 -0.02183
O10 -0.00396 -0.00425 -0.04821
O11 -0.00034 0.00110 0.01466
O12 0.00241 -0.00136 -0.04210
Mn1 0.00024 0.00116 -0.01682
Mn2 0.00059 0.03116 -0.00912
Mn3 0.00083 -0.01793 0.04913
Mn4 0.00035 -0.00161 -0.01663
Y1 -0.00180 -0.03787 -0.03875
Y2 -0.00003 -0.00193 -0.02531
Y3 0.00040 0.00350 -0.02920
Y4 0.00409 0.04722 0.22843
```

The force constants are Φ(iα, jβ) = −ΔF(jβ)/Δu(iα), with the forces at rest taken off. In the first cell the force on C1 changes by -0.19894 eV/Å along its shift, so its spring that way is 0.19894/0.015 = 13.262 eV/Å² from this one sense. The two senses are averaged, and symmetry supplies the other atoms.

An exact Φ is symmetric, and each row sums to zero over the atoms, since moving the whole crystal costs nothing. The raw one is asymmetric by 0.004 eV/Å² in root mean square and 0.11 at most, and its sums miss zero by up to 0.00087. Both faults were taken out. That repair, weighted by the masses and applied to a mode's eigenvector, measures the mode's noise, which is taken as no less than the root-mean-square asymmetry divided by the mode's mean mass, weighted by the squared displacements. For the lowest mode its size is 0.000257 eV/Å²/amu, which is worth 521.47 × √0.000257 = 8.4 cm⁻¹. A mode whose frequency is under its own noise can't be told from zero.

Each site's own block of Φ gives the springs that hold it when all other atoms stand still, and the frequencies at which it would rattle alone:

| Site | Atoms | Principal springs (eV/Å²) | Lone frequencies (cm⁻¹) |
| --- | --- | --- | --- |
| C1 | 1 | 12.88 13.19 146.19 | 540 547 1819 |
| C2 | 1 | 24.52 61.58 78.28 | 745 1181 1331 |
| C3 | 1 | 12.99 13.99 145.28 | 542 563 1814 |
| C4 | 1 | 24.61 64.09 74.79 | 746 1205 1301 |
| N1 | 1 | 5.43 12.28 77.28 | 325 488 1225 |
| N2 | 1 | 3.91 8.99 88.15 | 276 418 1308 |
| N3 | 1 | 7.08 10.78 82.32 | 371 458 1264 |
| N4 | 1 | 4.17 7.80 81.82 | 284 389 1260 |
| O1 | 1 | 5.06 12.32 57.46 | 293 458 988 |
| O2 | 1 | 8.00 13.47 45.70 | 369 478 881 |
| O3 | 1 | 6.62 17.16 52.15 | 336 540 941 |
| O4 | 1 | 11.18 11.56 15.22 | 436 443 509 |
| O5 | 1 | 10.10 11.63 18.39 | 414 445 559 |
| O6 | 1 | 3.81 6.92 7.64 | 255 343 360 |
| O7 | 1 | 6.25 12.29 54.17 | 326 457 960 |
| O8 | 1 | 4.17 13.16 54.92 | 266 473 966 |
| O9 | 1 | 5.62 15.36 46.70 | 309 511 891 |
| O10 | 1 | 8.58 10.38 15.02 | 382 420 505 |
| O11 | 1 | 11.39 12.18 17.36 | 440 455 543 |
| O12 | 1 | 4.86 7.64 14.11 | 287 360 490 |
| Mn1 | 1 | 5.53 7.75 13.39 | 165 196 257 |
| Mn2 | 1 | 6.13 6.31 20.77 | 174 177 321 |
| Mn3 | 1 | 2.92 11.15 13.05 | 120 235 254 |
| Mn4 | 1 | 2.45 7.41 18.93 | 110 191 306 |
| Y1 | 1 | 7.57 10.80 18.44 | 152 182 237 |
| Y2 | 1 | 11.03 11.97 22.07 | 184 191 260 |
| Y3 | 1 | 10.73 11.94 20.66 | 181 191 251 |
| Y4 | 1 | 8.43 11.02 15.65 | 161 184 219 |

### The modes

Dividing Φ by the square roots of the two masses gives the dynamical matrix, whose eigenvalues are the squared frequencies. Three are the crystal's rigid translations, which leaves 81 optical modes. The matrix was first split by the point group's representations, so that each mode has a label however close two frequencies lie. By symmetry the optical modes are 81A, allowed in both Raman and infrared spectra.

For the highest mode the eigenvalue is 17.5988 eV/Å²/amu, and 521.47 × √17.5988 = 2187.6 cm⁻¹. These are transverse frequencies, without the field of a long polar wave. The number of atoms that take part is the inverse of the sum of the squares of their shares of the kinetic energy.

| Mode | cm⁻¹ | THz | Symmetry | Allowed in | Atoms taking part | Kinetic energy and motion |
| --- | --- | --- | --- | --- | --- | --- |
| 1 | 43.1 | 1.29 | A | Raman and infrared | 11.0 | Y 42%, Mn 29%, O 23% |
| 2 | 46.0 | 1.38 | A | Raman and infrared | 9.5 | Mn 46%, Y 35% |
| 3 | 61.2 | 1.83 | A | Raman and infrared | 3.7 | Mn 65% |
| 4 | 73.3 | 2.20 | A | Raman and infrared | 9.4 | Mn 46%, O 19%, N 15% |
| 5 | 76.3 | 2.29 | A | Raman and infrared | 5.9 | Mn 52%, O 24%, Y 16% |
| 6 | 92.8 | 2.78 | A | Raman and infrared | 9.0 | O 36%, Mn 27%, Y 27% |
| 7 | 102.7 | 3.08 | A | Raman and infrared | 13.5 | Mn 42%, Y 22%, O 19% |
| 8 | 103.0 | 3.09 | A | Raman and infrared | 7.6 | Mn 41%, O 30%, Y 23% |
| 9 | 109.6 | 3.29 | A | Raman and infrared | 13.0 | O 29%, Mn 28%, Y 26% |
| 10 | 116.7 | 3.50 | A | Raman and infrared | 10.6 | O 38%, Y 25% |
| 11 | 118.3 | 3.55 | A | Raman and infrared | 10.1 | Y 48%, Mn 24%, O 15% |
| 12 | 120.4 | 3.61 | A | Raman and infrared | 10.7 | Y 41%, O 23%, Mn 16% |
| 13 | 133.3 | 4.00 | A | Raman and infrared | 11.7 | Y 46%, O 19%, Mn 15% |
| 14 | 135.5 | 4.06 | A | Raman and infrared | 11.2 | Y 36%, O 30%, Mn 16% |
| 15 | 143.6 | 4.30 | A | Raman and infrared | 4.7 | Y 40%, Mn 40% |
| 16 | 147.9 | 4.44 | A | Raman and infrared | 10.6 | Mn 32%, Y 30%, O 22% |
| 17 | 154.0 | 4.62 | A | Raman and infrared | 9.6 | O 28%, Mn 24%, N 21% |
| 18 | 160.9 | 4.83 | A | Raman and infrared | 6.8 | Y 58%, O 19% |
| 19 | 166.9 | 5.00 | A | Raman and infrared | 10.6 | Y 34%, Mn 30%, O 23% |
| 20 | 172.8 | 5.18 | A | Raman and infrared | 9.4 | Y 31%, Mn 25%, N 24% |
| 21 | 186.4 | 5.59 | A | Raman and infrared | 12.8 | Y 33%, Mn 31%, O 24% |
| 22 | 188.8 | 5.66 | A | Raman and infrared | 8.3 | O 51%, Y 15% |
| 23 | 196.1 | 5.88 | A | Raman and infrared | 7.4 | O 57%, Y 20% |
| 24 | 200.6 | 6.01 | A | Raman and infrared | 12.7 | O 37%, Mn 24%, Y 22% |
| 25 | 206.9 | 6.20 | A | Raman and infrared | 5.2 | N 42%, Y 24%, O 16% |
| 26 | 221.4 | 6.64 | A | Raman and infrared | 11.9 | Mn 34%, Y 23%, O 19% |
| 27 | 228.4 | 6.85 | A | Raman and infrared | 6.7 | Y 35%, O 27%, Mn 27% |
| 28 | 237.0 | 7.10 | A | Raman and infrared | 12.3 | O 29%, Mn 27%, Y 24% |
| 29 | 245.1 | 7.35 | A | Raman and infrared | 5.5 | O 80%; stretches Mn–O |
| 30 | 249.2 | 7.47 | A | Raman and infrared | 7.7 | O 79% |
| 31 | 250.1 | 7.50 | A | Raman and infrared | 6.0 | O 68%, Mn 17% |
| 32 | 254.6 | 7.63 | A | Raman and infrared | 9.9 | O 51%, Y 24%, Mn 16% |
| 33 | 260.5 | 7.81 | A | Raman and infrared | 13.9 | O 47%, N 18%, Mn 17% |
| 34 | 263.4 | 7.90 | A | Raman and infrared | 9.8 | N 35%, O 28%, Y 16% |
| 35 | 277.0 | 8.30 | A | Raman and infrared | 7.8 | O 68% |
| 36 | 277.4 | 8.32 | A | Raman and infrared | 10.2 | O 34%, N 34% |
| 37 | 283.9 | 8.51 | A | Raman and infrared | 13.5 | O 42%, Y 28% |
| 38 | 292.2 | 8.76 | A | Raman and infrared | 11.6 | O 33%, N 29%, Mn 17% |
| 39 | 299.0 | 8.96 | A | Raman and infrared | 8.4 | N 35%, Mn 23%, O 22% |
| 40 | 305.9 | 9.17 | A | Raman and infrared | 8.3 | O 42%, Mn 36% |
| 41 | 312.6 | 9.37 | A | Raman and infrared | 7.3 | O 61%, N 17% |
| 42 | 326.6 | 9.79 | A | Raman and infrared | 3.9 | O 63%, Mn 24% |
| 43 | 338.4 | 10.15 | A | Raman and infrared | 8.3 | O 54%, N 25% |
| 44 | 341.1 | 10.23 | A | Raman and infrared | 5.9 | N 42%, O 27%; stretches Mn–N |
| 45 | 348.8 | 10.46 | A | Raman and infrared | 7.8 | O 71% |
| 46 | 364.9 | 10.94 | A | Raman and infrared | 17.3 | O 31%, Y 23%, N 22% |
| 47 | 386.7 | 11.59 | A | Raman and infrared | 4.3 | O 85% |
| 48 | 406.4 | 12.18 | A | Raman and infrared | 7.4 | O 62%, N 20% |
| 49 | 414.7 | 12.43 | A | Raman and infrared | 5.2 | O 90% |
| 50 | 419.9 | 12.59 | A | Raman and infrared | 7.5 | O 50%, N 30% |
| 51 | 426.3 | 12.78 | A | Raman and infrared | 3.1 | O 85% |
| 52 | 432.4 | 12.96 | A | Raman and infrared | 7.5 | O 56%, N 24% |
| 53 | 447.6 | 13.42 | A | Raman and infrared | 5.2 | O 52%, N 24% |
| 54 | 473.4 | 14.19 | A | Raman and infrared | 4.0 | O 88%; stretches Mn–O |
| 55 | 493.1 | 14.78 | A | Raman and infrared | 2.8 | O 94% |
| 56 | 503.8 | 15.10 | A | Raman and infrared | 6.1 | O 87%; stretches Mn–O |
| 57 | 518.1 | 15.53 | A | Raman and infrared | 3.0 | O 94%; stretches Mn–O |
| 58 | 525.7 | 15.76 | A | Raman and infrared | 5.6 | O 91%; stretches Mn–O |
| 59 | 593.5 | 17.79 | A | Raman and infrared | 2.7 | O 93%; stretches Mn–O |
| 60 | 595.8 | 17.86 | A | Raman and infrared | 6.0 | O 85%; stretches Mn–O |
| 61 | 604.1 | 18.11 | A | Raman and infrared | 1.6 | O 92%; stretches Mn–O |
| 62 | 646.9 | 19.39 | A | Raman and infrared | 2.0 | C 65%, N 34%; bends CN₂ groups |
| 63 | 658.5 | 19.74 | A | Raman and infrared | 2.6 | C 54%, N 41%; bends CN₂ groups |
| 64 | 669.4 | 20.07 | A | Raman and infrared | 4.8 | O 73%, C 19%; bends CO₃ groups |
| 65 | 670.7 | 20.11 | A | Raman and infrared | 3.3 | C 50%, N 33%, O 16%; bends CN₂ groups |
| 66 | 680.6 | 20.40 | A | Raman and infrared | 2.3 | C 60%, N 38%; bends CN₂ groups |
| 67 | 688.5 | 20.64 | A | Raman and infrared | 3.5 | O 92%; bends CO₃ groups |
| 68 | 722.2 | 21.65 | A | Raman and infrared | 3.3 | O 92%; bends CO₃ groups |
| 69 | 741.9 | 22.24 | A | Raman and infrared | 3.2 | O 93%; bends CO₃ groups |
| 70 | 834.3 | 25.01 | A | Raman and infrared | 1.6 | C 79%, O 21%; bends CO₃ groups |
| 71 | 837.9 | 25.12 | A | Raman and infrared | 1.6 | C 78%, O 22%; bends CO₃ groups |
| 72 | 1065.3 | 31.94 | A | Raman and infrared | 3.1 | O 97%; stretches C–O symmetrically |
| 73 | 1076.7 | 32.28 | A | Raman and infrared | 3.1 | O 98%; stretches C–O symmetrically |
| 74 | 1332.2 | 39.94 | A | Raman and infrared | 2.7 | N 99%; stretches C–N symmetrically |
| 75 | 1333.2 | 39.97 | A | Raman and infrared | 2.7 | N 100%; stretches C–N symmetrically |
| 76 | 1365.8 | 40.95 | A | Raman and infrared | 2.1 | C 71%, O 29%; stretches C–O out of phase |
| 77 | 1393.9 | 41.79 | A | Raman and infrared | 2.2 | C 71%, O 29%; stretches C–O out of phase |
| 78 | 1505.7 | 45.14 | A | Raman and infrared | 1.8 | C 73%, O 27%; stretches C–O out of phase |
| 79 | 1541.2 | 46.20 | A | Raman and infrared | 1.8 | C 72%, O 27%; stretches C–O out of phase |
| 80 | 2124.5 | 63.69 | A | Raman and infrared | 3.6 | C 71%, N 29%; stretches C–N out of phase |
| 81 | 2187.6 | 65.58 | A | Raman and infrared | 3.7 | C 70%, N 30%; stretches C–N out of phase |

The eigenvectors of the lowest and highest modes follow, weighted by mass and of unit length, with one partner of any degenerate set:

| Atom | 43 cm⁻¹ (A) | 46 cm⁻¹ (A) | 61 cm⁻¹ (A) | 2124 cm⁻¹ (A) | 2188 cm⁻¹ (A) |
| --- | --- | --- | --- | --- | --- |
| C1 | -0.013 -0.042 0.000 | 0.084 0.018 0.015 | 0.155 -0.015 0.022 | 0.013 -0.201 -0.502 | -0.015 0.236 0.592 |
| C2 | 0.061 -0.033 0.017 | 0.033 -0.003 -0.024 | 0.007 -0.013 -0.013 | 0.002 0.006 -0.016 | 0.003 -0.004 0.062 |
| C3 | -0.027 0.028 0.014 | 0.018 -0.048 -0.018 | -0.054 0.034 0.000 | -0.086 -0.028 -0.639 | -0.071 -0.023 -0.530 |
| C4 | -0.058 0.013 -0.042 | -0.018 -0.041 0.010 | -0.071 0.030 -0.009 | 0.007 -0.002 -0.023 | 0.012 -0.007 -0.044 |
| N1 | -0.081 -0.065 0.004 | -0.014 0.060 -0.004 | 0.017 -0.035 0.025 | -0.005 0.079 0.192 | 0.006 -0.095 -0.240 |
| N2 | 0.047 -0.023 -0.007 | 0.191 -0.019 0.032 | 0.314 0.002 0.021 | -0.006 0.103 0.256 | 0.007 -0.121 -0.306 |
| N3 | 0.073 0.070 0.001 | 0.040 -0.079 -0.020 | -0.071 0.054 -0.001 | 0.039 0.013 0.281 | 0.033 0.012 0.242 |
| N4 | -0.129 -0.005 0.030 | 0.002 -0.024 -0.019 | -0.046 0.019 0.000 | 0.041 0.012 0.292 | 0.034 0.010 0.247 |
| O1 | 0.065 -0.096 0.038 | 0.025 0.035 -0.032 | 0.006 -0.038 -0.005 | 0.002 -0.002 0.006 | -0.008 -0.002 -0.032 |
| O2 | 0.088 0.008 0.045 | 0.059 -0.053 -0.038 | -0.009 0.024 -0.002 | -0.002 -0.008 0.003 | 0.007 0.013 -0.024 |
| O3 | 0.057 -0.017 -0.023 | 0.030 0.004 -0.008 | 0.024 -0.032 -0.031 | -0.002 -0.002 0.004 | -0.001 0.001 -0.017 |
| O4 | 0.106 0.076 0.014 | 0.066 -0.115 -0.008 | -0.050 0.032 0.004 | 0.000 0.002 -0.019 | 0.000 -0.004 0.002 |
| O5 | -0.118 -0.077 -0.024 | -0.064 0.112 -0.010 | -0.005 -0.067 0.010 | 0.000 0.001 -0.011 | 0.000 0.001 -0.001 |
| O6 | 0.135 0.072 0.008 | 0.028 -0.098 -0.010 | -0.166 0.036 -0.031 | 0.001 0.001 -0.015 | 0.000 0.004 0.000 |
| O7 | -0.043 0.053 0.069 | -0.011 -0.069 -0.017 | -0.087 0.027 -0.028 | -0.003 -0.005 0.010 | -0.006 -0.007 0.017 |
| O8 | -0.057 0.097 -0.173 | -0.003 -0.080 0.044 | -0.126 0.047 -0.007 | -0.001 0.006 0.010 | 0.000 0.012 0.019 |
| O9 | -0.097 -0.095 -0.046 | -0.048 0.008 -0.005 | -0.035 0.018 0.008 | -0.004 0.002 0.011 | -0.007 0.002 0.025 |
| O10 | -0.116 -0.091 0.015 | -0.061 0.116 -0.033 | 0.000 -0.065 0.017 | -0.001 -0.001 -0.017 | 0.000 0.001 -0.002 |
| O11 | 0.120 0.089 0.001 | 0.057 -0.110 -0.007 | -0.070 0.041 -0.017 | 0.000 -0.002 -0.005 | 0.000 -0.003 0.001 |
| O12 | -0.130 -0.081 0.001 | -0.070 0.116 0.050 | -0.012 -0.083 -0.018 | 0.001 0.000 -0.012 | 0.000 -0.002 0.005 |
| Mn1 | 0.067 0.062 -0.032 | 0.407 -0.100 0.090 | 0.684 0.145 0.069 | 0.000 0.002 0.009 | 0.000 -0.003 -0.001 |
| Mn2 | -0.260 -0.095 0.041 | -0.152 0.230 0.060 | -0.028 -0.134 -0.001 | 0.000 -0.003 0.006 | 0.000 0.001 -0.001 |
| Mn3 | -0.093 -0.104 0.067 | -0.390 0.157 0.000 | 0.156 -0.089 -0.005 | 0.000 0.006 0.005 | 0.000 0.003 -0.002 |
| Mn4 | 0.391 0.161 0.011 | 0.008 -0.135 0.058 | -0.315 0.105 -0.001 | 0.000 -0.004 0.004 | 0.001 -0.003 -0.003 |
| Y1 | -0.260 -0.148 -0.029 | -0.146 0.278 -0.041 | 0.043 -0.118 0.012 | 0.000 0.005 0.007 | 0.000 -0.004 0.003 |
| Y2 | 0.286 0.169 0.023 | 0.136 -0.258 -0.041 | -0.150 0.091 -0.030 | 0.000 -0.001 0.004 | 0.000 0.001 0.003 |
| Y3 | 0.236 0.197 0.018 | 0.143 -0.249 -0.036 | -0.142 0.135 -0.042 | 0.000 0.004 0.008 | 0.000 0.003 -0.002 |
| Y4 | -0.300 -0.188 -0.056 | -0.167 0.219 -0.002 | -0.016 -0.134 0.036 | 0.000 -0.005 0.005 | 0.000 -0.003 -0.002 |

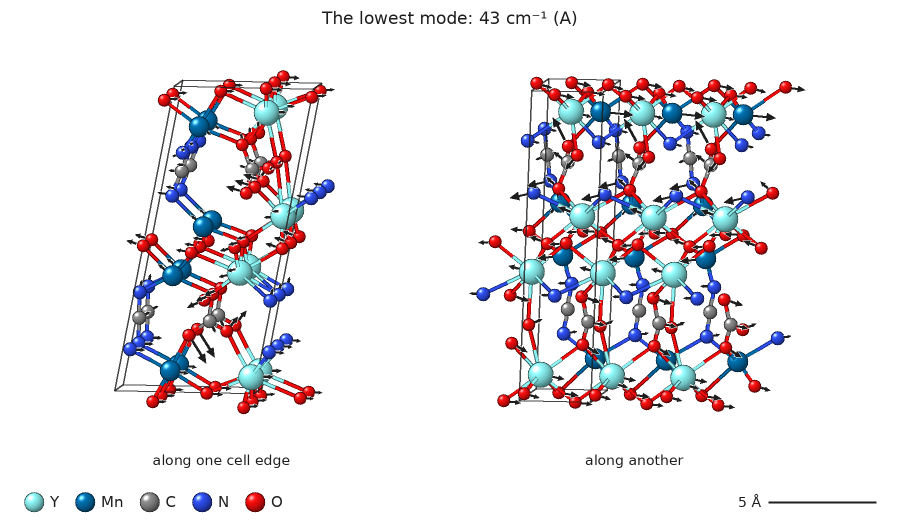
The lowest mode of polymorph S17 of YMnCNO3, at 43 cm⁻¹ (A). Its kinetic energy and motion: Y 42%, Mn 29%, O 23%. The arrows give the atoms' displacements, much enlarged and seen along two edges of the cell. Those under 15% of the largest are left out.

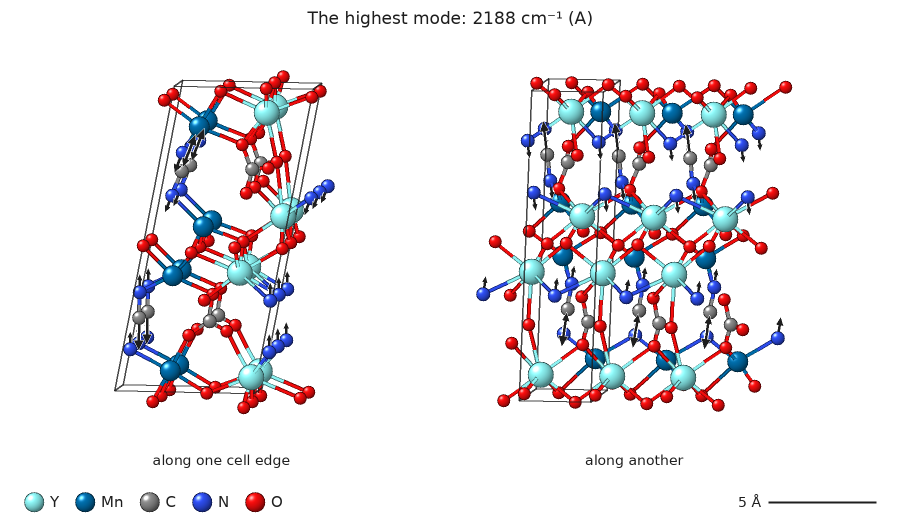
The highest mode of polymorph S17 of YMnCNO3, at 2188 cm⁻¹ (A). Its kinetic energy and motion: C 70%, N 30%; stretches C–N out of phase. The arrows give the atoms' displacements, much enlarged and seen along two edges of the cell. Those under 15% of the largest are left out.

### Convergence and error bars

To test the settings, a mode was frozen in, by 0.03 Å for the atom that moves most, in both senses. The table has its normal coordinate Q in Å √amu, and the returned forces projected on it, in eV/(Å √amu). The frequency is 521.47 times the root of (F₋ − F₊)/2Q.

| Mode | k-mesh | Cutoff (eV) | Q | F₊ | F₋ | cm⁻¹ |
| --- | --- | --- | --- | --- | --- | --- |
| 103 cm⁻¹ (A) | 7×4×2 | 500 | 0.37694 | -0.014630 | 0.014918 | 103.24 |
| 103 cm⁻¹ (A) | 10×5×3 | 500 | 0.37694 | -0.014629 | 0.014918 | 103.24 |
| 103 cm⁻¹ (A) | 7×4×2 | 650 | 0.37694 | -0.014591 | 0.014957 | 103.24 |
| 2188 cm⁻¹ (A) | 7×4×2 | 500 | 0.16313 | -2.935262 | 2.853762 | 2196.58 |
| 2188 cm⁻¹ (A) | 10×5×3 | 500 | 0.16313 | -2.935261 | 2.853760 | 2196.58 |
| 2188 cm⁻¹ (A) | 7×4×2 | 650 | 0.16313 | -2.933520 | 2.852483 | 2196.01 |

So the mode at 103 cm⁻¹ (A) moves by 0.00 for the finer mesh, 0.00 for the higher cutoff, 0.20 for freezing the mode in place of single atoms and 0.39 for the noise in the force constants, which add in quadrature to ±0.5 cm⁻¹.

So the mode at 2188 cm⁻¹ (A) moves by 0.00 for the finer mesh, 0.57 for the higher cutoff, 8.96 for freezing the mode in place of single atoms and 0.35 for the noise in the force constants, which add in quadrature to ±9.0 cm⁻¹.

A frozen mode moves its atoms further than the force constants' step does, so in a stiff bond the change from freezing it is largely that longer step's anharmonicity, and overstates the error.

The error bars are numerical, and rounded up. They leave out the functional's own error, which is usually the larger, and all effects of temperature.

### Against the learned potential

The search for structures calculated the same modes in its learned interatomic potential, which is neither PET-MAD nor PET-OMat, and returned the frequencies in the last column.

| Place | DFT (cm⁻¹) | Potential (cm⁻¹) |
| --- | --- | --- |
| 1 | 43 | 45 |
| 2 | 46 | 47 |
| 3 | 61 | 61 |
| 4 | 73 | 77 |
| 5 | 76 | 81 |
| 6 | 93 | 90 |
| 7 | 103 | 104 |
| 8 | 103 | 110 |
| 9 | 110 | 111 |
| 10 | 117 | 120 |
| 11 | 118 | 121 |
| 12 | 120 | 123 |
| 13 | 133 | 134 |
| 14 | 136 | 139 |
| 15 | 144 | 146 |
| 16 | 148 | 151 |
| 17 | 154 | 158 |
| 18 | 161 | 164 |
| 19 | 167 | 170 |
| 20 | 173 | 174 |
| 21 | 186 | 188 |
| 22 | 189 | 193 |
| 23 | 196 | 197 |
| 24 | 201 | 201 |
| 25 | 207 | 208 |
| 26 | 221 | 224 |
| 27 | 228 | 236 |
| 28 | 237 | 238 |
| 29 | 245 | 243 |
| 30 | 249 | 252 |
| 31 | 250 | 253 |
| 32 | 255 | 255 |
| 33 | 260 | 263 |
| 34 | 263 | 267 |
| 35 | 277 | 280 |
| 36 | 277 | 280 |
| 37 | 284 | 287 |
| 38 | 292 | 298 |
| 39 | 299 | 303 |
| 40 | 306 | 310 |
| 41 | 313 | 319 |
| 42 | 327 | 340 |
| 43 | 338 | 345 |
| 44 | 341 | 349 |
| 45 | 349 | 354 |
| 46 | 365 | 370 |
| 47 | 387 | 389 |
| 48 | 406 | 411 |
| 49 | 415 | 420 |
| 50 | 420 | 422 |
| 51 | 426 | 430 |
| 52 | 432 | 438 |
| 53 | 448 | 449 |
| 54 | 473 | 478 |
| 55 | 493 | 494 |
| 56 | 504 | 508 |
| 57 | 518 | 527 |
| 58 | 526 | 535 |
| 59 | 594 | 596 |
| 60 | 596 | 603 |
| 61 | 604 | 610 |
| 62 | 647 | 656 |
| 63 | 658 | 662 |
| 64 | 669 | 675 |
| 65 | 671 | 675 |
| 66 | 681 | 688 |
| 67 | 689 | 696 |
| 68 | 722 | 729 |
| 69 | 742 | 752 |
| 70 | 834 | 851 |
| 71 | 838 | 858 |
| 72 | 1065 | 1072 |
| 73 | 1077 | 1082 |
| 74 | 1332 | 1326 |
| 75 | 1333 | 1327 |
| 76 | 1366 | 1382 |
| 77 | 1394 | 1406 |
| 78 | 1506 | 1525 |
| 79 | 1541 | 1562 |
| 80 | 2124 | 2101 |
| 81 | 2188 | 2164 |

Paired in order of frequency, the learned potential's 81 optical modes differ from DFT's by 8 cm⁻¹ in root mean square, and by 24 at most. Above 100 cm⁻¹ the potential is 1.1% higher at the median. Its lowest is 45 cm⁻¹ and its highest 2164. Each method is on its own relaxed cell.

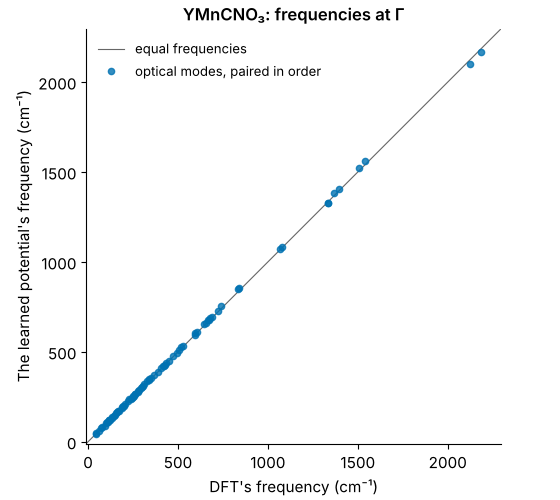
The optical frequencies at Γ of polymorph S17 of YMnCNO3, in the learned potential against DFT, paired in order of frequency and not by symmetry. An imaginary frequency is drawn as negative.

```
Our DFT code, r²SCAN+rVV10+U with spin, the search for a lower electronic state: 28 atoms (P1 at rest), 5×3×2 k-points, 500 eV, 10 s on one NVIDIA H100 GPU
Our DFT code, r²SCAN+rVV10+U with spin, a relaxation of the cell and the atoms: 28 atoms (P1 at rest), 7×4×2 k-points, 500 eV, 12 s on one NVIDIA H100 GPU
Our DFT code, r²SCAN+rVV10+U with spin, the forces and stress at rest: 28 atoms (P1 at rest), 7×4×2 k-points, 500 eV, 5 s on one NVIDIA H100 GPU
Our DFT code, r²SCAN+rVV10+U with spin, the forces of a displaced cell: 28 atoms (P1 at rest), 7×4×2 k-points, 500 eV, 4 s (median of 168 runs) on one NVIDIA H100 GPU
Our DFT code, r²SCAN+rVV10+U with spin, the forces of a frozen mode: 28 atoms (P1 at rest), 7×4×2 k-points, 500 eV, 5 s (median of 4 runs) on one NVIDIA H100 GPU
Our DFT code, r²SCAN+rVV10+U with spin, the forces of a frozen mode: 28 atoms (P1 at rest), 10×5×3 k-points, 500 eV, 6 s (median of 4 runs) on one NVIDIA H100 GPU
Our DFT code, r²SCAN+rVV10+U with spin, the forces of a frozen mode: 28 atoms (P1 at rest), 7×4×2 k-points, 650 eV, 5 s (median of 4 runs) on one NVIDIA H100 GPU
```

### Limits

Only Γ was calculated, so these modes say nothing of distortions that enlarge the cell. They are harmonic, at 0 K.

## Permittivity and Born charges: polymorph S17 of YMnCNO3

### The electrons' response

A steady field polarises the electrons while the nuclei stay where they are. Density-functional perturbation theory gives that response, local fields included, here in HSE06 in our DFT code, starting from a mesh of 6×3×2 k-points. The cell is the one that was relaxed for the vibrations, in r²SCAN+rVV10 with a Hubbard U of 3.85 eV on Mn, and the axes are its Cartesian ones. The gap in this run is 3.93 eV.

It printed the following, with the sites numbered from 0 in the order C1, C2, C3, C4, N1, N2, N3, N4, O1, O2, O3, O4, O5, O6, O7, O8, O9, O10, O11, O12, Mn1, Mn2, Mn3, Mn4, Y1, Y2, Y3, Y4.

```
  ε∞ (high-frequency dielectric tensor):
        3.420452     0.069069     0.017757
        0.069070     3.432422     0.169443
        0.017757     0.169442     4.134001
  Born effective charges Z* (e; rows j = field, columns β = displacement):
    site 0:
        -0.04493   -0.04080   -0.03131
        -0.06700    0.64291    1.40848
        -0.09800    1.72975    4.70222
    site 1:
         1.77854    1.23274    0.09916
         1.20528    1.49192   -0.53083
         0.15738   -0.03720    3.56531
    site 2:
         0.09340   -0.06158    0.53730
        -0.06105    0.12436    0.31329
         0.63801    0.21236    5.29067
    site 3:
         1.38078    1.04153   -0.72765
         1.30019    2.67145    0.53517
        -0.74133    0.62600    2.91339
    site 4:
        -1.09777   -0.07111    0.02972
        -0.00763   -1.55826   -0.80694
         0.05076   -0.91749   -3.81393
    site 5:
        -1.24020   -0.02753   -0.00583
         0.01351   -1.12343   -0.87637
         0.02730   -1.03624   -3.46135
    site 6:
        -1.28600   -0.07838   -0.32639
         0.01893   -1.25722   -0.25593
        -0.33073   -0.21283   -4.14012
    site 7:
        -1.28982   -0.13791   -0.31459
        -0.10565   -1.27472   -0.09588
        -0.43227   -0.14758   -3.69100
    site 8:
        -1.26872   -0.22267   -0.40549
        -0.21052   -1.01213    0.02988
        -0.38427   -0.19175   -2.49862
    site 9:
        -1.48420   -0.27223    0.48067
        -0.36991   -1.49937    0.66517
         0.49061    0.32043   -2.59355
    site 10:
        -1.52875   -0.67937   -0.19793
        -0.69913   -1.30180    0.15363
        -0.20684    0.03332   -1.79322
    site 11:
        -2.53797    0.04280   -0.05693
         0.07736   -2.47543   -0.21827
        -0.05557    0.04853   -2.44089
    site 12:
        -2.44353    0.07887   -0.01575
         0.02951   -2.55903   -0.19584
         0.01328   -0.14399   -2.18248
    site 13:
        -2.50353    0.07669    0.04164
         0.05532   -2.56135    0.12178
         0.06285    0.09566   -2.37281
    site 14:
        -1.33689   -0.68379    0.40314
        -0.80846   -1.89852    0.44679
         0.38738    0.35791   -1.60596
    site 15:
        -1.10178   -0.31033    0.03136
        -0.36955   -1.95870   -0.85146
         0.01686   -0.78178   -1.76976
    site 16:
        -1.29582   -0.11879    0.54634
        -0.21037   -1.43577   -0.21187
         0.57642   -0.15434   -2.52124
    site 17:
        -2.41306    0.11499   -0.16074
         0.12340   -2.31391   -0.10300
        -0.17318   -0.01934   -2.61174
    site 18:
        -2.51450    0.08792    0.02076
         0.03411   -2.53318   -0.12547
         0.03970   -0.08013   -1.99580
    site 19:
        -2.56112    0.18169    0.21521
         0.15474   -2.24140   -0.02933
         0.16817   -0.01066   -2.00541
    site 20:
         2.43502   -0.02596   -0.08129
        -0.07617    2.33937    0.00416
        -0.05162   -0.01498    2.77183
    site 21:
         2.24606    0.04264   -0.02680
         0.00209    2.18582   -0.28794
        -0.02593   -0.57018    2.00233
    site 22:
         1.98190    0.05467   -0.08944
        -0.01510    2.51661   -0.02593
        -0.00136    0.21686    2.39262
    site 23:
         2.29162   -0.10065   -0.01682
        -0.09467    2.24494    0.04837
        -0.10375   -0.32709    2.50006
    site 24:
         3.95787   -0.00746   -0.07041
         0.06175    3.50570    0.31419
        -0.02829    0.49331    4.21275
    site 25:
         3.86936   -0.16564    0.14344
        -0.05442    3.62202    0.18397
         0.03262    0.18756    3.66608
    site 26:
         3.88381    0.15564   -0.10840
         0.04033    3.80202    0.21006
        -0.03673    0.43434    3.95555
    site 27:
         4.03022   -0.10599    0.08701
         0.03314    3.85710    0.18012
         0.00854   -0.11043    3.52508
  Z* charge neutrality: 1.742e-4 e pre-enforcement
```

The principal values of the electronic permittivity ε∞ are 3.342, 3.471 and 4.174, with a mean of 3.662. Their square roots, 1.828, 1.863 and 2.043, are the refractive indices well below the gap and above the vibrations.

The log of the vibrations tells of the spins and the U.

With spin, this code has no perturbation theory for an electric field in r²SCAN, so that is in the hybrid HSE06, without a U, on the same structure and in the same spin order.

### Born charges

A Born charge Z*(αβ) is the dipole along α that appears for each Å that the atom moves along β, which is also the force along β in a field along α. The charges have to sum to zero over the cell. Our DFT code's raw ones missed that by 0.00017 e, which it took off itself. The printed tensors come to the following in e, for one atom of each site:

| Site | Atoms | Mean | Principal values of the symmetric part |
| --- | --- | --- | --- |
| C1 | 1 | 1.767 | -0.05 0.11 5.24 |
| C2 | 1 | 2.279 | 0.38 2.85 3.60 |
| C3 | 1 | 1.836 | -0.03 0.17 5.37 |
| C4 | 1 | 2.322 | 0.35 3.17 3.44 |
| N1 | 1 | -2.157 | -4.11 -1.28 -1.08 |
| N2 | 1 | -1.942 | -3.80 -1.24 -0.78 |
| N3 | 1 | -2.228 | -4.20 -1.25 -1.24 |
| N4 | 1 | -2.085 | -3.76 -1.35 -1.15 |
| O1 | 1 | -1.593 | -2.63 -1.28 -0.88 |
| O2 | 1 | -1.859 | -3.00 -1.41 -1.17 |
| O3 | 1 | -1.541 | -2.14 -1.80 -0.68 |
| O4 | 1 | -2.485 | -2.57 -2.54 -2.34 |
| O5 | 1 | -2.395 | -2.64 -2.43 -2.12 |
| O6 | 1 | -2.479 | -2.63 -2.52 -2.30 |
| O7 | 1 | -1.614 | -2.70 -1.34 -0.81 |
| O8 | 1 | -1.610 | -2.72 -1.30 -0.81 |
| O9 | 1 | -1.751 | -2.75 -1.53 -0.97 |
| O10 | 1 | -2.446 | -2.71 -2.45 -2.18 |
| O11 | 1 | -2.348 | -2.60 -2.47 -1.98 |
| O12 | 1 | -2.269 | -2.68 -2.18 -1.94 |
| Mn1 | 1 | 2.515 | 2.31 2.45 2.78 |
| Mn2 | 1 | 2.145 | 1.66 2.24 2.54 |
| Mn3 | 1 | 2.297 | 1.98 2.35 2.57 |
| Mn4 | 1 | 2.346 | 2.11 2.36 2.56 |
| Y1 | 1 | 3.892 | 3.32 3.96 4.40 |
| Y2 | 1 | 3.719 | 3.41 3.83 3.91 |
| Y3 | 1 | 3.880 | 3.51 3.92 4.21 |
| Y4 | 1 | 3.804 | 3.52 3.86 4.04 |

The mean Born charges are +2.05 on C (nominally +4), -2.10 on N (nominally -3), -2.03 on O (nominally -2), +2.33 on Mn (nominally +2) and +3.82 on Y (nominally +3). A Born charge differs from the ion's own charge because electrons shift along the bonds as their lengths change. The nominal charges are only those assumed for the formula, and needn't be the ions' own.

### The lattice's part

In a slow field the ions move too, along the modes that were calculated for the vibrations at Γ. A mode with the mass-weighted eigenvector e has the dipole p(α) = Σ Z*(αβ) e(β)/√m, summed over the atoms, and adds 4π(e²/4πε₀) p(α) p(β)/(V ω²) to the permittivity, where e²/4πε₀ = 14.400 eV Å.

For the mode that adds most, at 103 cm⁻¹ (A), |p|² is 0.19011 e²/amu, ω² is 0.03904 eV/Å²/amu and V is 342.99 Å³. So it adds 4π × 14.400 × 0.19011/(342.99 × 0.03904) = 2.569 to the trace, or 0.856 to the mean. All the real modes that carry a dipole follow.

| cm⁻¹ | Symmetry | Dipole p (e/√amu) | Δε xx | yy | zz | yz | xz | xy | Mean |
| --- | --- | --- | --- | --- | --- | --- | --- | --- | --- |
| 43.1 | A | 0.0264 0.0364 0.0074 | 0.054 | 0.102 | 0.004 | 0.021 | 0.015 | 0.074 | 0.053 |
| 46.0 | A | -0.0787 0.0764 0.0445 | 0.421 | 0.396 | 0.134 | 0.231 | -0.238 | -0.408 | 0.317 |
| 61.2 | A | 0.2062 0.0214 0.0263 | 1.631 | 0.018 | 0.027 | 0.022 | 0.208 | 0.169 | 0.558 |
| 73.3 | A | 0.0340 -0.1324 0.0134 | 0.031 | 0.468 | 0.005 | -0.047 | 0.012 | -0.120 | 0.168 |
| 76.3 | A | 0.0807 -0.0648 -0.0799 | 0.161 | 0.104 | 0.157 | 0.128 | -0.159 | -0.129 | 0.141 |
| 92.8 | A | -0.0639 -0.0992 -0.2089 | 0.068 | 0.164 | 0.727 | 0.345 | 0.222 | 0.106 | 0.319 |
| 102.7 | A | 0.1619 0.1624 0.0940 | 0.357 | 0.359 | 0.120 | 0.208 | 0.207 | 0.358 | 0.279 |
| 103.0 | A | -0.3365 0.2534 -0.1124 | 1.530 | 0.868 | 0.171 | -0.385 | 0.511 | -1.152 | 0.856 |
| 109.6 | A | 0.0813 0.1439 0.1993 | 0.079 | 0.247 | 0.474 | 0.343 | 0.194 | 0.140 | 0.267 |
| 116.7 | A | -0.1230 0.2893 -0.1387 | 0.159 | 0.881 | 0.203 | -0.422 | 0.180 | -0.375 | 0.414 |
| 118.3 | A | 0.1163 0.1629 -0.0885 | 0.139 | 0.272 | 0.080 | -0.148 | -0.105 | 0.194 | 0.164 |
| 120.4 | A | -0.0705 -0.0896 0.2446 | 0.049 | 0.079 | 0.592 | -0.217 | -0.170 | 0.062 | 0.240 |
| 133.3 | A | 0.0788 -0.0031 -0.0964 | 0.050 | 0.000 | 0.075 | 0.002 | -0.061 | -0.002 | 0.042 |
| 135.5 | A | 0.0443 0.0805 -0.1655 | 0.015 | 0.051 | 0.214 | -0.104 | -0.057 | 0.028 | 0.093 |
| 143.6 | A | 0.0227 0.0733 -0.0127 | 0.004 | 0.037 | 0.001 | -0.006 | -0.002 | 0.012 | 0.014 |
| 147.9 | A | -0.1662 0.0287 0.0969 | 0.181 | 0.005 | 0.062 | 0.018 | -0.106 | -0.031 | 0.083 |
| 154.0 | A | -0.4430 0.0978 -0.0434 | 1.188 | 0.058 | 0.011 | -0.026 | 0.116 | -0.262 | 0.419 |
| 160.9 | A | 0.0648 0.0079 0.0183 | 0.023 | 0.000 | 0.002 | 0.001 | 0.007 | 0.003 | 0.008 |
| 166.9 | A | -0.2450 0.1649 0.0715 | 0.309 | 0.140 | 0.026 | 0.061 | -0.090 | -0.208 | 0.159 |
| 172.8 | A | -0.0672 -0.1248 0.0383 | 0.022 | 0.075 | 0.007 | -0.023 | -0.012 | 0.040 | 0.035 |
| 186.4 | A | -0.0355 -0.2936 0.1490 | 0.005 | 0.356 | 0.092 | -0.181 | -0.022 | 0.043 | 0.151 |
| 188.8 | A | -0.2109 -0.2273 0.0897 | 0.179 | 0.208 | 0.032 | -0.082 | -0.076 | 0.193 | 0.140 |
| 196.1 | A | -0.0117 0.3563 0.0607 | 0.001 | 0.473 | 0.014 | 0.081 | -0.003 | -0.016 | 0.163 |
| 200.6 | A | 0.0498 0.3680 -0.3116 | 0.009 | 0.483 | 0.346 | -0.409 | -0.055 | 0.065 | 0.279 |
| 206.9 | A | -0.3780 -0.2893 0.2678 | 0.479 | 0.280 | 0.240 | -0.260 | -0.339 | 0.366 | 0.333 |
| 221.4 | A | -0.0016 -0.2423 0.1244 | 0.000 | 0.172 | 0.045 | -0.088 | -0.001 | 0.001 | 0.072 |
| 228.4 | A | -0.0219 -0.3622 0.3205 | 0.001 | 0.361 | 0.282 | -0.319 | -0.019 | 0.022 | 0.215 |
| 237.0 | A | -0.0009 0.0953 0.2673 | 0.000 | 0.023 | 0.183 | 0.065 | -0.001 | 0.000 | 0.069 |
| 245.1 | A | -0.5267 0.2201 0.1077 | 0.663 | 0.116 | 0.028 | 0.057 | -0.136 | -0.277 | 0.269 |
| 249.2 | A | -0.4026 0.3241 0.5261 | 0.375 | 0.243 | 0.639 | 0.394 | -0.489 | -0.301 | 0.419 |
| 250.1 | A | 0.0120 -0.0963 0.0759 | 0.000 | 0.021 | 0.013 | -0.017 | 0.002 | -0.003 | 0.012 |
| 254.6 | A | 0.1228 -0.0404 -0.1059 | 0.033 | 0.004 | 0.025 | 0.009 | -0.029 | -0.011 | 0.021 |
| 260.5 | A | 0.2934 0.3081 0.5842 | 0.182 | 0.201 | 0.722 | 0.381 | 0.362 | 0.191 | 0.368 |
| 263.4 | A | -0.0712 -0.2641 -0.6803 | 0.010 | 0.144 | 0.957 | 0.371 | 0.100 | 0.039 | 0.370 |
| 277.0 | A | 0.2445 -0.1839 0.0312 | 0.112 | 0.063 | 0.002 | -0.011 | 0.014 | -0.084 | 0.059 |
| 277.4 | A | -0.1420 -0.0089 0.3122 | 0.038 | 0.000 | 0.182 | -0.005 | -0.083 | 0.002 | 0.073 |
| 283.9 | A | -0.3135 -0.5054 -0.3343 | 0.175 | 0.455 | 0.199 | 0.301 | 0.187 | 0.282 | 0.276 |
| 292.2 | A | -0.0891 -0.1050 0.1015 | 0.013 | 0.019 | 0.017 | -0.018 | -0.015 | 0.016 | 0.016 |
| 299.0 | A | 0.2831 -0.0860 0.3747 | 0.129 | 0.012 | 0.225 | -0.052 | 0.170 | -0.039 | 0.122 |
| 305.9 | A | 0.2684 0.3454 0.0456 | 0.111 | 0.183 | 0.003 | 0.024 | 0.019 | 0.142 | 0.099 |
| 312.6 | A | -0.2848 -0.0626 0.3817 | 0.119 | 0.006 | 0.214 | -0.035 | -0.160 | 0.026 | 0.113 |
| 326.6 | A | -0.2319 -0.8242 0.0277 | 0.072 | 0.914 | 0.001 | -0.031 | -0.009 | 0.257 | 0.329 |
| 338.4 | A | 0.4712 0.2490 0.2398 | 0.278 | 0.078 | 0.072 | 0.075 | 0.142 | 0.147 | 0.143 |
| 341.1 | A | -0.0317 0.2896 0.1036 | 0.001 | 0.103 | 0.013 | 0.037 | -0.004 | -0.011 | 0.039 |
| 348.8 | A | -0.6309 0.0761 -0.0669 | 0.469 | 0.007 | 0.005 | -0.006 | 0.050 | -0.057 | 0.161 |
| 364.9 | A | 0.2504 -0.0993 -0.1209 | 0.068 | 0.011 | 0.016 | 0.013 | -0.033 | -0.027 | 0.031 |
| 386.7 | A | 0.5371 -0.2600 -0.1271 | 0.277 | 0.065 | 0.016 | 0.032 | -0.065 | -0.134 | 0.119 |
| 406.4 | A | 0.2725 -0.2067 -0.1154 | 0.065 | 0.037 | 0.012 | 0.021 | -0.027 | -0.049 | 0.038 |
| 414.7 | A | -0.1367 0.1435 -0.2382 | 0.016 | 0.017 | 0.047 | -0.029 | 0.027 | -0.016 | 0.027 |
| 419.9 | A | 0.2220 0.2976 0.0408 | 0.040 | 0.072 | 0.001 | 0.010 | 0.007 | 0.054 | 0.038 |
| 426.3 | A | -0.8492 0.0818 0.0334 | 0.569 | 0.005 | 0.001 | 0.002 | -0.022 | -0.055 | 0.192 |
| 432.4 | A | 0.2833 0.0151 -0.0814 | 0.062 | 0.000 | 0.005 | -0.001 | -0.018 | 0.003 | 0.022 |
| 447.6 | A | -0.2326 0.3613 -0.1047 | 0.039 | 0.093 | 0.008 | -0.027 | 0.017 | -0.060 | 0.047 |
| 473.4 | A | 0.2626 -0.4425 -0.3984 | 0.044 | 0.125 | 0.102 | 0.113 | -0.067 | -0.074 | 0.090 |
| 493.1 | A | 0.1803 -0.2329 0.4983 | 0.019 | 0.032 | 0.146 | -0.068 | 0.053 | -0.025 | 0.066 |
| 503.8 | A | 0.2142 -0.1331 0.6896 | 0.026 | 0.010 | 0.269 | -0.052 | 0.083 | -0.016 | 0.102 |
| 518.1 | A | -0.0128 0.5264 -0.2941 | 0.000 | 0.148 | 0.046 | -0.083 | 0.002 | -0.004 | 0.065 |
| 525.7 | A | 0.1168 -0.0861 -1.0454 | 0.007 | 0.004 | 0.567 | 0.047 | -0.063 | -0.005 | 0.193 |
| 593.5 | A | -0.0284 -0.1464 0.0958 | 0.000 | 0.009 | 0.004 | -0.006 | -0.001 | 0.002 | 0.004 |
| 595.8 | A | -0.0222 0.1292 0.1690 | 0.000 | 0.007 | 0.012 | 0.009 | -0.002 | -0.001 | 0.006 |
| 604.1 | A | -0.0717 -0.3770 0.0467 | 0.002 | 0.056 | 0.001 | -0.007 | -0.001 | 0.011 | 0.020 |
| 646.9 | A | 0.2463 -0.1577 -0.0050 | 0.021 | 0.009 | 0.000 | 0.000 | 0.000 | -0.013 | 0.010 |
| 658.5 | A | 0.0723 -0.2747 0.1215 | 0.002 | 0.025 | 0.005 | -0.011 | 0.003 | -0.007 | 0.011 |
| 669.4 | A | -0.2153 -0.0817 -0.0587 | 0.015 | 0.002 | 0.001 | 0.002 | 0.004 | 0.006 | 0.006 |
| 670.7 | A | -0.1949 -0.0712 0.0746 | 0.012 | 0.002 | 0.002 | -0.002 | -0.005 | 0.004 | 0.005 |
| 680.6 | A | -0.1233 -0.3536 0.0161 | 0.005 | 0.039 | 0.000 | -0.002 | -0.001 | 0.013 | 0.015 |
| 688.5 | A | 0.0391 -0.0291 -0.0204 | 0.000 | 0.000 | 0.000 | 0.000 | 0.000 | 0.000 | 0.000 |
| 722.2 | A | -0.0886 -0.0622 0.0040 | 0.002 | 0.001 | 0.000 | 0.000 | 0.000 | 0.002 | 0.001 |
| 741.9 | A | -0.0443 -0.0037 -0.1096 | 0.001 | 0.000 | 0.003 | 0.000 | 0.001 | 0.000 | 0.001 |
| 834.3 | A | -0.2292 0.1087 -0.0449 | 0.011 | 0.002 | 0.000 | -0.001 | 0.002 | -0.005 | 0.005 |
| 837.9 | A | 0.2353 -0.1722 -0.0507 | 0.011 | 0.006 | 0.001 | 0.002 | -0.002 | -0.008 | 0.006 |
| 1065.3 | A | 0.1256 0.1478 -0.2544 | 0.002 | 0.003 | 0.008 | -0.005 | -0.004 | 0.002 | 0.004 |
| 1076.7 | A | 0.0527 -0.0309 -0.1360 | 0.000 | 0.000 | 0.002 | 0.001 | -0.001 | 0.000 | 0.001 |
| 1332.2 | A | -0.0561 0.0192 0.2475 | 0.000 | 0.000 | 0.005 | 0.000 | -0.001 | 0.000 | 0.002 |
| 1333.2 | A | 0.0074 0.0137 -0.0589 | 0.000 | 0.000 | 0.000 | 0.000 | 0.000 | 0.000 | 0.000 |
| 1365.8 | A | -0.7375 -0.7100 0.8355 | 0.042 | 0.039 | 0.054 | -0.046 | -0.047 | 0.040 | 0.045 |
| 1393.9 | A | -0.2801 0.1373 0.8790 | 0.006 | 0.001 | 0.057 | 0.009 | -0.018 | -0.003 | 0.021 |
| 1505.7 | A | -0.5571 -1.1593 -0.4026 | 0.020 | 0.085 | 0.010 | 0.030 | 0.014 | 0.041 | 0.038 |
| 1541.2 | A | 0.4520 0.0636 0.9395 | 0.012 | 0.000 | 0.053 | 0.004 | 0.026 | 0.002 | 0.022 |
| 2124.5 | A | -0.1534 -0.4905 -2.8636 | 0.001 | 0.008 | 0.261 | 0.045 | 0.014 | 0.002 | 0.090 |
| 2187.6 | A | -0.1357 0.3715 0.1913 | 0.001 | 0.004 | 0.001 | 0.002 | -0.001 | -0.002 | 0.002 |

With ε∞, the static permittivity is:

```
14.741  -0.761   0.169
-0.761  13.598   0.452
 0.169   0.452  13.494
```

Its principal values are 12.86, 13.85 and 15.12, with a mean of 13.94, of which the lattice gives 74%. It is the value at fixed cell shape, harmonic and at 0 K.

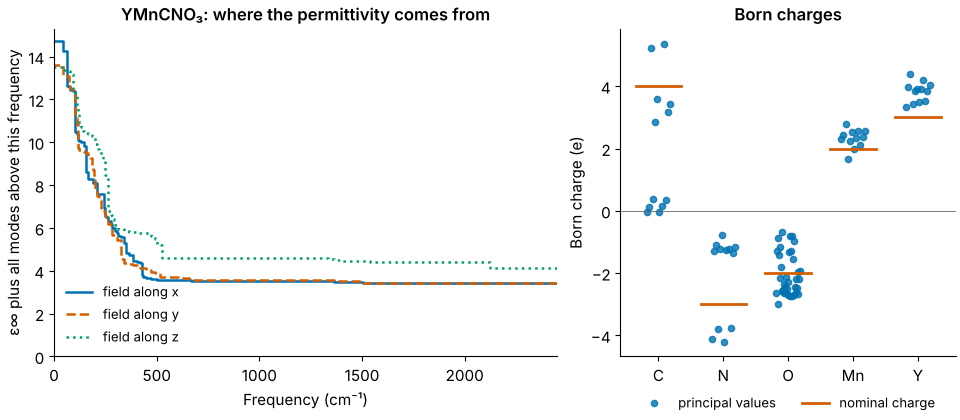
Left: the diagonal entries of the permittivity of polymorph S17 of YMnCNO3, as ε∞ plus what each real polar mode adds, summed from the highest mode down, so that they reach the static values at zero frequency. Right: the three principal values of the Born charge of each site, by element.

### Longitudinal modes

A long longitudinal wave of polarisation carries its own field, which stiffens it. For a wave along the unit vector q, the dynamical matrix gains 4π(e²/4πε₀) (q·p)(q·p)′/(V q·ε∞·q) between any two polar modes. The table has the polar modes' frequencies in cm⁻¹, in order, without that field and for waves along each axis. A row needn't be one mode throughout, since the field mixes them.

| No field | q along x | q along y | q along z |
| --- | --- | --- | --- |
| 43.1 | 43.2 | 43.2 | 43.1 |
| 46.0 | 46.5 | 46.6 | 46.2 |
| 61.2 | 64.4 | 61.2 | 61.2 |
| 73.3 | 73.4 | 74.3 | 73.3 |
| 76.3 | 76.7 | 76.6 | 76.6 |
| 92.8 | 93.0 | 93.2 | 94.7 |
| 102.7 | 102.7 | 102.8 | 102.8 |
| 103.0 | 108.4 | 106.0 | 103.8 |
| 109.6 | 110.9 | 110.6 | 111.2 |
| 116.7 | 117.3 | 117.9 | 117.2 |
| 118.3 | 119.5 | 120.1 | 118.5 |
| 120.4 | 121.3 | 125.5 | 124.4 |
| 133.3 | 133.6 | 133.3 | 133.7 |
| 135.5 | 135.6 | 136.0 | 137.4 |
| 143.6 | 143.6 | 143.9 | 143.6 |
| 147.9 | 148.5 | 148.0 | 148.4 |
| 154.0 | 160.2 | 154.4 | 154.1 |
| 160.9 | 161.8 | 160.9 | 161.0 |
| 166.9 | 171.2 | 167.6 | 167.0 |
| 172.8 | 173.7 | 173.2 | 172.8 |
| 186.4 | 186.4 | 187.4 | 186.9 |
| 188.8 | 190.7 | 190.2 | 189.0 |
| 196.1 | 196.1 | 197.9 | 196.2 |
| 200.6 | 200.6 | 204.2 | 202.3 |
| 206.9 | 212.4 | 212.4 | 208.9 |
| 221.4 | 221.4 | 223.0 | 221.6 |
| 228.4 | 228.5 | 233.7 | 230.1 |
| 237.0 | 237.0 | 237.5 | 238.0 |
| 245.1 | 247.4 | 246.0 | 245.2 |
| 249.2 | 250.1 | 250.0 | 250.1 |
| 250.1 | 254.0 | 253.1 | 252.0 |
| 254.6 | 256.8 | 254.7 | 254.7 |
| 260.5 | 263.2 | 262.0 | 261.7 |
| 263.4 | 266.8 | 268.0 | 275.0 |
| 277.0 | 277.3 | 277.4 | 277.0 |
| 277.4 | 279.4 | 277.7 | 281.5 |
| 283.9 | 288.3 | 291.2 | 291.5 |
| 292.2 | 292.6 | 294.1 | 294.1 |
| 299.0 | 301.3 | 299.3 | 305.7 |
| 305.9 | 308.2 | 309.3 | 307.5 |
| 312.6 | 316.2 | 312.8 | 326.5 |
| 326.6 | 327.9 | 337.0 | 331.1 |
| 338.4 | 341.1 | 340.1 | 340.7 |
| 341.1 | 341.8 | 348.6 | 347.6 |
| 348.8 | 361.3 | 364.1 | 351.9 |
| 364.9 | 370.7 | 376.4 | 366.3 |
| 386.7 | 396.7 | 395.0 | 387.6 |
| 406.4 | 408.5 | 409.2 | 406.8 |
| 414.7 | 415.0 | 415.6 | 416.7 |
| 419.9 | 420.3 | 425.4 | 420.0 |
| 426.3 | 431.9 | 429.3 | 426.3 |
| 432.4 | 446.4 | 432.5 | 432.6 |
| 447.6 | 469.6 | 455.2 | 447.9 |
| 473.4 | 490.0 | 484.1 | 475.7 |
| 493.1 | 500.3 | 497.0 | 495.5 |
| 503.8 | 518.0 | 504.8 | 509.9 |
| 518.1 | 522.9 | 525.4 | 518.7 |
| 525.7 | 541.1 | 544.1 | 585.2 |
| 593.5 | 593.6 | 594.1 | 594.0 |
| 595.8 | 595.8 | 596.4 | 602.5 |
| 604.1 | 604.5 | 613.7 | 605.7 |
| 646.9 | 649.8 | 647.9 | 646.9 |
| 658.5 | 658.7 | 662.0 | 659.3 |
| 669.4 | 670.0 | 669.7 | 669.6 |
| 670.7 | 674.7 | 670.9 | 671.0 |
| 680.6 | 682.1 | 688.1 | 680.6 |
| 688.5 | 688.6 | 689.4 | 688.5 |
| 722.2 | 722.6 | 722.4 | 722.2 |
| 741.9 | 742.0 | 741.9 | 742.3 |
| 834.3 | 835.3 | 834.6 | 834.3 |
| 837.9 | 840.6 | 839.0 | 838.0 |
| 1065.3 | 1065.7 | 1065.8 | 1066.3 |
| 1076.7 | 1076.7 | 1076.7 | 1077.0 |
| 1332.2 | 1332.3 | 1332.2 | 1332.7 |
| 1333.2 | 1333.2 | 1333.2 | 1333.3 |
| 1365.8 | 1374.1 | 1373.0 | 1371.7 |
| 1393.9 | 1395.6 | 1394.2 | 1404.7 |
| 1505.7 | 1510.3 | 1526.6 | 1507.3 |
| 1541.2 | 1544.9 | 1541.4 | 1552.0 |
| 2124.5 | 2124.7 | 2127.0 | 2185.7 |
| 2187.6 | 2187.8 | 2189.1 | 2197.4 |

The Lyddane–Sachs–Teller relation checks the bookkeeping: the product of the squared frequencies with the field, over that without it, has to equal ε(0)/ε∞ along q. Along x the product is 4.310, and 14.741/3.420 = 4.310. Along y the product is 3.962, and 13.598/3.432 = 3.962. Along z the product is 3.264, and 13.494/4.134 = 3.264.

Over all directions the highest polar vibration reaches 2200 cm⁻¹, against 2188 without the field.

### Error bars

The response was calculated again on the same structure on a mesh of 4×3×1, to see how much rests on the k-points. That run printed:

```
  ε∞ (high-frequency dielectric tensor):
        3.407492     0.067537     0.015178
        0.067538     3.427543     0.164211
        0.015178     0.164211     4.114684
  Born effective charges Z* (e; rows j = field, columns β = displacement):
    site 0:
        -0.04361   -0.04090   -0.03161
        -0.06695    0.64363    1.40927
        -0.09769    1.73092    4.70506
    site 1:
         1.77899    1.23243    0.09864
         1.20511    1.49229   -0.53089
         0.15744   -0.03676    3.56509
    site 2:
         0.09448   -0.06129    0.53715
        -0.06092    0.12523    0.31390
         0.63872    0.21352    5.29362
    site 3:
         1.38157    1.04102   -0.72749
         1.30023    2.67107    0.53516
        -0.74071    0.62525    2.91315
    site 4:
        -1.09842   -0.07120    0.03008
        -0.00762   -1.55896   -0.80718
         0.05071   -0.91799   -3.81618
    site 5:
        -1.24061   -0.02744   -0.00559
         0.01358   -1.12378   -0.87665
         0.02724   -1.03685   -3.46200
    site 6:
        -1.28640   -0.07852   -0.32650
         0.01869   -1.25732   -0.25608
        -0.33101   -0.21280   -4.14268
    site 7:
        -1.29044   -0.13796   -0.31440
        -0.10556   -1.27565   -0.09666
        -0.43274   -0.14824   -3.69290
    site 8:
        -1.26882   -0.22256   -0.40534
        -0.21049   -1.01226    0.02980
        -0.38428   -0.19189   -2.49875
    site 9:
        -1.48439   -0.27220    0.48092
        -0.36996   -1.49930    0.66530
         0.49050    0.32034   -2.59358
    site 10:
        -1.52877   -0.67919   -0.19751
        -0.69899   -1.30188    0.15381
        -0.20665    0.03334   -1.79306
    site 11:
        -2.53757    0.04274   -0.05654
         0.07749   -2.47564   -0.21783
        -0.05505    0.04850   -2.44023
    site 12:
        -2.44307    0.07938   -0.01582
         0.02950   -2.55842   -0.19578
         0.01327   -0.14393   -2.18243
    site 13:
        -2.50409    0.07649    0.04146
         0.05538   -2.56129    0.12152
         0.06294    0.09531   -2.37298
    site 14:
        -1.33697   -0.68352    0.40290
        -0.80835   -1.89834    0.44673
         0.38722    0.35781   -1.60581
    site 15:
        -1.10208   -0.31023    0.03132
        -0.36941   -1.95850   -0.85125
         0.01704   -0.78153   -1.76944
    site 16:
        -1.29593   -0.11875    0.54624
        -0.21044   -1.43562   -0.21187
         0.57611   -0.15417   -2.52132
    site 17:
        -2.41288    0.11506   -0.16086
         0.12348   -2.31400   -0.10321
        -0.17308   -0.01933   -2.61216
    site 18:
        -2.51462    0.08796    0.02068
         0.03401   -2.53299   -0.12562
         0.03961   -0.07989   -1.99530
    site 19:
        -2.56156    0.18157    0.21438
         0.15480   -2.24113   -0.02970
         0.16818   -0.00997   -2.00517
    site 20:
         2.43474   -0.02572   -0.08154
        -0.07636    2.33955    0.00407
        -0.05187   -0.01489    2.77149
    site 21:
         2.24648    0.04254   -0.02632
         0.00221    2.18546   -0.28786
        -0.02603   -0.57044    2.00213
    site 22:
         1.98187    0.05461   -0.08931
        -0.01535    2.51668   -0.02565
        -0.00173    0.21647    2.39285
    site 23:
         2.29211   -0.10040   -0.01673
        -0.09463    2.24481    0.04843
        -0.10379   -0.32729    2.49979
    site 24:
         3.95733   -0.00758   -0.07042
         0.06161    3.50579    0.31405
        -0.02837    0.49279    4.21312
    site 25:
         3.86936   -0.16587    0.14314
        -0.05444    3.62160    0.18376
         0.03247    0.18738    3.66566
    site 26:
         3.88333    0.15568   -0.10819
         0.04032    3.80203    0.21007
        -0.03710    0.43442    3.95592
    site 27:
         4.02994   -0.10617    0.08731
         0.03305    3.85692    0.18038
         0.00863   -0.11006    3.52612
  Z* charge neutrality: 1.971e-4 e pre-enforcement
```

Its mean ε∞ is 3.6499, and its Born charges differ from the first run's by at most 0.003 e. Our DFT code warns that this run's mesh is coarse for a field.

The mean of ε∞ is 3.66 ± 0.02. Worked out again, it changes by 0.012 with the field's response from the other k-mesh.

The mean static permittivity is 13.94 ± 0.10. Worked out again, it changes by 0.098 with every frequency raised by 0.19%, as the tests moved the first frozen mode, with its noise added in quadrature; by 0.012 with the field's response from the other k-mesh. In quadrature those give 0.099.

The error bars are numerical, and rounded up. They leave out the functional's own error, which is usually the larger, and all effects of temperature.

```
Our DFT code, HSE06 with spin, ε∞ and the Born charges: 28 atoms (P1 at rest), 4×3×1 k-points, 500 eV, 68 s on one NVIDIA H100 GPU
Our DFT code, HSE06 with spin, ε∞ and the Born charges on the finer mesh: 28 atoms (P1 at rest), 6×3×2 k-points, 500 eV, 176 s on one NVIDIA H100 GPU
```

### Limits

The static value is harmonic, at 0 K and fixed cell shape, and leaves out any conduction by ions or electrons.

## Infrared spectrum and reflectivity: polymorph S17 of YMnCNO3

### The lines

A vibration absorbs infrared light if it moves charge. Its dipole p is the sum over the atoms of the Born charge times the mass-weighted eigenvector over the root of the mass. The modes are from r²SCAN+rVV10 with a Hubbard U of 3.85 eV on Mn and the Born charges from HSE06, both in our DFT code. A line's strength, averaged over directions, is 974.88 |p|² in km/mol of cells, with p in e/√amu. For the strongest, at 2124 cm⁻¹ (A), that is 974.88 × 8.46402 = 8251.4 km/mol, or 2062.9 for each of the cell's 4 formula units.

The log of the vibrations tells of the spins and the U.

| cm⁻¹ | µm | Symmetry | Strength (km/mol per formula unit) | Share of all (%) | Share along x, y, z (%) | Kinetic energy and motion |
| --- | --- | --- | --- | --- | --- | --- |
| 43.1 | 232.0 | A | 0.506 | 0.0 | 33 64 3 | Y 42%, Mn 29%, O 23% |
| 46.0 | 217.5 | A | 3.41 | 0.1 | 44 42 14 | Mn 46%, Y 35% |
| 61.2 | 163.5 | A | 10.6 | 0.2 | 97 1 2 | Mn 65% |
| 73.3 | 136.4 | A | 4.60 | 0.1 | 6 93 1 | Mn 46%, O 19%, N 15% |
| 76.3 | 131.1 | A | 4.17 | 0.1 | 38 25 37 | Mn 52%, O 24%, Y 16% |
| 92.8 | 107.7 | A | 14.0 | 0.2 | 7 17 76 | O 36%, Mn 27%, Y 27% |
| 102.7 | 97.4 | A | 15.0 | 0.2 | 43 43 14 | Mn 42%, Y 22%, O 19% |
| 103.0 | 97.1 | A | 46.3 | 0.7 | 60 34 7 | Mn 41%, O 30%, Y 23% |
| 109.6 | 91.2 | A | 16.3 | 0.2 | 10 31 59 | O 29%, Mn 28%, Y 26% |
| 116.7 | 85.7 | A | 28.8 | 0.4 | 13 71 16 | O 38%, Y 25% |
| 118.3 | 84.5 | A | 11.7 | 0.2 | 28 55 16 | Y 48%, Mn 24%, O 15% |
| 120.4 | 83.0 | A | 17.7 | 0.3 | 7 11 82 | Y 41%, O 23%, Mn 16% |
| 133.3 | 75.0 | A | 3.78 | 0.1 | 40 0 60 | Y 46%, O 19%, Mn 15% |
| 135.5 | 73.8 | A | 8.74 | 0.1 | 5 18 76 | Y 36%, O 30%, Mn 16% |
| 143.6 | 69.6 | A | 1.47 | 0.0 | 9 89 3 | Y 40%, Mn 40% |
| 147.9 | 67.6 | A | 9.22 | 0.1 | 73 2 25 | Mn 32%, Y 30%, O 22% |
| 154.0 | 64.9 | A | 50.6 | 0.8 | 94 5 1 | O 28%, Mn 24%, N 21% |
| 160.9 | 62.1 | A | 1.12 | 0.0 | 91 1 7 | Y 58%, O 19% |
| 166.9 | 59.9 | A | 22.5 | 0.3 | 65 29 6 | Y 34%, Mn 30%, O 23% |
| 172.8 | 57.9 | A | 5.26 | 0.1 | 21 72 7 | Y 31%, Mn 25%, N 24% |
| 186.4 | 53.6 | A | 26.7 | 0.4 | 1 79 20 | Y 33%, Mn 31%, O 24% |
| 188.8 | 53.0 | A | 25.4 | 0.4 | 43 50 8 | O 51%, Y 15% |
| 196.1 | 51.0 | A | 31.9 | 0.5 | 0 97 3 | O 57%, Y 20% |
| 200.6 | 49.9 | A | 57.3 | 0.9 | 1 58 41 | O 37%, Mn 24%, Y 22% |
| 206.9 | 48.3 | A | 72.7 | 1.1 | 48 28 24 | N 42%, Y 24%, O 16% |
| 221.4 | 45.2 | A | 18.1 | 0.3 | 0 79 21 | Mn 34%, Y 23%, O 19% |
| 228.4 | 43.8 | A | 57.1 | 0.9 | 0 56 44 | Y 35%, O 27%, Mn 27% |
| 237.0 | 42.2 | A | 19.6 | 0.3 | 0 11 89 | O 29%, Mn 27%, Y 24% |
| 245.1 | 40.8 | A | 82.3 | 1.2 | 82 14 3 | O 80%; stretches Mn–O |
| 249.2 | 40.1 | A | 133 | 2.0 | 30 19 51 | O 79% |
| 250.1 | 40.0 | A | 3.70 | 0.1 | 1 61 38 | O 68%, Mn 17% |
| 254.6 | 39.3 | A | 6.80 | 0.1 | 54 6 40 | O 51%, Y 24%, Mn 16% |
| 260.5 | 38.4 | A | 127 | 1.9 | 16 18 65 | O 47%, N 18%, Mn 17% |
| 263.4 | 38.0 | A | 131 | 2.0 | 1 13 86 | N 35%, O 28%, Y 16% |
| 277.0 | 36.1 | A | 23.1 | 0.3 | 63 36 1 | O 68% |
| 277.4 | 36.0 | A | 28.7 | 0.4 | 17 0 83 | O 34%, N 34% |
| 283.9 | 35.2 | A | 113 | 1.7 | 21 55 24 | O 42%, Y 28% |
| 292.2 | 34.2 | A | 7.13 | 0.1 | 27 38 35 | O 33%, N 29%, Mn 17% |
| 299.0 | 33.4 | A | 55.6 | 0.8 | 35 3 62 | N 35%, Mn 23%, O 22% |
| 305.9 | 32.7 | A | 47.2 | 0.7 | 37 62 1 | O 42%, Mn 36% |
| 312.6 | 32.0 | A | 56.2 | 0.9 | 35 2 63 | O 61%, N 17% |
| 326.6 | 30.6 | A | 179 | 2.7 | 7 93 0 | O 63%, Mn 24% |
| 338.4 | 29.5 | A | 83.2 | 1.3 | 65 18 17 | O 54%, N 25% |
| 341.1 | 29.3 | A | 23.3 | 0.4 | 1 88 11 | N 42%, O 27%; stretches Mn–N |
| 348.8 | 28.7 | A | 99.5 | 1.5 | 97 1 1 | O 71% |
| 364.9 | 27.4 | A | 21.2 | 0.3 | 72 11 17 | O 31%, Y 23%, N 22% |
| 386.7 | 25.9 | A | 90.7 | 1.4 | 77 18 4 | O 85% |
| 406.4 | 24.6 | A | 31.8 | 0.5 | 57 33 10 | O 62%, N 20% |
| 414.7 | 24.1 | A | 23.4 | 0.4 | 19 21 59 | O 90% |
| 419.9 | 23.8 | A | 34.0 | 0.5 | 35 63 1 | O 50%, N 30% |
| 426.3 | 23.5 | A | 178 | 2.7 | 99 1 0 | O 85% |
| 432.4 | 23.1 | A | 21.2 | 0.3 | 92 0 8 | O 56%, N 24% |
| 447.6 | 22.3 | A | 47.7 | 0.7 | 28 67 6 | O 52%, N 24% |
| 473.4 | 21.1 | A | 103 | 1.6 | 16 46 37 | O 88%; stretches Mn–O |
| 493.1 | 20.3 | A | 81.7 | 1.2 | 10 16 74 | O 94% |
| 503.8 | 19.8 | A | 131 | 2.0 | 9 3 88 | O 87%; stretches Mn–O |
| 518.1 | 19.3 | A | 88.6 | 1.3 | 0 76 24 | O 94%; stretches Mn–O |
| 525.7 | 19.0 | A | 272 | 4.1 | 1 1 98 | O 91%; stretches Mn–O |
| 593.5 | 16.8 | A | 7.66 | 0.1 | 3 68 29 | O 93%; stretches Mn–O |
| 595.8 | 16.8 | A | 11.2 | 0.2 | 1 36 62 | O 85%; stretches Mn–O |
| 604.1 | 16.6 | A | 36.4 | 0.6 | 3 95 1 | O 92%; stretches Mn–O |
| 646.9 | 15.5 | A | 20.9 | 0.3 | 71 29 0 | C 65%, N 34%; bends CN₂ groups |
| 658.5 | 15.2 | A | 23.3 | 0.4 | 5 79 15 | C 54%, N 41%; bends CN₂ groups |
| 669.4 | 14.9 | A | 13.8 | 0.2 | 82 12 6 | O 73%, C 19%; bends CO₃ groups |
| 670.7 | 14.9 | A | 11.9 | 0.2 | 78 10 11 | C 50%, N 33%, O 16%; bends CN₂ groups |
| 680.6 | 14.7 | A | 34.2 | 0.5 | 11 89 0 | C 60%, N 38%; bends CN₂ groups |
| 688.5 | 14.5 | A | 0.681 | 0.0 | 55 30 15 | O 92%; bends CO₃ groups |
| 722.2 | 13.8 | A | 2.86 | 0.0 | 67 33 0 | O 92%; bends CO₃ groups |
| 741.9 | 13.5 | A | 3.41 | 0.1 | 14 0 86 | O 93%; bends CO₃ groups |
| 834.3 | 12.0 | A | 16.2 | 0.2 | 79 18 3 | C 79%, O 21%; bends CO₃ groups |
| 837.9 | 11.9 | A | 21.3 | 0.3 | 63 34 3 | C 78%, O 22%; bends CO₃ groups |
| 1065.3 | 9.4 | A | 24.9 | 0.4 | 15 21 63 | O 97%; stretches C–O symmetrically |
| 1076.7 | 9.3 | A | 5.42 | 0.1 | 12 4 83 | O 98%; stretches C–O symmetrically |
| 1332.2 | 7.5 | A | 15.8 | 0.2 | 5 1 95 | N 99%; stretches C–N symmetrically |
| 1333.2 | 7.5 | A | 0.904 | 0.0 | 1 5 93 | N 100%; stretches C–N symmetrically |
| 1365.8 | 7.3 | A | 426 | 6.4 | 31 29 40 | C 71%, O 29%; stretches C–O out of phase |
| 1393.9 | 7.2 | A | 212 | 3.2 | 9 2 89 | C 71%, O 29%; stretches C–O out of phase |
| 1505.7 | 6.6 | A | 443 | 6.7 | 17 74 9 | C 73%, O 27%; stretches C–O out of phase |
| 1541.2 | 6.5 | A | 266 | 4.0 | 19 0 81 | C 72%, O 27%; stretches C–O out of phase |
| 2124.5 | 4.7 | A | 2063 | 31.2 | 0 3 97 | C 71%, N 29%; stretches C–N out of phase |
| 2187.6 | 4.6 | A | 47.0 | 0.7 | 10 72 19 | C 70%, N 30%; stretches C–N out of phase |

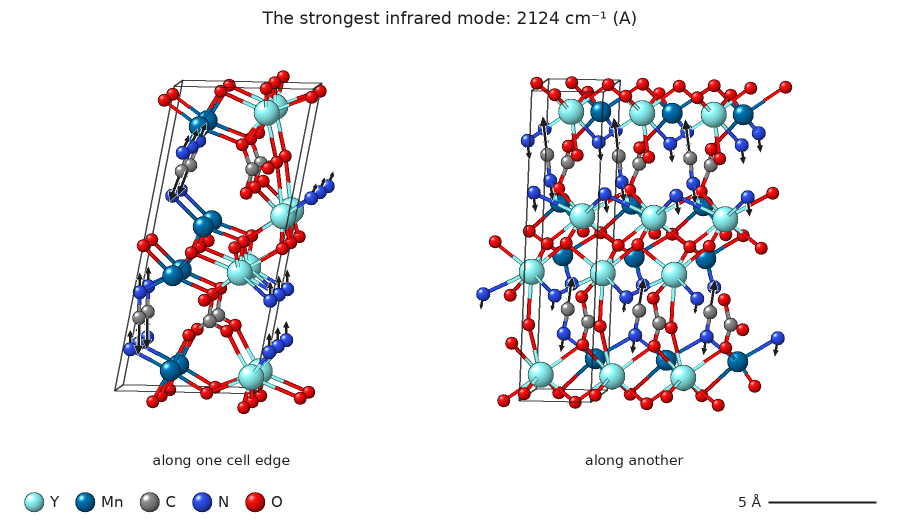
The strongest infrared mode of polymorph S17 of YMnCNO3, at 2124 cm⁻¹ (A). Its kinetic energy and motion: C 71%, N 29%; stretches C–N out of phase. The arrows give the atoms' displacements, much enlarged and seen along two edges of the cell. Those under 15% of the largest are left out.

### The spectrum

A line's oscillator tensor is S(αβ) = 4π(e²/4πε₀) p(α) p(β)/V, with e²/4πε₀ = 14.400 eV Å and V = 342.99 Å³, times 521.47² to put it in cm⁻². With ε∞, from the permittivity's run, in the last row:

| cm⁻¹ | S xx | yy | zz | yz | xz | xy |
| --- | --- | --- | --- | --- | --- | --- |
| 43.1 | 100 | 190 | 8 | 38 | 28 | 138 |
| 46.0 | 890 | 836 | 284 | 487 | -503 | -863 |
| 61.2 | 6100 | 66 | 99 | 81 | 778 | 633 |
| 73.3 | 165 | 2516 | 26 | -255 | 65 | -645 |
| 76.3 | 934 | 603 | 916 | 743 | -925 | -751 |
| 92.8 | 586 | 1411 | 6261 | 2972 | 1916 | 909 |
| 102.7 | 3761 | 3784 | 1266 | 2189 | 2182 | 3772 |
| 103.0 | 16247 | 9213 | 1814 | -4088 | 5428 | -12234 |
| 109.6 | 948 | 2972 | 5696 | 4114 | 2324 | 1679 |
| 116.7 | 2169 | 12008 | 2759 | -5755 | 2446 | -5103 |
| 118.3 | 1939 | 3806 | 1123 | -2068 | -1476 | 2717 |
| 120.4 | 712 | 1152 | 8580 | -3144 | -2472 | 906 |
| 133.3 | 890 | 1 | 1334 | 43 | -1090 | -35 |
| 135.5 | 281 | 930 | 3932 | -1912 | -1052 | 512 |
| 143.6 | 74 | 771 | 23 | -134 | -41 | 239 |
| 147.9 | 3962 | 119 | 1347 | 400 | -2310 | -685 |
| 154.0 | 28156 | 1373 | 271 | -610 | 2760 | -6218 |
| 160.9 | 603 | 9 | 48 | 21 | 171 | 73 |
| 166.9 | 8615 | 3902 | 732 | 1691 | -2512 | -5798 |
| 172.8 | 648 | 2235 | 211 | -687 | -370 | 1203 |
| 186.4 | 181 | 12368 | 3184 | -6275 | -759 | 1495 |
| 188.8 | 6380 | 7415 | 1155 | -2927 | -2715 | 6878 |
| 196.1 | 20 | 18210 | 529 | 3105 | -102 | -597 |
| 200.6 | 356 | 19426 | 13933 | -16452 | -2228 | 2631 |
| 206.9 | 20497 | 12006 | 10290 | -11115 | -14523 | 15687 |
| 221.4 | 0 | 8422 | 2220 | -4324 | -28 | 54 |
| 228.4 | 69 | 18825 | 14733 | -16654 | -1008 | 1140 |
| 237.0 | 0 | 1303 | 10250 | 3654 | -33 | -12 |
| 245.1 | 39805 | 6953 | 1664 | 3401 | -8139 | -16636 |
| 249.2 | 23255 | 15066 | 39706 | 24458 | -30387 | -18718 |
| 250.1 | 21 | 1331 | 826 | -1049 | 131 | -166 |
| 254.6 | 2163 | 234 | 1607 | 613 | -1864 | -711 |
| 260.5 | 12349 | 13615 | 48968 | 25820 | 24591 | 12967 |
| 263.4 | 726 | 10004 | 66391 | 25772 | 6945 | 2696 |
| 277.0 | 8577 | 4853 | 140 | -824 | 1095 | -6451 |
| 277.4 | 2895 | 11 | 13985 | -397 | -6363 | 180 |
| 283.9 | 14102 | 36640 | 16029 | 24234 | 15035 | 22731 |
| 292.2 | 1139 | 1582 | 1478 | -1529 | -1298 | 1342 |
| 299.0 | 11494 | 1062 | 20144 | -4625 | 15216 | -3493 |
| 305.9 | 10338 | 17119 | 299 | 2262 | 1758 | 13303 |
| 312.6 | 11636 | 562 | 20901 | -3429 | -15595 | 2558 |
| 326.6 | 7715 | 97458 | 110 | -3273 | -921 | 27421 |
| 338.4 | 31847 | 8892 | 8252 | 8566 | 16211 | 16828 |
| 341.1 | 144 | 12030 | 1539 | 4303 | -471 | -1316 |
| 348.8 | 57102 | 830 | 643 | -730 | 6058 | -6883 |
| 364.9 | 8996 | 1414 | 2096 | 1722 | -4343 | -3567 |
| 386.7 | 41378 | 9697 | 2318 | 4741 | -9795 | -20031 |
| 406.4 | 10655 | 6127 | 1910 | 3420 | -4511 | -8079 |
| 414.7 | 2680 | 2953 | 8141 | -4903 | 4671 | -2813 |
| 419.9 | 7070 | 12702 | 239 | 1743 | 1300 | 9476 |
| 426.3 | 103455 | 959 | 160 | 391 | -4065 | -9961 |
| 432.4 | 11511 | 33 | 950 | -177 | -3308 | 615 |
| 447.6 | 7762 | 18726 | 1573 | -5427 | 3494 | -12057 |
| 473.4 | 9890 | 28095 | 22772 | 25294 | -15008 | -16669 |
| 493.1 | 4665 | 7782 | 35617 | -16649 | 12890 | -6025 |
| 503.8 | 6583 | 2541 | 68224 | -13166 | 21193 | -4090 |
| 518.1 | 23 | 39751 | 12405 | -22206 | 540 | -966 |
| 525.7 | 1956 | 1065 | 156796 | 12920 | -17512 | -1443 |
| 593.5 | 116 | 3075 | 1317 | -2012 | -391 | 597 |
| 595.8 | 71 | 2394 | 4099 | 3132 | -539 | -412 |
| 604.1 | 737 | 20388 | 312 | -2523 | -480 | 3875 |
| 646.9 | 8703 | 3567 | 4 | 114 | -178 | -5572 |
| 658.5 | 750 | 10823 | 2116 | -4786 | 1260 | -2850 |
| 669.4 | 6647 | 958 | 494 | 688 | 1812 | 2524 |
| 670.7 | 5451 | 728 | 799 | -763 | -2087 | 1992 |
| 680.6 | 2179 | 17940 | 37 | -814 | -284 | 6253 |
| 688.5 | 220 | 121 | 60 | 85 | -115 | -163 |
| 722.2 | 1126 | 555 | 2 | -36 | -51 | 790 |
| 741.9 | 282 | 2 | 1723 | 58 | 697 | 23 |
| 834.3 | 7537 | 1695 | 289 | -700 | 1477 | -3574 |
| 837.9 | 7942 | 4252 | 369 | 1252 | -1711 | -5811 |
| 1065.3 | 2265 | 3133 | 9283 | -5393 | -4585 | 2664 |
| 1076.7 | 398 | 137 | 2655 | 604 | -1028 | -234 |
| 1332.2 | 451 | 53 | 8787 | 682 | -1991 | -154 |
| 1333.2 | 8 | 27 | 497 | -116 | -63 | 15 |
| 1365.8 | 78035 | 72317 | 100155 | -85105 | -88406 | 75122 |
| 1393.9 | 11259 | 2704 | 110837 | 17313 | -35326 | -5518 |
| 1505.7 | 44529 | 192797 | 23254 | 66957 | 32179 | 92656 |
| 1541.2 | 29305 | 580 | 126631 | 8573 | 60917 | 4124 |
| 2124.5 | 3375 | 34511 | 1176372 | 201487 | 63014 | 10793 |
| 2187.6 | 2642 | 19804 | 5248 | 10195 | -3724 | -7234 |
| ε∞ | 3.420 | 3.432 | 4.134 | 0.169 | 0.018 | 0.069 |

Each line is a damped oscillator, which adds S/(ω₀² − ω² − iγω) to ε∞. A harmonic calculation gives no γ, so for drawing and tabulating the curves it is set to 3 cm⁻¹ plus 2% of ω₀, which is a setting and not a result. The peaks' heights rest on that, and their areas don't. With the complex index N = √ε, the reflectivity at normal incidence is |(N − 1)/(N + 1)|² and the absorption coefficient is 4πω Im N, with ω in cm⁻¹. Where a line is strong enough for its longitudinal frequency to lie well above it compared with the damping, the real part of the permittivity along its polarisation is negative over much of the range between the two, so light of that polarisation is strongly reflected there (a reststrahlen band), with a peak reflectivity that depends on the assumed damping. The permittivity has off-diagonal entries, which mix the polarisations, so these curves from its diagonal are approximate.

| cm⁻¹ | ε xx (real, imaginary) | ε yy (real, imaginary) | ε zz (real, imaginary) | Reflectivity along x, y, z (%) | Mean absorption (cm⁻¹) |
| --- | --- | --- | --- | --- | --- |
| 25 | 15.52, 0.17 | 14.12, 0.12 | 13.78, 0.07 | 35.4 33.6 33.1 | 4.94 |
| 50 | 16.66, 1.96 | 12.68, 1.19 | 13.89, 0.47 | 37.0 31.7 33.3 | 98.5 |
| 75 | 13.42, 3.43 | 12.79, 6.70 | 17.45, 2.61 | 33.6 35.3 38.0 | 529 |
| 100 | 31.46, 17.12 | 27.80, 12.35 | 16.45, 5.26 | 52.1 48.9 38.0 | 1365 |
| 125 | 7.48, 2.32 | 0.46, 3.92 | 3.75, 5.20 | 23.0 25.0 24.3 | 1515 |
| 150 | 21.99, 15.03 | 10.81, 1.71 | 8.98, 1.91 | 47.4 28.8 25.6 | 1320 |
| 175 | 3.48, 2.89 | 14.82, 4.03 | 13.85, 1.19 | 16.0 35.6 33.3 | 1027 |
| 200 | 11.86, 4.28 | 5.28, 22.94 | 17.86, 12.34 | 32.1 52.7 43.7 | 4206 |
| 225 | 10.00, 2.07 | 7.76, 10.32 | 19.90, 7.82 | 27.6 36.8 42.3 | 2630 |
| 250 | -2.60, 21.02 | 4.17, 11.82 | 17.54, 27.15 | 56.9 40.1 53.9 | 8600 |
| 275 | 6.26, 6.79 | 7.89, 6.57 | -6.61, 12.07 | 29.5 30.3 59.2 | 6338 |
| 300 | 5.13, 7.42 | 5.59, 5.36 | -3.71, 9.75 | 30.6 25.8 51.4 | 6400 |
| 325 | 7.38, 5.36 | 10.03, 29.81 | -2.35, 2.02 | 27.6 56.2 54.0 | 7971 |
| 350 | -3.31, 17.88 | -6.92, 3.10 | 0.06, 1.22 | 55.7 76.3 16.2 | 9872 |
| 375 | 2.95, 3.53 | -0.46, 1.20 | 2.65, 0.64 | 18.1 28.1 6.4 | 3200 |
| 400 | 2.43, 4.05 | 1.26, 1.59 | 4.55, 0.83 | 20.4 8.3 13.5 | 3159 |
| 425 | 3.33, 22.69 | 0.10, 2.47 | 4.66, 0.99 | 53.5 21.0 14.1 | 7917 |
| 450 | -5.84, 3.07 | 0.80, 3.68 | 7.09, 1.13 | 72.1 22.4 21.0 | 7394 |
| 475 | -2.49, 2.25 | 0.41, 5.04 | 8.75, 5.26 | 53.5 29.4 29.1 | 8133 |
| 500 | -1.09, 1.46 | 1.58, 1.96 | 9.81, 12.28 | 40.0 10.3 40.1 | 7562 |
| 525 | -0.49, 0.58 | -2.00, 3.17 | -0.07, 23.97 | 41.1 43.5 56.6 | 13092 |
| 550 | 0.34, 0.18 | 0.52, 0.44 | -4.91, 2.00 | 7.1 4.1 75.3 | 6211 |
| 575 | 0.98, 0.13 | 1.84, 0.40 | -1.00, 0.67 | 0.1 2.8 54.9 | 3043 |
| 600 | 1.48, 0.19 | 2.35, 2.27 | 0.12, 0.76 | 1.1 12.0 14.0 | 3333 |
| 625 | 1.96, 0.21 | 1.41, 0.49 | 1.14, 0.24 | 2.9 1.7 0.4 | 1024 |
| 650 | 1.90, 0.99 | 2.33, 1.04 | 1.87, 0.25 | 5.0 6.4 2.6 | 2102 |
| 675 | 1.29, 1.06 | 2.01, 1.51 | 2.05, 0.23 | 4.6 7.7 3.3 | 2872 |
| 700 | 1.63, 0.18 | 1.22, 0.36 | 2.45, 0.10 | 1.6 0.9 4.9 | 775 |
| 725 | 1.94, 0.16 | 1.77, 0.16 | 2.77, 0.10 | 2.8 2.1 6.2 | 441 |
| 750 | 2.15, 0.08 | 2.07, 0.07 | 2.88, 0.13 | 3.6 3.2 6.7 | 278 |
| 775 | 2.36, 0.06 | 2.29, 0.06 | 3.10, 0.06 | 4.5 4.2 7.6 | 175 |
| 800 | 2.58, 0.09 | 2.47, 0.06 | 3.27, 0.05 | 5.4 5.0 8.3 | 205 |
| 825 | 2.91, 0.45 | 2.68, 0.18 | 3.43, 0.06 | 7.1 5.9 8.9 | 692 |
| 850 | 2.10, 0.34 | 2.44, 0.16 | 3.51, 0.05 | 3.6 4.8 9.2 | 641 |
| 875 | 2.40, 0.08 | 2.61, 0.05 | 3.63, 0.03 | 4.6 5.5 9.7 | 173 |
| 900 | 2.55, 0.04 | 2.72, 0.03 | 3.74, 0.03 | 5.3 6.0 10.1 | 110 |
| 925 | 2.65, 0.03 | 2.81, 0.02 | 3.83, 0.03 | 5.7 6.4 10.5 | 90.5 |
| 950 | 2.74, 0.02 | 2.88, 0.02 | 3.92, 0.03 | 6.1 6.7 10.8 | 83.7 |
| 975 | 2.81, 0.02 | 2.95, 0.02 | 4.01, 0.03 | 6.4 7.0 11.2 | 84.1 |
| 1000 | 2.87, 0.02 | 3.01, 0.02 | 4.11, 0.04 | 6.6 7.2 11.5 | 93.6 |
| 1025 | 2.93, 0.02 | 3.08, 0.03 | 4.22, 0.06 | 6.9 7.5 11.9 | 129 |
| 1050 | 3.00, 0.05 | 3.16, 0.07 | 4.38, 0.19 | 7.2 7.8 12.5 | 341 |
| 1075 | 2.96, 0.08 | 3.09, 0.10 | 4.07, 0.35 | 7.0 7.6 11.5 | 621 |
| 1100 | 3.02, 0.03 | 3.16, 0.03 | 4.15, 0.09 | 7.3 7.8 11.7 | 187 |
| 1125 | 3.08, 0.02 | 3.22, 0.03 | 4.29, 0.06 | 7.5 8.1 12.2 | 127 |
| 1150 | 3.13, 0.02 | 3.28, 0.03 | 4.39, 0.05 | 7.7 8.3 12.5 | 122 |
| 1175 | 3.18, 0.02 | 3.34, 0.03 | 4.49, 0.05 | 7.9 8.6 12.9 | 132 |
| 1200 | 3.24, 0.03 | 3.40, 0.03 | 4.60, 0.06 | 8.1 8.8 13.3 | 154 |
| 1225 | 3.30, 0.03 | 3.47, 0.04 | 4.72, 0.08 | 8.4 9.1 13.7 | 192 |
| 1250 | 3.37, 0.05 | 3.55, 0.05 | 4.88, 0.10 | 8.7 9.4 14.2 | 256 |
| 1275 | 3.47, 0.07 | 3.66, 0.07 | 5.08, 0.15 | 9.1 9.8 14.9 | 375 |
| 1300 | 3.62, 0.12 | 3.81, 0.12 | 5.38, 0.26 | 9.7 10.4 15.8 | 638 |
| 1325 | 3.87, 0.27 | 4.06, 0.25 | 5.84, 0.64 | 10.7 11.4 17.4 | 1457 |
| 1350 | 4.24, 0.96 | 4.43, 0.89 | 6.37, 1.58 | 12.7 13.2 19.6 | 4261 |
| 1375 | 2.55, 1.50 | 2.89, 1.36 | 4.65, 2.87 | 8.8 9.2 17.9 | 8539 |
| 1400 | 2.52, 0.57 | 3.09, 0.44 | 2.78, 2.68 | 5.7 7.8 14.3 | 6082 |
| 1425 | 2.82, 0.22 | 3.49, 0.28 | 3.08, 0.75 | 6.5 9.3 8.2 | 2090 |
| 1450 | 3.08, 0.17 | 3.93, 0.38 | 3.77, 0.40 | 7.6 11.0 10.4 | 1491 |
| 1475 | 3.35, 0.28 | 4.57, 0.91 | 4.29, 0.41 | 8.7 13.7 12.3 | 2401 |
| 1500 | 3.38, 0.91 | 4.19, 3.49 | 4.71, 0.87 | 9.6 19.0 14.1 | 7802 |
| 1525 | 2.80, 0.69 | 1.14, 1.66 | 4.84, 1.55 | 7.1 9.1 15.4 | 7752 |
| 1550 | 2.47, 0.57 | 1.81, 0.50 | 2.81, 2.02 | 5.5 2.9 11.5 | 6060 |
| 1575 | 2.60, 0.17 | 2.23, 0.22 | 2.98, 0.56 | 5.5 4.0 7.5 | 1921 |
| 1600 | 2.75, 0.08 | 2.47, 0.13 | 3.41, 0.25 | 6.1 5.0 8.9 | 884 |
| 1625 | 2.84, 0.05 | 2.62, 0.08 | 3.67, 0.15 | 6.5 5.6 9.9 | 537 |
| 1650 | 2.90, 0.03 | 2.73, 0.06 | 3.85, 0.11 | 6.8 6.1 10.6 | 381 |
| 1675 | 2.95, 0.02 | 2.81, 0.04 | 3.99, 0.09 | 7.0 6.4 11.1 | 297 |
| 1700 | 2.99, 0.02 | 2.87, 0.03 | 4.11, 0.08 | 7.1 6.6 11.5 | 249 |
| 1725 | 3.02, 0.02 | 2.92, 0.03 | 4.21, 0.07 | 7.3 6.9 11.9 | 221 |
| 1750 | 3.04, 0.01 | 2.96, 0.02 | 4.31, 0.07 | 7.4 7.0 12.2 | 205 |
| 1775 | 3.07, 0.01 | 3.00, 0.02 | 4.41, 0.07 | 7.5 7.2 12.6 | 198 |
| 1800 | 3.08, 0.01 | 3.03, 0.02 | 4.50, 0.08 | 7.5 7.3 12.9 | 199 |
| 1825 | 3.10, 0.01 | 3.06, 0.02 | 4.61, 0.09 | 7.6 7.4 13.3 | 208 |
| 1850 | 3.12, 0.01 | 3.09, 0.01 | 4.72, 0.10 | 7.7 7.5 13.7 | 224 |
| 1875 | 3.13, 0.01 | 3.11, 0.01 | 4.84, 0.11 | 7.7 7.6 14.1 | 249 |
| 1900 | 3.14, 0.01 | 3.13, 0.01 | 4.98, 0.14 | 7.8 7.7 14.5 | 287 |
| 1925 | 3.16, 0.01 | 3.16, 0.01 | 5.15, 0.17 | 7.8 7.8 15.1 | 342 |
| 1950 | 3.17, 0.01 | 3.18, 0.02 | 5.36, 0.21 | 7.9 7.9 15.8 | 423 |
| 1975 | 3.18, 0.01 | 3.20, 0.02 | 5.63, 0.28 | 7.9 8.0 16.6 | 548 |
| 2000 | 3.19, 0.01 | 3.23, 0.02 | 5.99, 0.40 | 8.0 8.1 17.7 | 749 |
| 2025 | 3.20, 0.01 | 3.26, 0.03 | 6.50, 0.61 | 8.0 8.2 19.2 | 1098 |
| 2050 | 3.21, 0.01 | 3.29, 0.04 | 7.27, 1.05 | 8.0 8.4 21.4 | 1780 |
| 2075 | 3.22, 0.01 | 3.35, 0.08 | 8.51, 2.14 | 8.1 8.6 24.9 | 3368 |
| 2100 | 3.23, 0.02 | 3.41, 0.18 | 9.97, 5.68 | 8.1 8.9 31.1 | 8119 |
| 2125 | 3.22, 0.04 | 3.24, 0.38 | 3.56, 12.17 | 8.1 8.4 41.2 | 20061 |
| 2150 | 3.22, 0.03 | 3.11, 0.22 | -2.12, 5.38 | 8.1 7.7 43.0 | 18511 |
| 2175 | 3.23, 0.03 | 3.15, 0.21 | -0.62, 2.09 | 8.1 7.9 28.6 | 11391 |
| 2200 | 3.21, 0.03 | 3.03, 0.18 | 0.54, 1.05 | 8.1 7.4 8.1 | 5776 |
| 2225 | 3.22, 0.01 | 3.06, 0.07 | 1.29, 0.61 | 8.1 7.4 2.0 | 2667 |
| 2250 | 3.23, 0.01 | 3.10, 0.04 | 1.78, 0.40 | 8.1 7.6 2.5 | 1507 |
| 2275 | 3.24, 0.00 | 3.13, 0.02 | 2.13, 0.28 | 8.1 7.7 3.7 | 980 |
| 2300 | 3.24, 0.00 | 3.15, 0.02 | 2.39, 0.21 | 8.2 7.8 4.7 | 695 |
| 2325 | 3.25, 0.00 | 3.17, 0.01 | 2.58, 0.16 | 8.2 7.9 5.5 | 522 |
| 2350 | 3.25, 0.00 | 3.19, 0.01 | 2.74, 0.13 | 8.2 7.9 6.1 | 409 |
| 2375 | 3.26, 0.00 | 3.20, 0.01 | 2.87, 0.10 | 8.2 8.0 6.6 | 330 |
| 2400 | 3.26, 0.00 | 3.21, 0.01 | 2.97, 0.09 | 8.3 8.0 7.1 | 273 |
| 2425 | 3.27, 0.00 | 3.22, 0.01 | 3.06, 0.07 | 8.3 8.1 7.4 | 231 |
| 2450 | 3.27, 0.00 | 3.22, 0.01 | 3.13, 0.06 | 8.3 8.1 7.7 | 198 |
| 2475 | 3.28, 0.00 | 3.23, 0.00 | 3.20, 0.05 | 8.3 8.1 8.0 | 172 |
| 2500 | 3.28, 0.00 | 3.24, 0.00 | 3.26, 0.05 | 8.3 8.2 8.2 | 151 |
| 2525 | 3.28, 0.00 | 3.25, 0.00 | 3.31, 0.04 | 8.3 8.2 8.4 | 135 |
| 2550 | 3.29, 0.00 | 3.25, 0.00 | 3.35, 0.04 | 8.3 8.2 8.6 | 121 |

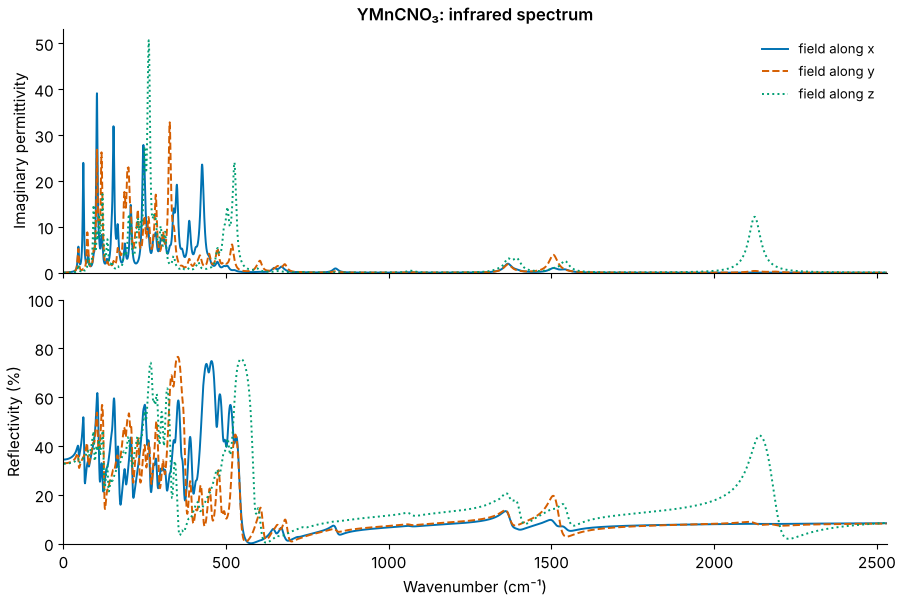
The imaginary permittivity (top) and the reflectivity at normal incidence (bottom) of polymorph S17 of YMnCNO3, for light polarised along each Cartesian axis. Each line has an assumed width of 3 cm⁻¹ plus 2% of its frequency.

Without damping, the widest bands of negative permittivity are 448–469 cm⁻¹ along x; 518–544 cm⁻¹ along y; 2125–2185 cm⁻¹ along z.

### Error bars

The whole strength is 6615 ± 3 km/mol per formula unit. Worked out again, it changes by 2.3 with the field's response from the other k-mesh.

The error bars are numerical, and rounded up. They leave out the functional's own error, which is usually the larger, and all effects of temperature.

### Limits

Widths are assumed. Overtones, combinations, free carriers and the shifts that a powder's grains cause are left out.

## Raman spectrum: polymorph S17 of YMnCNO3

### The Raman tensors

A vibration scatters light if it changes the polarisability. The modes are from r²SCAN+rVV10 with a Hubbard U of 3.85 eV on Mn. Each allowed mode was frozen in, by 0.03 Å for the atom that moves most and in both senses, and ε∞ was calculated for both in HSE06, in our DFT code, on a mesh of 4×3×1 k-points. The slope of the polarisability is V/4π times that of ε∞, and was averaged over the symmetry. This took the place of third-order perturbation theory, which was used only without spin.

The log of the vibrations tells of the spins and the U.

Our DFT code returned these values of ε∞, as xx, yy, zz, yz, xz and xy, with the normal coordinate Q in Å √amu:

| cm⁻¹ | Symmetry | Q | At +Q | At −Q |
| --- | --- | --- | --- | --- |
| 43.1 | A | 0.5253 | 3.408116 3.427886 4.115329 0.164912 0.014277 0.068324 | 3.407074 3.427339 4.114354 0.163486 0.016113 0.066782 |
| 46.0 | A | 0.5181 | 3.406407 3.427536 4.115488 0.162970 0.017979 0.068548 | 3.408748 3.427607 4.113975 0.165462 0.012338 0.066483 |
| 61.2 | A | 0.3163 | 3.409212 3.427764 4.115065 0.164222 0.018412 0.069315 | 3.405756 3.427336 4.114404 0.164262 0.011933 0.065771 |
| 73.3 | A | 0.3277 | 3.405102 3.429665 4.110236 0.164246 0.014882 0.067148 | 3.410017 3.425608 4.119315 0.164176 0.015472 0.067952 |
| 76.3 | A | 0.3663 | 3.408914 3.428487 4.112936 0.166659 0.014882 0.067422 | 3.406316 3.426674 4.116575 0.161625 0.015437 0.067724 |
| 92.8 | A | 0.2789 | 3.406439 3.427357 4.115952 0.165232 0.014166 0.067439 | 3.408598 3.427782 4.113465 0.163224 0.016212 0.067650 |
| 102.7 | A | 0.4746 | 3.413510 3.427734 4.114175 0.164545 0.018464 0.068105 | 3.401663 3.427711 4.115561 0.163971 0.011995 0.067021 |
| 103.0 | A | 0.3769 | 3.405099 3.428139 4.113660 0.164359 0.013920 0.067484 | 3.409758 3.427069 4.115842 0.164055 0.016471 0.067615 |
| 109.6 | A | 0.3520 | 3.409064 3.425479 4.118162 0.160274 0.015382 0.067876 | 3.406058 3.429837 4.111644 0.168062 0.014958 0.067220 |
| 116.7 | A | 0.2538 | 3.407187 3.429265 4.113399 0.163780 0.017323 0.067225 | 3.407926 3.425928 4.116158 0.164632 0.013011 0.067776 |
| 118.3 | A | 0.4482 | 3.406789 3.428249 4.114321 0.163156 0.011809 0.068217 | 3.408488 3.427057 4.115405 0.165235 0.018597 0.066806 |
| 120.4 | A | 0.4441 | 3.406673 3.428281 4.114891 0.166286 0.018988 0.067471 | 3.408455 3.427039 4.114708 0.162137 0.011304 0.067626 |
| 133.3 | A | 0.4434 | 3.409476 3.425189 4.116167 0.156632 0.021147 0.068349 | 3.405864 3.430431 4.113813 0.171829 0.009252 0.066667 |
| 135.5 | A | 0.3121 | 3.408721 3.425725 4.116081 0.159476 0.014966 0.066823 | 3.406364 3.429632 4.113518 0.168908 0.015413 0.068188 |
| 143.6 | A | 0.4313 | 3.407411 3.427634 4.112545 0.161444 0.010438 0.066215 | 3.407794 3.427598 4.117160 0.166970 0.019904 0.068854 |
| 147.9 | A | 0.3598 | 3.406834 3.426558 4.110993 0.159666 0.020005 0.068046 | 3.408429 3.428767 4.118703 0.168783 0.010318 0.066972 |
| 154.0 | A | 0.2486 | 3.407346 3.426990 4.114959 0.164438 0.018631 0.067481 | 3.407790 3.428248 4.114704 0.163936 0.011703 0.067519 |
| 160.9 | A | 0.4374 | 3.406587 3.429701 4.112085 0.168331 0.009113 0.068214 | 3.408878 3.425807 4.117934 0.160074 0.021236 0.066878 |
| 166.9 | A | 0.4506 | 3.407261 3.425985 4.117908 0.162856 0.009678 0.066418 | 3.408126 3.429582 4.112146 0.165549 0.020559 0.068584 |
| 172.8 | A | 0.2682 | 3.407437 3.428033 4.114711 0.165379 0.016400 0.066641 | 3.407674 3.427336 4.115102 0.162996 0.013935 0.068428 |
| 186.4 | A | 0.4735 | 3.405689 3.429182 4.113543 0.161153 0.014832 0.066890 | 3.409227 3.426434 4.116230 0.167142 0.015452 0.068128 |
| 188.8 | A | 0.2311 | 3.406570 3.425341 4.115892 0.162699 0.014327 0.068475 | 3.408524 3.429871 4.113588 0.165739 0.016001 0.066599 |
| 196.1 | A | 0.2250 | 3.408487 3.425488 4.115584 0.164252 0.013378 0.068543 | 3.406621 3.429750 4.113952 0.164148 0.016953 0.066504 |
| 200.6 | A | 0.2997 | 3.409865 3.427558 4.116719 0.166351 0.014678 0.065170 | 3.405008 3.427798 4.112812 0.161960 0.015672 0.069804 |
| 206.9 | A | 0.1797 | 3.406331 3.427747 4.114093 0.163606 0.013236 0.064645 | 3.408749 3.427453 4.115434 0.164891 0.017112 0.070412 |
| 221.4 | A | 0.4647 | 3.403688 3.430859 4.113712 0.165464 0.017613 0.068815 | 3.411323 3.424923 4.116200 0.163104 0.012862 0.066277 |
| 228.4 | A | 0.4162 | 3.408289 3.425520 4.112119 0.161713 0.014416 0.066355 | 3.406471 3.429794 4.117251 0.166539 0.015911 0.068733 |
| 237.0 | A | 0.3235 | 3.408605 3.429296 4.117600 0.159928 0.013396 0.065964 | 3.406749 3.426352 4.112305 0.168710 0.016961 0.069117 |
| 245.1 | A | 0.2049 | 3.406236 3.427541 4.115927 0.164502 0.015238 0.067443 | 3.408978 3.427751 4.113937 0.164052 0.015046 0.067661 |
| 249.2 | A | 0.2544 | 3.406013 3.429495 4.115519 0.166959 0.011995 0.065517 | 3.409368 3.425915 4.114390 0.161608 0.018219 0.069529 |
| 250.1 | A | 0.2258 | 3.407048 3.427408 4.115622 0.161790 0.017180 0.068708 | 3.408141 3.427867 4.114147 0.166622 0.013155 0.066404 |
| 254.6 | A | 0.2645 | 3.402750 3.429116 4.111453 0.164037 0.016363 0.067388 | 3.412411 3.426297 4.118290 0.164326 0.013972 0.067637 |
| 260.5 | A | 0.3558 | 3.406329 3.429181 4.109306 0.166196 0.015488 0.068070 | 3.409205 3.426393 4.120575 0.162257 0.014960 0.067105 |
| 263.4 | A | 0.2276 | 3.406673 3.428618 4.115628 0.160091 0.013413 0.066451 | 3.408446 3.426686 4.113710 0.168346 0.016975 0.068654 |
| 277.0 | A | 0.2500 | 3.408877 3.428255 4.116465 0.164306 0.013719 0.067140 | 3.406401 3.427323 4.113502 0.164139 0.016622 0.067974 |
| 277.4 | A | 0.2214 | 3.407023 3.430444 4.115535 0.163668 0.020641 0.069261 | 3.408319 3.424987 4.114456 0.164888 0.009761 0.065843 |
| 283.9 | A | 0.3093 | 3.403083 3.425535 4.111816 0.163160 0.016484 0.066293 | 3.412463 3.430174 4.118127 0.165277 0.013957 0.068750 |
| 292.2 | A | 0.2500 | 3.406009 3.431719 4.116905 0.162943 0.012198 0.065485 | 3.409434 3.423840 4.113363 0.165560 0.018240 0.069560 |
| 299.0 | A | 0.2162 | 3.405643 3.428188 4.114453 0.161328 0.010772 0.066396 | 3.409692 3.427308 4.115456 0.167223 0.019681 0.068775 |
| 305.9 | A | 0.3273 | 3.409542 3.427622 4.118000 0.161151 0.011479 0.066625 | 3.406090 3.428548 4.112399 0.167136 0.018842 0.068349 |
| 312.6 | A | 0.2269 | 3.404741 3.430429 4.115511 0.164156 0.017247 0.068051 | 3.410713 3.425038 4.114404 0.164339 0.013092 0.066974 |
| 326.6 | A | 0.1754 | 3.406819 3.427354 4.115113 0.164095 0.016763 0.066897 | 3.408089 3.428157 4.114348 0.164212 0.013573 0.068177 |
| 338.4 | A | 0.2403 | 3.409049 3.429051 4.115104 0.161880 0.009762 0.066336 | 3.406704 3.426649 4.115620 0.166729 0.020546 0.068732 |
| 341.1 | A | 0.1953 | 3.408296 3.428087 4.116061 0.163416 0.021349 0.069496 | 3.407256 3.427415 4.114526 0.165255 0.009077 0.065633 |
| 348.8 | A | 0.2343 | 3.407393 3.426919 4.114347 0.162945 0.015822 0.067351 | 3.408064 3.428410 4.115930 0.165399 0.014563 0.067809 |
| 364.9 | A | 0.3808 | 3.408764 3.427587 4.111648 0.164993 0.015930 0.068419 | 3.407854 3.429095 4.121489 0.163645 0.014474 0.066721 |
| 386.7 | A | 0.2046 | 3.408988 3.425107 4.112303 0.164195 0.016116 0.068834 | 3.406360 3.430049 4.117793 0.164259 0.014342 0.066413 |
| 406.4 | A | 0.2423 | 3.408918 3.424023 4.114797 0.159322 0.015153 0.067703 | 3.406596 3.431928 4.115508 0.169156 0.015240 0.067406 |
| 414.7 | A | 0.2116 | 3.401584 3.438760 4.119282 0.167307 0.015684 0.067792 | 3.413794 3.417044 4.110567 0.161353 0.014776 0.067383 |
| 419.9 | A | 0.2201 | 3.408239 3.424512 4.113686 0.168560 0.015127 0.068581 | 3.407358 3.431421 4.117162 0.159750 0.015268 0.066427 |
| 426.3 | A | 0.1770 | 3.408803 3.422929 4.114309 0.163913 0.015183 0.067218 | 3.406263 3.431875 4.115304 0.164547 0.015237 0.067921 |
| 432.4 | A | 0.2556 | 3.405149 3.433106 4.110949 0.169994 0.019249 0.067009 | 3.410608 3.422585 4.120386 0.158352 0.010987 0.068171 |
| 447.6 | A | 0.2091 | 3.407544 3.428984 4.109296 0.166823 0.010529 0.068030 | 3.407874 3.426559 4.121581 0.161398 0.019785 0.067164 |
| 473.4 | A | 0.2084 | 3.405431 3.431579 4.118581 0.164963 0.010669 0.067345 | 3.409957 3.424124 4.111734 0.163471 0.019822 0.067701 |
| 493.1 | A | 0.1750 | 3.407614 3.427950 4.115845 0.164191 0.018867 0.067490 | 3.407619 3.427045 4.114017 0.164223 0.011424 0.067597 |
| 503.8 | A | 0.2348 | 3.409116 3.425961 4.117537 0.161779 0.008600 0.068022 | 3.406740 3.430198 4.113331 0.166864 0.021554 0.066968 |
| 518.1 | A | 0.1654 | 3.409128 3.426965 4.112322 0.164339 0.016514 0.068416 | 3.406442 3.429306 4.118183 0.164075 0.013819 0.066582 |
| 525.7 | A | 0.2504 | 3.411129 3.428170 4.115009 0.163831 0.016840 0.067725 | 3.405330 3.428758 4.116740 0.164899 0.013403 0.067093 |
| 593.5 | A | 0.1658 | 3.406167 3.427019 4.108904 0.167729 0.014249 0.067299 | 3.409523 3.429322 4.121855 0.160449 0.016171 0.067745 |
| 595.8 | A | 0.2357 | 3.408895 3.428802 4.120402 0.160585 0.014837 0.067244 | 3.409180 3.428731 4.113884 0.168204 0.015588 0.067648 |
| 604.1 | A | 0.1360 | 3.405337 3.425879 4.111949 0.166376 0.015077 0.067493 | 3.410208 3.430267 4.118237 0.162035 0.015308 0.067546 |
| 646.9 | A | 0.1286 | 3.408088 3.429288 4.116276 0.163653 0.015085 0.067195 | 3.408210 3.427245 4.115692 0.164948 0.015406 0.067577 |
| 658.5 | A | 0.1426 | 3.407816 3.428376 4.117156 0.163197 0.013991 0.066620 | 3.408166 3.428409 4.115833 0.165208 0.016386 0.068210 |
| 669.4 | A | 0.2163 | 3.406928 3.425759 4.116563 0.164464 0.016831 0.067687 | 3.409657 3.430437 4.116064 0.164196 0.013464 0.067381 |
| 670.7 | A | 0.1482 | 3.408889 3.428595 4.116650 0.164022 0.017360 0.068956 | 3.407874 3.427695 4.116592 0.164989 0.012808 0.066386 |
| 680.6 | A | 0.1346 | 3.408189 3.431039 4.118012 0.163789 0.016125 0.067811 | 3.408013 3.426313 4.115051 0.164393 0.014735 0.067678 |
| 688.5 | A | 0.2059 | 3.407929 3.428585 4.114318 0.164238 0.016047 0.069376 | 3.407845 3.427723 4.116225 0.164278 0.014220 0.066088 |
| 722.2 | A | 0.1855 | 3.407873 3.428415 4.116496 0.166368 0.015899 0.067200 | 3.407755 3.427557 4.114268 0.162247 0.014119 0.067895 |
| 741.9 | A | 0.1825 | 3.408483 3.426706 4.116093 0.166073 0.017120 0.067668 | 3.407198 3.429318 4.114317 0.162167 0.013310 0.067651 |
| 834.3 | A | 0.1169 | 3.408771 3.427746 4.115947 0.164455 0.015290 0.067248 | 3.407374 3.428431 4.114595 0.164058 0.015137 0.067820 |
| 837.9 | A | 0.1179 | 3.407179 3.428066 4.114837 0.164569 0.015108 0.067423 | 3.408826 3.428169 4.115548 0.163638 0.015220 0.067594 |
| 1065.3 | A | 0.1888 | 3.415099 3.435799 4.123973 0.162994 0.014407 0.069265 | 3.400638 3.420330 4.107183 0.165049 0.015873 0.066120 |
| 1076.7 | A | 0.1899 | 3.414239 3.436386 4.124374 0.166084 0.013809 0.068886 | 3.401616 3.419824 4.106558 0.162609 0.016347 0.066453 |
| 1332.2 | A | 0.1658 | 3.419442 3.439073 4.155306 0.169014 0.016210 0.067748 | 3.396715 3.416890 4.078647 0.159815 0.014143 0.067353 |
| 1333.2 | A | 0.1695 | 3.403869 3.421926 4.099265 0.166291 0.011436 0.066967 | 3.412089 3.434410 4.134147 0.161898 0.019401 0.068188 |
| 1365.8 | A | 0.1282 | 3.408389 3.428392 4.120823 0.163013 0.016592 0.068718 | 3.407383 3.427538 4.109670 0.165231 0.013539 0.066403 |
| 1393.9 | A | 0.1286 | 3.408892 3.429749 4.116091 0.162870 0.014939 0.068675 | 3.407064 3.426205 4.114968 0.165545 0.015132 0.066357 |
| 1505.7 | A | 0.1227 | 3.405702 3.426464 4.114466 0.162682 0.014720 0.067780 | 3.410035 3.429396 4.115755 0.165528 0.015663 0.067130 |
| 1541.2 | A | 0.1238 | 3.409829 3.429673 4.116828 0.164627 0.016159 0.067227 | 3.405932 3.426282 4.113611 0.163665 0.014161 0.067755 |
| 2124.5 | A | 0.1611 | 3.413277 3.431784 4.124629 0.163552 0.014882 0.067304 | 3.404830 3.425797 4.099481 0.163979 0.014978 0.067797 |
| 2187.6 | A | 0.1631 | 3.407528 3.425563 4.106927 0.162718 0.016691 0.066690 | 3.410083 3.432286 4.126614 0.165655 0.013753 0.068585 |

The mean of a mode's two senses misses the relaxed cell's ε∞ by up to 0.022, mostly because these runs sample the k-points differently. What the two senses share cancels in their difference.

So the Raman tensors, in Å²/√amu, are as follows, with one for each partner of a degenerate mode.

| cm⁻¹ | Symmetry | xx | yy | zz | yz | xz | xy |
| --- | --- | --- | --- | --- | --- | --- | --- |
| 43.1 | A | 0.027 | 0.014 | 0.025 | 0.037 | -0.048 | 0.040 |
| 46.0 | A | -0.062 | -0.002 | 0.040 | -0.066 | 0.149 | 0.054 |
| 61.2 | A | 0.149 | 0.018 | 0.029 | -0.002 | 0.280 | 0.153 |
| 73.3 | A | -0.205 | 0.169 | -0.378 | 0.003 | -0.025 | -0.033 |
| 76.3 | A | 0.097 | 0.068 | -0.136 | 0.188 | -0.021 | -0.011 |
| 92.8 | A | -0.106 | -0.021 | 0.122 | 0.098 | -0.100 | -0.010 |
| 102.7 | A | 0.341 | 0.001 | -0.040 | 0.017 | 0.186 | 0.031 |
| 103.0 | A | -0.169 | 0.039 | -0.079 | 0.011 | -0.092 | -0.005 |
| 109.6 | A | 0.117 | -0.169 | 0.253 | -0.302 | 0.016 | 0.025 |
| 116.7 | A | -0.040 | 0.179 | -0.148 | -0.046 | 0.232 | -0.030 |
| 118.3 | A | -0.052 | 0.036 | -0.033 | -0.063 | -0.207 | 0.043 |
| 120.4 | A | -0.055 | 0.038 | 0.006 | 0.128 | 0.236 | -0.005 |
| 133.3 | A | 0.111 | -0.161 | 0.072 | -0.468 | 0.366 | 0.052 |
| 135.5 | A | 0.103 | -0.171 | 0.112 | -0.412 | -0.020 | -0.060 |
| 143.6 | A | -0.012 | 0.001 | -0.146 | -0.175 | -0.299 | -0.083 |
| 147.9 | A | -0.060 | -0.084 | -0.292 | -0.346 | 0.367 | 0.041 |
| 154.0 | A | -0.024 | -0.069 | 0.014 | 0.028 | 0.380 | -0.002 |
| 160.9 | A | -0.071 | 0.121 | -0.182 | 0.258 | -0.378 | 0.042 |
| 166.9 | A | -0.026 | -0.109 | 0.175 | -0.082 | -0.330 | -0.066 |
| 172.8 | A | -0.012 | 0.035 | -0.020 | 0.121 | 0.125 | -0.091 |
| 186.4 | A | -0.102 | 0.079 | -0.077 | -0.173 | -0.018 | -0.036 |
| 188.8 | A | -0.115 | -0.268 | 0.136 | -0.180 | -0.099 | 0.111 |
| 196.1 | A | 0.113 | -0.259 | 0.099 | 0.006 | -0.217 | 0.124 |
| 200.6 | A | 0.221 | -0.011 | 0.178 | 0.200 | -0.045 | -0.211 |
| 206.9 | A | -0.184 | 0.022 | -0.102 | -0.098 | -0.294 | -0.438 |
| 221.4 | A | -0.224 | 0.174 | -0.073 | 0.069 | 0.140 | 0.075 |
| 228.4 | A | 0.060 | -0.140 | -0.168 | -0.158 | -0.049 | -0.078 |
| 237.0 | A | 0.078 | 0.124 | 0.223 | -0.370 | -0.150 | -0.133 |
| 245.1 | A | -0.183 | -0.014 | 0.133 | 0.030 | 0.013 | -0.015 |
| 249.2 | A | -0.180 | 0.192 | 0.061 | 0.287 | -0.334 | -0.215 |
| 250.1 | A | -0.066 | -0.028 | 0.089 | -0.292 | 0.243 | 0.139 |
| 254.6 | A | -0.499 | 0.145 | -0.353 | -0.015 | 0.123 | -0.013 |
| 260.5 | A | -0.110 | 0.107 | -0.432 | 0.151 | 0.020 | 0.037 |
| 263.4 | A | -0.106 | 0.116 | 0.115 | -0.495 | -0.214 | -0.132 |
| 277.0 | A | 0.135 | 0.051 | 0.162 | 0.009 | -0.159 | -0.046 |
| 277.4 | A | -0.080 | 0.336 | 0.066 | -0.075 | 0.671 | 0.211 |
| 283.9 | A | -0.414 | -0.205 | -0.278 | -0.093 | 0.111 | -0.108 |
| 292.2 | A | -0.187 | 0.430 | 0.193 | -0.143 | -0.330 | -0.222 |
| 299.0 | A | -0.256 | 0.056 | -0.063 | -0.372 | -0.562 | -0.150 |
| 305.9 | A | 0.144 | -0.039 | 0.234 | -0.250 | -0.307 | -0.072 |
| 312.6 | A | -0.359 | 0.324 | 0.067 | -0.011 | 0.250 | 0.065 |
| 326.6 | A | -0.099 | -0.062 | 0.060 | -0.009 | 0.248 | -0.100 |
| 338.4 | A | 0.133 | 0.136 | -0.029 | -0.275 | -0.612 | -0.136 |
| 341.1 | A | 0.073 | 0.047 | 0.107 | -0.129 | 0.858 | 0.270 |
| 348.8 | A | -0.039 | -0.087 | -0.092 | -0.143 | 0.073 | -0.027 |
| 364.9 | A | 0.033 | -0.054 | -0.353 | 0.048 | 0.052 | 0.061 |
| 386.7 | A | 0.175 | -0.330 | -0.366 | -0.004 | 0.118 | 0.161 |
| 406.4 | A | 0.131 | -0.445 | -0.040 | -0.554 | -0.005 | 0.017 |
| 414.7 | A | -0.788 | 1.401 | 0.562 | 0.384 | 0.059 | 0.026 |
| 419.9 | A | 0.055 | -0.428 | -0.216 | 0.546 | -0.009 | 0.134 |
| 426.3 | A | 0.196 | -0.690 | -0.077 | -0.049 | -0.004 | -0.054 |
| 432.4 | A | -0.291 | 0.562 | -0.504 | 0.622 | 0.441 | -0.062 |
| 447.6 | A | -0.022 | 0.158 | -0.802 | 0.354 | -0.604 | 0.057 |
| 473.4 | A | -0.296 | 0.488 | 0.448 | 0.098 | -0.599 | -0.023 |
| 493.1 | A | 0.000 | 0.071 | 0.143 | -0.002 | 0.580 | -0.008 |
| 503.8 | A | 0.138 | -0.246 | 0.244 | -0.296 | -0.753 | 0.061 |
| 518.1 | A | 0.222 | -0.193 | -0.484 | 0.022 | 0.222 | 0.151 |
| 525.7 | A | 0.316 | -0.032 | -0.094 | -0.058 | 0.187 | 0.034 |
| 593.5 | A | -0.276 | -0.190 | -1.066 | 0.599 | -0.158 | -0.037 |
| 595.8 | A | -0.017 | 0.004 | 0.377 | -0.441 | -0.043 | -0.023 |
| 604.1 | A | -0.489 | -0.440 | -0.631 | 0.436 | -0.023 | -0.005 |
| 646.9 | A | -0.013 | 0.217 | 0.062 | -0.137 | -0.034 | -0.040 |
| 658.5 | A | -0.033 | -0.003 | 0.127 | -0.192 | -0.229 | -0.152 |
| 669.4 | A | -0.172 | -0.295 | 0.031 | 0.017 | 0.213 | 0.019 |
| 670.7 | A | 0.093 | 0.083 | 0.005 | -0.089 | 0.419 | 0.237 |
| 680.6 | A | 0.018 | 0.479 | 0.300 | -0.061 | 0.141 | 0.014 |
| 688.5 | A | 0.006 | 0.057 | -0.126 | -0.003 | 0.121 | 0.218 |
| 722.2 | A | 0.009 | 0.063 | 0.164 | 0.303 | 0.131 | -0.051 |
| 741.9 | A | 0.096 | -0.195 | 0.133 | 0.292 | 0.285 | 0.001 |
| 834.3 | A | 0.163 | -0.080 | 0.158 | 0.046 | 0.018 | -0.067 |
| 837.9 | A | -0.191 | -0.012 | -0.082 | 0.108 | -0.013 | -0.020 |
| 1065.3 | A | 1.045 | 1.118 | 1.213 | -0.149 | -0.106 | 0.227 |
| 1076.7 | A | 0.907 | 1.190 | 1.280 | 0.250 | -0.182 | 0.175 |
| 1332.2 | A | 1.871 | 1.826 | 6.310 | 0.757 | 0.170 | 0.033 |
| 1333.2 | A | -0.662 | -1.005 | -2.808 | 0.354 | -0.641 | -0.098 |
| 1365.8 | A | 0.107 | 0.091 | 1.187 | -0.236 | 0.325 | 0.246 |
| 1393.9 | A | 0.194 | 0.376 | 0.119 | -0.284 | -0.020 | 0.246 |
| 1505.7 | A | -0.482 | -0.326 | -0.143 | -0.317 | -0.105 | 0.072 |
| 1541.2 | A | 0.430 | 0.374 | 0.355 | 0.106 | 0.220 | -0.058 |
| 2124.5 | A | 0.716 | 0.507 | 2.130 | -0.036 | -0.008 | -0.042 |
| 2187.6 | A | -0.214 | -0.562 | -1.647 | -0.246 | 0.246 | -0.159 |

### The lines of a powder

A powder sees only a tensor's mean a and its anisotropy γ, summed in squares over any partners. The activity, here for each primitive cell, is 45a² + 7γ², and the depolarisation ratio is 3γ²/(45a² + 4γ²), which is 0.75 unless the mode keeps the whole symmetry. For the strongest line, at 1332 cm⁻¹ (A), a² = 11.1258 and γ² = 21.7179 Å⁴/amu, so 45a² + 7γ² = 652.69. A line's area is the activity times (ν₀ − ν)⁴ (n + 1)/ν, where ν₀ is the laser's 18,797 cm⁻¹ and n is the mode's occupation, here 0.002 at 300 K. These modes include polar ones. Light that is sent straight back makes a wave along its own path, whose field mixes those modes and moves some of their scattering to other frequencies. So the waves were found for 300 directions, and each one's scattering was shared among the modes that it is made of, with a weight of 1/(1 + (Δ/15 cm⁻¹)⁴) for its distance Δ from each. That usually lowers a polar line's activity, and mixing can raise it. The depolarisation ratios are those of the plain tensors. For this line the activity that is seen becomes 616.18. As the share of the light that is sent straight back, this line's is 73.4 × 10⁻⁹ per cm and steradian.

| cm⁻¹ | Symmetry | a² | γ² | Activity (Å⁴/amu) | Activity seen | Depolarisation | Area (strongest = 100) | Kinetic energy and motion |
| --- | --- | --- | --- | --- | --- | --- | --- | --- |
| 43.1 | A | 0.0005 | 0.0159 | 0.134 | 0.146 | 0.56 | 5.2 | Y 42%, Mn 29%, O 23% |
| 46.0 | A | 0.0001 | 0.0959 | 0.674 | 0.696 | 0.74 | 21.9 | Mn 46%, Y 35% |
| 61.2 | A | 0.0043 | 0.320 | 2.44 | 2.35 | 0.65 | 43.3 | Mn 65% |
| 73.3 | A | 0.0190 | 0.240 | 2.53 | 2.37 | 0.40 | 31.1 | Mn 46%, O 19%, N 15% |
| 76.3 | A | 0.0001 | 0.155 | 1.09 | 1.26 | 0.75 | 15.4 | Mn 52%, O 24%, Y 16% |
| 92.8 | A | 0 | 0.0989 | 0.693 | 0.659 | 0.75 | 5.6 | O 36%, Mn 27%, Y 27% |
| 102.7 | A | 0.0101 | 0.239 | 2.12 | 2.03 | 0.51 | 14.4 | Mn 42%, Y 22%, O 19% |
| 103.0 | A | 0.0049 | 0.0585 | 0.628 | 1.24 | 0.39 | 8.7 | Mn 41%, O 30%, Y 23% |
| 109.6 | A | 0.0045 | 0.415 | 3.11 | 2.54 | 0.67 | 16.1 | O 29%, Mn 28%, Y 26% |
| 116.7 | A | 0 | 0.254 | 1.78 | 1.77 | 0.75 | 10.0 | O 38%, Y 25% |
| 118.3 | A | 0.0003 | 0.152 | 1.08 | 1.54 | 0.74 | 8.5 | Y 48%, Mn 24%, O 15% |
| 120.4 | A | 0 | 0.223 | 1.56 | 1.56 | 0.75 | 8.3 | Y 41%, O 23%, Mn 16% |
| 133.3 | A | 0.0001 | 1.13 | 7.92 | 6.79 | 0.75 | 30.3 | Y 46%, O 19%, Mn 15% |
| 135.5 | A | 0.0002 | 0.600 | 4.21 | 5.55 | 0.75 | 24.1 | Y 36%, O 30%, Mn 16% |
| 143.6 | A | 0.0027 | 0.402 | 2.93 | 3.11 | 0.70 | 12.2 | Y 40%, Mn 40% |
| 147.9 | A | 0.0212 | 0.818 | 6.68 | 5.83 | 0.58 | 21.7 | Mn 32%, Y 30%, O 22% |
| 154.0 | A | 0.0007 | 0.441 | 3.12 | 3.33 | 0.74 | 11.6 | O 28%, Mn 24%, N 21% |
| 160.9 | A | 0.0020 | 0.704 | 5.02 | 5.35 | 0.73 | 17.3 | Y 58%, O 19% |
| 166.9 | A | 0.0002 | 0.422 | 2.96 | 2.10 | 0.75 | 6.4 | Y 34%, Mn 30%, O 23% |
| 172.8 | A | 0 | 0.119 | 0.832 | 1.01 | 0.75 | 2.9 | Y 31%, Mn 25%, N 24% |
| 186.4 | A | 0.0011 | 0.123 | 0.912 | 0.800 | 0.68 | 2.0 | Y 33%, Mn 31%, O 24% |
| 188.8 | A | 0.0068 | 0.287 | 2.32 | 2.06 | 0.59 | 5.1 | O 51%, Y 15% |
| 196.1 | A | 0.0002 | 0.320 | 2.25 | 1.97 | 0.74 | 4.6 | O 57%, Y 20% |
| 200.6 | A | 0.0167 | 0.306 | 2.89 | 3.43 | 0.46 | 7.7 | O 37%, Mn 24%, Y 22% |
| 206.9 | A | 0.0077 | 0.896 | 6.62 | 4.55 | 0.68 | 9.7 | N 42%, Y 24%, O 16% |
| 221.4 | A | 0.0017 | 0.211 | 1.55 | 1.77 | 0.69 | 3.4 | Mn 34%, Y 23%, O 19% |
| 228.4 | A | 0.0069 | 0.147 | 1.34 | 1.35 | 0.49 | 2.4 | Y 35%, O 27%, Mn 27% |
| 237.0 | A | 0.0202 | 0.549 | 4.75 | 5.10 | 0.53 | 8.7 | O 29%, Mn 27%, Y 24% |
| 245.1 | A | 0.0005 | 0.0785 | 0.570 | 1.36 | 0.70 | 2.2 | O 80%; stretches Mn–O |
| 249.2 | A | 0.0006 | 0.828 | 5.82 | 4.29 | 0.74 | 6.8 | O 79% |
| 250.1 | A | 0 | 0.511 | 3.58 | 4.04 | 0.75 | 6.3 | O 68%, Mn 17% |
| 254.6 | A | 0.0554 | 0.389 | 5.21 | 5.61 | 0.29 | 8.6 | O 51%, Y 24%, Mn 16% |
| 260.5 | A | 0.0211 | 0.295 | 3.01 | 3.50 | 0.42 | 5.2 | O 47%, N 18%, Mn 17% |
| 263.4 | A | 0.0017 | 0.973 | 6.89 | 4.30 | 0.74 | 6.2 | N 35%, O 28%, Y 16% |
| 277.0 | A | 0.0134 | 0.0919 | 1.25 | 4.48 | 0.28 | 6.0 | O 68% |
| 277.4 | A | 0.0116 | 1.63 | 11.9 | 8.94 | 0.69 | 12.0 | O 34%, N 34% |
| 283.9 | A | 0.0894 | 0.132 | 4.95 | 4.43 | 0.09 | 5.7 | O 42%, Y 28% |
| 292.2 | A | 0.0212 | 0.827 | 6.74 | 5.84 | 0.58 | 7.2 | O 33%, N 29%, Mn 17% |
| 299.0 | A | 0.0077 | 1.51 | 10.9 | 8.63 | 0.71 | 10.3 | N 35%, Mn 23%, O 22% |
| 305.9 | A | 0.0128 | 0.543 | 4.37 | 3.00 | 0.59 | 3.5 | O 42%, Mn 36% |
| 312.6 | A | 0.0001 | 0.558 | 3.91 | 3.21 | 0.75 | 3.6 | O 61%, N 17% |
| 326.6 | A | 0.0012 | 0.235 | 1.70 | 2.19 | 0.71 | 2.3 | O 63%, Mn 24% |
| 338.4 | A | 0.0064 | 1.43 | 10.3 | 6.89 | 0.71 | 6.8 | O 54%, N 25% |
| 341.1 | A | 0.0057 | 2.48 | 17.6 | 17.4 | 0.73 | 17.0 | N 42%, O 27%; stretches Mn–N |
| 348.8 | A | 0.0053 | 0.0821 | 0.813 | 2.37 | 0.43 | 2.3 | O 71% |
| 364.9 | A | 0.0156 | 0.149 | 1.74 | 2.00 | 0.34 | 1.8 | O 31%, Y 23%, N 22% |
| 386.7 | A | 0.0301 | 0.395 | 4.12 | 3.94 | 0.40 | 3.2 | O 85% |
| 406.4 | A | 0.0140 | 1.18 | 8.91 | 9.63 | 0.66 | 7.3 | O 62%, N 20% |
| 414.7 | A | 0.153 | 4.11 | 35.7 | 31.4 | 0.53 | 23.2 | O 90% |
| 419.9 | A | 0.0386 | 1.13 | 9.61 | 11.5 | 0.54 | 8.4 | O 50%, N 30% |
| 426.3 | A | 0.0362 | 0.633 | 6.06 | 6.57 | 0.46 | 4.7 | O 85% |
| 432.4 | A | 0.0061 | 2.71 | 19.2 | 15.3 | 0.73 | 10.7 | O 56%, N 24% |
| 447.6 | A | 0.0491 | 2.26 | 18.0 | 15.7 | 0.60 | 10.5 | O 52%, N 24% |
| 473.4 | A | 0.0455 | 1.69 | 13.9 | 9.29 | 0.58 | 5.7 | O 88%; stretches Mn–O |
| 493.1 | A | 0.0050 | 1.03 | 7.41 | 11.9 | 0.71 | 6.9 | O 94% |
| 503.8 | A | 0.0021 | 2.17 | 15.3 | 8.22 | 0.74 | 4.7 | O 87%; stretches Mn–O |
| 518.1 | A | 0.0230 | 0.595 | 5.20 | 3.27 | 0.52 | 1.8 | O 94%; stretches Mn–O |
| 525.7 | A | 0.0040 | 0.266 | 2.04 | 1.73 | 0.64 | 0.9 | O 91%; stretches Mn–O |
| 593.5 | A | 0.261 | 1.85 | 24.7 | 19.7 | 0.29 | 9.0 | O 93%; stretches Mn–O |
| 595.8 | A | 0.0148 | 0.739 | 5.84 | 5.61 | 0.61 | 2.5 | O 85%; stretches Mn–O |
| 604.1 | A | 0.271 | 0.601 | 16.4 | 17.0 | 0.12 | 7.6 | O 92%; stretches Mn–O |
| 646.9 | A | 0.0079 | 0.106 | 1.10 | 1.01 | 0.41 | 0.4 | C 65%, N 34%; bends CN₂ groups |
| 658.5 | A | 0.0009 | 0.360 | 2.56 | 3.03 | 0.73 | 1.2 | C 54%, N 41%; bends CN₂ groups |
| 669.4 | A | 0.0211 | 0.219 | 2.48 | 2.82 | 0.36 | 1.1 | O 73%, C 19%; bends CO₃ groups |
| 670.7 | A | 0.0037 | 0.726 | 5.25 | 4.73 | 0.71 | 1.8 | C 50%, N 33%, O 16%; bends CN₂ groups |
| 680.6 | A | 0.0707 | 0.234 | 4.82 | 4.06 | 0.17 | 1.6 | C 60%, N 38%; bends CN₂ groups |
| 688.5 | A | 0.0005 | 0.213 | 1.51 | 1.52 | 0.73 | 0.6 | O 92%; bends CO₃ groups |
| 722.2 | A | 0.0062 | 0.354 | 2.75 | 2.77 | 0.63 | 1.0 | O 92%; bends CO₃ groups |
| 741.9 | A | 0.0001 | 0.597 | 4.18 | 4.28 | 0.75 | 1.5 | O 93%; bends CO₃ groups |
| 834.3 | A | 0.0065 | 0.0786 | 0.841 | 0.763 | 0.39 | 0.2 | C 79%, O 21%; bends CO₃ groups |
| 837.9 | A | 0.0090 | 0.0609 | 0.832 | 0.887 | 0.28 | 0.3 | C 78%, O 22%; bends CO₃ groups |
| 1065.3 | A | 1.27 | 0.276 | 58.9 | 57.4 | 0.01 | 12.4 | O 97%; stretches C–O symmetrically |
| 1076.7 | A | 1.27 | 0.492 | 60.5 | 63.1 | 0.03 | 13.5 | O 98%; stretches C–O symmetrically |
| 1332.2 | A | 11.1 | 21.7 | 653 | 616 | 0.11 | 100.0 | N 99%; stretches C–N symmetrically |
| 1333.2 | A | 2.22 | 5.62 | 139 | 170 | 0.14 | 27.6 | N 100%; stretches C–N symmetrically |
| 1365.8 | A | 0.213 | 1.85 | 22.5 | 18.1 | 0.33 | 2.8 | C 71%, O 29%; stretches C–O out of phase |
| 1393.9 | A | 0.0528 | 0.477 | 5.72 | 9.09 | 0.33 | 1.4 | C 71%, O 29%; stretches C–O out of phase |
| 1505.7 | A | 0.101 | 0.436 | 7.57 | 5.60 | 0.21 | 0.8 | C 73%, O 27%; stretches C–O out of phase |
| 1541.2 | A | 0.149 | 0.194 | 8.07 | 8.95 | 0.08 | 1.2 | C 72%, O 27%; stretches C–O out of phase |
| 2124.5 | A | 1.25 | 2.35 | 72.7 | 41.7 | 0.11 | 3.5 | C 71%, N 29%; stretches C–N out of phase |
| 2187.6 | A | 0.652 | 2.11 | 44.2 | 48.1 | 0.17 | 3.9 | C 70%, N 30%; stretches C–N out of phase |

The Raman tensors are static ones, which hold for a laser well below the crystal's electronic transitions. The laser's 2.33 eV is 1.03 eV below the smallest calculated gap. A band gap doesn't give the energies of any transitions within the d shell of Mn, which can lie below it. One near the laser's energy could change the lines' strengths.

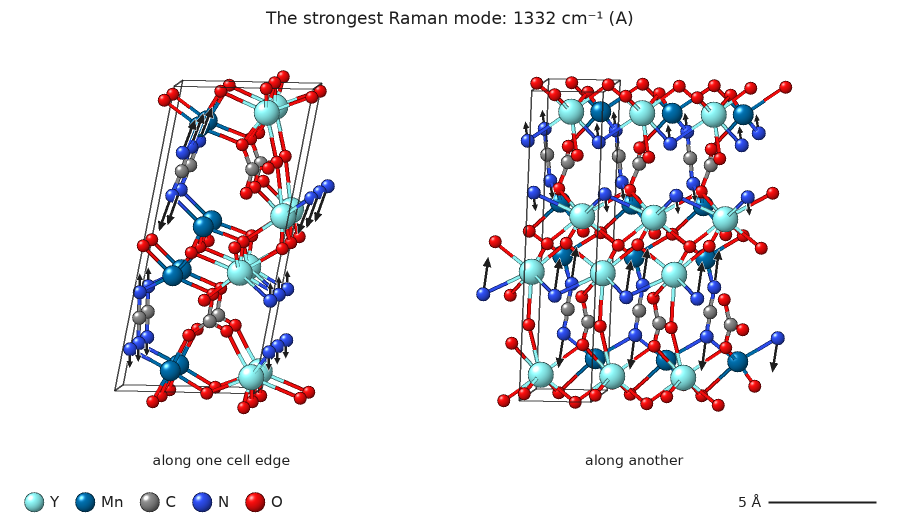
The strongest Raman mode of polymorph S17 of YMnCNO3, at 1332 cm⁻¹ (A). Its kinetic energy and motion: N 99%; stretches C–N symmetrically. The arrows give the atoms' displacements, much enlarged and seen along two edges of the cell. Those under 15% of the largest are left out.

With each line a Lorentzian of 6 cm⁻¹, an assumed width, the spectrum's peaks are as follows, in % of the tallest.

| cm⁻¹ | Height |
| --- | --- |
| 46 | 21.7 |
| 61 | 37.6 |
| 74 | 34.4 |
| 93 | 8.5 |
| 103 | 23.0 |
| 110 | 19.8 |
| 118 | 22.0 |
| 134 | 42.1 |
| 148 | 26.0 |
| 154 | 17.6 |
| 161 | 18.7 |
| 188 | 7.1 |
| 200 | 9.8 |
| 207 | 10.1 |
| 222 | 4.4 |
| 229 | 4.2 |
| 237 | 8.9 |
| 250 | 14.1 |
| 254 | 12.2 |
| 262 | 10.0 |
| 277 | 16.3 |
| 283 | 8.8 |
| 292 | 8.8 |
| 299 | 10.6 |
| 305 | 5.6 |
| 312 | 4.5 |
| 327 | 3.4 |
| 341 | 17.5 |
| 365 | 2.1 |
| 387 | 3.3 |
| 407 | 8.9 |
| 415 | 21.6 |
| 426 | 8.2 |
| 432 | 10.7 |
| 448 | 9.2 |
| 473 | 5.0 |
| 493 | 6.1 |
| 504 | 4.4 |
| 518 | 1.9 |
| 525 | 1.2 |
| 594 | 9.1 |
| 604 | 6.9 |
| 647 | 0.5 |
| 658 | 1.2 |
| 670 | 2.5 |
| 680 | 1.6 |
| 688 | 0.7 |
| 722 | 0.9 |
| 742 | 1.2 |
| 837 | 0.3 |
| 1066 | 10.6 |
| 1076 | 11.4 |
| 1332 | 100.0 |
| 1366 | 3.1 |
| 1394 | 1.4 |
| 1506 | 0.7 |
| 1541 | 1.0 |
| 2124 | 2.8 |
| 2188 | 3.1 |

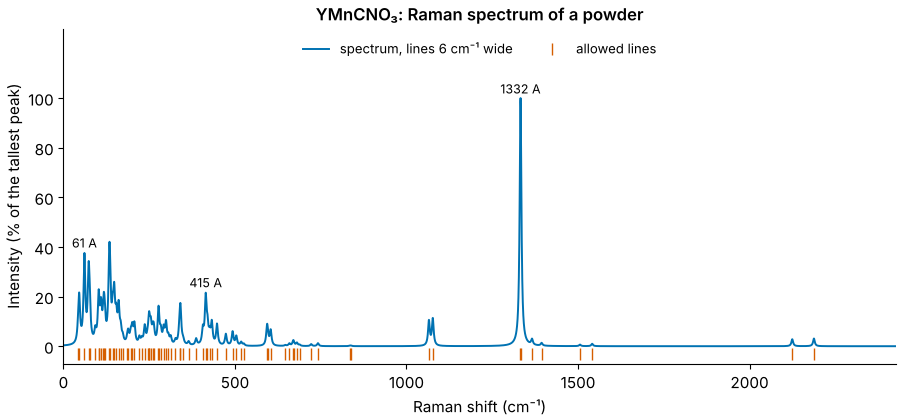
The Stokes Raman spectrum of a powder of polymorph S17 of YMnCNO3, for a laser at 532 nm and 300 K, with resonance left out, with an assumed width of 6 cm⁻¹. The ticks mark every real line that symmetry allows.

### Error bars

Strong modes were repeated from a mesh of 6×3×2, which returned:

| cm⁻¹ | Symmetry | Q | At +Q | At −Q |
| --- | --- | --- | --- | --- |
| 1332.2 | A | 0.1658 | 3.432763 3.444110 4.175467 0.174465 0.018874 0.069319 | 3.409362 3.421638 4.097265 0.164866 0.016650 0.068851 |
| 133.3 | A | 0.4434 | 3.422463 3.430044 4.135533 0.161818 0.023791 0.069894 | 3.418805 3.435339 4.133096 0.177113 0.011767 0.068187 |

For the mode at 1332 cm⁻¹ (A), the tensor above, which is averaged over the symmetry, has a summed square of 47.86 Å⁴/amu. Times (8πQ/V)², with V = 342.99 Å³, that is 0.007063 for the change in ε∞. The repeat gives 0.007363, which differs by 5%, rounded up. For the mode at 133 cm⁻¹ (A), the tensor above, which is averaged over the symmetry, has a summed square of 0.7545 Å⁴/amu. Times (8πQ/V)², with V = 342.99 Å³, that is 0.0007966 for the change in ε∞. The repeat gives 0.0008102, which differs by 2%, rounded up. The areas are uncertain by about as much.

The error bars are numerical, and rounded up. They leave out the functional's own error, which is usually the larger, and all effects of temperature.

```
Our DFT code, HSE06 with spin, ε∞ of a frozen mode: 28 atoms (P1 at rest), 4×3×1 k-points, 500 eV, 66 s (median of 162 runs) on one NVIDIA H100 GPU
Our DFT code, HSE06 with spin, ε∞ of a frozen mode, from a finer mesh: 28 atoms (P1 at rest), 6×3×2 k-points, 500 eV, 174 s (median of 4 runs) on one NVIDIA H100 GPU
```

### Limits

The polarisability is the static one. Widths are assumed, and overtones and longitudinal lines are left out.

## The vibrations under pressure: polymorph S17 of YMnCNO3

The modes are from r²SCAN+rVV10 with a Hubbard U of 3.85 eV on Mn, in our DFT code. The log of the vibrations tells of the spins and the U.

Pressure shortens bonds and usually raises their frequencies, and a mode that falls instead may point to a coming distortion. The elastic constants and the atoms' shifts under strain, from strained cells, gave the cell and the atoms for a small pressure of each sign. Each of those cells then had its force constants calculated as the relaxed one had, by displacements of 0.015 Å in r²SCAN+rVV10 with a Hubbard U of 3.85 eV on Mn, in our DFT code.

### The squeezed cell

Its vectors, as rows in Å, are:

```
 3.5457  -0.0044  -0.0135
 1.7013   6.6967  -0.0315
 0.3336   2.9300  14.2558
```

It returned this stress in GPa, positive in tension:

```
-1.1972   0.0071  -0.0047
 0.0071  -1.1828   0.0090
-0.0047   0.0090  -1.1588
```

So its pressure is +1.1802 GPa from the relaxed cell's -0.0007, at a volume -1.20% from it. The largest force left on an atom is 24.3 meV/Å. Its displaced cells returned these forces in eV/Å, with the shifts in Å:

```
at rest
C1 -0.00006 0.00015 0.00073
C2 0.00018 0.00017 0.00264
C3 -0.00050 -0.00024 -0.00103
C4 -0.00197 0.00000 -0.00168
N1 0.00050 0.00260 0.00104
N2 -0.00020 -0.00182 -0.00193
N3 0.00551 0.00472 0.02323
N4 -0.00380 -0.00060 -0.02047
O1 0.00097 -0.00027 0.00072
O2 -0.00036 0.00003 -0.00356
O3 -0.00102 -0.00183 -0.00012
O4 -0.00200 -0.00030 -0.00044
O5 0.00020 -0.00167 -0.00133
O6 -0.00128 -0.00272 -0.00528
O7 -0.01188 -0.01469 0.00072
O8 0.01160 0.01726 0.01249
O9 0.00294 -0.00346 -0.01456
O10 -0.00209 -0.00147 -0.00061
O11 -0.00231 -0.00197 0.00033
O12 -0.00180 -0.00111 -0.00249
Mn1 0.00072 0.00135 0.00034
Mn2 0.00037 0.00113 -0.00030
Mn3 0.00398 0.00097 0.00098
Mn4 0.00334 0.00472 0.00858
Y1 0.00052 -0.00190 0.00138
Y2 -0.00041 0.00100 -0.00102
Y3 -0.00119 -0.00246 -0.00131
Y4 0.00008 0.00247 0.00299

C1 moved by 0.01500 -0.00002 -0.00006
C1 -0.19756 0.02005 0.05389
C2 0.00001 -0.00198 0.00401
C3 -0.00060 -0.00027 -0.00196
C4 -0.00180 -0.00017 -0.00226
N1 0.09299 -0.00423 -0.02015
N2 0.09678 -0.01389 -0.03321
N3 0.00557 0.00472 0.02396
N4 -0.00374 -0.00057 -0.01983
O1 0.00111 0.00070 0.00008
O2 0.00084 0.00057 -0.00414
O3 0.00169 -0.00308 -0.00047
O4 -0.00023 -0.00014 -0.00051
O5 -0.00032 -0.00176 -0.00097
O6 -0.00190 -0.00214 -0.00424
O7 -0.01195 -0.01476 0.00100
O8 0.01161 0.01746 0.01285
O9 0.00289 -0.00346 -0.01403
O10 -0.00284 -0.00185 -0.00073
O11 -0.00226 -0.00196 0.00046
O12 0.00005 -0.00144 -0.00187
Mn1 0.00249 0.00121 0.00011
Mn2 -0.00017 0.00182 -0.00125
Mn3 0.00405 0.00083 0.00038
Mn4 0.00340 0.00465 0.00808
Y1 0.00117 -0.00171 0.00151
Y2 -0.00018 0.00100 -0.00071
Y3 -0.00107 -0.00230 -0.00241
Y4 0.00004 0.00267 0.00239

C1 moved by -0.01500 0.00002 0.00006
C1 0.19735 -0.01879 -0.05037
C2 0.00023 0.00225 0.00107
C3 -0.00039 -0.00020 0.00001
C4 -0.00214 0.00017 -0.00105
N1 -0.09285 0.01276 0.03030
N2 -0.09621 0.00619 0.01909
N3 0.00545 0.00471 0.02240
N4 -0.00386 -0.00064 -0.02119
O1 0.00087 -0.00119 0.00147
O2 -0.00157 -0.00053 -0.00288
O3 -0.00368 -0.00068 0.00032
O4 -0.00378 -0.00037 -0.00045
O5 0.00072 -0.00159 -0.00171
O6 -0.00063 -0.00333 -0.00636
O7 -0.01180 -0.01462 0.00040
O8 0.01159 0.01704 0.01209
O9 0.00300 -0.00347 -0.01514
O10 -0.00133 -0.00118 -0.00066
O11 -0.00237 -0.00199 0.00021
O12 -0.00365 -0.00077 -0.00315
Mn1 -0.00107 0.00159 0.00078
Mn2 0.00088 0.00033 0.00091
Mn3 0.00391 0.00111 0.00164
Mn4 0.00329 0.00479 0.00915
Y1 -0.00009 -0.00223 0.00106
Y2 -0.00063 0.00100 -0.00140
Y3 -0.00131 -0.00263 -0.00015
Y4 0.00012 0.00228 0.00364

C1 moved by 0.00369 0.01454 -0.00007
C1 -0.03282 -0.44070 -0.64442
C2 0.00406 0.01477 -0.01520
C3 0.00102 0.00005 0.01325
C4 -0.00440 0.00157 0.00707
N1 0.01798 0.20604 0.27938
N2 0.01428 0.20761 0.34299
N3 0.00471 0.00347 0.01169
N4 -0.00487 -0.00106 -0.03032
O1 0.00184 -0.00304 0.01020
O2 -0.00435 -0.01033 0.00760
O3 -0.00395 -0.00169 0.00933
O4 -0.00115 0.00441 -0.01449
O5 0.00011 -0.00080 -0.00568
O6 -0.00079 -0.00540 -0.00989
O7 -0.01057 -0.01321 -0.00407
O8 0.01161 0.01500 0.00758
O9 0.00467 -0.00344 -0.02235
O10 -0.00240 -0.00292 -0.00117
O11 -0.00213 0.00013 -0.00214
O12 -0.00067 -0.00019 -0.01505
Mn1 0.00150 0.01459 0.01974
Mn2 0.00005 -0.00452 0.00067
Mn3 0.00335 0.00404 0.00808
Mn4 0.00310 0.00481 0.01513
Y1 0.00193 0.01797 0.01218
Y2 -0.00115 -0.00451 -0.00523
Y3 -0.00105 -0.00171 0.01339
Y4 0.00012 -0.00094 0.01177

C1 moved by -0.00369 -0.01454 0.00007
C1 0.03313 0.44261 0.64548
C2 -0.00375 -0.01465 0.02047
C3 -0.00203 -0.00053 -0.01534
C4 0.00047 -0.00157 -0.01043
N1 -0.01481 -0.19625 -0.28431
N2 -0.01724 -0.21685 -0.33954
N3 0.00632 0.00599 0.03478
N4 -0.00272 -0.00015 -0.01059
O1 0.00008 0.00264 -0.00872
O2 0.00363 0.01038 -0.01478
O3 0.00192 -0.00216 -0.00956
O4 -0.00289 -0.00508 0.01379
O5 0.00029 -0.00256 0.00304
O6 -0.00174 0.00000 -0.00074
O7 -0.01319 -0.01617 0.00551
O8 0.01159 0.01951 0.01739
O9 0.00120 -0.00348 -0.00676
O10 -0.00177 -0.00011 0.00001
O11 -0.00250 -0.00412 0.00279
O12 -0.00292 -0.00200 0.01000
Mn1 0.00006 -0.01228 -0.01899
Mn2 0.00066 0.00661 -0.00113
Mn3 0.00460 -0.00208 -0.00612
Mn4 0.00359 0.00463 0.00205
Y1 -0.00099 -0.02159 -0.00967
Y2 0.00034 0.00670 0.00333
Y3 -0.00134 -0.00324 -0.01612
Y4 0.00004 0.00585 -0.00583

C1 moved by 0.00034 0.00302 0.01469
C1 0.04201 -0.76866 -2.04217
C2 0.00324 0.01317 -0.06728
C3 0.00410 0.00094 0.04235
C4 -0.00878 0.00516 0.02397
N1 -0.01916 0.32597 0.83757
N2 -0.02282 0.41709 1.10725
N3 0.00304 0.00194 -0.01173
N4 -0.00702 -0.00208 -0.05069
O1 0.00914 -0.00545 0.04228
O2 -0.01072 -0.03080 0.02961
O3 -0.00211 -0.00794 0.03523
O4 -0.00277 0.00893 -0.03335
O5 -0.00004 -0.00034 -0.01530
O6 0.00013 -0.00792 -0.02477
O7 -0.00826 -0.01094 -0.01327
O8 0.01147 0.01034 -0.00250
O9 0.00798 -0.00388 -0.03721
O10 -0.00358 -0.00168 -0.01496
O11 -0.00197 0.00153 -0.00955
O12 -0.00017 0.00056 -0.03046
Mn1 0.00148 0.03188 0.05548
Mn2 -0.00109 -0.02534 0.03497
Mn3 0.00313 0.00653 0.02226
Mn4 0.00260 0.00472 0.02927
Y1 0.00343 0.05083 0.02336
Y2 -0.00231 -0.01069 0.00124
Y3 -0.00111 -0.00078 0.03830
Y4 0.00022 -0.00309 0.03011

C1 moved by -0.00034 -0.00302 -0.01469
C1 -0.04187 0.76332 2.02763
C2 -0.00296 -0.01297 0.07262
C3 -0.00511 -0.00142 -0.04449
C4 0.00485 -0.00518 -0.02738
N1 0.02384 -0.36301 -0.92870
N2 0.01847 -0.37375 -1.00173
N3 0.00798 0.00749 0.05817
N4 -0.00056 0.00088 0.00988
O1 -0.00724 0.00505 -0.04104
O2 0.00997 0.03088 -0.03666
O3 0.00011 0.00449 -0.03565
O4 -0.00121 -0.00938 0.03239
O5 0.00044 -0.00302 0.01254
O6 -0.00267 0.00234 0.01423
O7 -0.01550 -0.01843 0.01472
O8 0.01173 0.02417 0.02748
O9 -0.00212 -0.00305 0.00815
O10 -0.00061 -0.00098 0.01391
O11 -0.00266 -0.00547 0.01031
O12 -0.00342 -0.00286 0.02562
Mn1 0.00002 -0.02878 -0.05472
Mn2 0.00189 0.02824 -0.03577
Mn3 0.00484 -0.00460 -0.02038
Mn4 0.00409 0.00473 -0.01215
Y1 -0.00242 -0.05520 -0.02036
Y2 0.00150 0.01265 -0.00356
Y3 -0.00127 -0.00418 -0.04088
Y4 -0.00006 0.00804 -0.02416

C2 moved by 0.01500 -0.00002 -0.00006
C1 -0.00015 0.00427 0.00336
C2 -0.70316 -0.31660 -0.09969
C3 -0.00034 -0.00029 0.00021
C4 -0.00225 -0.00013 -0.00103
N1 0.00333 -0.00444 0.00579
N2 0.00164 -0.01058 -0.00358
N3 0.00542 0.00404 0.02213
N4 -0.00385 -0.00032 -0.02139
O1 0.18802 0.05646 0.14641
O2 0.14868 0.04820 -0.07685
O3 0.33985 0.22017 0.02540
O4 -0.00236 -0.00363 -0.00460
O5 0.00303 0.00037 -0.00508
O6 -0.00023 -0.00178 -0.00292
O7 -0.01175 -0.01441 0.00021
O8 0.01162 0.01725 0.01221
O9 0.00313 -0.00365 -0.01514
O10 -0.00167 0.00079 -0.00058
O11 -0.00266 0.00096 0.00248
O12 -0.00162 -0.00252 -0.00195
Mn1 0.00312 0.01889 -0.00178
Mn2 -0.00022 0.00680 -0.00076
Mn3 0.00400 0.00125 0.00092
Mn4 0.00341 0.00414 0.00793
Y1 0.00411 -0.01143 -0.02865
Y2 0.01189 -0.01490 0.02957
Y3 -0.00117 -0.00113 0.00143
Y4 0.00024 0.00227 0.00598

C2 moved by -0.01500 0.00002 0.00006
C1 0.00005 -0.00397 -0.00179
C2 0.67919 0.29430 0.10072
C3 -0.00066 -0.00019 -0.00230
C4 -0.00168 0.00012 -0.00235
N1 -0.00229 0.00950 -0.00371
N2 -0.00202 0.00699 -0.00032
N3 0.00560 0.00539 0.02435
N4 -0.00375 -0.00089 -0.01953
O1 -0.18444 -0.05945 -0.15018
O2 -0.14972 -0.05117 0.07478
O3 -0.31876 -0.19599 -0.02147
O4 -0.00163 0.00299 0.00371
O5 -0.00261 -0.00367 0.00241
O6 -0.00235 -0.00367 -0.00754
O7 -0.01201 -0.01497 0.00123
O8 0.01157 0.01728 0.01277
O9 0.00274 -0.00327 -0.01397
O10 -0.00249 -0.00370 -0.00060
O11 -0.00197 -0.00486 -0.00180
O12 -0.00197 0.00027 -0.00303
Mn1 -0.00164 -0.01606 0.00246
Mn2 0.00095 -0.00449 0.00018
Mn3 0.00396 0.00071 0.00102
Mn4 0.00328 0.00528 0.00920
Y1 -0.00323 0.00781 0.03082
Y2 -0.01280 0.01686 -0.03100
Y3 -0.00121 -0.00377 -0.00406
Y4 -0.00008 0.00266 0.00001

C2 moved by 0.00369 0.01454 -0.00007
C1 -0.00211 0.01652 0.01141
C2 -0.48284 -0.73045 -0.06359
C3 -0.00048 -0.00034 -0.00096
C4 -0.00199 -0.00034 -0.00207
N1 0.00268 -0.00652 0.00322
N2 0.00167 -0.01777 -0.00668
N3 0.00549 0.00410 0.02298
N4 -0.00379 -0.00032 -0.02061
O1 0.09245 0.18687 0.13959
O2 0.07323 0.18434 -0.10144
O3 0.29497 0.37430 0.02930
O4 -0.00237 -0.00189 -0.00542
O5 0.00121 -0.00044 -0.00433
O6 -0.00066 -0.00294 -0.00339
O7 -0.01189 -0.01444 0.00081
O8 0.01163 0.01740 0.01283
O9 0.00292 -0.00361 -0.01429
O10 -0.00217 0.00170 -0.00119
O11 -0.00399 0.00202 0.00692
O12 -0.00180 -0.00216 -0.00081
Mn1 0.00401 0.02427 -0.00715
Mn2 -0.00026 0.00749 -0.00067
Mn3 0.00412 0.00094 0.00029
Mn4 0.00335 0.00514 0.00722
Y1 0.00808 -0.01672 -0.03964
Y2 0.00959 -0.02748 0.03166
Y3 -0.00116 -0.00236 0.00107
Y4 0.00015 0.00270 0.00497

C2 moved by -0.00369 -0.01454 0.00007
C1 0.00194 -0.01619 -0.01006
C2 0.45140 0.70215 0.05841
C3 -0.00053 -0.00013 -0.00112
C4 -0.00194 0.00032 -0.00132
N1 -0.00161 0.01172 -0.00101
N2 -0.00204 0.01419 0.00283
N3 0.00554 0.00533 0.02349
N4 -0.00380 -0.00089 -0.02032
O1 -0.09272 -0.18564 -0.14321
O2 -0.07880 -0.18677 0.10435
O3 -0.25836 -0.34809 -0.02395
O4 -0.00163 0.00139 0.00443
O5 -0.00083 -0.00296 0.00158
O6 -0.00192 -0.00261 -0.00714
O7 -0.01187 -0.01494 0.00064
O8 0.01157 0.01713 0.01215
O9 0.00294 -0.00332 -0.01480
O10 -0.00205 -0.00457 -0.00005
O11 -0.00070 -0.00589 -0.00613
O12 -0.00180 -0.00008 -0.00409
Mn1 -0.00262 -0.02151 0.00826
Mn2 0.00100 -0.00509 -0.00003
Mn3 0.00384 0.00098 0.00165
Mn4 0.00333 0.00432 0.00991
Y1 -0.00682 0.01244 0.04201
Y2 -0.01028 0.02907 -0.03381
Y3 -0.00122 -0.00259 -0.00367
Y4 0.00001 0.00227 0.00103

C2 moved by 0.00034 0.00302 0.01469
C1 0.00068 -0.01523 -0.06327
C2 -0.16170 -0.16488 -1.08737
C3 0.00294 0.00138 0.03139
C4 -0.00646 0.00459 0.01762
N1 0.00010 0.01875 0.04681
N2 -0.00096 0.01613 0.03916
N3 0.00366 0.00385 -0.00251
N4 -0.00602 -0.00074 -0.04356
O1 0.16129 0.15483 0.52201
O2 -0.08157 -0.06332 0.30781
O3 0.08015 0.09496 0.18286
O4 -0.00241 -0.01013 -0.00560
O5 0.00094 -0.00280 -0.02588
O6 -0.00082 0.00576 -0.02139
O7 -0.00962 -0.01323 -0.00985
O8 0.01131 0.01203 0.00033
O9 0.00668 -0.00540 -0.03110
O10 -0.00268 0.00444 -0.01886
O11 -0.00247 -0.00592 -0.02223
O12 -0.00099 -0.00417 -0.00910
Mn1 -0.00087 -0.03127 0.00053
Mn2 0.00046 0.02019 0.00668
Mn3 0.00442 0.00057 0.01504
Mn4 0.00278 0.00059 0.02631
Y1 -0.00766 -0.05981 0.02946
Y2 0.01004 0.03170 0.06397
Y3 -0.00149 0.00284 0.01939
Y4 0.00035 0.00432 0.03141

C2 moved by -0.00034 -0.00302 -0.01469
C1 -0.00082 0.01551 0.06485
C2 0.19851 0.19700 1.12801
C3 -0.00396 -0.00186 -0.03359
C4 0.00254 -0.00462 -0.02104
N1 0.00090 -0.01360 -0.04506
N2 0.00058 -0.01973 -0.04300
N3 0.00737 0.00558 0.04904
N4 -0.00157 -0.00047 0.00277
O1 -0.18662 -0.17392 -0.58250
O2 0.06917 0.04883 -0.28732
O3 -0.08033 -0.09803 -0.18458
O4 -0.00158 0.00948 0.00478
O5 -0.00063 -0.00058 0.02340
O6 -0.00178 -0.01122 0.01103
O7 -0.01414 -0.01615 0.01131
O8 0.01189 0.02251 0.02468
O9 -0.00083 -0.00152 0.00205
O10 -0.00154 -0.00746 0.01767
O11 -0.00219 0.00199 0.02284
O12 -0.00261 0.00199 0.00411
Mn1 0.00231 0.03405 0.00013
Mn2 0.00029 -0.01809 -0.00720
Mn3 0.00353 0.00136 -0.01312
Mn4 0.00391 0.00880 -0.00923
Y1 0.00911 0.05691 -0.02673
Y2 -0.01038 -0.02966 -0.06554
Y3 -0.00089 -0.00771 -0.02210
Y4 -0.00020 0.00062 -0.02561

C3 moved by 0.01500 -0.00002 -0.00006
C1 -0.00015 0.00172 0.00497
C2 0.00035 0.00017 0.00605
C3 -0.22108 -0.01271 -0.21562
C4 -0.00181 -0.00419 -0.00754
N1 0.00053 0.00164 -0.00246
N2 -0.00017 -0.00271 -0.00514
N3 0.10727 0.01242 0.12845
N4 0.09932 0.00631 0.08267
O1 0.00063 -0.00045 -0.00169
O2 0.00011 0.00044 -0.00603
O3 -0.00120 -0.00182 -0.00182
O4 -0.00014 -0.00113 -0.00375
O5 0.00095 -0.00139 -0.00359
O6 0.00138 -0.00226 -0.00796
O7 -0.00957 -0.01790 0.00405
O8 0.01223 0.02024 0.01658
O9 0.00221 -0.00179 -0.01048
O10 0.00231 -0.00147 -0.00317
O11 -0.00255 -0.00235 -0.00024
O12 -0.00192 -0.00156 -0.00381
Mn1 0.00070 0.00128 0.00313
Mn2 0.00034 0.00053 0.00134
Mn3 0.00580 0.00521 0.00460
Mn4 0.00309 0.00062 0.00967
Y1 0.00060 -0.00129 0.00584
Y2 -0.00032 0.00117 0.00201
Y3 0.00132 0.00148 0.00021
Y4 -0.00017 -0.00021 0.00378

C3 moved by -0.01500 0.00002 0.00006
C1 0.00002 -0.00140 -0.00346
C2 0.00001 0.00017 -0.00074
C3 0.22023 0.01225 0.21393
C4 -0.00230 0.00409 0.00430
N1 0.00047 0.00354 0.00450
N2 -0.00023 -0.00093 0.00124
N3 -0.09285 -0.00250 -0.07401
N4 -0.11043 -0.00768 -0.13188
O1 0.00130 -0.00010 0.00310
O2 -0.00083 -0.00037 -0.00111
O3 -0.00085 -0.00185 0.00156
O4 -0.00384 0.00045 0.00274
O5 -0.00056 -0.00198 0.00097
O6 -0.00392 -0.00315 -0.00263
O7 -0.01412 -0.01154 -0.00268
O8 0.01101 0.01446 0.00838
O9 0.00370 -0.00514 -0.01867
O10 -0.00653 -0.00146 0.00188
O11 -0.00207 -0.00160 0.00092
O12 -0.00165 -0.00068 -0.00117
Mn1 0.00075 0.00140 -0.00241
Mn2 0.00040 0.00173 -0.00191
Mn3 0.00209 -0.00317 -0.00261
Mn4 0.00364 0.00865 0.00758
Y1 0.00045 -0.00251 -0.00306
Y2 -0.00050 0.00084 -0.00402
Y3 -0.00373 -0.00644 -0.00308
Y4 0.00037 0.00494 0.00236

C3 moved by 0.00369 0.01454 -0.00007
C1 -0.00012 0.00079 0.00272
C2 0.00017 0.00009 0.00497
C3 -0.06653 -0.20674 -0.11332
C4 0.00177 0.01263 -0.00655
N1 0.00053 0.00219 -0.00064
N2 -0.00024 -0.00254 -0.00342
N3 0.03821 0.09386 0.08941
N4 0.02832 0.09223 0.02350
O1 0.00079 -0.00050 -0.00092
O2 -0.00004 0.00050 -0.00536
O3 -0.00109 -0.00175 -0.00115
O4 -0.00107 -0.00008 0.00303
O5 0.00050 0.00000 -0.00640
O6 -0.00013 -0.00175 -0.01049
O7 -0.01609 -0.01323 0.00321
O8 0.00955 0.01730 0.01480
O9 0.00164 -0.00334 -0.00978
O10 -0.00060 -0.00369 -0.00036
O11 -0.00236 -0.00107 -0.00046
O12 -0.00185 0.00093 -0.00147
Mn1 0.00056 0.00272 0.00218
Mn2 0.00037 -0.00030 0.00029
Mn3 0.00528 0.00650 0.00840
Mn4 0.00251 0.00686 -0.00197
Y1 0.00054 -0.00030 0.00389
Y2 -0.00032 -0.00127 0.00095
Y3 -0.00092 0.00133 0.00636
Y4 0.00066 -0.00135 -0.00137

C3 moved by -0.00369 -0.01454 0.00007
C1 -0.00001 -0.00048 -0.00126
C2 0.00018 0.00026 0.00030
C3 0.06574 0.20628 0.11206
C4 -0.00581 -0.01287 0.00338
N1 0.00047 0.00300 0.00272
N2 -0.00016 -0.00109 -0.00045
N3 -0.02586 -0.08261 -0.03423
N4 -0.03736 -0.09515 -0.07404
O1 0.00115 -0.00005 0.00237
O2 -0.00069 -0.00044 -0.00174
O3 -0.00096 -0.00192 0.00090
O4 -0.00291 -0.00061 -0.00404
O5 -0.00010 -0.00341 0.00379
O6 -0.00244 -0.00359 -0.00006
O7 -0.00766 -0.01628 -0.00183
O8 0.01367 0.01744 0.01013
O9 0.00426 -0.00363 -0.01946
O10 -0.00360 0.00083 -0.00080
O11 -0.00226 -0.00299 0.00121
O12 -0.00174 -0.00320 -0.00355
Mn1 0.00089 -0.00005 -0.00149
Mn2 0.00037 0.00257 -0.00086
Mn3 0.00278 -0.00472 -0.00636
Mn4 0.00414 0.00233 0.01902
Y1 0.00051 -0.00350 -0.00118
Y2 -0.00049 0.00330 -0.00303
Y3 -0.00150 -0.00589 -0.00892
Y4 -0.00058 0.00650 0.00744

C3 moved by 0.00034 0.00302 0.01469
C1 -0.00086 0.01507 0.04140
C2 0.00151 0.00004 0.03552
C3 -0.22738 -0.11019 -2.13999
C4 0.01557 -0.00340 -0.06549
N1 0.00082 -0.00678 -0.03282
N2 0.00000 -0.01058 -0.03283
N3 0.10865 0.06197 0.97611
N4 0.11816 0.04275 1.06506
O1 -0.00265 -0.00195 -0.02240
O2 0.00401 0.00374 -0.02744
O3 -0.00275 -0.00161 -0.01663
O4 -0.00283 -0.00146 -0.02672
O5 0.00051 -0.00012 -0.02103
O6 0.00072 0.00420 -0.03217
O7 -0.02034 -0.02702 0.04137
O8 0.00770 0.03717 0.05114
O9 -0.01116 0.00157 0.03029
O10 -0.00242 0.00015 -0.03250
O11 -0.00258 -0.00891 -0.00760
O12 0.00007 -0.00482 -0.01596
Mn1 0.00039 0.00078 0.02668
Mn2 0.00039 -0.00344 0.01608
Mn3 0.01105 0.04374 0.02500
Mn4 0.00626 -0.03419 0.02138
Y1 0.00073 0.00336 0.04258
Y2 -0.00001 0.00255 0.02890
Y3 -0.00109 0.03887 0.04707
Y4 -0.00241 -0.04148 0.02503

C3 moved by -0.00034 -0.00302 -0.01469
C1 0.00074 -0.01480 -0.04004
C2 -0.00118 0.00029 -0.03026
C3 0.22619 0.11134 2.13618
C4 -0.01962 0.00328 0.06227
N1 0.00019 0.01196 0.03489
N2 -0.00040 0.00696 0.02911
N3 -0.11190 -0.05379 -1.03750
N4 -0.11153 -0.04500 -0.99599
O1 0.00458 0.00140 0.02383
O2 -0.00474 -0.00369 0.02034
O3 0.00072 -0.00203 0.01640
O4 -0.00117 0.00102 0.02609
O5 -0.00010 -0.00315 0.01848
O6 -0.00328 -0.00974 0.02152
O7 -0.00334 -0.00208 -0.04007
O8 0.01547 -0.00274 -0.02632
O9 0.01708 -0.00844 -0.05938
O10 -0.00173 -0.00307 0.03112
O11 -0.00204 0.00506 0.00819
O12 -0.00366 0.00251 0.01107
Mn1 0.00105 0.00197 -0.02604
Mn2 0.00034 0.00573 -0.01671
Mn3 -0.00285 -0.04133 -0.02316
Mn4 0.00041 0.04407 -0.00414
Y1 0.00032 -0.00718 -0.03976
Y2 -0.00080 -0.00063 -0.03096
Y3 -0.00125 -0.04407 -0.04978
Y4 0.00253 0.04616 -0.01934

C4 moved by 0.01500 -0.00002 -0.00006
C1 0.00008 -0.00247 -0.00582
C2 -0.00013 0.00020 -0.00205
C3 -0.00013 0.00365 0.01643
C4 -0.62697 -0.31043 0.13283
N1 0.00054 0.00340 0.00632
N2 -0.00032 -0.00069 0.00282
N3 0.00952 -0.01194 0.01591
N4 -0.00340 -0.00527 -0.03144
O1 0.00150 0.00016 0.00398
O2 -0.00102 0.00002 -0.00011
O3 -0.00065 -0.00183 0.00231
O4 -0.00227 0.00002 0.00566
O5 -0.00007 0.00214 0.00244
O6 -0.00137 -0.00681 -0.00619
O7 0.28133 0.18878 -0.09045
O8 0.17662 0.11497 0.06650
O9 0.15214 -0.00134 -0.10824
O10 -0.00179 -0.00332 0.00001
O11 -0.00196 0.00597 0.00440
O12 0.00199 -0.00161 0.00319
Mn1 0.00066 0.00282 -0.00313
Mn2 0.00055 0.00161 -0.00542
Mn3 0.01033 0.01737 -0.00803
Mn4 -0.00243 0.00199 0.01304
Y1 0.00063 -0.00201 -0.00299
Y2 -0.00041 -0.00212 -0.00510
Y3 0.00365 0.01138 -0.02855
Y4 0.00342 -0.00464 0.02172

C4 moved by -0.01500 0.00002 0.00006
C1 -0.00021 0.00276 0.00724
C2 0.00048 0.00014 0.00729
C3 -0.00082 -0.00416 -0.01838
C4 0.60655 0.29057 -0.13047
N1 0.00046 0.00179 -0.00421
N2 -0.00008 -0.00294 -0.00667
N3 0.00155 0.02126 0.03043
N4 -0.00420 0.00405 -0.00952
O1 0.00043 -0.00071 -0.00251
O2 0.00029 0.00004 -0.00697
O3 -0.00140 -0.00183 -0.00253
O4 -0.00172 -0.00066 -0.00654
O5 0.00047 -0.00542 -0.00502
O6 -0.00118 0.00138 -0.00438
O7 -0.29056 -0.19569 0.08174
O8 -0.15158 -0.08290 -0.04270
O9 -0.14620 -0.00587 0.08447
O10 -0.00238 0.00036 -0.00124
O11 -0.00265 -0.00993 -0.00362
O12 -0.00560 -0.00062 -0.00812
Mn1 0.00078 -0.00014 0.00379
Mn2 0.00019 0.00066 0.00476
Mn3 -0.00224 -0.01540 0.01006
Mn4 0.00898 0.00727 0.00402
Y1 0.00042 -0.00179 0.00571
Y2 -0.00041 0.00412 0.00301
Y3 -0.00604 -0.01599 0.02574
Y4 -0.00332 0.00968 -0.01534

C4 moved by 0.00369 0.01454 -0.00007
C1 -0.00017 0.00108 0.00377
C2 0.00000 -0.00010 0.00600
C3 -0.00441 0.01451 -0.00247
C4 -0.45821 -0.96274 -0.07429
N1 0.00057 0.00217 -0.00174
N2 -0.00036 -0.00326 -0.00430
N3 0.00855 -0.02393 0.02887
N4 -0.00244 -0.01351 -0.02047
O1 0.00071 -0.00047 -0.00143
O2 0.00013 0.00064 -0.00626
O3 -0.00102 -0.00148 -0.00161
O4 -0.00201 0.00164 0.00649
O5 -0.00022 -0.00050 -0.00120
O6 -0.00165 -0.01301 -0.01450
O7 0.26445 0.37834 -0.11059
O8 0.14690 0.40761 0.19194
O9 0.03444 0.14123 -0.01492
O10 -0.00164 -0.00401 -0.00180
O11 -0.00166 0.01576 -0.00367
O12 -0.00093 0.00157 -0.00614
Mn1 0.00038 0.00491 0.00286
Mn2 0.00034 0.00089 0.00129
Mn3 0.01081 0.00654 -0.02559
Mn4 -0.00334 0.02215 0.04541
Y1 0.00050 -0.00172 0.00443
Y2 -0.00021 -0.00488 0.00584
Y3 0.00335 0.01924 -0.04580
Y4 0.00717 0.01132 0.03991

C4 moved by -0.00369 -0.01454 0.00007
C1 0.00004 -0.00082 -0.00242
C2 0.00036 0.00045 -0.00080
C3 0.00341 -0.01493 0.00057
C4 0.43346 0.96637 0.12030
N1 0.00044 0.00302 0.00391
N2 -0.00004 -0.00035 0.00051
N3 0.00248 0.03347 0.01747
N4 -0.00511 0.01224 -0.02056
O1 0.00124 -0.00007 0.00292
O2 -0.00087 -0.00059 -0.00079
O3 -0.00102 -0.00218 0.00141
O4 -0.00200 -0.00224 -0.00732
O5 0.00060 -0.00274 -0.00138
O6 -0.00089 0.00753 0.00397
O7 -0.25295 -0.37479 0.09501
O8 -0.13932 -0.40956 -0.19766
O9 -0.02789 -0.14803 -0.01610
O10 -0.00254 0.00110 0.00052
O11 -0.00304 -0.01975 0.00441
O12 -0.00262 -0.00393 0.00136
Mn1 0.00106 -0.00223 -0.00225
Mn2 0.00040 0.00138 -0.00199
Mn3 -0.00294 -0.00433 0.02798
Mn4 0.01030 -0.01272 -0.02862
Y1 0.00055 -0.00206 -0.00172
Y2 -0.00061 0.00689 -0.00795
Y3 -0.00559 -0.02418 0.04282
Y4 -0.00685 -0.00692 -0.03357

C4 moved by 0.00034 0.00302 0.01469
C1 -0.00058 0.00951 0.02540
C2 0.00087 -0.00036 0.02289
C3 -0.00737 -0.00111 -0.06501
C4 0.06374 -0.31238 -0.94313
N1 0.00065 -0.00082 -0.01945
N2 -0.00011 -0.00755 -0.02014
N3 0.01024 -0.00268 0.05900
N4 -0.00139 -0.00508 0.01707
O1 -0.00113 -0.00194 -0.01313
O2 0.00249 0.00101 -0.01882
O3 -0.00221 -0.00127 -0.01021
O4 -0.00202 0.00382 -0.00772
O5 0.00036 -0.00867 -0.01496
O6 -0.00137 -0.00894 -0.01732
O7 -0.05248 -0.03267 0.18465
O8 0.09882 0.27639 0.32300
O9 -0.09740 0.05463 0.39649
O10 -0.00244 -0.00355 -0.00514
O11 -0.00121 0.00533 -0.01972
O12 -0.00294 0.00550 -0.02537
Mn1 0.00049 0.00312 0.01477
Mn2 0.00009 -0.00176 0.01545
Mn3 -0.00327 -0.04520 -0.00570
Mn4 -0.00242 0.03396 0.04897
Y1 0.00024 -0.00042 0.02041
Y2 -0.00003 0.00076 0.02480
Y3 -0.00382 -0.01637 0.00791
Y4 0.00424 0.05677 0.02502

C4 moved by -0.00034 -0.00302 -0.01469
C1 0.00045 -0.00921 -0.02395
C2 -0.00052 0.00070 -0.01764
C3 0.00636 0.00056 0.06267
C4 -0.03728 0.34015 0.90517
N1 0.00035 0.00601 0.02152
N2 -0.00028 0.00393 0.01631
N3 0.00081 0.01234 -0.01260
N4 -0.00621 0.00370 -0.05777
O1 0.00306 0.00138 0.01457
O2 -0.00322 -0.00094 0.01173
O3 0.00016 -0.00239 0.00997
O4 -0.00199 -0.00448 0.00675
O5 0.00002 0.00532 0.01236
O6 -0.00117 0.00359 0.00675
O7 0.02777 0.00170 -0.18117
O8 -0.08612 -0.27131 -0.31361
O9 0.08402 -0.05798 -0.37778
O10 -0.00174 0.00063 0.00397
O11 -0.00348 -0.00941 0.02055
O12 -0.00075 -0.00773 0.02033
Mn1 0.00095 -0.00046 -0.01408
Mn2 0.00064 0.00402 -0.01603
Mn3 0.01108 0.04676 0.00757
Mn4 0.00938 -0.02508 -0.03199
Y1 0.00081 -0.00338 -0.01769
Y2 -0.00079 0.00126 -0.02694
Y3 0.00147 0.01167 -0.01013
Y4 -0.00376 -0.05134 -0.01881

N1 moved by 0.01500 -0.00002 -0.00006
C1 0.09331 -0.01017 -0.03085
C2 0.00302 0.00172 0.00147
C3 -0.00044 -0.00021 -0.00043
C4 -0.00197 0.00009 -0.00138
N1 -0.08394 0.00934 0.03170
N2 -0.04833 -0.00432 -0.00614
N3 0.00548 0.00472 0.02275
N4 -0.00384 -0.00062 -0.02088
O1 0.00071 -0.00008 0.00069
O2 -0.00135 -0.00032 -0.00248
O3 0.00441 -0.00761 0.00467
O4 -0.00284 -0.00018 -0.00053
O5 -0.00227 -0.00084 -0.00148
O6 -0.00100 -0.00320 -0.00593
O7 -0.01184 -0.01465 0.00053
O8 0.01158 0.01716 0.01227
O9 0.00318 -0.00353 -0.01483
O10 -0.00157 -0.00247 -0.00106
O11 -0.00234 -0.00196 0.00040
O12 0.00286 -0.00214 -0.00265
Mn1 0.00318 0.00193 0.00077
Mn2 0.00131 0.00581 -0.00280
Mn3 0.00403 0.00122 0.00113
Mn4 0.00331 0.00481 0.00890
Y1 0.02699 0.00491 0.00520
Y2 -0.00041 0.00086 -0.00187
Y3 -0.00125 -0.00262 -0.00067
Y4 0.00006 0.00241 0.00353

N1 moved by -0.01500 0.00002 0.00006
C1 -0.09255 0.00613 0.02161
C2 -0.00257 -0.00129 0.00344
C3 -0.00053 -0.00026 -0.00135
C4 -0.00201 -0.00006 -0.00182
N1 0.08427 0.00273 -0.01831
N2 0.04802 0.00061 0.00199
N3 0.00553 0.00470 0.02347
N4 -0.00378 -0.00059 -0.02026
O1 0.00122 -0.00041 0.00095
O2 0.00053 0.00017 -0.00438
O3 -0.00653 0.00364 -0.00457
O4 -0.00115 -0.00033 -0.00057
O5 0.00267 -0.00275 -0.00138
O6 -0.00155 -0.00232 -0.00478
O7 -0.01190 -0.01471 0.00081
O8 0.01162 0.01731 0.01260
O9 0.00273 -0.00341 -0.01444
O10 -0.00262 -0.00043 -0.00030
O11 -0.00228 -0.00196 0.00023
O12 -0.00645 -0.00001 -0.00252
Mn1 -0.00173 0.00090 0.00009
Mn2 -0.00068 -0.00416 0.00276
Mn3 0.00392 0.00075 0.00097
Mn4 0.00337 0.00463 0.00841
Y1 -0.02606 -0.01014 -0.00334
Y2 -0.00042 0.00109 -0.00025
Y3 -0.00113 -0.00231 -0.00170
Y4 0.00011 0.00250 0.00263

N1 moved by 0.00369 0.01454 -0.00007
C1 0.01506 0.19903 0.29198
C2 -0.00585 -0.00685 0.01971
C3 -0.00142 -0.00043 -0.00992
C4 -0.00123 -0.00060 -0.00477
N1 -0.01690 -0.28433 -0.29178
N2 -0.01396 -0.01926 0.05249
N3 0.00606 0.00541 0.03061
N4 -0.00317 -0.00031 -0.01371
O1 -0.00264 0.01443 -0.00902
O2 0.00443 0.00807 -0.01632
O3 0.00178 0.00958 -0.01364
O4 -0.00243 -0.00441 0.00769
O5 -0.00098 0.01322 0.00134
O6 -0.00143 0.00019 -0.00157
O7 -0.01220 -0.01504 0.00272
O8 0.01170 0.01813 0.01464
O9 0.00235 -0.00278 -0.01204
O10 0.00000 0.00065 0.02627
O11 -0.00244 -0.00336 0.00033
O12 -0.00037 -0.00537 -0.01005
Mn1 0.00120 -0.00807 -0.00723
Mn2 0.00530 0.05715 -0.04951
Mn3 0.00270 0.00676 -0.00336
Mn4 0.00343 0.00452 0.00521
Y1 0.01215 0.01586 -0.00404
Y2 0.00022 0.00508 0.00574
Y3 -0.00130 -0.00259 -0.00964
Y4 -0.00001 -0.00465 -0.00210

N1 moved by -0.00369 -0.01454 0.00007
C1 -0.01712 -0.20353 -0.28592
C2 0.00621 0.00709 -0.01481
C3 0.00044 -0.00004 0.00803
C4 -0.00273 0.00061 0.00151
N1 0.02121 0.29472 0.29285
N2 0.01334 0.01495 -0.05580
N3 0.00496 0.00402 0.01570
N4 -0.00444 -0.00090 -0.02735
O1 0.00467 -0.01520 0.01073
O2 -0.00522 -0.00817 0.00940
O3 -0.00387 -0.01333 0.01361
O4 -0.00158 0.00387 -0.00869
O5 0.00139 -0.01654 -0.00411
O6 -0.00112 -0.00569 -0.00909
O7 -0.01155 -0.01433 -0.00134
O8 0.01150 0.01636 0.01027
O9 0.00355 -0.00415 -0.01717
O10 -0.00422 -0.00359 -0.02768
O11 -0.00219 -0.00057 0.00032
O12 -0.00321 0.00313 0.00497
Mn1 0.00026 0.01082 0.00806
Mn2 -0.00458 -0.05282 0.04583
Mn3 0.00525 -0.00479 0.00540
Mn4 0.00325 0.00492 0.01205
Y1 -0.01220 -0.02091 0.00573
Y2 -0.00104 -0.00308 -0.00784
Y3 -0.00108 -0.00234 0.00716
Y4 0.00017 0.00957 0.00820

N1 moved by 0.00034 0.00302 0.01469
C1 -0.02239 0.35764 0.93196
C2 0.00361 -0.00031 0.05232
C3 -0.00427 -0.00125 -0.03682
C4 0.00332 -0.00441 -0.02226
N1 0.02111 -0.38587 -1.14010
N2 -0.00461 0.05551 0.12740
N3 0.00756 0.00664 0.05201
N4 -0.00115 0.00080 0.00459
O1 -0.00459 0.00106 -0.03170
O2 0.00428 0.01851 -0.02564
O3 -0.00117 -0.00726 -0.01944
O4 -0.00165 -0.00881 0.02389
O5 -0.00018 0.00357 0.00606
O6 -0.00182 0.00309 0.01337
O7 -0.01468 -0.01751 0.01190
O8 0.01180 0.02295 0.02470
O9 -0.00097 -0.00302 0.00356
O10 -0.00127 0.01522 0.03429
O11 -0.00260 -0.00388 0.00801
O12 -0.00216 -0.00603 0.02137
Mn1 0.00048 -0.01513 -0.02693
Mn2 -0.00252 -0.03949 0.03784
Mn3 0.00414 -0.00095 -0.01695
Mn4 0.00388 0.00466 -0.00852
Y1 0.00675 -0.00222 0.02793
Y2 0.00056 0.00609 -0.00278
Y3 -0.00128 -0.00321 -0.03284
Y4 -0.00011 0.00364 -0.01721

N1 moved by -0.00034 -0.00302 -0.01469
C1 0.01879 -0.31650 -0.83735
C2 -0.00339 0.00042 -0.04615
C3 0.00320 0.00075 0.03414
C4 -0.00716 0.00433 0.01854
N1 -0.01629 0.34728 1.04693
N2 0.00399 -0.05696 -0.12715
N3 0.00350 0.00283 -0.00511
N4 -0.00640 -0.00198 -0.04504
O1 0.00642 -0.00157 0.03262
O2 -0.00487 -0.01804 0.01805
O3 -0.00080 0.00385 0.01869
O4 -0.00235 0.00809 -0.02435
O5 0.00060 -0.00711 -0.00858
O6 -0.00073 -0.00844 -0.02360
O7 -0.00912 -0.01191 -0.01027
O8 0.01140 0.01166 0.00047
O9 0.00677 -0.00391 -0.03235
O10 -0.00289 -0.01824 -0.03576
O11 -0.00203 -0.00012 -0.00721
O12 -0.00147 0.00391 -0.02609
Mn1 0.00097 0.01748 0.02709
Mn2 0.00342 0.04403 -0.03953
Mn3 0.00384 0.00280 0.01858
Mn4 0.00281 0.00476 0.02540
Y1 -0.00599 -0.00309 -0.02520
Y2 -0.00135 -0.00397 0.00078
Y3 -0.00110 -0.00172 0.02967
Y4 0.00027 0.00137 0.02277

N2 moved by 0.01500 -0.00002 -0.00006
C1 0.09596 -0.00711 -0.01835
C2 0.00202 0.00162 0.00153
C3 -0.00047 -0.00028 -0.00082
C4 -0.00209 -0.00013 -0.00156
N1 -0.04772 0.00058 -0.00217
N2 -0.13673 0.00556 0.01828
N3 0.00550 0.00449 0.02300
N4 -0.00382 -0.00059 -0.02063
O1 0.00091 -0.00060 0.00100
O2 0.00431 -0.00318 -0.00262
O3 -0.00055 -0.00302 -0.00099
O4 0.00493 0.00152 -0.00470
O5 0.00038 -0.00171 -0.00139
O6 -0.00317 -0.00166 -0.00351
O7 -0.01182 -0.01458 0.00059
O8 0.01163 0.01735 0.01252
O9 0.00295 -0.00342 -0.01465
O10 -0.00183 -0.00140 -0.00062
O11 -0.00209 -0.00152 0.00019
O12 -0.00247 -0.00095 -0.00262
Mn1 0.07754 0.00431 0.00575
Mn2 -0.00046 0.00089 -0.00036
Mn3 0.00396 0.00100 0.00112
Mn4 0.00359 0.00449 0.00836
Y1 0.00177 -0.00181 0.00116
Y2 -0.00137 -0.00031 -0.00036
Y3 -0.00094 -0.00193 -0.00122
Y4 0.00010 0.00242 0.00310

N2 moved by -0.01500 0.00002 0.00006
C1 -0.09707 0.01279 0.03322
C2 -0.00167 -0.00133 0.00416
C3 -0.00056 -0.00019 -0.00150
C4 -0.00181 0.00010 -0.00195
N1 0.04863 0.00468 0.00464
N2 0.13729 -0.01688 -0.04012
N3 0.00554 0.00497 0.02366
N4 -0.00376 -0.00061 -0.02013
O1 0.00096 0.00011 0.00016
O2 -0.00498 0.00362 -0.00465
O3 -0.00151 -0.00072 0.00053
O4 -0.00889 -0.00226 0.00421
O5 0.00002 -0.00166 -0.00122
O6 0.00061 -0.00378 -0.00696
O7 -0.01197 -0.01482 0.00093
O8 0.01156 0.01721 0.01253
O9 0.00289 -0.00351 -0.01434
O10 -0.00234 -0.00149 -0.00049
O11 -0.00253 -0.00245 0.00055
O12 -0.00113 -0.00129 -0.00218
Mn1 -0.07598 0.00058 -0.00104
Mn2 0.00120 0.00150 -0.00029
Mn3 0.00400 0.00091 0.00071
Mn4 0.00310 0.00494 0.00869
Y1 -0.00074 -0.00232 0.00156
Y2 0.00055 0.00238 -0.00175
Y3 -0.00144 -0.00302 -0.00164
Y4 0.00006 0.00256 0.00273

N2 moved by 0.00369 0.01454 -0.00007
C1 0.01671 0.21527 0.33451
C2 -0.00780 -0.01319 0.02305
C3 -0.00138 -0.00078 -0.00945
C4 -0.00094 -0.00178 -0.00695
N1 -0.01339 -0.01396 0.05866
N2 -0.02683 -0.22302 -0.40968
N3 0.00598 0.00395 0.02972
N4 -0.00318 -0.00011 -0.01468
O1 0.00195 0.00306 -0.00778
O2 0.00311 0.02320 -0.01195
O3 0.00290 0.00740 -0.00458
O4 0.00148 -0.00353 -0.00518
O5 0.00028 -0.00193 0.00045
O6 -0.00125 0.00064 0.00798
O7 -0.01241 -0.01502 0.00322
O8 0.01181 0.01920 0.01595
O9 0.00199 -0.00330 -0.00987
O10 -0.00190 0.00044 0.00220
O11 -0.00229 0.00061 0.00195
O12 -0.00232 -0.00175 0.00428
Mn1 0.02090 0.01661 0.01040
Mn2 0.00050 0.00765 -0.00379
Mn3 0.00425 -0.00036 -0.00342
Mn4 0.00349 0.00383 0.00315
Y1 0.00023 -0.01425 0.00039
Y2 -0.00093 -0.01294 -0.00090
Y3 -0.00096 0.00022 -0.00582
Y4 0.00006 0.00386 -0.00185

N2 moved by -0.00369 -0.01454 0.00007
C1 -0.01462 -0.20923 -0.33831
C2 0.00819 0.01353 -0.01753
C3 0.00037 0.00031 0.00726
C4 -0.00297 0.00176 0.00352
N1 0.01467 0.02001 -0.05693
N2 0.02275 0.21298 0.41109
N3 0.00505 0.00551 0.01683
N4 -0.00441 -0.00109 -0.02618
O1 -0.00006 -0.00355 0.00902
O2 -0.00380 -0.02289 0.00483
O3 -0.00496 -0.01116 0.00416
O4 -0.00555 0.00302 0.00448
O5 0.00012 -0.00142 -0.00310
O6 -0.00132 -0.00612 -0.01848
O7 -0.01136 -0.01438 -0.00174
O8 0.01139 0.01534 0.00906
O9 0.00387 -0.00363 -0.01919
O10 -0.00228 -0.00336 -0.00336
O11 -0.00233 -0.00459 -0.00119
O12 -0.00128 -0.00049 -0.00916
Mn1 -0.01820 -0.01437 -0.00935
Mn2 0.00025 -0.00530 0.00319
Mn3 0.00371 0.00228 0.00532
Mn4 0.00320 0.00563 0.01397
Y1 0.00080 0.01026 0.00238
Y2 0.00014 0.01508 -0.00134
Y3 -0.00143 -0.00519 0.00305
Y4 0.00010 0.00110 0.00776

N2 moved by 0.00034 0.00302 0.01469
C1 -0.01922 0.37743 0.99987
C2 -0.00301 -0.00685 0.04855
C3 -0.00390 -0.00116 -0.03327
C4 0.00279 -0.00401 -0.02021
N1 -0.00441 0.05437 0.12725
N2 0.02025 -0.45105 -1.17280
N3 0.00736 0.00645 0.04907
N4 -0.00141 0.00056 0.00209
O1 -0.00346 0.00301 -0.02497
O2 0.00576 0.02162 -0.02980
O3 0.00062 0.00101 -0.02106
O4 -0.00336 -0.01310 0.02835
O5 0.00037 -0.00141 0.00768
O6 -0.00017 0.00791 0.01769
O7 -0.01437 -0.01725 0.01069
O8 0.01183 0.02255 0.02353
O9 -0.00067 -0.00300 0.00183
O10 -0.00110 0.00275 0.01552
O11 -0.00258 -0.00412 0.00474
O12 -0.00280 -0.00282 0.01591
Mn1 0.00423 0.01318 0.03161
Mn2 0.00099 0.01866 -0.01317
Mn3 0.00424 -0.00188 -0.01498
Mn4 0.00371 0.00414 -0.00627
Y1 -0.00115 -0.03507 -0.00821
Y2 0.00073 0.00566 0.00694
Y3 -0.00121 -0.00239 -0.02982
Y4 -0.00004 0.00488 -0.01670

N2 moved by -0.00034 -0.00302 -0.01469
C1 0.02281 -0.42340 -1.10709
C2 0.00329 0.00726 -0.04399
C3 0.00295 0.00070 0.03173
C4 -0.00680 0.00407 0.01715
N1 0.00565 -0.05107 -0.12877
N2 -0.02488 0.49468 1.27991
N3 0.00363 0.00297 -0.00309
N4 -0.00622 -0.00178 -0.04336
O1 0.00550 -0.00363 0.02687
O2 -0.00661 -0.02186 0.02301
O3 -0.00263 -0.00455 0.02119
O4 -0.00071 0.01262 -0.02944
O5 0.00003 -0.00201 -0.01049
O6 -0.00234 -0.01338 -0.02831
O7 -0.00935 -0.01208 -0.00942
O8 0.01136 0.01187 0.00125
O9 0.00660 -0.00394 -0.03120
O10 -0.00310 -0.00574 -0.01707
O11 -0.00204 0.00018 -0.00416
O12 -0.00079 0.00064 -0.02116
Mn1 -0.00245 -0.00954 -0.03001
Mn2 -0.00027 -0.01679 0.01287
Mn3 0.00372 0.00384 0.01720
Mn4 0.00297 0.00531 0.02371
Y1 0.00222 0.03191 0.01111
Y2 -0.00156 -0.00378 -0.00902
Y3 -0.00116 -0.00254 0.02765
Y4 0.00021 0.00006 0.02297

N3 moved by 0.01500 -0.00002 -0.00006
C1 -0.00002 -0.00060 -0.00134
C2 0.00009 0.00016 0.00098
C3 0.09789 0.00728 0.09831
C4 0.00218 0.00213 0.00227
N1 0.00049 0.00310 0.00276
N2 -0.00021 -0.00139 -0.00035
N3 -0.11589 0.00669 -0.09349
N4 -0.04604 -0.00284 -0.00549
O1 0.00114 -0.00020 0.00192
O2 -0.00050 -0.00013 -0.00242
O3 -0.00091 -0.00180 0.00073
O4 0.00768 -0.00006 0.00212
O5 -0.00010 -0.00205 -0.00025
O6 0.00521 -0.00391 -0.00412
O7 -0.00705 -0.01876 0.00102
O8 0.01319 0.01193 0.00984
O9 0.00295 -0.00404 -0.01714
O10 -0.00376 -0.00136 0.00098
O11 -0.00300 -0.00137 0.00063
O12 -0.00178 -0.00090 -0.00206
Mn1 0.00064 0.00169 -0.00102
Mn2 0.00038 0.00143 -0.00101
Mn3 0.00376 -0.00054 0.00129
Mn4 0.00365 0.00549 0.00883
Y1 0.00049 -0.00222 -0.00094
Y2 -0.00027 0.00060 -0.00239
Y3 0.03806 -0.00312 -0.00309
Y4 0.00177 0.00478 0.00349

N3 moved by -0.01500 0.00002 0.00006
C1 -0.00011 0.00101 0.00311
C2 0.00028 0.00018 0.00456
C3 -0.10229 -0.00824 -0.11043
C4 -0.00593 -0.00214 -0.00603
N1 0.00052 0.00201 -0.00093
N2 -0.00019 -0.00231 -0.00376
N3 0.13078 0.00578 0.15279
N4 0.03798 0.00163 -0.03600
O1 0.00076 -0.00036 -0.00066
O2 -0.00020 0.00021 -0.00488
O3 -0.00115 -0.00186 -0.00110
O4 -0.01168 -0.00060 -0.00332
O5 0.00050 -0.00126 -0.00255
O6 -0.00774 -0.00138 -0.00662
O7 -0.01684 -0.01096 0.00078
O8 0.00999 0.02274 0.01533
O9 0.00282 -0.00288 -0.01168
O10 -0.00043 -0.00157 -0.00247
O11 -0.00161 -0.00287 -0.00001
O12 -0.00180 -0.00137 -0.00300
Mn1 0.00080 0.00096 0.00190
Mn2 0.00036 0.00079 0.00054
Mn3 0.00426 0.00277 0.00074
Mn4 0.00304 0.00338 0.00847
Y1 0.00056 -0.00153 0.00403
Y2 -0.00055 0.00147 0.00058
Y3 -0.04050 -0.00342 -0.00190
Y4 -0.00161 -0.00018 0.00256

N3 moved by 0.00369 0.01454 -0.00007
C1 -0.00006 -0.00124 -0.00209
C2 -0.00049 -0.00028 0.00162
C3 0.03041 0.08715 0.05456
C4 -0.01703 -0.02417 -0.00298
N1 0.00051 0.00338 0.00305
N2 -0.00042 -0.00247 0.00019
N3 -0.02283 -0.15524 -0.03130
N4 -0.01566 -0.04150 -0.00899
O1 0.00125 -0.00008 0.00174
O2 -0.00033 0.00074 -0.00337
O3 -0.00060 -0.00129 0.00071
O4 0.00151 0.00148 0.01923
O5 0.00010 -0.00241 0.00135
O6 0.00149 -0.00601 -0.01951
O7 -0.00718 0.01097 -0.01293
O8 0.01183 0.03946 0.02401
O9 0.00611 -0.00113 -0.01529
O10 -0.00271 -0.00037 0.00032
O11 -0.00272 0.00794 0.00018
O12 -0.00176 -0.00192 -0.00256
Mn1 0.00013 0.00722 -0.00006
Mn2 0.00037 0.00197 -0.00108
Mn3 0.00459 -0.00057 -0.00014
Mn4 0.00411 0.06042 -0.01879
Y1 0.00051 -0.00288 -0.00096
Y2 -0.00026 -0.00887 -0.00199
Y3 0.00879 0.02348 0.01181
Y4 0.00036 0.00624 0.00328

N3 moved by -0.00369 -0.01454 0.00007
C1 -0.00007 0.00161 0.00374
C2 0.00086 0.00062 0.00382
C3 -0.03310 -0.08950 -0.06824
C4 0.01319 0.02406 -0.00077
N1 0.00049 0.00176 -0.00113
N2 0.00003 -0.00121 -0.00421
N3 0.03677 0.16309 0.09288
N4 0.00799 0.04015 -0.03216
O1 0.00066 -0.00047 -0.00042
O2 -0.00037 -0.00066 -0.00387
O3 -0.00146 -0.00237 -0.00104
O4 -0.00559 -0.00212 -0.02035
O5 0.00030 -0.00091 -0.00408
O6 -0.00401 0.00058 0.00878
O7 -0.01661 -0.04064 0.01467
O8 0.01130 -0.00462 0.00118
O9 -0.00033 -0.00577 -0.01352
O10 -0.00147 -0.00256 -0.00174
O11 -0.00191 -0.01195 0.00044
O12 -0.00183 -0.00035 -0.00246
Mn1 0.00132 -0.00454 0.00088
Mn2 0.00037 0.00026 0.00056
Mn3 0.00342 0.00276 0.00213
Mn4 0.00232 -0.04717 0.03343
Y1 0.00054 -0.00089 0.00393
Y2 -0.00055 0.01089 0.00011
Y3 -0.01201 -0.02846 -0.01521
Y4 -0.00020 -0.00157 0.00268

N3 moved by 0.00034 0.00302 0.01469
C1 0.00057 -0.01220 -0.03258
C2 -0.00116 0.00000 -0.02347
C3 0.11345 0.05951 1.05908
C4 -0.01234 0.00265 0.03285
N1 0.00026 0.01053 0.02859
N2 -0.00046 0.00479 0.02341
N3 -0.12988 -0.06478 -1.24579
N4 0.01750 -0.00319 0.11827
O1 0.00391 0.00103 0.01921
O2 -0.00372 -0.00294 0.01507
O3 0.00048 -0.00170 0.01311
O4 -0.00072 0.00890 0.03938
O5 0.00026 -0.00460 0.01453
O6 -0.00192 -0.01356 0.01524
O7 -0.00700 -0.00667 -0.02355
O8 0.01185 0.00909 -0.00950
O9 0.01068 -0.00603 -0.03971
O10 -0.00103 -0.00153 0.02578
O11 -0.00231 0.00910 0.00194
O12 -0.00309 0.00164 0.00763
Mn1 0.00067 0.00447 -0.02101
Mn2 0.00038 0.00496 -0.01331
Mn3 -0.00176 -0.02655 -0.00776
Mn4 0.00229 -0.00634 0.03327
Y1 0.00037 -0.00627 -0.03282
Y2 -0.00071 -0.00403 -0.02263
Y3 0.00258 0.01095 0.03257
Y4 0.00088 0.03281 -0.00779

N3 moved by -0.00034 -0.00302 -0.01469
C1 -0.00068 0.01233 0.03357
C2 0.00149 0.00034 0.02838
C3 -0.10081 -0.05868 -0.95421
C4 0.00811 -0.00260 -0.03527
N1 0.00074 -0.00524 -0.02617
N2 0.00007 -0.00831 -0.02687
N3 0.12681 0.07454 1.18318
N4 -0.02429 0.00173 -0.15504
O1 -0.00194 -0.00157 -0.01753
O2 0.00294 0.00296 -0.02191
O3 -0.00250 -0.00195 -0.01317
O4 -0.00328 -0.00954 -0.04049
O5 0.00014 0.00119 -0.01693
O6 -0.00066 0.00818 -0.02562
O7 -0.01668 -0.02225 0.02443
O8 0.01143 0.02506 0.03399
O9 -0.00462 -0.00095 0.00996
O10 -0.00314 -0.00138 -0.02662
O11 -0.00231 -0.01309 -0.00114
O12 -0.00052 -0.00384 -0.01248
Mn1 0.00078 -0.00179 0.02138
Mn2 0.00036 -0.00264 0.01256
Mn3 0.00959 0.02792 0.00965
Mn4 0.00435 0.01618 -0.01604
Y1 0.00067 0.00242 0.03511
Y2 -0.00011 0.00604 0.02021
Y3 -0.00520 -0.01774 -0.03656
Y4 -0.00072 -0.02727 0.01368

N4 moved by 0.01500 -0.00002 -0.00006
C1 -0.00002 -0.00100 -0.00237
C2 0.00012 0.00018 0.00034
C3 0.10611 0.00729 0.11307
C4 -0.00155 0.00130 0.00051
N1 0.00049 0.00328 0.00361
N2 -0.00022 -0.00116 0.00041
N3 -0.03623 0.00336 0.04564
N4 -0.09490 -0.02746 -0.16114
O1 0.00129 -0.00014 0.00229
O2 -0.00069 -0.00027 -0.00189
O3 -0.00092 -0.00186 0.00105
O4 -0.00277 0.00034 0.00201
O5 0.00318 -0.00189 -0.00040
O6 -0.00211 -0.00329 -0.00327
O7 -0.01054 -0.01745 -0.00369
O8 0.01217 0.01610 0.00924
O9 0.00381 -0.00233 -0.01611
O10 0.01000 -0.00251 0.00264
O11 -0.00221 -0.00163 0.00043
O12 -0.00306 -0.00006 -0.00094
Mn1 0.00073 0.00142 -0.00169
Mn2 0.00030 0.00102 -0.00190
Mn3 0.01255 0.02102 0.00910
Mn4 0.00264 0.00808 0.00924
Y1 0.00071 -0.00195 -0.00161
Y2 -0.00046 0.00086 -0.00298
Y3 -0.00036 -0.00623 -0.00278
Y4 0.00198 0.00498 0.00122

N4 moved by -0.01500 0.00002 0.00006
C1 -0.00011 0.00119 0.00354
C2 0.00022 0.00016 0.00471
C3 -0.10369 -0.00758 -0.10476
C4 -0.00246 -0.00127 -0.00358
N1 0.00052 0.00199 -0.00129
N2 -0.00018 -0.00241 -0.00406
N3 0.04774 0.00621 0.00147
N4 0.08307 0.02582 0.10830
O1 0.00067 -0.00040 -0.00070
O2 -0.00007 0.00030 -0.00507
O3 -0.00112 -0.00181 -0.00118
O4 -0.00122 -0.00091 -0.00269
O5 -0.00278 -0.00145 -0.00213
O6 -0.00045 -0.00221 -0.00711
O7 -0.01321 -0.01197 0.00486
O8 0.01104 0.01835 0.01547
O9 0.00213 -0.00453 -0.01325
O10 -0.01421 -0.00040 -0.00335
O11 -0.00241 -0.00227 0.00027
O12 -0.00052 -0.00226 -0.00396
Mn1 0.00071 0.00128 0.00219
Mn2 0.00044 0.00126 0.00121
Mn3 -0.00422 -0.01834 -0.00675
Mn4 0.00403 0.00159 0.00794
Y1 0.00034 -0.00188 0.00408
Y2 -0.00036 0.00113 0.00074
Y3 -0.00203 0.00102 -0.00005
Y4 -0.00182 -0.00059 0.00519

N4 moved by 0.00369 0.01454 -0.00007
C1 -0.00002 -0.00059 -0.00137
C2 0.00044 0.00039 0.00193
C3 0.03273 0.09439 0.05292
C4 -0.00640 -0.01144 -0.00298
N1 0.00049 0.00305 0.00296
N2 -0.00019 -0.00117 -0.00033
N3 -0.00704 -0.03582 0.03417
N4 -0.05304 -0.11491 -0.09986
O1 0.00112 -0.00071 0.00093
O2 -0.00060 -0.00009 -0.00277
O3 -0.00115 -0.00217 0.00041
O4 -0.00238 -0.00029 -0.00110
O5 0.00113 0.00067 -0.01546
O6 -0.00167 -0.00309 -0.00266
O7 -0.00960 -0.00801 0.00403
O8 0.01475 0.02341 0.01024
O9 0.00382 0.01506 -0.01591
O10 0.00280 -0.01307 0.00957
O11 -0.00227 -0.00231 0.00071
O12 -0.00341 0.01060 0.00419
Mn1 0.00080 0.00064 -0.00094
Mn2 0.00034 -0.00355 -0.00197
Mn3 0.02554 0.03018 0.00738
Mn4 0.00314 0.00665 0.01011
Y1 0.00047 0.00250 -0.00065
Y2 -0.00045 0.00204 -0.00207
Y3 -0.00083 -0.00404 -0.00301
Y4 0.00151 0.01169 0.01155

N4 moved by -0.00369 -0.01454 0.00007
C1 -0.00010 0.00081 0.00262
C2 -0.00010 -0.00004 0.00319
C3 -0.03211 -0.09322 -0.04205
C4 0.00237 0.01142 -0.00006
N1 0.00052 0.00218 -0.00071
N2 -0.00020 -0.00242 -0.00339
N3 0.01815 0.04544 0.01251
N4 0.04208 0.11040 0.04400
O1 0.00083 0.00018 0.00062
O2 -0.00015 0.00013 -0.00423
O3 -0.00089 -0.00149 -0.00058
O4 -0.00162 -0.00029 0.00035
O5 -0.00077 -0.00400 0.01303
O6 -0.00090 -0.00240 -0.00776
O7 -0.01410 -0.02136 -0.00285
O8 0.00848 0.01105 0.01444
O9 0.00217 -0.02223 -0.01338
O10 -0.00695 0.01014 -0.01077
O11 -0.00236 -0.00161 -0.00004
O12 -0.00018 -0.01283 -0.00902
Mn1 0.00065 0.00206 0.00149
Mn2 0.00040 0.00586 0.00127
Mn3 -0.01562 -0.02577 -0.00402
Mn4 0.00353 0.00299 0.00713
Y1 0.00058 -0.00634 0.00322
Y2 -0.00037 -0.00004 -0.00010
Y3 -0.00156 -0.00114 0.00027
Y4 -0.00174 -0.00747 -0.00516

N4 moved by 0.00034 0.00302 0.01469
C1 0.00049 -0.01013 -0.02758
C2 -0.00076 0.00021 -0.02039
C3 0.10571 0.04555 0.97471
C4 -0.01341 0.00047 0.03476
N1 0.00029 0.00966 0.02452
N2 -0.00035 0.00420 0.01968
N3 0.01923 0.00493 0.15741
N4 -0.14123 -0.06761 -1.16388
O1 0.00353 0.00059 0.01693
O2 -0.00343 -0.00256 0.01313
O3 0.00018 -0.00194 0.01147
O4 -0.00128 0.00239 0.01924
O5 0.00045 -0.00832 0.01452
O6 -0.00222 -0.00746 0.01242
O7 -0.00736 -0.00588 -0.01798
O8 0.01395 0.00848 -0.00877
O9 0.01105 -0.00279 -0.04262
O10 -0.00069 -0.00133 0.03642
O11 -0.00218 0.00176 0.00594
O12 -0.00254 0.00360 0.00579
Mn1 0.00090 0.00196 -0.01823
Mn2 0.00036 0.00405 -0.01060
Mn3 0.01968 0.00812 0.01333
Mn4 0.00214 0.02707 0.00639
Y1 0.00032 -0.00500 -0.02747
Y2 -0.00070 -0.00042 -0.02167
Y3 -0.00216 -0.02673 -0.02310
Y4 0.00007 0.01714 0.01564

N4 moved by -0.00034 -0.00302 -0.01469
C1 -0.00063 0.01061 0.02952
C2 0.00112 0.00013 0.02607
C3 -0.12058 -0.04566 -1.08575
C4 0.00963 -0.00054 -0.03871
N1 0.00072 -0.00461 -0.02289
N2 -0.00004 -0.00793 -0.02388
N3 -0.00887 0.00490 -0.11520
N4 0.14734 0.06469 1.23493
O1 -0.00164 -0.00115 -0.01579
O2 0.00275 0.00267 -0.02053
O3 -0.00223 -0.00171 -0.01192
O4 -0.00273 -0.00304 -0.02053
O5 -0.00003 0.00493 -0.01719
O6 -0.00031 0.00214 -0.02330
O7 -0.01646 -0.02355 0.01981
O8 0.00922 0.02618 0.03414
O9 -0.00532 -0.00404 0.01397
O10 -0.00355 -0.00153 -0.03768
O11 -0.00245 -0.00584 -0.00533
O12 -0.00102 -0.00587 -0.01084
Mn1 0.00054 0.00071 0.01924
Mn2 0.00038 -0.00183 0.01021
Mn3 -0.01088 -0.00474 -0.01118
Mn4 0.00457 -0.01818 0.01081
Y1 0.00074 0.00127 0.03085
Y2 -0.00011 0.00246 0.01997
Y3 -0.00019 0.02235 0.02088
Y4 0.00009 -0.01279 -0.00966

O1 moved by 0.01500 -0.00002 -0.00006
C1 0.00009 0.00098 0.00863
C2 0.18565 0.04933 0.16554
C3 -0.00083 -0.00034 -0.00451
C4 -0.00147 -0.00040 -0.00364
N1 0.00023 -0.00112 -0.00358
N2 -0.00024 -0.00073 -0.00655
N3 0.00570 0.00498 0.02601
N4 -0.00349 -0.00052 -0.01798
O1 -0.21373 -0.12543 -0.21691
O2 -0.02928 0.00214 -0.01950
O3 0.05259 0.06296 0.07793
O4 -0.00188 0.00140 0.00107
O5 0.00422 -0.00212 -0.00023
O6 -0.00139 -0.00390 -0.00469
O7 -0.01214 -0.01488 0.00185
O8 0.01161 0.01771 0.01369
O9 0.00258 -0.00331 -0.01293
O10 0.00139 -0.00448 0.00328
O11 -0.00256 -0.00203 0.00242
O12 -0.00158 -0.00052 -0.00224
Mn1 0.00071 -0.00027 0.00109
Mn2 -0.00102 -0.00108 -0.00094
Mn3 0.00378 0.00127 -0.00045
Mn4 0.00336 0.00541 0.00703
Y1 -0.00020 0.01181 -0.00076
Y2 -0.00122 0.00489 -0.00888
Y3 -0.00118 -0.00354 -0.00398
Y4 0.00034 0.00181 -0.00074

O1 moved by -0.01500 0.00002 0.00006
C1 -0.00022 -0.00077 -0.00741
C2 -0.18692 -0.04699 -0.15537
C3 -0.00015 -0.00012 0.00263
C4 -0.00249 0.00041 0.00039
N1 0.00078 0.00629 0.00588
N2 -0.00016 -0.00283 0.00285
N3 0.00531 0.00445 0.02030
N4 -0.00412 -0.00069 -0.02308
O1 0.21743 0.12043 0.21329
O2 0.02848 -0.00219 0.01108
O3 -0.05507 -0.06478 -0.07604
O4 -0.00211 -0.00204 -0.00198
O5 -0.00389 -0.00126 -0.00264
O6 -0.00116 -0.00150 -0.00594
O7 -0.01161 -0.01449 -0.00047
O8 0.01158 0.01679 0.01121
O9 0.00331 -0.00363 -0.01628
O10 -0.00561 0.00155 -0.00461
O11 -0.00206 -0.00196 -0.00189
O12 -0.00200 -0.00172 -0.00278
Mn1 0.00073 0.00278 -0.00041
Mn2 0.00178 0.00342 0.00035
Mn3 0.00417 0.00068 0.00249
Mn4 0.00332 0.00400 0.01024
Y1 0.00172 -0.01486 0.00287
Y2 0.00038 -0.00273 0.00702
Y3 -0.00120 -0.00136 0.00146
Y4 -0.00019 0.00314 0.00689

O1 moved by 0.00369 0.01454 -0.00007
C1 0.00087 -0.00278 -0.00214
C2 0.10295 0.18289 0.16814
C3 -0.00074 -0.00044 -0.00338
C4 -0.00144 -0.00040 -0.00368
N1 0.00060 0.01659 -0.00167
N2 -0.00054 0.00190 -0.00031
N3 0.00564 0.00496 0.02506
N4 -0.00360 -0.00106 -0.01899
O1 -0.17328 -0.21008 -0.21728
O2 -0.00772 -0.03229 -0.03541
O3 0.07130 0.02936 0.09058
O4 -0.00197 0.00106 0.00097
O5 -0.00065 -0.00833 0.00625
O6 -0.00119 -0.00371 -0.00457
O7 -0.01212 -0.01498 0.00176
O8 0.01160 0.01784 0.01360
O9 0.00252 -0.00314 -0.01273
O10 -0.00047 -0.00293 -0.00726
O11 -0.00222 -0.00237 0.00064
O12 -0.00198 0.00153 -0.00045
Mn1 0.00070 -0.00117 0.00307
Mn2 0.00029 -0.00564 -0.00524
Mn3 0.00441 -0.00126 0.00067
Mn4 0.00338 0.00492 0.00737
Y1 0.00606 0.02233 0.00952
Y2 -0.00128 0.00501 -0.00971
Y3 -0.00118 -0.00285 -0.00349
Y4 0.00010 0.00504 -0.00128

O1 moved by -0.00369 -0.01454 0.00007
C1 -0.00100 0.00303 0.00337
C2 -0.10146 -0.18497 -0.15820
C3 -0.00025 -0.00003 0.00144
C4 -0.00251 0.00041 0.00039
N1 0.00039 -0.01118 0.00391
N2 0.00014 -0.00549 -0.00337
N3 0.00538 0.00448 0.02130
N4 -0.00401 -0.00015 -0.02204
O1 0.17139 0.21057 0.21343
O2 0.00686 0.03260 0.02725
O3 -0.07130 -0.03283 -0.08858
O4 -0.00203 -0.00171 -0.00187
O5 0.00100 0.00500 -0.00902
O6 -0.00137 -0.00170 -0.00604
O7 -0.01163 -0.01440 -0.00037
O8 0.01159 0.01666 0.01132
O9 0.00337 -0.00380 -0.01645
O10 -0.00366 -0.00003 0.00599
O11 -0.00240 -0.00161 -0.00007
O12 -0.00161 -0.00379 -0.00457
Mn1 0.00074 0.00372 -0.00244
Mn2 0.00042 0.00798 0.00475
Mn3 0.00354 0.00321 0.00135
Mn4 0.00331 0.00450 0.00987
Y1 -0.00421 -0.02541 -0.00748
Y2 0.00047 -0.00289 0.00785
Y3 -0.00120 -0.00206 0.00093
Y4 0.00006 -0.00010 0.00740

O1 moved by 0.00034 0.00302 0.01469
C1 -0.00040 0.00945 0.03981
C2 0.17756 0.15467 0.59008
C3 -0.00299 -0.00143 -0.02437
C4 0.00127 -0.00314 -0.01541
N1 0.00027 -0.00460 -0.02965
N2 0.00005 -0.00980 -0.02577
N3 0.00687 0.00560 0.04178
N4 -0.00223 -0.00085 -0.00377
O1 -0.25781 -0.21760 -0.77897
O2 0.00482 -0.01510 0.13077
O3 0.08032 0.06748 0.04170
O4 -0.00171 0.00603 0.00505
O5 -0.00208 0.00001 0.02412
O6 -0.00114 -0.00856 0.00461
O7 -0.01348 -0.01578 0.00833
O8 0.01180 0.02094 0.02110
O9 0.00024 -0.00180 -0.00280
O10 -0.00122 -0.00930 0.01347
O11 -0.00271 0.00164 0.01608
O12 -0.00228 0.00160 0.00066
Mn1 0.00180 0.01592 -0.00029
Mn2 0.00022 -0.01292 0.00060
Mn3 0.00354 0.00157 -0.00849
Mn4 0.00371 0.00779 -0.00390
Y1 -0.00239 0.02248 0.02122
Y2 -0.00082 -0.00860 -0.03138
Y3 -0.00102 -0.00657 -0.01686
Y4 -0.00016 0.00090 -0.01768

O1 moved by -0.00034 -0.00302 -0.01469
C1 0.00026 -0.00907 -0.03796
C2 -0.15046 -0.13570 -0.52282
C3 0.00197 0.00095 0.02211
C4 -0.00518 0.00311 0.01193
N1 0.00072 0.00956 0.03146
N2 -0.00042 0.00611 0.02165
N3 0.00416 0.00384 0.00480
N4 -0.00535 -0.00035 -0.03701
O1 0.23016 0.19710 0.71378
O2 -0.00530 0.01443 -0.13243
O3 -0.07994 -0.06956 -0.04176
O4 -0.00229 -0.00655 -0.00593
O5 0.00254 -0.00338 -0.02695
O6 -0.00141 0.00303 -0.01506
O7 -0.01029 -0.01361 -0.00683
O8 0.01140 0.01360 0.00394
O9 0.00561 -0.00512 -0.02621
O10 -0.00300 0.00643 -0.01472
O11 -0.00193 -0.00552 -0.01521
O12 -0.00132 -0.00382 -0.00558
Mn1 -0.00032 -0.01296 0.00108
Mn2 0.00052 0.01513 -0.00129
Mn3 0.00442 0.00036 0.01035
Mn4 0.00298 0.00167 0.02095
Y1 0.00355 -0.02571 -0.01895
Y2 0.00001 0.01041 0.02909
Y3 -0.00135 0.00160 0.01414
Y4 0.00031 0.00404 0.02346

O2 moved by 0.01500 -0.00002 -0.00006
C1 0.00110 -0.00431 -0.00890
C2 0.14942 0.04172 -0.08919
C3 -0.00002 -0.00001 0.00338
C4 -0.00261 0.00069 0.00111
N1 -0.00042 0.00783 0.00462
N2 0.00447 0.00049 0.00377
N3 0.00535 0.00477 0.01982
N4 -0.00412 -0.00077 -0.02358
O1 -0.02799 -0.00045 0.00668
O2 -0.22778 -0.12377 0.15267
O3 0.06499 0.07685 -0.06104
O4 -0.00226 -0.00091 0.00047
O5 -0.00019 -0.00259 -0.00297
O6 0.00189 -0.00146 -0.00803
O7 -0.01158 -0.01459 -0.00081
O8 0.01158 0.01659 0.01072
O9 0.00345 -0.00364 -0.01688
O10 -0.00242 -0.00129 -0.00363
O11 0.00749 -0.00572 -0.00609
O12 -0.00171 -0.00098 -0.00391
Mn1 -0.00092 -0.00220 -0.00326
Mn2 0.00038 0.00087 0.00069
Mn3 0.00403 0.00080 0.00321
Mn4 0.00339 0.00376 0.01151
Y1 0.00111 -0.00117 0.01094
Y2 0.02442 0.00794 -0.00811
Y3 -0.00109 -0.00128 0.00067
Y4 0.00008 0.00286 0.00617

O2 moved by -0.01500 0.00002 0.00006
C1 -0.00123 0.00467 0.01062
C2 -0.14889 -0.03881 0.09006
C3 -0.00101 -0.00047 -0.00562
C4 -0.00130 -0.00073 -0.00458
N1 0.00142 -0.00271 -0.00272
N2 -0.00487 -0.00432 -0.00780
N3 0.00569 0.00468 0.02678
N4 -0.00347 -0.00044 -0.01723
O1 0.02961 -0.00043 -0.00402
O2 0.22729 0.11721 -0.15694
O3 -0.06728 -0.07803 0.05890
O4 -0.00174 0.00050 -0.00134
O5 0.00058 -0.00074 0.00043
O6 -0.00454 -0.00411 -0.00239
O7 -0.01220 -0.01480 0.00230
O8 0.01162 0.01796 0.01432
O9 0.00240 -0.00328 -0.01215
O10 -0.00175 -0.00168 0.00250
O11 -0.01215 0.00177 0.00683
O12 -0.00189 -0.00124 -0.00103
Mn1 0.00235 0.00533 0.00397
Mn2 0.00036 0.00131 -0.00131
Mn3 0.00392 0.00115 -0.00133
Mn4 0.00329 0.00569 0.00555
Y1 -0.00005 -0.00241 -0.00829
Y2 -0.02492 -0.00447 0.00828
Y3 -0.00129 -0.00366 -0.00341
Y4 0.00008 0.00208 -0.00035

O2 moved by 0.00369 0.01454 -0.00007
C1 0.00063 -0.01157 -0.02998
C2 0.08708 0.18439 -0.11745
C3 0.00003 0.00020 0.00371
C4 -0.00214 0.00080 -0.00011
N1 0.00011 0.01214 0.01829
N2 -0.00225 0.02259 0.01619
N3 0.00529 0.00545 0.01927
N4 -0.00417 -0.00070 -0.02386
O1 -0.00415 -0.03344 -0.00573
O2 -0.17715 -0.28248 0.20660
O3 0.08761 0.05926 -0.08873
O4 -0.00257 0.00737 -0.00217
O5 0.00053 -0.00290 -0.00453
O6 0.00022 -0.00620 -0.01812
O7 -0.01190 -0.01442 0.00013
O8 0.01144 0.01598 0.01129
O9 0.00324 -0.00383 -0.01618
O10 -0.00248 -0.00058 -0.00297
O11 0.00068 -0.00411 0.01178
O12 -0.00171 -0.00148 -0.00246
Mn1 0.00111 0.02441 -0.00726
Mn2 0.00035 0.00412 -0.00115
Mn3 0.00411 0.00070 0.00263
Mn4 0.00324 0.00913 0.01230
Y1 0.00053 -0.00860 0.01513
Y2 0.00343 0.03004 -0.00414
Y3 -0.00115 -0.00919 0.00116
Y4 0.00009 0.00293 0.00637

O2 moved by -0.00369 -0.01454 0.00007
C1 -0.00077 0.01193 0.03179
C2 -0.08303 -0.18206 0.11306
C3 -0.00105 -0.00068 -0.00586
C4 -0.00179 -0.00082 -0.00329
N1 0.00091 -0.00705 -0.01647
N2 0.00186 -0.02654 -0.02020
N3 0.00574 0.00398 0.02725
N4 -0.00342 -0.00051 -0.01702
O1 0.00587 0.03237 0.00840
O2 0.16905 0.28344 -0.20480
O3 -0.08654 -0.06174 0.08579
O4 -0.00143 -0.00801 0.00127
O5 -0.00014 -0.00044 0.00195
O6 -0.00283 0.00074 0.00777
O7 -0.01187 -0.01497 0.00132
O8 0.01176 0.01856 0.01371
O9 0.00262 -0.00309 -0.01290
O10 -0.00170 -0.00239 0.00180
O11 -0.00523 0.00011 -0.01121
O12 -0.00189 -0.00074 -0.00251
Mn1 0.00027 -0.02479 0.00962
Mn2 0.00039 -0.00194 0.00057
Mn3 0.00384 0.00124 -0.00070
Mn4 0.00344 0.00026 0.00479
Y1 0.00055 0.00502 -0.01241
Y2 -0.00343 -0.02818 0.00265
Y3 -0.00123 0.00433 -0.00385
Y4 0.00007 0.00200 -0.00048

O2 moved by 0.00034 0.00302 0.01469
C1 -0.00044 0.00938 0.02513
C2 -0.05393 -0.04031 0.28535
C3 -0.00291 -0.00146 -0.02374
C4 0.00132 -0.00353 -0.01604
N1 0.00129 -0.00884 -0.01443
N2 0.00012 -0.00544 -0.02278
N3 0.00675 0.00488 0.04096
N4 -0.00224 -0.00021 -0.00436
O1 -0.01359 -0.03376 0.13412
O2 0.11430 0.10398 -0.47237
O3 -0.04283 -0.05620 -0.01618
O4 -0.00217 0.00961 -0.00312
O5 -0.00048 0.00056 0.01262
O6 -0.00239 -0.01201 0.00687
O7 -0.01359 -0.01537 0.00857
O8 0.01181 0.02088 0.02154
O9 0.00021 -0.00228 -0.00244
O10 -0.00127 -0.00449 0.01283
O11 -0.00319 0.00770 0.03211
O12 -0.00237 -0.00018 0.00386
Mn1 -0.00011 0.00424 0.02067
Mn2 0.00033 -0.00445 -0.00557
Mn3 0.00374 0.00126 -0.00967
Mn4 0.00382 0.00977 -0.00415
Y1 0.00194 0.01528 -0.02010
Y2 -0.00304 0.00854 0.03907
Y3 -0.00093 -0.00872 -0.01266
Y4 -0.00010 0.00121 -0.01604

O2 moved by -0.00034 -0.00302 -0.01469
C1 0.00031 -0.00917 -0.02419
C2 0.06598 0.05418 -0.30547
C3 0.00191 0.00098 0.02169
C4 -0.00525 0.00352 0.01267
N1 -0.00028 0.01410 0.01686
N2 -0.00054 0.00215 0.01926
N3 0.00427 0.00455 0.00547
N4 -0.00535 -0.00099 -0.03657
O1 0.01587 0.03464 -0.13799
O2 -0.12695 -0.12056 0.49191
O3 0.04084 0.05260 0.01754
O4 -0.00183 -0.01012 0.00214
O5 0.00090 -0.00393 -0.01533
O6 -0.00017 0.00642 -0.01738
O7 -0.01018 -0.01400 -0.00713
O8 0.01138 0.01364 0.00343
O9 0.00566 -0.00465 -0.02667
O10 -0.00291 0.00160 -0.01409
O11 -0.00142 -0.01143 -0.03081
O12 -0.00123 -0.00206 -0.00878
Mn1 0.00155 -0.00160 -0.01972
Mn2 0.00040 0.00682 0.00492
Mn3 0.00422 0.00067 0.01162
Mn4 0.00287 -0.00028 0.02133
Y1 -0.00088 -0.01935 0.02276
Y2 0.00205 -0.00517 -0.03956
Y3 -0.00145 0.00373 0.01010
Y4 0.00026 0.00375 0.02204

O3 moved by 0.01500 -0.00002 -0.00006
C1 0.00260 -0.00352 0.00018
C2 0.31830 0.18786 0.03285
C3 -0.00068 -0.00026 -0.00272
C4 -0.00161 -0.00010 -0.00283
N1 0.00598 0.00421 0.00044
N2 0.00033 0.00212 -0.00103
N3 0.00564 0.00513 0.02460
N4 -0.00370 -0.00076 -0.01926
O1 0.05497 0.05859 0.06793
O2 0.06583 0.07176 -0.06193
O3 -0.45526 -0.32315 -0.04585
O4 -0.00216 0.00255 0.00150
O5 0.00021 -0.00357 0.00133
O6 -0.00054 -0.00460 -0.00692
O7 -0.01207 -0.01488 0.00144
O8 0.01158 0.01742 0.01309
O9 0.00269 -0.00333 -0.01357
O10 -0.00311 -0.00246 -0.00064
O11 -0.00327 -0.00268 0.00100
O12 -0.00180 -0.00010 -0.00203
Mn1 0.00093 -0.00815 0.00315
Mn2 0.00037 -0.00236 -0.00111
Mn3 0.00402 0.00056 0.00054
Mn4 0.00333 0.00557 0.00818
Y1 0.00601 0.00617 0.01170
Y2 0.00267 0.00900 -0.00730
Y3 -0.00125 -0.00385 -0.00326
Y4 0.00003 0.00286 0.00056

O3 moved by -0.01500 0.00002 0.00006
C1 -0.00276 0.00398 0.00128
C2 -0.34042 -0.21449 -0.03155
C3 -0.00032 -0.00021 0.00068
C4 -0.00233 0.00009 -0.00051
N1 -0.00493 0.00108 0.00154
N2 -0.00066 -0.00576 -0.00286
N3 0.00539 0.00430 0.02184
N4 -0.00390 -0.00045 -0.02169
O1 -0.05261 -0.06105 -0.06811
O2 -0.06644 -0.07427 0.05636
O3 0.47501 0.35061 0.04994
O4 -0.00184 -0.00318 -0.00238
O5 0.00020 0.00026 -0.00402
O6 -0.00202 -0.00082 -0.00360
O7 -0.01169 -0.01450 -0.00001
O8 0.01162 0.01709 0.01187
O9 0.00319 -0.00360 -0.01556
O10 -0.00108 -0.00047 -0.00057
O11 -0.00141 -0.00127 -0.00036
O12 -0.00179 -0.00215 -0.00297
Mn1 0.00054 0.01091 -0.00253
Mn2 0.00036 0.00465 0.00056
Mn3 0.00393 0.00140 0.00143
Mn4 0.00335 0.00385 0.00899
Y1 -0.00491 -0.01000 -0.00893
Y2 -0.00343 -0.00700 0.00511
Y3 -0.00113 -0.00105 0.00064
Y4 0.00013 0.00207 0.00544

O3 moved by 0.00369 0.01454 -0.00007
C1 -0.00058 -0.00026 -0.00578
C2 0.26472 0.34473 0.03438
C3 -0.00052 -0.00016 -0.00118
C4 -0.00189 0.00034 -0.00143
N1 -0.00365 0.01590 -0.00713
N2 -0.00119 0.00882 -0.00080
N3 0.00557 0.00535 0.02352
N4 -0.00380 -0.00098 -0.02027
O1 0.07508 0.02976 0.07960
O2 0.08941 0.05887 -0.08106
O3 -0.42124 -0.47712 -0.02084
O4 -0.00168 -0.00028 0.00447
O5 0.00041 -0.00316 0.00261
O6 -0.00079 -0.00197 -0.00752
O7 -0.01189 -0.01491 0.00076
O8 0.01156 0.01713 0.01223
O9 0.00292 -0.00324 -0.01470
O10 -0.00220 -0.00362 -0.00155
O11 -0.00243 -0.00422 -0.00246
O12 -0.00179 0.00022 -0.00427
Mn1 0.00073 -0.01669 -0.00014
Mn2 -0.00011 -0.00638 0.00146
Mn3 0.00390 0.00099 0.00170
Mn4 0.00330 0.00444 0.00959
Y1 -0.00018 0.02183 0.01201
Y2 -0.00242 0.02500 -0.01048
Y3 -0.00126 -0.00272 -0.00365
Y4 0.00006 0.00236 0.00097

O3 moved by -0.00369 -0.01454 0.00007
C1 0.00048 0.00063 0.00720
C2 -0.30217 -0.37434 -0.03463
C3 -0.00048 -0.00031 -0.00085
C4 -0.00205 -0.00034 -0.00190
N1 0.00463 -0.01060 0.00904
N2 0.00076 -0.01229 -0.00302
N3 0.00546 0.00409 0.02291
N4 -0.00380 -0.00023 -0.02069
O1 -0.07522 -0.03038 -0.08006
O2 -0.09340 -0.06000 0.07626
O3 0.46222 0.50421 0.02597
O4 -0.00232 -0.00037 -0.00536
O5 -0.00002 -0.00018 -0.00531
O6 -0.00177 -0.00343 -0.00301
O7 -0.01187 -0.01447 0.00066
O8 0.01164 0.01739 0.01273
O9 0.00296 -0.00369 -0.01444
O10 -0.00200 0.00068 0.00031
O11 -0.00224 0.00026 0.00311
O12 -0.00180 -0.00245 -0.00072
Mn1 0.00072 0.01944 0.00076
Mn2 0.00085 0.00866 -0.00202
Mn3 0.00405 0.00096 0.00028
Mn4 0.00338 0.00497 0.00759
Y1 0.00133 -0.02564 -0.00926
Y2 0.00172 -0.02291 0.00839
Y3 -0.00112 -0.00218 0.00105
Y4 0.00010 0.00257 0.00504

O3 moved by 0.00034 0.00302 0.01469
C1 -0.00050 0.00995 0.03294
C2 0.07257 0.09041 0.18860
C3 -0.00223 -0.00090 -0.01739
C4 0.00038 -0.00210 -0.01133
N1 0.00394 -0.00974 -0.01670
N2 -0.00124 -0.00398 -0.02199
N3 0.00647 0.00555 0.03626
N4 -0.00267 -0.00041 -0.00881
O1 0.08950 0.07485 0.04049
O2 -0.04179 -0.06285 -0.01937
O3 -0.12618 -0.10536 -0.26045
O4 -0.00166 0.00789 0.00345
O5 0.00046 0.00196 0.00835
O6 -0.00145 -0.00992 -0.00084
O7 -0.01308 -0.01552 0.00612
O8 0.01170 0.01964 0.01844
O9 0.00106 -0.00264 -0.00637
O10 -0.00159 -0.00369 0.00950
O11 0.00015 0.00003 0.01038
O12 -0.00204 -0.00070 0.00049
Mn1 0.00032 0.00400 0.00520
Mn2 -0.00007 -0.00475 -0.00140
Mn3 0.00366 0.00203 -0.00662
Mn4 0.00356 0.00784 0.00022
Y1 0.00307 0.01217 0.00855
Y2 -0.00133 -0.00749 0.02521
Y3 -0.00100 -0.00682 -0.01261
Y4 0.00001 0.00056 -0.01029

O3 moved by -0.00034 -0.00302 -0.01469
C1 0.00037 -0.00962 -0.03134
C2 -0.07349 -0.09070 -0.18161
C3 0.00122 0.00042 0.01528
C4 -0.00430 0.00208 0.00792
N1 -0.00292 0.01482 0.01884
N2 0.00084 0.00047 0.01807
N3 0.00456 0.00390 0.01023
N4 -0.00493 -0.00080 -0.03208
O1 -0.08996 -0.07725 -0.03944
O2 0.04172 0.06312 0.01083
O3 0.12650 0.10444 0.25909
O4 -0.00233 -0.00835 -0.00431
O5 -0.00007 -0.00536 -0.01094
O6 -0.00109 0.00437 -0.00979
O7 -0.01068 -0.01386 -0.00466
O8 0.01150 0.01489 0.00655
O9 0.00480 -0.00429 -0.02271
O10 -0.00255 0.00074 -0.01072
O11 -0.00467 -0.00395 -0.00965
O12 -0.00155 -0.00151 -0.00542
Mn1 0.00112 -0.00159 -0.00435
Mn2 0.00082 0.00700 0.00075
Mn3 0.00430 -0.00011 0.00856
Mn4 0.00312 0.00164 0.01693
Y1 -0.00196 -0.01562 -0.00822
Y2 0.00092 0.00894 -0.02391
Y3 -0.00138 0.00181 0.00994
Y4 0.00015 0.00441 0.01620

O4 moved by 0.01500 -0.00002 -0.00006
C1 0.00171 0.00060 -0.00024
C2 -0.00019 -0.00011 0.00222
C3 0.00135 0.00021 -0.00213
C4 -0.00219 0.00012 -0.00171
N1 -0.00034 0.00237 0.00149
N2 0.00670 0.00013 -0.00390
N3 0.01521 0.00599 0.02401
N4 -0.00457 -0.00079 -0.01963
O1 0.00109 -0.00027 0.00105
O2 -0.00063 -0.00050 -0.00358
O3 -0.00118 -0.00147 0.00018
O4 -0.17908 0.00438 -0.01095
O5 0.00017 -0.00165 -0.00102
O6 0.01164 -0.00461 -0.00712
O7 -0.01300 -0.01469 0.00016
O8 0.01169 0.01719 0.01240
O9 0.00297 -0.00364 -0.01443
O10 -0.00207 -0.00146 -0.00026
O11 0.03416 0.00078 -0.00149
O12 -0.00178 -0.00112 -0.00225
Mn1 0.00268 -0.00585 0.00634
Mn2 0.00042 0.00122 -0.00054
Mn3 0.00393 0.00084 0.00069
Mn4 0.00427 0.00484 0.00938
Y1 0.00056 -0.00201 0.00082
Y2 0.01018 0.00087 0.00008
Y3 0.09620 -0.00398 0.00791
Y4 0.00019 0.00263 0.00257

O4 moved by -0.01500 0.00002 0.00006
C1 -0.00184 -0.00038 0.00140
C2 0.00050 0.00043 0.00288
C3 -0.00237 -0.00070 -0.00037
C4 -0.00159 0.00003 -0.00172
N1 0.00135 0.00286 0.00081
N2 -0.00714 -0.00363 0.00009
N3 -0.00414 0.00373 0.02264
N4 -0.00301 -0.00042 -0.02107
O1 0.00087 -0.00026 0.00051
O2 -0.00010 0.00054 -0.00346
O3 -0.00084 -0.00217 -0.00032
O4 0.17468 -0.00480 0.00265
O5 0.00023 -0.00169 -0.00151
O6 -0.01416 -0.00041 -0.00385
O7 -0.01086 -0.01494 0.00148
O8 0.01147 0.01728 0.01253
O9 0.00285 -0.00332 -0.01457
O10 -0.00210 -0.00147 -0.00081
O11 -0.03870 -0.00608 0.00217
O12 -0.00182 -0.00111 -0.00261
Mn1 -0.00109 0.00829 -0.00532
Mn2 0.00032 0.00107 -0.00017
Mn3 0.00403 0.00108 0.00115
Mn4 0.00241 0.00462 0.00799
Y1 0.00049 -0.00181 0.00170
Y2 -0.01099 0.00106 -0.00175
Y3 -0.09837 -0.00009 -0.00364
Y4 -0.00003 0.00233 0.00320

O4 moved by 0.00369 0.01454 -0.00007
C1 0.00053 0.00503 0.00867
C2 -0.00313 -0.00076 -0.00674
C3 -0.00080 0.00028 -0.00231
C4 -0.00175 0.00180 0.00207
N1 0.00033 -0.00166 -0.00646
N2 0.00333 -0.00517 -0.01447
N3 0.00815 0.00657 0.03192
N4 -0.00339 -0.00078 -0.01774
O1 0.00267 0.00070 0.00667
O2 -0.00106 0.00778 0.00448
O3 0.00173 -0.00236 0.00795
O4 -0.04080 -0.21212 0.02673
O5 0.00016 -0.00159 -0.00079
O6 -0.00129 0.04290 -0.00337
O7 -0.01217 -0.01716 -0.00033
O8 0.01129 0.01789 0.00956
O9 0.00326 -0.00386 -0.01617
O10 -0.00206 -0.00195 -0.00016
O11 0.01099 0.04032 -0.02398
O12 -0.00178 -0.00083 -0.00320
Mn1 -0.00726 0.05414 -0.04000
Mn2 0.00035 -0.00040 0.00049
Mn3 0.00373 0.00022 0.00127
Mn4 0.00398 -0.01329 0.00943
Y1 0.00084 0.00143 -0.00122
Y2 0.00082 0.03989 0.01049
Y3 0.02323 0.03972 0.01424
Y4 0.00015 0.00326 0.00299

O4 moved by -0.00369 -0.01454 0.00007
C1 -0.00065 -0.00481 -0.00731
C2 0.00350 0.00106 0.01230
C3 -0.00019 -0.00082 0.00053
C4 -0.00225 -0.00192 -0.00543
N1 0.00067 0.00690 0.00855
N2 -0.00368 0.00145 0.01072
N3 0.00281 0.00262 0.01434
N4 -0.00422 -0.00040 -0.02336
O1 -0.00075 -0.00126 -0.00539
O2 0.00037 -0.00777 -0.01182
O3 -0.00379 -0.00124 -0.00835
O4 0.03763 0.21473 -0.02222
O5 0.00024 -0.00176 -0.00193
O6 -0.00114 -0.04834 -0.00692
O7 -0.01156 -0.01212 0.00171
O8 0.01192 0.01667 0.01548
O9 0.00263 -0.00305 -0.01296
O10 -0.00212 -0.00099 -0.00114
O11 -0.01629 -0.04468 0.02530
O12 -0.00181 -0.00140 -0.00181
Mn1 0.00784 -0.04793 0.03721
Mn2 0.00039 0.00266 -0.00104
Mn3 0.00423 0.00175 0.00074
Mn4 0.00270 0.02282 0.00750
Y1 0.00021 -0.00526 0.00411
Y2 -0.00129 -0.04368 -0.01491
Y3 -0.02534 -0.04485 -0.01693
Y4 0.00001 0.00166 0.00307

O4 moved by 0.00034 0.00302 0.01469
C1 -0.00015 -0.01325 -0.02754
C2 -0.00456 -0.00393 -0.00365
C3 -0.00390 0.00416 -0.02855
C4 0.00405 0.00585 -0.00939
N1 0.00060 0.01008 0.02191
N2 -0.00389 -0.00611 0.02526
N3 0.00862 0.02472 0.06117
N4 -0.00130 -0.00190 0.00025
O1 0.00283 0.00100 0.00720
O2 0.00036 -0.00035 -0.00406
O3 0.00145 0.00250 0.00447
O4 -0.01273 -0.01938 -0.18328
O5 0.00022 -0.00132 0.00823
O6 -0.00044 0.01669 -0.03175
O7 -0.01497 -0.02237 0.00810
O8 0.01027 0.01665 0.01203
O9 0.00059 -0.00469 -0.00671
O10 -0.00134 -0.00092 0.01145
O11 -0.00154 -0.01664 -0.03444
O12 -0.00243 -0.00113 0.00662
Mn1 0.00549 -0.02519 0.04261
Mn2 0.00043 0.00444 -0.00975
Mn3 0.00360 -0.00186 -0.00905
Mn4 0.00350 -0.00201 0.01817
Y1 0.00036 -0.00628 -0.01653
Y2 -0.00012 0.02444 0.04852
Y3 0.00504 0.01199 0.10116
Y4 0.00000 0.00484 -0.01242

O4 moved by -0.00034 -0.00302 -0.01469
C1 0.00003 0.01354 0.02897
C2 0.00499 0.00435 0.00885
C3 0.00289 -0.00459 0.02646
C4 -0.00797 -0.00578 0.00605
N1 0.00040 -0.00488 -0.01980
N2 0.00356 0.00269 -0.02916
N3 0.00241 -0.01497 -0.01426
N4 -0.00628 0.00066 -0.04108
O1 -0.00091 -0.00156 -0.00576
O2 -0.00111 0.00033 -0.00296
O3 -0.00355 -0.00624 -0.00473
O4 0.00828 0.01803 0.17987
O5 0.00018 -0.00203 -0.01087
O6 -0.00210 -0.02242 0.02111
O7 -0.00879 -0.00705 -0.00666
O8 0.01291 0.01783 0.01287
O9 0.00528 -0.00225 -0.02242
O10 -0.00284 -0.00202 -0.01265
O11 -0.00303 0.01310 0.03500
O12 -0.00116 -0.00110 -0.01158
Mn1 -0.00421 0.02931 -0.04239
Mn2 0.00031 -0.00218 0.00915
Mn3 0.00436 0.00378 0.01100
Mn4 0.00318 0.01134 -0.00081
Y1 0.00069 0.00248 0.01927
Y2 -0.00067 -0.02398 -0.05103
Y3 -0.00695 -0.01646 -0.10076
Y4 0.00016 0.00012 0.01837

O5 moved by 0.01500 -0.00002 -0.00006
C1 -0.00059 0.00025 0.00067
C2 0.00301 0.00052 0.00354
C3 0.00028 -0.00010 -0.00053
C4 -0.00221 -0.00028 -0.00131
N1 -0.00197 0.00194 0.00074
N2 -0.00001 -0.00181 -0.00190
N3 0.00520 0.00468 0.02315
N4 -0.00082 -0.00024 -0.02045
O1 0.00502 -0.00218 -0.00144
O2 -0.00073 0.00050 -0.00447
O3 -0.00103 -0.00162 0.00000
O4 -0.00204 -0.00033 -0.00052
O5 -0.15651 -0.00057 0.00424
O6 -0.00127 -0.00269 -0.00542
O7 -0.01193 -0.01451 0.00093
O8 0.01147 0.01709 0.01223
O9 0.00579 -0.00276 -0.01530
O10 0.03003 0.00389 -0.00058
O11 -0.00232 -0.00199 0.00020
O12 0.01769 0.00103 -0.00327
Mn1 0.00071 0.00124 0.00039
Mn2 0.00350 -0.00207 0.00179
Mn3 0.00438 0.00042 0.00099
Mn4 0.00335 0.00471 0.00878
Y1 0.01375 -0.00245 0.00068
Y2 -0.00038 0.00111 -0.00071
Y3 -0.00121 -0.00243 -0.00113
Y4 0.07886 -0.00131 -0.00123

O5 moved by -0.01500 0.00002 0.00006
C1 0.00046 0.00013 0.00106
C2 -0.00267 -0.00018 0.00202
C3 -0.00125 -0.00037 -0.00121
C4 -0.00164 0.00043 -0.00194
N1 0.00297 0.00320 0.00123
N2 -0.00038 -0.00187 -0.00215
N3 0.00581 0.00475 0.02312
N4 -0.00678 -0.00080 -0.02059
O1 -0.00305 0.00164 0.00288
O2 0.00003 -0.00041 -0.00278
O3 -0.00102 -0.00204 -0.00037
O4 -0.00197 -0.00027 -0.00050
O5 0.15696 -0.00394 -0.00027
O6 -0.00129 -0.00275 -0.00527
O7 -0.01191 -0.01494 0.00032
O8 0.01170 0.01735 0.01266
O9 0.00004 -0.00437 -0.01378
O10 -0.03426 -0.00571 -0.00034
O11 -0.00231 -0.00196 0.00035
O12 -0.02126 -0.00383 -0.00136
Mn1 0.00073 0.00145 0.00045
Mn2 -0.00281 0.00491 -0.00305
Mn3 0.00358 0.00150 0.00079
Mn4 0.00333 0.00471 0.00853
Y1 -0.01272 -0.00127 0.00179
Y2 -0.00043 0.00091 -0.00111
Y3 -0.00118 -0.00249 -0.00125
Y4 -0.07865 0.00625 0.00079

O5 moved by 0.00369 0.01454 -0.00007
C1 -0.00027 0.00107 0.00174
C2 0.00289 0.00106 0.00163
C3 -0.00003 0.00143 0.00018
C4 0.00159 0.00006 -0.00867
N1 0.00084 0.01714 0.00321
N2 -0.00018 -0.00205 -0.00151
N3 0.00504 0.00405 0.02051
N4 -0.00332 0.00181 -0.02753
O1 0.00154 -0.00735 0.00308
O2 -0.00136 -0.00084 -0.00135
O3 -0.00290 -0.00284 0.00380
O4 -0.00198 -0.00024 -0.00010
O5 -0.03746 -0.27310 0.00554
O6 -0.00126 -0.00273 -0.00469
O7 -0.01326 -0.01650 0.00332
O8 0.01115 0.01977 0.01610
O9 0.00004 -0.00380 -0.00248
O10 0.00846 0.04634 -0.01643
O11 -0.00231 -0.00205 0.00156
O12 0.00340 0.04012 0.01429
Mn1 0.00075 0.00159 0.00008
Mn2 -0.00218 0.09730 -0.04313
Mn3 0.00656 -0.01792 0.00185
Mn4 0.00352 0.00376 0.00728
Y1 0.00093 0.04883 0.02196
Y2 -0.00060 0.00083 -0.00317
Y3 -0.00113 -0.00157 -0.00240
Y4 0.02156 0.04583 0.00536

O5 moved by -0.00369 -0.01454 0.00007
C1 0.00014 -0.00081 -0.00055
C2 -0.00245 -0.00064 0.00368
C3 -0.00100 -0.00195 -0.00243
C4 -0.00551 -0.00010 0.00516
N1 0.00016 -0.01185 -0.00113
N2 -0.00022 -0.00156 -0.00219
N3 0.00599 0.00541 0.02605
N4 -0.00430 -0.00316 -0.01334
O1 0.00039 0.00674 -0.00175
O2 0.00060 0.00090 -0.00572
O3 0.00081 -0.00091 -0.00397
O4 -0.00201 -0.00038 -0.00069
O5 0.03702 0.27368 -0.01517
O6 -0.00130 -0.00272 -0.00578
O7 -0.01049 -0.01288 -0.00181
O8 0.01205 0.01481 0.00896
O9 0.00585 -0.00297 -0.02660
O10 -0.01208 -0.04874 0.01479
O11 -0.00231 -0.00190 -0.00082
O12 -0.00730 -0.04260 -0.01955
Mn1 0.00070 0.00108 0.00049
Mn2 0.00366 -0.10339 0.04687
Mn3 0.00143 0.01982 0.00028
Mn4 0.00317 0.00567 0.00980
Y1 -0.00020 -0.04846 -0.01591
Y2 -0.00022 0.00117 0.00101
Y3 -0.00125 -0.00336 -0.00037
Y4 -0.02128 -0.04089 0.00072

O5 moved by 0.00034 0.00302 0.01469
C1 0.00022 -0.00420 -0.01201
C2 -0.00312 -0.00182 -0.02179
C3 -0.00274 -0.00454 -0.01956
C4 0.00237 -0.00089 -0.01669
N1 0.00062 0.00848 0.00824
N2 -0.00024 -0.00003 0.00684
N3 0.00662 0.00709 0.03786
N4 -0.00287 -0.01455 -0.00313
O1 0.00223 0.00586 0.02545
O2 -0.00217 -0.00298 0.01156
O3 0.00126 0.00136 0.00960
O4 -0.00172 0.00027 0.00906
O5 -0.00136 -0.05106 -0.17548
O6 -0.00146 -0.00358 0.00425
O7 -0.01247 -0.01571 0.00853
O8 0.01191 0.02315 0.02301
O9 -0.00275 0.01035 0.00718
O10 -0.00275 -0.00221 -0.03860
O11 -0.00241 -0.00132 0.00936
O12 0.00033 0.01723 -0.02462
Mn1 0.00091 0.00273 -0.01015
Mn2 0.00123 -0.01791 0.02867
Mn3 0.00446 -0.00383 0.01295
Mn4 0.00376 0.00553 -0.00186
Y1 -0.00086 0.03249 0.05586
Y2 -0.00068 -0.00066 -0.01814
Y3 -0.00112 -0.00386 -0.01744
Y4 0.00285 0.01463 0.10107

O5 moved by -0.00034 -0.00302 -0.01469
C1 -0.00035 0.00451 0.01352
C2 0.00346 0.00214 0.02694
C3 0.00173 0.00408 0.01744
C4 -0.00633 0.00083 0.01334
N1 0.00038 -0.00316 -0.00618
N2 -0.00015 -0.00362 -0.01073
N3 0.00441 0.00234 0.00861
N4 -0.00472 0.01353 -0.03785
O1 -0.00034 -0.00634 -0.02365
O2 0.00144 0.00300 -0.01859
O3 -0.00329 -0.00497 -0.00980
O4 -0.00228 -0.00086 -0.00994
O5 0.00217 0.04412 0.17488
O6 -0.00109 -0.00188 -0.01479
O7 -0.01130 -0.01366 -0.00710
O8 0.01129 0.01133 0.00191
O9 0.00870 -0.01756 -0.03673
O10 -0.00147 -0.00113 0.03721
O11 -0.00221 -0.00263 -0.00867
O12 -0.00395 -0.01918 0.01996
Mn1 0.00053 -0.00002 0.01083
Mn2 -0.00050 0.02040 -0.02981
Mn3 0.00351 0.00577 -0.01119
Mn4 0.00292 0.00391 0.01902
Y1 0.00178 -0.03313 -0.05141
Y2 -0.00014 0.00265 0.01604
Y3 -0.00126 -0.00108 0.01481
Y4 -0.00291 -0.00936 -0.09802

O6 moved by 0.01500 -0.00002 -0.00006
C1 -0.00069 0.00083 0.00211
C2 0.00119 0.00054 0.00309
C3 0.00215 0.00029 0.00093
C4 -0.00205 -0.00033 -0.00167
N1 0.00078 0.00235 0.00048
N2 -0.00208 -0.00132 -0.00092
N3 0.01196 0.00590 0.02218
N4 -0.00463 -0.00079 -0.02142
O1 0.00086 -0.00015 0.00079
O2 0.00286 0.00091 -0.00504
O3 -0.00025 -0.00150 -0.00038
O4 0.01090 -0.00396 0.00085
O5 0.00021 -0.00166 -0.00155
O6 -0.05979 -0.00496 -0.00841
O7 -0.01166 -0.01441 0.00067
O8 0.01219 0.01731 0.01250
O9 0.00291 -0.00339 -0.01458
O10 -0.00217 -0.00149 -0.00095
O11 0.01515 -0.00110 0.00205
O12 -0.00176 -0.00112 -0.00269
Mn1 -0.00780 -0.00188 -0.00684
Mn2 0.00039 0.00102 -0.00006
Mn3 0.00400 0.00119 0.00118
Mn4 0.01161 0.00852 0.01675
Y1 0.00056 -0.00170 0.00178
Y2 0.00792 0.00219 -0.00186
Y3 0.00727 -0.00354 -0.00233
Y4 0.00001 0.00225 0.00334

O6 moved by -0.01500 0.00002 0.00006
C1 0.00058 -0.00053 -0.00067
C2 -0.00092 -0.00021 0.00220
C3 -0.00318 -0.00080 -0.00300
C4 -0.00188 0.00032 -0.00171
N1 0.00022 0.00285 0.00165
N2 0.00171 -0.00225 -0.00282
N3 -0.00097 0.00339 0.02441
N4 -0.00295 -0.00040 -0.01946
O1 0.00109 -0.00039 0.00062
O2 -0.00357 -0.00069 -0.00222
O3 -0.00175 -0.00214 0.00018
O4 -0.01492 0.00287 -0.00179
O5 0.00019 -0.00169 -0.00110
O6 0.05624 -0.00110 -0.00368
O7 -0.01210 -0.01495 0.00073
O8 0.01096 0.01717 0.01241
O9 0.00297 -0.00355 -0.01455
O10 -0.00201 -0.00145 -0.00026
O11 -0.01985 -0.00228 -0.00136
O12 -0.00184 -0.00111 -0.00227
Mn1 0.00990 0.00428 0.00698
Mn2 0.00035 0.00124 -0.00054
Mn3 0.00395 0.00074 0.00077
Mn4 -0.00437 0.00180 0.00234
Y1 0.00049 -0.00211 0.00094
Y2 -0.00879 -0.00008 -0.00015
Y3 -0.00967 -0.00159 -0.00025
Y4 0.00016 0.00271 0.00262

O6 moved by 0.00369 0.01454 -0.00007
C1 0.00034 -0.00253 -0.00342
C2 0.00143 -0.00007 0.01127
C3 0.00062 0.00077 0.00629
C4 -0.00593 -0.00923 -0.00582
N1 0.00017 0.00560 0.00595
N2 0.00041 0.00145 0.00810
N3 0.00581 0.00217 0.01275
N4 -0.00456 -0.00090 -0.02548
O1 -0.00027 -0.00099 -0.00488
O2 0.00169 -0.00365 -0.01232
O3 -0.00273 -0.00060 -0.00756
O4 -0.00081 0.04497 0.00980
O5 0.00023 -0.00169 -0.00227
O6 -0.01783 -0.11613 -0.00847
O7 -0.00959 -0.00807 -0.00253
O8 0.01442 0.02239 0.02037
O9 0.00330 -0.00140 -0.01219
O10 -0.00214 -0.00111 -0.00180
O11 0.00351 0.04495 0.01121
O12 -0.00174 -0.00136 -0.00232
Mn1 -0.00419 0.01556 -0.00879
Mn2 0.00041 0.00219 -0.00048
Mn3 0.00431 0.00237 0.00089
Mn4 0.00961 0.02965 0.00814
Y1 0.00028 -0.00450 0.00441
Y2 0.00290 0.00362 -0.00535
Y3 0.00035 -0.02453 0.00050
Y4 0.00006 0.00109 0.00402

O6 moved by -0.00369 -0.01454 0.00007
C1 -0.00046 0.00282 0.00478
C2 -0.00097 0.00049 -0.00598
C3 -0.00163 -0.00120 -0.00830
C4 0.00210 0.00941 0.00249
N1 0.00083 -0.00039 -0.00380
N2 -0.00078 -0.00499 -0.01195
N3 0.00518 0.00749 0.03369
N4 -0.00305 -0.00033 -0.01548
O1 0.00216 0.00042 0.00627
O2 -0.00241 0.00353 0.00521
O3 0.00060 -0.00311 0.00716
O4 -0.00331 -0.04568 -0.01088
O5 0.00017 -0.00166 -0.00040
O6 0.01476 0.10974 -0.00176
O7 -0.01425 -0.02145 0.00412
O8 0.00875 0.01199 0.00453
O9 0.00255 -0.00557 -0.01693
O10 -0.00203 -0.00182 0.00057
O11 -0.00785 -0.04874 -0.01026
O12 -0.00186 -0.00087 -0.00265
Mn1 0.00568 -0.01316 0.00932
Mn2 0.00033 0.00007 -0.00011
Mn3 0.00365 -0.00043 0.00108
Mn4 -0.00244 -0.02000 0.00949
Y1 0.00077 0.00068 -0.00162
Y2 -0.00383 0.00125 0.00199
Y3 -0.00274 0.01770 -0.00249
Y4 0.00010 0.00385 0.00195

O6 moved by 0.00034 0.00302 0.01469
C1 0.00100 -0.00540 -0.01871
C2 0.00259 0.00136 -0.01212
C3 -0.00306 -0.00477 -0.02541
C4 -0.00376 -0.01112 -0.01267
N1 -0.00006 0.00723 0.01972
N2 0.00173 0.01174 0.02030
N3 0.00670 -0.01048 0.04449
N4 -0.00198 0.00152 -0.00408
O1 0.00137 0.00020 0.00926
O2 -0.00275 -0.01300 0.00936
O3 -0.00298 -0.00342 0.00328
O4 -0.00381 0.01137 -0.02512
O5 0.00017 -0.00107 0.00789
O6 -0.00641 -0.02930 -0.10939
O7 -0.01038 -0.01150 0.00188
O8 0.01524 0.02913 0.02495
O9 0.00164 -0.00084 -0.00379
O10 -0.00135 -0.00122 0.01052
O11 -0.00247 0.01434 -0.02724
O12 -0.00238 -0.00107 0.00625
Mn1 -0.00580 -0.00543 0.01254
Mn2 0.00043 0.00382 -0.00926
Mn3 0.00386 -0.00034 -0.00940
Mn4 0.01317 0.00562 0.03974
Y1 0.00038 -0.00532 -0.01560
Y2 -0.00026 0.00779 0.03968
Y3 -0.00086 0.00684 0.03430
Y4 0.00009 0.00335 -0.01133

O6 moved by -0.00034 -0.00302 -0.01469
C1 -0.00113 0.00566 0.02012
C2 -0.00226 -0.00102 0.01739
C3 0.00206 0.00427 0.02334
C4 -0.00022 0.01103 0.00934
N1 0.00107 -0.00205 -0.01771
N2 -0.00219 -0.01562 -0.02442
N3 0.00434 0.01974 0.00197
N4 -0.00562 -0.00271 -0.03683
O1 0.00057 -0.00074 -0.00781
O2 0.00202 0.01319 -0.01655
O3 0.00097 -0.00022 -0.00347
O4 -0.00019 -0.01185 0.02435
O5 0.00023 -0.00228 -0.01055
O6 0.00251 0.02391 0.09883
O7 -0.01334 -0.01782 -0.00052
O8 0.00804 0.00553 0.00017
O9 0.00424 -0.00606 -0.02532
O10 -0.00283 -0.00172 -0.01175
O11 -0.00216 -0.01847 0.02778
O12 -0.00122 -0.00116 -0.01123
Mn1 0.00803 0.00764 -0.01293
Mn2 0.00031 -0.00157 0.00868
Mn3 0.00410 0.00228 0.01137
Mn4 -0.00593 0.00442 -0.02128
Y1 0.00067 0.00155 0.01836
Y2 -0.00057 -0.00567 -0.04201
Y3 -0.00153 -0.01182 -0.03663
Y4 0.00007 0.00160 0.01731

O7 moved by 0.01500 -0.00002 -0.00006
C1 -0.00012 0.00155 0.00418
C2 0.00032 0.00014 0.00498
C3 0.00171 -0.00513 -0.00886
C4 0.27698 0.18255 -0.08517
N1 0.00052 0.00223 -0.00175
N2 -0.00013 -0.00239 -0.00441
N3 0.01048 0.00843 0.02735
N4 -0.00240 0.00137 -0.01621
O1 0.00069 -0.00047 -0.00089
O2 -0.00006 -0.00007 -0.00530
O3 -0.00122 -0.00180 -0.00136
O4 -0.00309 -0.00036 -0.00358
O5 0.00018 -0.00310 -0.00166
O6 -0.00105 -0.00037 -0.00426
O7 -0.37094 -0.30910 0.15644
O8 0.03663 0.09670 0.02695
O9 0.04658 0.03923 -0.09106
O10 -0.00235 0.00058 -0.00141
O11 -0.00411 -0.00659 -0.00273
O12 -0.00156 -0.00173 -0.00678
Mn1 0.00079 0.00046 0.00207
Mn2 0.00033 0.00151 0.00228
Mn3 0.00103 -0.00723 0.00476
Mn4 0.00600 0.00517 0.00209
Y1 0.00048 -0.00242 0.00365
Y2 -0.00061 0.00291 0.00111
Y3 0.00327 -0.00791 0.00834
Y4 0.00168 0.00586 -0.00874

O7 moved by -0.01500 0.00002 0.00006
C1 0.00000 -0.00126 -0.00275
C2 0.00003 0.00021 0.00028
C3 -0.00274 0.00480 0.00684
C4 -0.29495 -0.20441 0.09126
N1 0.00048 0.00296 0.00386
N2 -0.00026 -0.00124 0.00056
N3 0.00063 0.00112 0.01903
N4 -0.00515 -0.00257 -0.02474
O1 0.00125 -0.00008 0.00234
O2 -0.00067 0.00013 -0.00179
O3 -0.00083 -0.00186 0.00113
O4 -0.00093 -0.00026 0.00270
O5 0.00020 -0.00024 -0.00100
O6 -0.00150 -0.00508 -0.00629
O7 0.35960 0.30391 -0.16669
O8 -0.01261 -0.06370 -0.00205
O9 -0.04017 -0.04727 0.06384
O10 -0.00182 -0.00354 0.00019
O11 -0.00053 0.00266 0.00348
O12 -0.00202 -0.00050 0.00185
Mn1 0.00065 0.00223 -0.00140
Mn2 0.00041 0.00074 -0.00289
Mn3 0.00694 0.00920 -0.00279
Mn4 0.00068 0.00423 0.01512
Y1 0.00057 -0.00137 -0.00092
Y2 -0.00021 -0.00091 -0.00317
Y3 -0.00560 0.00304 -0.01083
Y4 -0.00141 -0.00093 0.01487

O7 moved by 0.00369 0.01454 -0.00007
C1 -0.00013 0.00203 0.00504
C2 0.00049 0.00035 0.00466
C3 -0.00310 0.00086 -0.01585
C4 0.23826 0.36050 -0.10475
N1 0.00053 0.00213 -0.00239
N2 -0.00007 -0.00233 -0.00508
N3 0.00293 0.03251 0.02654
N4 -0.00610 0.00729 -0.01200
O1 0.00070 -0.00057 -0.00072
O2 -0.00018 0.00026 -0.00475
O3 -0.00126 -0.00200 -0.00123
O4 -0.00218 -0.00292 -0.00831
O5 0.00040 -0.00391 -0.00207
O6 -0.00094 0.00449 -0.00331
O7 -0.38044 -0.52835 0.17259
O8 0.09772 0.13902 0.03832
O9 0.05619 -0.00129 -0.08810
O10 -0.00244 0.00005 -0.00023
O11 -0.00301 -0.01152 0.00589
O12 -0.00138 -0.00067 -0.00805
Mn1 0.00088 -0.00115 0.00286
Mn2 0.00032 0.00132 0.00287
Mn3 0.00091 -0.01363 0.00762
Mn4 0.00524 -0.00739 -0.00923
Y1 0.00047 -0.00235 0.00333
Y2 -0.00044 0.00486 -0.00061
Y3 -0.00122 0.00531 0.00590
Y4 -0.00210 0.01712 -0.00891

O7 moved by -0.00369 -0.01454 0.00007
C1 0.00000 -0.00172 -0.00357
C2 -0.00013 0.00000 0.00061
C3 0.00208 -0.00120 0.01379
C4 -0.27668 -0.39322 0.11863
N1 0.00048 0.00306 0.00446
N2 -0.00032 -0.00131 0.00120
N3 0.00798 -0.02294 0.01975
N4 -0.00157 -0.00840 -0.02884
O1 0.00124 0.00002 0.00216
O2 -0.00055 -0.00019 -0.00236
O3 -0.00078 -0.00166 0.00099
O4 -0.00184 0.00225 0.00741
O5 0.00000 0.00055 -0.00058
O6 -0.00161 -0.00995 -0.00731
O7 0.39564 0.53389 -0.18799
O8 -0.07836 -0.10876 -0.01425
O9 -0.05093 -0.00462 0.05987
O10 -0.00173 -0.00299 -0.00097
O11 -0.00164 0.00767 -0.00506
O12 -0.00222 -0.00155 0.00306
Mn1 0.00057 0.00384 -0.00215
Mn2 0.00042 0.00094 -0.00346
Mn3 0.00706 0.01547 -0.00572
Mn4 0.00146 0.01670 0.02662
Y1 0.00058 -0.00144 -0.00058
Y2 -0.00038 -0.00287 -0.00145
Y3 -0.00107 -0.00957 -0.00934
Y4 0.00235 -0.01199 0.01509

O7 moved by 0.00034 0.00302 0.01469
C1 0.00016 -0.00445 -0.01143
C2 -0.00030 0.00038 -0.00759
C3 0.00234 0.00200 0.03626
C4 -0.03960 -0.00795 0.17863
N1 0.00041 0.00463 0.01104
N2 -0.00030 0.00068 0.00700
N3 0.00490 -0.00356 0.00277
N4 -0.00858 0.00545 -0.03850
O1 0.00208 0.00048 0.00783
O2 -0.00183 -0.00011 0.00415
O3 -0.00034 -0.00198 0.00507
O4 -0.00262 -0.00167 0.00553
O5 0.00058 0.00044 0.00582
O6 -0.00124 -0.00459 -0.00297
O7 0.07533 0.02373 -0.22065
O8 0.04366 0.06492 -0.02989
O9 -0.07319 -0.07590 0.04458
O10 -0.00191 0.00059 0.00296
O11 -0.00323 0.00432 0.01529
O12 -0.00289 -0.00390 0.00558
Mn1 0.00073 0.00187 -0.00638
Mn2 0.00044 0.00305 -0.00697
Mn3 0.00495 0.01296 0.00227
Mn4 0.00356 -0.00263 0.00945
Y1 0.00063 -0.00341 -0.00906
Y2 -0.00057 -0.00140 -0.01228
Y3 0.00051 -0.00036 0.01582
Y4 -0.00365 -0.01356 -0.01431

O7 moved by -0.00034 -0.00302 -0.01469
C1 -0.00029 0.00479 0.01296
C2 0.00066 -0.00004 0.01293
C3 -0.00336 -0.00243 -0.03862
C4 0.03702 0.00949 -0.18365
N1 0.00059 0.00055 -0.00902
N2 -0.00009 -0.00432 -0.01091
N3 0.00620 0.01324 0.04383
N4 0.00096 -0.00664 -0.00229
O1 -0.00016 -0.00104 -0.00644
O2 0.00111 0.00016 -0.01131
O3 -0.00171 -0.00168 -0.00535
O4 -0.00137 0.00107 -0.00653
O5 -0.00016 -0.00381 -0.00848
O6 -0.00131 -0.00076 -0.00751
O7 -0.09924 -0.05478 0.22337
O8 -0.02004 -0.02976 0.05570
O9 0.07725 0.06751 -0.07299
O10 -0.00227 -0.00348 -0.00422
O11 -0.00133 -0.00854 -0.01497
O12 -0.00071 0.00165 -0.01063
Mn1 0.00071 0.00078 0.00708
Mn2 0.00030 -0.00079 0.00642
Mn3 0.00296 -0.01113 -0.00016
Mn4 0.00316 0.01201 0.00735
Y1 0.00042 -0.00039 0.01188
Y2 -0.00024 0.00348 0.01027
Y3 -0.00273 -0.00372 -0.01946
Y4 0.00374 0.01861 0.02077

O8 moved by 0.01500 -0.00002 -0.00006
C1 -0.00006 0.00020 0.00071
C2 0.00020 0.00019 0.00244
C3 0.00006 -0.00257 -0.00487
C4 0.16125 0.10566 0.06594
N1 0.00049 0.00269 0.00113
N2 -0.00016 -0.00164 -0.00182
N3 0.00714 0.00442 0.02363
N4 -0.00321 0.00245 -0.01852
O1 0.00097 -0.00028 0.00086
O2 -0.00037 -0.00012 -0.00338
O3 -0.00105 -0.00186 -0.00006
O4 -0.00190 -0.00064 -0.00173
O5 0.00009 -0.00215 -0.00102
O6 -0.00065 0.00000 -0.00229
O7 0.01235 0.07043 0.01559
O8 -0.15644 -0.15090 -0.03389
O9 -0.03574 -0.01507 -0.03121
O10 -0.00218 -0.00092 -0.00017
O11 0.00011 -0.00152 -0.00224
O12 -0.00205 -0.00126 -0.00294
Mn1 0.00093 0.00087 0.00041
Mn2 0.00032 0.00133 -0.00006
Mn3 0.00426 -0.00159 0.00511
Mn4 0.01715 -0.00798 -0.01474
Y1 0.00051 -0.00215 0.00104
Y2 -0.00032 0.00212 -0.00245
Y3 -0.00200 -0.00345 0.00672
Y4 0.00030 0.00378 -0.00215

O8 moved by -0.01500 0.00002 0.00006
C1 -0.00008 0.00014 0.00085
C2 0.00015 0.00015 0.00293
C3 -0.00109 0.00203 0.00250
C4 -0.16710 -0.10381 -0.06866
N1 0.00052 0.00249 0.00087
N2 -0.00023 -0.00202 -0.00213
N3 0.00390 0.00483 0.02300
N4 -0.00439 -0.00373 -0.02224
O1 0.00095 -0.00028 0.00052
O2 -0.00035 0.00019 -0.00380
O3 -0.00100 -0.00180 -0.00023
O4 -0.00210 0.00005 0.00082
O5 0.00031 -0.00125 -0.00174
O6 -0.00190 -0.00548 -0.00836
O7 -0.03690 -0.09828 -0.01385
O8 0.18159 0.18355 0.06037
O9 0.04169 0.00731 0.00103
O10 -0.00200 -0.00205 -0.00106
O11 -0.00483 -0.00230 0.00277
O12 -0.00156 -0.00092 -0.00210
Mn1 0.00051 0.00184 0.00034
Mn2 0.00042 0.00090 -0.00046
Mn3 0.00363 0.00337 -0.00323
Mn4 -0.00965 0.01682 0.03074
Y1 0.00054 -0.00162 0.00180
Y2 -0.00051 -0.00013 0.00051
Y3 -0.00036 -0.00140 -0.00941
Y4 -0.00013 0.00140 0.00824

O8 moved by 0.00369 0.01454 -0.00007
C1 0.00012 -0.00217 -0.00565
C2 0.00015 0.00030 -0.00263
C3 0.00253 -0.00158 0.01786
C4 0.14259 0.42816 0.21917
N1 0.00044 0.00354 0.00647
N2 -0.00010 0.00016 0.00298
N3 0.00070 0.02792 0.01069
N4 -0.00478 0.00656 -0.03000
O1 0.00143 0.00022 0.00428
O2 -0.00102 -0.00111 0.00032
O3 -0.00086 -0.00200 0.00228
O4 -0.00202 0.00021 -0.00149
O5 0.00007 0.00073 0.00408
O6 -0.00101 0.00318 0.00600
O7 0.07392 0.11241 0.02888
O8 -0.20280 -0.55471 -0.32119
O9 -0.00552 0.00004 0.05918
O10 -0.00236 0.00103 -0.00040
O11 -0.00043 -0.01046 -0.00016
O12 -0.00040 -0.00489 0.00229
Mn1 0.00106 -0.00083 -0.00433
Mn2 0.00044 0.00273 -0.00430
Mn3 0.00388 0.01164 0.01264
Mn4 -0.00252 0.00611 -0.00180
Y1 0.00059 -0.00314 -0.00329
Y2 -0.00046 0.00526 -0.00636
Y3 -0.00263 -0.01655 0.01680
Y4 -0.00099 -0.01276 -0.01228

O8 moved by -0.00369 -0.01454 0.00007
C1 -0.00024 0.00244 0.00703
C2 0.00021 0.00005 0.00782
C3 -0.00348 0.00098 -0.01971
C4 -0.13255 -0.39198 -0.19190
N1 0.00056 0.00167 -0.00432
N2 -0.00030 -0.00377 -0.00679
N3 0.01040 -0.01854 0.03551
N4 -0.00285 -0.00781 -0.01096
O1 0.00051 -0.00076 -0.00279
O2 0.00028 0.00118 -0.00737
O3 -0.00118 -0.00166 -0.00248
O4 -0.00198 -0.00088 0.00056
O5 0.00032 -0.00408 -0.00669
O6 -0.00155 -0.00855 -0.01662
O7 -0.09412 -0.13743 -0.02601
O8 0.20847 0.55022 0.31336
O9 0.01128 -0.00788 -0.08759
O10 -0.00181 -0.00396 -0.00077
O11 -0.00423 0.00630 0.00105
O12 -0.00319 0.00265 -0.00721
Mn1 0.00038 0.00349 0.00496
Mn2 0.00030 -0.00047 0.00367
Mn3 0.00407 -0.00977 -0.01071
Mn4 0.00929 0.00306 0.01885
Y1 0.00045 -0.00066 0.00596
Y2 -0.00037 -0.00325 0.00416
Y3 0.00023 0.01172 -0.01904
Y4 0.00114 0.01772 0.01807

O8 moved by 0.00034 0.00302 0.01469
C1 0.00029 -0.00544 -0.01455
C2 -0.00015 0.00056 -0.01069
C3 0.00427 0.00101 0.04130
C4 0.08230 0.28100 0.32646
N1 0.00038 0.00508 0.01381
N2 -0.00014 0.00211 0.00951
N3 0.00169 0.02166 -0.00354
N4 -0.00713 -0.00057 -0.04359
O1 0.00231 0.00071 0.00982
O2 -0.00223 -0.00094 0.00649
O3 -0.00037 -0.00225 0.00638
O4 -0.00207 -0.00314 -0.00040
O5 0.00000 0.00256 0.00963
O6 -0.00115 0.00639 0.00765
O7 0.01880 0.03123 -0.04242
O8 -0.08051 -0.41885 -0.43747
O9 0.00388 0.09505 0.11720
O10 -0.00164 -0.00007 0.00379
O11 -0.00464 -0.01637 0.01607
O12 -0.00139 -0.00424 0.00705
Mn1 0.00109 -0.00128 -0.00896
Mn2 0.00048 0.00370 -0.00932
Mn3 0.00753 0.01785 -0.00308
Mn4 -0.01908 0.00470 0.02094
Y1 0.00065 -0.00390 -0.01175
Y2 -0.00074 0.00381 -0.01750
Y3 -0.00214 -0.00299 0.01705
Y4 -0.00027 -0.01737 -0.00984

O8 moved by -0.00034 -0.00302 -0.01469
C1 -0.00042 0.00573 0.01600
C2 0.00050 -0.00022 0.01597
C3 -0.00527 -0.00156 -0.04343
C4 -0.07543 -0.25164 -0.31395
N1 0.00063 0.00011 -0.01173
N2 -0.00026 -0.00574 -0.01336
N3 0.00934 -0.01226 0.05002
N4 -0.00043 -0.00053 0.00268
O1 -0.00037 -0.00125 -0.00839
O2 0.00150 0.00100 -0.01361
O3 -0.00168 -0.00141 -0.00663
O4 -0.00192 0.00256 -0.00043
O5 0.00039 -0.00586 -0.01219
O6 -0.00142 -0.01197 -0.01837
O7 -0.04280 -0.06141 0.04270
O8 0.09158 0.42149 0.44410
O9 0.00177 -0.09780 -0.14110
O10 -0.00254 -0.00282 -0.00507
O11 0.00008 0.01253 -0.01557
O12 -0.00218 0.00194 -0.01202
Mn1 0.00035 0.00398 0.00963
Mn2 0.00027 -0.00142 0.00870
Mn3 0.00043 -0.01580 0.00535
Mn4 0.02742 0.00386 -0.00528
Y1 0.00040 0.00009 0.01453
Y2 -0.00008 -0.00183 0.01550
Y3 -0.00025 -0.00191 -0.01993
Y4 0.00045 0.02214 0.01590

O9 moved by 0.01500 -0.00002 -0.00006
C1 -0.00010 0.00198 0.00552
C2 0.00039 0.00013 0.00649
C3 -0.00131 -0.00147 -0.01524
C4 0.14715 -0.00619 -0.09981
N1 0.00071 0.00191 -0.00278
N2 -0.00018 -0.00281 -0.00544
N3 0.00560 0.00809 0.03037
N4 -0.00293 -0.00001 -0.01225
O1 0.00059 -0.00063 -0.00194
O2 0.00015 0.00021 -0.00639
O3 -0.00128 -0.00180 -0.00204
O4 -0.00195 0.00000 -0.00291
O5 0.00305 -0.00546 -0.00653
O6 -0.00131 -0.00232 -0.00668
O7 0.03119 0.02992 -0.08742
O8 -0.02722 0.01841 0.01436
O9 -0.17866 -0.05380 0.17272
O10 -0.00322 -0.00046 -0.00077
O11 -0.00237 -0.00344 -0.00275
O12 0.01033 -0.00174 -0.00664
Mn1 0.00070 0.00111 0.00307
Mn2 0.00032 0.00026 0.00301
Mn3 0.00821 0.00584 -0.00233
Mn4 0.00405 0.00702 0.00889
Y1 0.00056 -0.00125 0.00491
Y2 -0.00037 0.00180 0.00335
Y3 -0.00197 -0.00782 0.00547
Y4 0.00991 0.01257 0.00380

O9 moved by -0.01500 0.00002 0.00006
C1 -0.00003 -0.00173 -0.00421
C2 -0.00004 0.00022 -0.00133
C3 0.00033 0.00099 0.01342
C4 -0.15121 0.00659 0.09217
N1 0.00029 0.00331 0.00498
N2 -0.00021 -0.00079 0.00169
N3 0.00539 0.00143 0.01592
N4 -0.00468 -0.00131 -0.02887
O1 0.00136 0.00009 0.00346
O2 -0.00090 -0.00015 -0.00063
O3 -0.00076 -0.00187 0.00185
O4 -0.00205 -0.00062 0.00206
O5 -0.00265 0.00212 0.00394
O6 -0.00124 -0.00308 -0.00378
O7 -0.05549 -0.05835 0.08666
O8 0.05004 0.01668 0.01199
O9 0.18502 0.04395 -0.19813
O10 -0.00098 -0.00233 -0.00040
O11 -0.00227 -0.00057 0.00354
O12 -0.01396 -0.00061 0.00202
Mn1 0.00075 0.00156 -0.00248
Mn2 0.00041 0.00201 -0.00369
Mn3 -0.00011 -0.00382 0.00454
Mn4 0.00270 0.00230 0.00811
Y1 0.00049 -0.00254 -0.00226
Y2 -0.00045 0.00022 -0.00554
Y3 -0.00042 0.00293 -0.00812
Y4 -0.00932 -0.00663 0.00313

O9 moved by 0.00369 0.01454 -0.00007
C1 -0.00007 0.00063 0.00151
C2 0.00004 0.00006 0.00170
C3 0.00095 -0.00075 0.00057
C4 0.03712 0.14233 0.00075
N1 0.00050 0.00313 0.00038
N2 -0.00015 -0.00191 -0.00238
N3 0.00496 0.00798 0.02192
N4 -0.00252 0.01801 -0.02168
O1 0.00104 -0.00007 0.00163
O2 -0.00040 -0.00025 -0.00302
O3 -0.00095 -0.00163 0.00017
O4 -0.00215 -0.00059 -0.00218
O5 0.00178 -0.00320 0.01128
O6 -0.00119 -0.00055 -0.00348
O7 0.04107 -0.01323 -0.09150
O8 -0.00828 0.02460 0.10611
O9 -0.09018 -0.21273 -0.00683
O10 -0.00311 0.00750 -0.00170
O11 -0.00283 -0.00551 0.00055
O12 0.00058 -0.00985 -0.01420
Mn1 0.00081 0.00076 0.00031
Mn2 0.00014 0.00529 0.00058
Mn3 0.01187 0.03193 -0.00345
Mn4 0.00546 0.00232 0.00379
Y1 0.00054 -0.00629 0.00079
Y2 -0.00049 0.00219 -0.00193
Y3 -0.00076 -0.00682 0.00721
Y4 0.00626 0.01670 -0.00689

O9 moved by -0.00369 -0.01454 0.00007
C1 -0.00005 -0.00038 -0.00021
C2 0.00031 0.00029 0.00344
C3 -0.00190 0.00038 -0.00199
C4 -0.04200 -0.14268 -0.00124
N1 0.00050 0.00209 0.00183
N2 -0.00024 -0.00169 -0.00137
N3 0.00603 0.00143 0.02419
N4 -0.00513 -0.01904 -0.01961
O1 0.00091 -0.00047 -0.00011
O2 -0.00034 0.00030 -0.00400
O3 -0.00109 -0.00204 -0.00035
O4 -0.00185 -0.00003 0.00135
O5 -0.00130 -0.00012 -0.01383
O6 -0.00136 -0.00487 -0.00700
O7 -0.06413 -0.01689 0.09201
O8 0.03160 0.01062 -0.08207
O9 0.09629 0.20875 -0.02572
O10 -0.00109 -0.01043 0.00052
O11 -0.00179 0.00154 0.00021
O12 -0.00419 0.00756 0.00932
Mn1 0.00064 0.00193 0.00027
Mn2 0.00058 -0.00300 -0.00133
Mn3 -0.00495 -0.03333 0.00726
Mn4 0.00127 0.00700 0.01320
Y1 0.00051 0.00248 0.00183
Y2 -0.00032 -0.00019 -0.00026
Y3 -0.00161 0.00201 -0.01000
Y4 -0.00528 -0.01121 0.01369

O9 moved by 0.00034 0.00302 0.01469
C1 0.00039 -0.00787 -0.02020
C2 -0.00050 0.00049 -0.01423
C3 0.00398 0.00372 0.04326
C4 -0.08209 0.05439 0.36216
N1 0.00037 0.00542 0.01834
N2 -0.00028 0.00298 0.01356
N3 0.00265 0.00497 -0.00177
N4 -0.00504 0.00222 -0.04880
O1 0.00267 0.00128 0.01230
O2 -0.00265 -0.00105 0.00897
O3 0.00000 -0.00213 0.00818
O4 -0.00193 -0.00197 0.00743
O5 -0.00023 0.01067 0.02109
O6 -0.00124 0.00013 0.00535
O7 -0.07699 -0.07018 0.05585
O8 -0.00632 0.09567 0.14287
O9 0.15787 -0.08284 -0.61914
O10 -0.00236 0.00193 0.00022
O11 -0.00262 -0.00486 0.01413
O12 -0.00005 -0.01286 0.02258
Mn1 0.00093 0.00055 -0.01209
Mn2 0.00058 0.00448 -0.01169
Mn3 0.00203 0.00857 0.02476
Mn4 0.00733 -0.00753 -0.00929
Y1 0.00077 -0.00460 -0.01335
Y2 -0.00064 0.00067 -0.02059
Y3 -0.00060 0.00731 -0.01586
Y4 0.00401 -0.00956 0.02598

O9 moved by -0.00034 -0.00302 -0.01469
C1 -0.00052 0.00823 0.02181
C2 0.00085 -0.00015 0.01963
C3 -0.00504 -0.00419 -0.04599
C4 0.09656 -0.05717 -0.41232
N1 0.00063 -0.00025 -0.01641
N2 -0.00011 -0.00665 -0.01752
N3 0.00842 0.00441 0.04856
N4 -0.00251 -0.00337 0.00825
O1 -0.00075 -0.00184 -0.01094
O2 0.00194 0.00112 -0.01617
O3 -0.00205 -0.00152 -0.00849
O4 -0.00207 0.00139 -0.00836
O5 0.00061 -0.01382 -0.02327
O6 -0.00132 -0.00563 -0.01601
O7 0.05503 0.04206 -0.05488
O8 0.03033 -0.06449 -0.12304
O9 -0.17308 0.07990 0.64116
O10 -0.00184 -0.00478 -0.00153
O11 -0.00201 0.00097 -0.01354
O12 -0.00349 0.01034 -0.02754
Mn1 0.00051 0.00215 0.01286
Mn2 0.00016 -0.00219 0.01122
Mn3 0.00584 -0.00694 -0.02275
Mn4 -0.00069 0.01709 0.02667
Y1 0.00028 0.00076 0.01625
Y2 -0.00017 0.00132 0.01871
Y3 -0.00179 -0.01228 0.01326
Y4 -0.00369 0.01556 -0.01961

O10 moved by 0.01500 -0.00002 -0.00006
C1 -0.00082 -0.00002 -0.00079
C2 0.00065 0.00008 0.00205
C3 0.00392 0.00017 -0.00167
C4 -0.00167 0.00037 -0.00217
N1 0.00105 0.00463 0.00128
N2 0.00006 -0.00169 -0.00096
N3 0.00385 0.00451 0.02439
N4 0.00831 0.00132 -0.01986
O1 0.00443 0.00045 0.00136
O2 -0.00072 -0.00032 -0.00261
O3 -0.00208 -0.00170 0.00050
O4 -0.00198 -0.00027 0.00033
O5 0.03238 0.00016 -0.00322
O6 -0.00135 -0.00276 -0.00449
O7 -0.01215 -0.01500 0.00100
O8 0.01151 0.01701 0.01302
O9 0.00180 -0.00424 -0.01461
O10 -0.15197 0.01752 -0.03078
O11 -0.00235 -0.00197 0.00103
O12 0.01159 -0.00362 -0.00542
Mn1 0.00073 0.00138 -0.00051
Mn2 0.00283 0.00084 0.00129
Mn3 0.01197 -0.01517 0.02020
Mn4 0.00333 0.00481 0.00769
Y1 0.06448 -0.00828 0.01188
Y2 -0.00046 0.00093 -0.00235
Y3 -0.00119 -0.00261 -0.00252
Y4 0.01388 0.00349 0.00599

O10 moved by -0.01500 0.00002 0.00006
C1 0.00070 0.00025 0.00204
C2 -0.00016 0.00041 0.00304
C3 -0.00494 -0.00067 -0.00083
C4 -0.00225 -0.00041 -0.00132
N1 -0.00001 0.00076 0.00076
N2 -0.00046 -0.00193 -0.00281
N3 0.00718 0.00494 0.02228
N4 -0.01588 -0.00255 -0.02114
O1 -0.00255 -0.00113 0.00012
O2 -0.00007 0.00031 -0.00434
O3 -0.00006 -0.00203 -0.00039
O4 -0.00201 -0.00033 -0.00109
O5 -0.03189 -0.00468 0.00029
O6 -0.00120 -0.00270 -0.00594
O7 -0.01162 -0.01439 0.00052
O8 0.01169 0.01754 0.01203
O9 0.00405 -0.00270 -0.01443
O10 0.14724 -0.01931 0.02487
O11 -0.00227 -0.00196 -0.00024
O12 -0.01515 0.00170 0.00012
Mn1 0.00072 0.00133 0.00105
Mn2 -0.00209 0.00152 -0.00168
Mn3 -0.00387 0.01745 -0.01837
Mn4 0.00336 0.00465 0.00935
Y1 -0.06313 0.00406 -0.00385
Y2 -0.00037 0.00105 0.00007
Y3 -0.00119 -0.00235 -0.00032
Y4 -0.01370 0.00119 0.00022

O10 moved by 0.00369 0.01454 -0.00007
C1 -0.00058 -0.00122 0.00042
C2 0.00247 0.00273 0.00793
C3 0.00060 -0.00237 0.00103
C4 -0.00370 -0.00198 -0.00327
N1 -0.00033 0.00530 0.01715
N2 -0.00007 0.00011 0.00201
N3 0.00520 0.00573 0.02310
N4 -0.00186 -0.01145 -0.01792
O1 -0.00113 -0.00074 -0.00677
O2 -0.00025 0.00081 -0.00662
O3 -0.00224 -0.00369 -0.00187
O4 -0.00199 -0.00078 0.00031
O5 0.01249 0.04502 -0.01161
O6 -0.00131 -0.00236 -0.00499
O7 -0.00994 -0.01373 0.00247
O8 0.01213 0.01952 0.01341
O9 0.00359 0.00506 -0.01315
O10 -0.02019 -0.16128 0.01926
O11 -0.00232 -0.00205 0.00025
O12 -0.00004 0.03931 -0.00408
Mn1 0.00067 0.00033 -0.00063
Mn2 0.00130 -0.02399 -0.00325
Mn3 -0.01165 0.03825 -0.03071
Mn4 0.00338 0.00446 0.00853
Y1 0.01612 0.03917 0.00646
Y2 -0.00036 0.00146 -0.00029
Y3 -0.00116 -0.00200 -0.00227
Y4 0.00121 0.02042 0.00511

O10 moved by -0.00369 -0.01454 0.00007
C1 0.00044 0.00149 0.00116
C2 -0.00213 -0.00240 -0.00256
C3 -0.00160 0.00192 -0.00311
C4 -0.00025 0.00203 0.00010
N1 0.00126 -0.00033 -0.01494
N2 -0.00032 -0.00374 -0.00594
N3 0.00583 0.00371 0.02336
N4 -0.00574 0.01034 -0.02289
O1 0.00309 0.00029 0.00817
O2 -0.00046 -0.00073 -0.00056
O3 0.00021 0.00005 0.00154
O4 -0.00201 0.00017 -0.00124
O5 -0.01269 -0.04894 0.00933
O6 -0.00124 -0.00308 -0.00561
O7 -0.01383 -0.01562 -0.00115
O8 0.01107 0.01493 0.01148
O9 0.00230 -0.01206 -0.01611
O10 0.01777 0.16090 -0.01658
O11 -0.00230 -0.00189 0.00036
O12 -0.00340 -0.04133 -0.00091
Mn1 0.00077 0.00236 0.00136
Mn2 -0.00056 0.02624 0.00245
Mn3 0.01854 -0.03505 0.03056
Mn4 0.00330 0.00499 0.00870
Y1 -0.01547 -0.04300 -0.00378
Y2 -0.00045 0.00055 -0.00166
Y3 -0.00122 -0.00295 -0.00027
Y4 -0.00086 -0.01884 -0.00125

O10 moved by 0.00034 0.00302 0.01469
C1 -0.00024 -0.00070 -0.01354
C2 0.00058 0.00006 -0.01440
C3 -0.00300 0.00004 -0.03248
C4 -0.00172 -0.00178 -0.00636
N1 0.00008 0.03085 0.03409
N2 -0.00017 0.00145 0.01461
N3 0.00729 0.00564 0.04914
N4 -0.00068 0.00672 0.01486
O1 0.00436 -0.00808 0.01476
O2 -0.00329 -0.00140 0.00966
O3 -0.00125 -0.00312 0.00980
O4 -0.00168 0.00007 0.01165
O5 0.00166 -0.00766 -0.03807
O6 -0.00158 -0.00372 0.00613
O7 -0.01225 -0.01392 0.00459
O8 0.01216 0.01784 0.01709
O9 0.00290 -0.00276 -0.01311
O10 -0.02969 -0.01117 -0.20482
O11 -0.00241 -0.00103 0.00954
O12 0.00094 0.00462 -0.02874
Mn1 0.00088 0.00133 -0.01270
Mn2 0.00034 -0.00960 0.01632
Mn3 0.01712 -0.02291 0.05307
Mn4 0.00350 0.00799 -0.00265
Y1 0.00844 0.00530 0.09005
Y2 -0.00070 0.00000 -0.01892
Y3 -0.00123 -0.00678 -0.02035
Y4 -0.00034 0.01271 0.05080

O10 moved by -0.00034 -0.00302 -0.01469
C1 0.00010 0.00113 0.01516
C2 -0.00022 0.00028 0.01968
C3 0.00199 -0.00051 0.03050
C4 -0.00218 0.00177 0.00291
N1 0.00088 -0.02516 -0.03141
N2 -0.00022 -0.00511 -0.01842
N3 0.00374 0.00379 -0.00282
N4 -0.00696 -0.00798 -0.05620
O1 -0.00240 0.00742 -0.01327
O2 0.00255 0.00146 -0.01677
O3 -0.00080 -0.00055 -0.01007
O4 -0.00231 -0.00067 -0.01255
O5 -0.00121 0.00472 0.03551
O6 -0.00098 -0.00172 -0.01669
O7 -0.01153 -0.01550 -0.00312
O8 0.01103 0.01669 0.00792
O9 0.00293 -0.00422 -0.01593
O10 0.02585 0.00820 0.20283
O11 -0.00222 -0.00293 -0.00887
O12 -0.00454 -0.00720 0.02385
Mn1 0.00056 0.00136 0.01338
Mn2 0.00040 0.01179 -0.01669
Mn3 -0.00999 0.02697 -0.05266
Mn4 0.00319 0.00142 0.01981
Y1 -0.00688 -0.00952 -0.08447
Y2 -0.00012 0.00201 0.01687
Y3 -0.00115 0.00188 0.01774
Y4 0.00054 -0.00980 -0.04621

O11 moved by 0.01500 -0.00002 -0.00006
C1 -0.00001 0.00034 0.00111
C2 -0.00009 -0.00140 0.00309
C3 -0.00073 -0.00022 -0.00114
C4 -0.00169 0.00061 -0.00049
N1 0.00047 0.00249 0.00071
N2 0.00002 -0.00188 -0.00223
N3 0.00482 0.00446 0.02321
N4 -0.00371 -0.00059 -0.02045
O1 0.00067 -0.00015 0.00013
O2 0.00948 0.00041 -0.00498
O3 -0.00202 -0.00164 0.00208
O4 0.03440 0.00524 -0.00138
O5 0.00019 -0.00169 -0.00153
O6 0.01623 -0.00170 -0.00581
O7 -0.01363 -0.01497 -0.00031
O8 0.01411 0.01856 0.00968
O9 0.00291 -0.00398 -0.01489
O10 -0.00213 -0.00147 -0.00082
O11 -0.18509 -0.00748 0.01174
O12 -0.00178 -0.00111 -0.00267
Mn1 0.00115 0.00119 0.00054
Mn2 0.00037 0.00109 -0.00010
Mn3 0.00394 0.00091 0.00128
Mn4 0.00456 0.00493 0.00848
Y1 0.00051 -0.00189 0.00163
Y2 0.10697 0.00030 -0.00803
Y3 0.01001 -0.00288 -0.00216
Y4 0.00009 0.00255 0.00334

O11 moved by -0.01500 0.00002 0.00006
C1 -0.00012 -0.00003 0.00042
C2 0.00063 0.00188 0.00250
C3 -0.00025 -0.00024 -0.00068
C4 -0.00234 -0.00064 -0.00268
N1 0.00053 0.00273 0.00129
N2 -0.00041 -0.00179 -0.00165
N3 0.00621 0.00496 0.02311
N4 -0.00390 -0.00063 -0.02066
O1 0.00119 -0.00046 0.00111
O2 -0.01022 -0.00059 -0.00223
O3 -0.00017 -0.00197 -0.00273
O4 -0.03847 -0.00446 0.00049
O5 0.00020 -0.00168 -0.00126
O6 -0.01875 -0.00432 -0.00431
O7 -0.01008 -0.01443 0.00157
O8 0.00917 0.01589 0.01524
O9 0.00299 -0.00293 -0.01439
O10 -0.00205 -0.00146 -0.00055
O11 0.18036 0.00340 -0.00306
O12 -0.00181 -0.00112 -0.00240
Mn1 0.00030 0.00152 -0.00001
Mn2 0.00037 0.00116 -0.00039
Mn3 0.00401 0.00103 0.00081
Mn4 0.00209 0.00503 0.00816
Y1 0.00053 -0.00192 0.00140
Y2 -0.10765 0.00073 -0.00110
Y3 -0.01241 -0.00202 -0.00083
Y4 0.00007 0.00240 0.00285

O11 moved by 0.00369 0.01454 -0.00007
C1 -0.00002 0.00235 0.00386
C2 0.00289 0.00300 -0.00198
C3 -0.00097 0.00079 -0.00833
C4 0.00585 0.01601 0.00255
N1 0.00048 0.00115 -0.00063
N2 0.00031 0.00065 -0.00468
N3 0.00611 0.01452 0.03230
N4 -0.00344 -0.00102 -0.01652
O1 0.00089 -0.00059 0.00423
O2 -0.00152 -0.00094 0.00590
O3 -0.00192 -0.00387 0.00291
O4 0.01060 0.04275 -0.02422
O5 0.00018 -0.00175 -0.00070
O6 0.00355 0.04419 0.00115
O7 -0.01678 -0.02327 0.00863
O8 0.01252 0.00909 -0.00083
O9 0.00153 -0.00678 -0.01686
O10 -0.00210 -0.00155 0.00032
O11 -0.05279 -0.25570 0.02293
O12 -0.00185 -0.00105 -0.00249
Mn1 0.00185 -0.01599 0.00013
Mn2 0.00035 0.00070 -0.00034
Mn3 0.00377 -0.00026 0.00146
Mn4 0.00255 0.08224 -0.03396
Y1 0.00062 -0.00083 -0.00025
Y2 0.02790 0.04399 0.01176
Y3 -0.00053 0.04859 0.01205
Y4 0.00000 0.00359 0.00164

O11 moved by -0.00369 -0.01454 0.00007
C1 -0.00011 -0.00203 -0.00242
C2 -0.00253 -0.00260 0.00698
C3 -0.00007 -0.00126 0.00596
C4 -0.00976 -0.01596 -0.00586
N1 0.00052 0.00401 0.00272
N2 -0.00070 -0.00427 0.00079
N3 0.00491 -0.00495 0.01437
N4 -0.00413 -0.00020 -0.02421
O1 0.00107 0.00005 -0.00264
O2 0.00078 0.00122 -0.01279
O3 -0.00010 0.00015 -0.00302
O4 -0.01394 -0.04296 0.02271
O5 0.00021 -0.00160 -0.00189
O6 -0.00637 -0.04982 -0.01195
O7 -0.00700 -0.00623 -0.00721
O8 0.01064 0.02547 0.02578
O9 0.00434 -0.00016 -0.01224
O10 -0.00207 -0.00140 -0.00146
O11 0.04818 0.25083 -0.02895
O12 -0.00175 -0.00118 -0.00244
Mn1 -0.00038 0.01855 0.00075
Mn2 0.00039 0.00155 -0.00030
Mn3 0.00418 0.00217 0.00045
Mn4 0.00451 -0.07865 0.05562
Y1 0.00043 -0.00294 0.00285
Y2 -0.02913 -0.04173 -0.01367
Y3 -0.00224 -0.04746 -0.01215
Y4 0.00017 0.00140 0.00425

O11 moved by 0.00034 0.00302 0.01469
C1 0.00003 -0.00198 -0.00808
C2 0.00274 0.00673 -0.02206
C3 -0.00118 -0.00076 -0.01019
C4 0.00355 -0.00177 -0.02003
N1 0.00061 0.00233 0.00834
N2 -0.00026 0.00035 0.00167
N3 0.00597 0.00656 0.02661
N4 -0.00364 -0.00031 -0.01415
O1 0.00312 -0.00045 0.01702
O2 -0.00705 0.01300 0.02704
O3 -0.00048 -0.00519 0.01103
O4 -0.00244 -0.01630 -0.03488
O5 0.00016 -0.00044 0.00756
O6 0.00083 0.01747 -0.03350
O7 -0.01587 -0.01005 0.01647
O8 0.00931 0.01551 0.02569
O9 -0.00040 -0.00315 -0.00131
O10 -0.00144 -0.00166 0.00880
O11 -0.00090 -0.03081 -0.17763
O12 -0.00226 -0.00128 0.00497
Mn1 0.00020 -0.00664 0.00786
Mn2 0.00040 0.00175 -0.00751
Mn3 0.00437 0.00268 -0.00824
Mn4 0.00393 -0.02521 0.04844
Y1 0.00077 -0.00069 -0.01597
Y2 0.00149 0.01668 0.10661
Y3 -0.00128 0.02371 0.04734
Y4 -0.00025 -0.00007 -0.01189

O11 moved by -0.00034 -0.00302 -0.01469
C1 -0.00016 0.00224 0.00947
C2 -0.00243 -0.00648 0.02746
C3 0.00019 0.00028 0.00823
C4 -0.00737 0.00193 0.01664
N1 0.00039 0.00289 -0.00620
N2 -0.00013 -0.00397 -0.00545
N3 0.00505 0.00291 0.01974
N4 -0.00397 -0.00090 -0.02686
O1 -0.00120 -0.00008 -0.01570
O2 0.00640 -0.01319 -0.03470
O3 -0.00156 0.00155 -0.01128
O4 -0.00161 0.01530 0.03412
O5 0.00024 -0.00291 -0.01023
O6 -0.00339 -0.02260 0.02312
O7 -0.00798 -0.01925 -0.01468
O8 0.01385 0.01885 -0.00069
O9 0.00624 -0.00381 -0.02779
O10 -0.00274 -0.00127 -0.01004
O11 -0.00338 0.02669 0.18097
O12 -0.00133 -0.00096 -0.00994
Mn1 0.00125 0.00943 -0.00739
Mn2 0.00034 0.00052 0.00692
Mn3 0.00359 -0.00072 0.01020
Mn4 0.00273 0.03380 -0.03135
Y1 0.00028 -0.00313 0.01876
Y2 -0.00248 -0.01512 -0.11170
Y3 -0.00117 -0.02698 -0.04948
Y4 0.00041 0.00499 0.01785

O12 moved by 0.01500 -0.00002 -0.00006
C1 0.00178 0.00090 0.00228
C2 0.00035 0.00013 0.00348
C3 -0.00063 -0.00026 0.00088
C4 0.00176 -0.00007 -0.00281
N1 0.00514 0.00287 0.00043
N2 -0.00087 -0.00221 -0.00291
N3 0.00552 0.00475 0.02190
N4 -0.00507 -0.00198 -0.02092
O1 0.00118 -0.00052 0.00027
O2 -0.00028 0.00010 -0.00417
O3 -0.00103 -0.00182 -0.00038
O4 -0.00199 -0.00029 -0.00111
O5 0.01964 -0.00101 0.00035
O6 -0.00124 -0.00268 -0.00590
O7 -0.01162 -0.01430 -0.00050
O8 0.01136 0.01875 0.01255
O9 0.01511 -0.00394 -0.01323
O10 0.01130 -0.00337 0.00230
O11 -0.00230 -0.00203 -0.00015
O12 -0.15773 0.02978 0.03649
Mn1 0.00074 0.00137 0.00109
Mn2 0.07247 -0.00017 -0.00516
Mn3 0.02161 -0.02927 -0.03407
Mn4 0.00335 0.00452 0.00921
Y1 0.00383 -0.00363 0.00074
Y2 -0.00041 0.00106 -0.00012
Y3 -0.00117 -0.00222 -0.00035
Y4 0.00920 0.00556 -0.00016

O12 moved by -0.01500 0.00002 0.00006
C1 -0.00192 -0.00059 -0.00086
C2 0.00000 0.00021 0.00176
C3 -0.00038 -0.00021 -0.00306
C4 -0.00577 0.00009 -0.00059
N1 -0.00417 0.00223 0.00166
N2 0.00048 -0.00142 -0.00091
N3 0.00551 0.00469 0.02463
N4 -0.00251 0.00079 -0.01993
O1 0.00076 0.00000 0.00118
O2 -0.00046 -0.00003 -0.00292
O3 -0.00101 -0.00184 0.00015
O4 -0.00201 -0.00031 0.00026
O5 -0.01933 -0.00192 -0.00305
O6 -0.00132 -0.00277 -0.00462
O7 -0.01210 -0.01507 0.00195
O8 0.01184 0.01577 0.01242
O9 -0.00922 -0.00280 -0.01624
O10 -0.01549 0.00004 -0.00356
O11 -0.00233 -0.00192 0.00084
O12 0.15380 -0.03274 -0.04496
Mn1 0.00070 0.00132 -0.00046
Mn2 -0.07216 0.00417 0.00968
Mn3 -0.01272 0.02987 0.03462
Mn4 0.00334 0.00492 0.00793
Y1 -0.00280 -0.00031 0.00223
Y2 -0.00040 0.00095 -0.00196
Y3 -0.00121 -0.00272 -0.00233
Y4 -0.00908 -0.00037 0.00619

O12 moved by 0.00369 0.01454 -0.00007
C1 0.00007 0.00142 0.00279
C2 -0.00115 -0.00055 -0.00002
C3 -0.00096 0.00192 -0.00448
C4 -0.00147 0.00289 0.00403
N1 0.00058 -0.00122 -0.00336
N2 -0.00020 -0.00264 -0.00387
N3 0.00575 0.00389 0.02568
N4 -0.00303 0.01053 -0.01837
O1 0.00161 0.00216 0.00277
O2 -0.00021 -0.00036 -0.00271
O3 -0.00004 -0.00072 -0.00003
O4 -0.00200 -0.00001 -0.00073
O5 0.00761 0.03933 0.00893
O6 -0.00127 -0.00296 -0.00538
O7 -0.01243 -0.01402 -0.00247
O8 0.01135 0.01387 0.01019
O9 0.00537 -0.01224 -0.02395
O10 -0.00139 0.03899 -0.00229
O11 -0.00230 -0.00192 0.00001
O12 -0.01118 -0.09526 -0.03399
Mn1 0.00074 0.00178 0.00071
Mn2 0.01705 0.02595 0.00606
Mn3 -0.01683 0.02630 0.01302
Mn4 0.00326 0.00549 0.00887
Y1 0.00075 -0.03306 0.01494
Y2 -0.00039 0.00086 -0.00102
Y3 -0.00125 -0.00345 -0.00064
Y4 0.00200 -0.00695 0.00532

O12 moved by -0.00369 -0.01454 0.00007
C1 -0.00021 -0.00103 -0.00117
C2 0.00149 0.00089 0.00525
C3 -0.00003 -0.00237 0.00257
C4 -0.00239 -0.00290 -0.00751
N1 0.00040 0.00657 0.00528
N2 -0.00019 -0.00104 -0.00010
N3 0.00527 0.00554 0.02066
N4 -0.00457 -0.01165 -0.02269
O1 0.00033 -0.00274 -0.00128
O2 -0.00052 0.00040 -0.00438
O3 -0.00202 -0.00292 -0.00019
O4 -0.00200 -0.00059 -0.00019
O5 -0.00688 -0.04237 -0.01126
O6 -0.00128 -0.00249 -0.00520
O7 -0.01137 -0.01541 0.00391
O8 0.01183 0.02065 0.01479
O9 0.00054 0.00516 -0.00508
O10 -0.00293 -0.04211 0.00108
O11 -0.00232 -0.00202 0.00065
O12 0.00577 0.09124 0.03066
Mn1 0.00070 0.00093 0.00001
Mn2 -0.01545 -0.02380 -0.00670
Mn3 0.02558 -0.02471 -0.01172
Mn4 0.00343 0.00392 0.00831
Y1 0.00029 0.02910 -0.01248
Y2 -0.00042 0.00114 -0.00100
Y3 -0.00113 -0.00146 -0.00194
Y4 -0.00187 0.01408 -0.00029

O12 moved by 0.00034 0.00302 0.01469
C1 0.00043 -0.01257 -0.02435
C2 0.00040 0.00153 -0.00483
C3 -0.00194 0.00152 -0.01559
C4 0.00346 -0.00467 -0.02232
N1 0.00042 -0.00578 0.02551
N2 -0.00032 0.00497 0.01486
N3 0.00606 0.00443 0.03386
N4 -0.00209 0.00800 -0.01300
O1 0.00137 0.00226 0.00382
O2 -0.00172 0.00036 0.00289
O3 -0.00035 -0.00351 0.00323
O4 -0.00179 -0.00095 0.00876
O5 0.00013 0.02396 -0.02520
O6 -0.00145 -0.00252 0.00341
O7 -0.01618 -0.01905 0.00921
O8 0.01119 0.02145 0.02053
O9 -0.00105 -0.01582 0.01068
O10 -0.00512 0.00604 -0.02706
O11 -0.00241 -0.00193 0.00773
O12 0.03894 -0.06384 -0.14463
Mn1 0.00078 0.00018 -0.01061
Mn2 -0.00326 0.01219 0.05866
Mn3 -0.02905 0.02399 0.05426
Mn4 0.00374 0.00452 -0.00124
Y1 0.00124 0.00957 0.01685
Y2 -0.00044 0.00072 -0.01345
Y3 -0.00111 -0.00282 -0.01607
Y4 0.00017 0.00776 0.04411

O12 moved by -0.00034 -0.00302 -0.01469
C1 -0.00056 0.01280 0.02576
C2 -0.00004 -0.00117 0.01018
C3 0.00093 -0.00202 0.01352
C4 -0.00742 0.00467 0.01904
N1 0.00060 0.01082 -0.02331
N2 -0.00007 -0.00856 -0.01868
N3 0.00497 0.00502 0.01259
N4 -0.00551 -0.00933 -0.02790
O1 0.00055 -0.00281 -0.00244
O2 0.00100 -0.00029 -0.01004
O3 -0.00170 -0.00017 -0.00350
O4 -0.00221 0.00035 -0.00966
O5 0.00024 -0.02746 0.02237
O6 -0.00111 -0.00292 -0.01398
O7 -0.00755 -0.01030 -0.00780
O8 0.01201 0.01306 0.00442
O9 0.00694 0.00918 -0.04007
O10 0.00095 -0.00888 0.02589
O11 -0.00221 -0.00202 -0.00708
O12 -0.04504 0.06334 0.14103
Mn1 0.00066 0.00250 0.01130
Mn2 0.00392 -0.00959 -0.05837
Mn3 0.03959 -0.02437 -0.05431
Mn4 0.00294 0.00491 0.01843
Y1 -0.00020 -0.01330 -0.01379
Y2 -0.00037 0.00129 0.01144
Y3 -0.00127 -0.00212 0.01347
Y4 -0.00003 -0.00261 -0.03849

Mn1 moved by 0.01500 -0.00002 -0.00006
C1 0.00172 0.00035 0.00116
C2 0.00249 0.00296 0.00051
C3 -0.00054 -0.00041 -0.00143
C4 -0.00202 -0.00035 -0.00190
N1 0.00295 0.00252 0.00092
N2 0.07646 -0.00243 -0.00291
N3 0.00543 0.00414 0.02338
N4 -0.00378 -0.00053 -0.02023
O1 0.00096 -0.00029 0.00174
O2 -0.00199 0.00072 -0.00458
O3 -0.00081 -0.00183 -0.00057
O4 -0.00019 -0.00819 0.00581
O5 0.00019 -0.00165 -0.00111
O6 -0.01046 -0.00546 -0.01132
O7 -0.01182 -0.01456 0.00073
O8 0.01181 0.01757 0.01282
O9 0.00290 -0.00337 -0.01432
O10 -0.00208 -0.00151 -0.00039
O11 -0.00189 -0.00093 -0.00042
O12 -0.00178 -0.00110 -0.00238
Mn1 -0.08434 0.00963 0.00529
Mn2 0.00041 0.00107 -0.00042
Mn3 0.00398 0.00099 0.00079
Mn4 0.00258 0.00505 0.00943
Y1 0.00052 -0.00166 0.00094
Y2 0.00395 -0.00402 -0.00028
Y3 0.00533 0.00088 -0.00394
Y4 0.00008 0.00244 0.00268

Mn1 moved by -0.01500 0.00002 0.00006
C1 -0.00185 -0.00005 0.00034
C2 -0.00223 -0.00267 0.00494
C3 -0.00046 -0.00006 -0.00063
C4 -0.00191 0.00036 -0.00146
N1 -0.00195 0.00271 0.00124
N2 -0.07705 -0.00369 -0.00561
N3 0.00559 0.00533 0.02308
N4 -0.00382 -0.00068 -0.02071
O1 0.00097 -0.00024 -0.00041
O2 0.00125 -0.00095 -0.00245
O3 -0.00120 -0.00179 0.00029
O4 -0.00396 0.00809 -0.00708
O5 0.00021 -0.00171 -0.00156
O6 0.00723 0.00026 0.00129
O7 -0.01195 -0.01483 0.00071
O8 0.01138 0.01693 0.01213
O9 0.00297 -0.00356 -0.01481
O10 -0.00210 -0.00142 -0.00084
O11 -0.00274 -0.00306 0.00114
O12 -0.00182 -0.00113 -0.00258
Mn1 0.08687 -0.00498 -0.00051
Mn2 0.00033 0.00118 -0.00016
Mn3 0.00397 0.00095 0.00117
Mn4 0.00410 0.00436 0.00766
Y1 0.00053 -0.00216 0.00184
Y2 -0.00474 0.00635 -0.00181
Y3 -0.00766 -0.00603 0.00149
Y4 0.00008 0.00251 0.00330

Mn1 moved by 0.00369 0.01454 -0.00007
C1 0.00027 0.01383 0.02800
C2 0.01760 0.01948 -0.03460
C3 -0.00058 0.00111 -0.00209
C4 -0.00053 0.00311 -0.00069
N1 0.00155 -0.00710 -0.01322
N2 0.01997 0.01348 0.00624
N3 0.00586 0.01036 0.02522
N4 -0.00372 -0.00131 -0.01959
O1 -0.00046 -0.00231 0.01583
O2 -0.00433 0.02736 -0.00703
O3 -0.01020 -0.01755 0.00601
O4 -0.00807 0.04880 -0.03508
O5 0.00010 -0.00138 0.00007
O6 -0.00648 0.01177 -0.01631
O7 -0.01273 -0.01694 0.00176
O8 0.01118 0.01531 0.01043
O9 0.00270 -0.00397 -0.01514
O10 -0.00206 -0.00250 -0.00033
O11 -0.00241 -0.01895 -0.00439
O12 -0.00178 -0.00069 -0.00367
Mn1 -0.01318 -0.16220 0.04521
Mn2 0.00028 -0.00213 0.00091
Mn3 0.00387 0.00106 0.00130
Mn4 0.00311 0.00829 0.02162
Y1 0.00087 0.00586 -0.00185
Y2 -0.00230 0.06207 0.01701
Y3 0.00145 -0.00710 -0.02766
Y4 0.00006 0.00228 0.00204

Mn1 moved by -0.00369 -0.01454 0.00007
C1 -0.00049 -0.01329 -0.02630
C2 -0.01723 -0.01886 0.03954
C3 -0.00042 -0.00159 0.00005
C4 -0.00341 -0.00312 -0.00264
N1 -0.00053 0.01214 0.01502
N2 -0.02150 -0.01688 -0.01043
N3 0.00516 -0.00095 0.02119
N4 -0.00388 0.00010 -0.02137
O1 0.00241 0.00175 -0.01419
O2 0.00370 -0.02415 -0.00177
O3 0.00820 0.01384 -0.00616
O4 0.00494 -0.05276 0.03745
O5 0.00030 -0.00197 -0.00273
O6 0.00383 -0.01705 0.00591
O7 -0.01103 -0.01244 -0.00035
O8 0.01203 0.01922 0.01453
O9 0.00318 -0.00296 -0.01400
O10 -0.00212 -0.00045 -0.00092
O11 -0.00221 0.01501 0.00487
O12 -0.00182 -0.00153 -0.00133
Mn1 0.01488 0.16409 -0.04610
Mn2 0.00046 0.00433 -0.00145
Mn3 0.00409 0.00089 0.00068
Mn4 0.00358 0.00104 -0.00442
Y1 0.00018 -0.00954 0.00457
Y2 0.00154 -0.05991 -0.01874
Y3 -0.00389 0.00239 0.02518
Y4 0.00011 0.00266 0.00395

Mn1 moved by 0.00034 0.00302 0.01469
C1 -0.00016 0.02276 0.05741
C2 0.00163 -0.00316 -0.00314
C3 0.00230 0.00131 0.02485
C4 -0.00500 0.00415 0.01234
N1 0.00088 -0.00735 -0.02744
N2 0.00523 0.01020 0.02828
N3 0.00407 0.00573 0.00247
N4 -0.00576 -0.00157 -0.03883
O1 0.00140 0.00188 0.00253
O2 -0.00461 -0.00224 0.01781
O3 -0.00012 -0.00620 0.00607
O4 0.00253 -0.03043 0.04268
O5 0.00011 -0.00186 -0.01150
O6 -0.00920 -0.00678 0.00750
O7 -0.01039 -0.01309 -0.00626
O8 0.01150 0.01210 0.00371
O9 0.00556 -0.00429 -0.02709
O10 -0.00290 -0.00253 -0.01343
O11 -0.00205 -0.00592 0.00715
O12 -0.00108 -0.00090 -0.01374
Mn1 0.00301 0.01301 -0.14592
Mn2 0.00037 -0.00367 0.01161
Mn3 0.00400 0.00265 0.01309
Mn4 0.00311 0.01659 0.03272
Y1 0.00105 0.00696 0.01867
Y2 -0.00164 0.01397 -0.04518
Y3 -0.00401 -0.02265 0.02357
Y4 0.00017 0.00134 0.02012

Mn1 moved by -0.00034 -0.00302 -0.01469
C1 0.00000 -0.02257 -0.05599
C2 -0.00130 0.00355 0.00865
C3 -0.00330 -0.00178 -0.02686
C4 0.00107 -0.00414 -0.01568
N1 0.00014 0.01246 0.02925
N2 -0.00595 -0.01457 -0.03282
N3 0.00694 0.00373 0.04392
N4 -0.00184 0.00036 -0.00212
O1 0.00052 -0.00246 -0.00118
O2 0.00390 0.00218 -0.02485
O3 -0.00189 0.00260 -0.00638
O4 -0.00637 0.02856 -0.04326
O5 0.00029 -0.00150 0.00883
O6 0.00590 0.00183 -0.01708
O7 -0.01338 -0.01629 0.00770
O8 0.01170 0.02240 0.02124
O9 0.00031 -0.00264 -0.00204
O10 -0.00128 -0.00040 0.01217
O11 -0.00258 0.00189 -0.00637
O12 -0.00252 -0.00132 0.00876
Mn1 -0.00060 -0.00844 0.14597
Mn2 0.00036 0.00591 -0.01219
Mn3 0.00396 -0.00071 -0.01111
Mn4 0.00359 -0.00693 -0.01529
Y1 0.00000 -0.01075 -0.01587
Y2 0.00083 -0.01194 0.04292
Y3 0.00155 0.01741 -0.02616
Y4 -0.00001 0.00360 -0.01414

Mn2 moved by 0.01500 -0.00002 -0.00006
C1 -0.00059 -0.00006 -0.00096
C2 -0.00038 -0.00033 0.00284
C3 -0.00054 -0.00022 -0.00109
C4 -0.00177 -0.00009 -0.00202
N1 0.00152 0.00779 -0.00336
N2 -0.00102 -0.00143 -0.00124
N3 0.00553 0.00472 0.02330
N4 -0.00386 -0.00058 -0.02043
O1 -0.00044 0.00000 0.00050
O2 -0.00036 0.00002 -0.00358
O3 -0.00104 -0.00235 -0.00047
O4 -0.00195 -0.00034 -0.00033
O5 0.00336 -0.00583 0.00029
O6 -0.00125 -0.00269 -0.00517
O7 -0.01194 -0.01474 0.00083
O8 0.01155 0.01736 0.01261
O9 0.00288 -0.00370 -0.01424
O10 0.00036 -0.00108 -0.00088
O11 -0.00231 -0.00199 0.00040
O12 0.07070 -0.00361 -0.01017
Mn1 0.00076 0.00123 0.00031
Mn2 -0.08712 -0.00156 0.00671
Mn3 0.00237 0.00506 0.00728
Mn4 0.00335 0.00469 0.00846
Y1 0.00470 -0.00347 0.00162
Y2 -0.00043 0.00102 -0.00109
Y3 -0.00119 -0.00244 -0.00151
Y4 0.00914 0.00465 0.00142

Mn2 moved by -0.01500 0.00002 0.00006
C1 0.00046 0.00031 0.00220
C2 0.00080 0.00068 0.00254
C3 -0.00047 -0.00024 -0.00103
C4 -0.00217 0.00008 -0.00138
N1 -0.00046 -0.00210 0.00497
N2 0.00063 -0.00214 -0.00248
N3 0.00550 0.00471 0.02320
N4 -0.00373 -0.00058 -0.02048
O1 0.00236 -0.00064 0.00084
O2 -0.00037 0.00006 -0.00357
O3 -0.00106 -0.00135 0.00020
O4 -0.00205 -0.00028 -0.00052
O5 -0.00295 0.00166 -0.00270
O6 -0.00130 -0.00275 -0.00535
O7 -0.01183 -0.01465 0.00062
O8 0.01165 0.01716 0.01237
O9 0.00299 -0.00326 -0.01485
O10 -0.00455 -0.00184 -0.00046
O11 -0.00231 -0.00196 0.00028
O12 -0.07396 -0.00027 0.00035
Mn1 0.00069 0.00144 0.00033
Mn2 0.08734 0.00572 -0.00197
Mn3 0.00574 -0.00308 -0.00519
Mn4 0.00334 0.00474 0.00868
Y1 -0.00366 -0.00062 0.00122
Y2 -0.00039 0.00099 -0.00097
Y3 -0.00119 -0.00249 -0.00117
Y4 -0.00902 0.00068 0.00432

Mn2 moved by 0.00369 0.01454 -0.00007
C1 0.00043 -0.00585 -0.02522
C2 0.00558 0.00503 0.02051
C3 -0.00112 -0.00154 -0.00538
C4 -0.00146 -0.00040 -0.00459
N1 0.00545 0.05640 -0.05085
N2 -0.00063 0.00494 0.01451
N3 0.00584 0.00552 0.02690
N4 -0.00392 -0.00527 -0.01653
O1 -0.00163 -0.00644 -0.01192
O2 -0.00060 0.00310 -0.00977
O3 -0.00445 -0.00865 -0.00459
O4 -0.00190 -0.00185 0.00322
O5 -0.00286 0.10286 -0.04282
O6 -0.00137 -0.00162 -0.00277
O7 -0.01151 -0.01460 0.00264
O8 0.01181 0.01885 0.01475
O9 0.00208 0.00087 -0.01204
O10 -0.00188 -0.02638 -0.00606
O11 -0.00235 -0.00239 0.00107
O12 0.01355 0.02399 0.00156
Mn1 0.00066 -0.00193 -0.00380
Mn2 -0.02368 -0.22904 0.11025
Mn3 0.00785 0.00888 0.02266
Mn4 0.00343 0.00456 0.00638
Y1 0.00045 0.05713 0.00934
Y2 -0.00029 0.00239 -0.00056
Y3 -0.00120 -0.00234 -0.00578
Y4 0.00372 0.01380 -0.03107

Mn2 moved by -0.00369 -0.01454 0.00007
C1 -0.00055 0.00594 0.02649
C2 -0.00522 -0.00465 -0.01511
C3 0.00011 0.00106 0.00327
C4 -0.00250 0.00041 0.00128
N1 -0.00445 -0.05351 0.05653
N2 0.00024 -0.00848 -0.01828
N3 0.00519 0.00392 0.01959
N4 -0.00368 0.00405 -0.02436
O1 0.00353 0.00596 0.01326
O2 -0.00013 -0.00302 0.00261
O3 0.00239 0.00495 0.00429
O4 -0.00210 0.00124 -0.00409
O5 0.00246 -0.09775 0.03612
O6 -0.00118 -0.00383 -0.00777
O7 -0.01223 -0.01476 -0.00121
O8 0.01139 0.01566 0.01021
O9 0.00380 -0.00776 -0.01712
O10 -0.00232 0.02351 0.00503
O11 -0.00228 -0.00156 -0.00040
O12 -0.01798 -0.02598 -0.00664
Mn1 0.00079 0.00460 0.00445
Mn2 0.02604 0.22487 -0.10989
Mn3 0.00004 -0.00672 -0.02097
Mn4 0.00325 0.00488 0.01079
Y1 0.00052 -0.06099 -0.00633
Y2 -0.00052 -0.00038 -0.00148
Y3 -0.00118 -0.00260 0.00314
Y4 -0.00341 -0.00905 0.03664

Mn2 moved by 0.00034 0.00302 0.01469
C1 -0.00088 0.00008 0.03051
C2 0.00089 0.00105 0.01339
C3 0.00103 -0.00027 0.01443
C4 -0.00678 0.00289 0.01294
N1 -0.00118 -0.03437 0.03906
N2 -0.00035 -0.00392 -0.01068
N3 0.00477 0.00419 0.01117
N4 -0.00538 -0.00285 -0.02980
O1 -0.00017 -0.00650 0.00007
O2 0.00055 -0.00047 -0.00990
O3 -0.00257 -0.00129 -0.00249
O4 -0.00220 0.00016 -0.00931
O5 0.00203 -0.02677 0.02952
O6 -0.00109 -0.00277 -0.01369
O7 -0.00930 -0.01215 -0.00616
O8 0.01180 0.01348 0.00478
O9 0.00599 -0.00247 -0.02561
O10 -0.00060 -0.00987 0.01532
O11 -0.00221 -0.00215 -0.00673
O12 -0.00756 0.01242 0.05518
Mn1 0.00063 0.00193 0.01114
Mn2 0.00150 0.06502 -0.16272
Mn3 0.01037 0.02611 0.02631
Mn4 0.00300 0.00439 0.01772
Y1 0.00015 -0.00149 -0.04093
Y2 -0.00043 0.00146 0.01117
Y3 -0.00124 -0.00156 0.01286
Y4 -0.00073 -0.02426 0.01248

Mn2 moved by -0.00034 -0.00302 -0.01469
C1 0.00074 -0.00010 -0.02915
C2 -0.00051 -0.00063 -0.00798
C3 -0.00203 -0.00020 -0.01642
C4 0.00287 -0.00291 -0.01637
N1 0.00203 0.03769 -0.03590
N2 -0.00005 0.00044 0.00714
N3 0.00625 0.00524 0.03522
N4 -0.00221 0.00167 -0.01119
O1 0.00208 0.00586 0.00136
O2 -0.00128 0.00053 0.00275
O3 0.00049 -0.00241 0.00224
O4 -0.00180 -0.00077 0.00841
O5 -0.00162 0.02319 -0.03131
O6 -0.00146 -0.00267 0.00312
O7 -0.01447 -0.01724 0.00760
O8 0.01139 0.02105 0.02020
O9 -0.00014 -0.00446 -0.00353
O10 -0.00359 0.00689 -0.01666
O11 -0.00242 -0.00180 0.00738
O12 0.00404 -0.01506 -0.06077
Mn1 0.00082 0.00074 -0.01044
Mn2 -0.00045 -0.05984 0.16097
Mn3 -0.00262 -0.02466 -0.02466
Mn4 0.00369 0.00503 -0.00053
Y1 0.00090 -0.00211 0.04342
Y2 -0.00038 0.00055 -0.01318
Y3 -0.00114 -0.00336 -0.01546
Y4 0.00090 0.02938 -0.00624

Mn3 moved by 0.01500 -0.00002 -0.00006
C1 0.00000 -0.00054 -0.00008
C2 0.00020 0.00031 0.00301
C3 0.00133 0.00053 0.00564
C4 0.00427 0.00558 -0.01020
N1 0.00056 0.00129 0.00153
N2 -0.00021 -0.00152 -0.00167
N3 0.00526 0.00538 0.01739
N4 0.00436 0.01803 -0.00928
O1 0.00078 0.00022 0.00021
O2 -0.00032 0.00015 -0.00379
O3 -0.00098 -0.00192 -0.00040
O4 -0.00205 -0.00055 -0.00074
O5 0.00060 0.00087 -0.00142
O6 -0.00125 -0.00239 -0.00543
O7 -0.01482 -0.01709 0.00226
O8 0.01194 0.01704 0.01612
O9 0.00706 0.00416 -0.01827
O10 0.00573 -0.01895 0.01652
O11 -0.00235 -0.00217 0.00080
O12 0.01493 -0.02693 -0.03201
Mn1 0.00073 0.00123 0.00034
Mn2 -0.00138 0.00551 0.00533
Mn3 -0.03989 0.01306 0.00653
Mn4 0.00369 0.00335 0.00786
Y1 0.00281 0.00238 -0.00203
Y2 -0.00040 0.00104 -0.00118
Y3 -0.00113 -0.00117 -0.00123
Y4 0.00056 -0.00687 0.00422

Mn3 moved by -0.01500 0.00002 0.00006
C1 -0.00013 0.00085 0.00156
C2 0.00015 0.00003 0.00226
C3 -0.00239 -0.00110 -0.00783
C4 -0.00828 -0.00554 0.00686
N1 0.00045 0.00392 0.00054
N2 -0.00018 -0.00213 -0.00221
N3 0.00580 0.00407 0.02910
N4 -0.01243 -0.02012 -0.03215
O1 0.00116 -0.00077 0.00123
O2 -0.00041 -0.00009 -0.00332
O3 -0.00107 -0.00174 0.00016
O4 -0.00195 -0.00005 -0.00015
O5 -0.00021 -0.00427 -0.00124
O6 -0.00130 -0.00305 -0.00513
O7 -0.00891 -0.01225 -0.00087
O8 0.01130 0.01747 0.00880
O9 -0.00126 -0.01097 -0.01087
O10 -0.01008 0.01589 -0.01758
O11 -0.00228 -0.00177 -0.00014
O12 -0.01944 0.02602 0.02847
Mn1 0.00072 0.00146 0.00035
Mn2 0.00199 -0.00327 -0.00594
Mn3 0.04957 -0.01156 -0.00550
Mn4 0.00300 0.00609 0.00931
Y1 -0.00170 -0.00624 0.00485
Y2 -0.00041 0.00096 -0.00086
Y3 -0.00125 -0.00378 -0.00140
Y4 -0.00043 0.01193 0.00174

Mn3 moved by 0.00369 0.01454 -0.00007
C1 -0.00016 0.00306 0.00532
C2 0.00044 0.00012 0.00230
C3 0.00412 0.00459 0.04163
C4 0.01539 0.00271 -0.05014
N1 0.00074 0.00800 -0.00181
N2 -0.00017 -0.00307 -0.00436
N3 0.00375 0.00356 -0.00487
N4 0.01640 0.02588 -0.01733
O1 0.00121 -0.00245 0.00169
O2 -0.00053 -0.00017 -0.00323
O3 -0.00142 -0.00173 0.00088
O4 -0.00213 -0.00112 -0.00311
O5 -0.00025 -0.01979 -0.00235
O6 -0.00105 -0.00130 -0.00685
O7 -0.02052 -0.02779 0.01582
O8 0.00933 0.02863 0.02782
O9 0.00924 0.03165 -0.01536
O10 -0.01561 0.03434 -0.02831
O11 -0.00237 -0.00322 0.00242
O12 -0.02638 0.02527 0.00805
Mn1 0.00075 0.00140 0.00194
Mn2 0.00400 0.00896 0.02477
Mn3 0.00486 -0.19058 0.01312
Mn4 0.00414 -0.00285 0.00585
Y1 0.00232 -0.00175 -0.01976
Y2 -0.00046 0.00103 -0.00148
Y3 -0.00081 0.00575 0.00062
Y4 -0.00479 0.07088 0.00678

Mn3 moved by -0.00369 -0.01454 0.00007
C1 0.00003 -0.00277 -0.00388
C2 -0.00009 0.00022 0.00298
C3 -0.00522 -0.00522 -0.04360
C4 -0.01920 -0.00268 0.04633
N1 0.00027 -0.00280 0.00389
N2 -0.00023 -0.00056 0.00051
N3 0.00729 0.00594 0.05124
N4 -0.02594 -0.02975 -0.02525
O1 0.00072 0.00190 -0.00025
O2 -0.00020 0.00023 -0.00389
O3 -0.00063 -0.00193 -0.00113
O4 -0.00187 0.00051 0.00223
O5 0.00065 0.01644 -0.00044
O6 -0.00150 -0.00414 -0.00370
O7 -0.00319 -0.00160 -0.01431
O8 0.01387 0.00607 -0.00278
O9 -0.00232 -0.03501 -0.01552
O10 0.01242 -0.03843 0.02902
O11 -0.00225 -0.00073 -0.00174
O12 0.02202 -0.02725 -0.01237
Mn1 0.00070 0.00129 -0.00126
Mn2 -0.00321 -0.00682 -0.02509
Mn3 0.00355 0.19253 -0.01043
Mn4 0.00255 0.01226 0.01133
Y1 -0.00130 -0.00193 0.02265
Y2 -0.00035 0.00097 -0.00056
Y3 -0.00157 -0.01066 -0.00327
Y4 0.00503 -0.06610 -0.00067

Mn3 moved by 0.00034 0.00302 0.01469
C1 -0.00062 0.00819 0.02154
C2 0.00023 -0.00046 0.01675
C3 0.00401 0.00731 0.03033
C4 -0.00742 -0.02421 -0.01253
N1 0.00055 -0.00075 -0.01644
N2 -0.00005 -0.00661 -0.01762
N3 0.00538 0.00322 0.00898
N4 0.00781 0.00794 -0.00878
O1 -0.00044 -0.00076 -0.00844
O2 0.00178 0.00106 -0.01439
O3 -0.00157 -0.00100 -0.00764
O4 -0.00229 -0.00017 -0.01108
O5 0.00024 -0.00472 0.01043
O6 -0.00107 -0.00262 -0.01595
O7 -0.00988 -0.01156 0.00366
O8 0.01515 0.03021 0.00899
O9 0.00073 -0.00127 0.01031
O10 0.01431 -0.03007 0.05339
O11 -0.00213 -0.00182 -0.00856
O12 -0.04206 0.02758 0.05224
Mn1 0.00058 0.00177 0.01270
Mn2 0.00752 0.02350 0.02604
Mn3 0.01184 -0.02910 -0.16738
Mn4 0.00301 0.00381 0.02193
Y1 -0.00285 -0.01638 0.02680
Y2 -0.00021 0.00164 0.01518
Y3 -0.00116 0.00069 0.01484
Y4 -0.00136 0.01458 -0.04525

Mn3 moved by -0.00034 -0.00302 -0.01469
C1 0.00048 -0.00788 -0.02009
C2 0.00012 0.00080 -0.01152
C3 -0.00509 -0.00799 -0.03228
C4 0.00355 0.02466 0.00967
N1 0.00044 0.00596 0.01848
N2 -0.00034 0.00297 0.01377
N3 0.00562 0.00625 0.03722
N4 -0.01612 -0.01016 -0.03238
O1 0.00239 0.00021 0.00991
O2 -0.00252 -0.00101 0.00731
O3 -0.00047 -0.00265 0.00742
O4 -0.00171 -0.00043 0.01019
O5 0.00016 0.00132 -0.01300
O6 -0.00148 -0.00282 0.00541
O7 -0.01386 -0.01786 -0.00238
O8 0.00796 0.00404 0.01589
O9 0.00513 -0.00580 -0.03948
O10 -0.01761 0.02494 -0.05328
O11 -0.00250 -0.00215 0.00925
O12 0.03587 -0.02733 -0.05519
Mn1 0.00086 0.00092 -0.01203
Mn2 -0.00651 -0.02070 -0.02626
Mn3 -0.00150 0.03163 0.16577
Mn4 0.00368 0.00559 -0.00482
Y1 0.00381 0.01234 -0.02404
Y2 -0.00060 0.00037 -0.01725
Y3 -0.00122 -0.00562 -0.01745
Y4 0.00150 -0.00961 0.05121

Mn4 moved by 0.01500 -0.00002 -0.00006
C1 -0.00001 -0.00015 -0.00006
C2 0.00024 0.00016 0.00200
C3 -0.00078 -0.00094 0.00199
C4 -0.00767 -0.00565 -0.00655
N1 0.00047 0.00272 0.00164
N2 0.00006 -0.00170 -0.00151
N3 0.00581 0.00584 0.02179
N4 -0.00449 -0.00063 -0.02164
O1 0.00100 -0.00024 0.00112
O2 -0.00032 -0.00011 -0.00301
O3 -0.00103 -0.00187 0.00014
O4 -0.00108 0.00016 -0.00045
O5 0.00021 -0.00150 -0.00090
O6 0.00639 0.00106 0.00240
O7 -0.00925 -0.01341 0.00060
O8 0.02452 0.00799 -0.00905
O9 0.00365 -0.00148 -0.01086
O10 -0.00210 -0.00143 -0.00042
O11 -0.00108 -0.00358 0.00128
O12 -0.00179 -0.00121 -0.00202
Mn1 -0.00003 0.00125 0.00006
Mn2 0.00038 0.00123 -0.00070
Mn3 0.00432 0.00170 0.00043
Mn4 -0.03159 0.01376 0.02310
Y1 0.00053 -0.00198 0.00078
Y2 0.00907 0.00170 -0.00226
Y3 0.00465 -0.00335 -0.00023
Y4 -0.00003 0.00166 0.00235

Mn4 moved by -0.01500 0.00002 0.00006
C1 -0.00012 0.00045 0.00151
C2 0.00011 0.00017 0.00328
C3 -0.00026 0.00051 -0.00430
C4 0.00382 0.00587 0.00324
N1 0.00053 0.00248 0.00046
N2 -0.00044 -0.00192 -0.00233
N3 0.00522 0.00407 0.02443
N4 -0.00308 -0.00056 -0.01916
O1 0.00094 -0.00031 0.00031
O2 -0.00040 0.00015 -0.00411
O3 -0.00102 -0.00179 -0.00039
O4 -0.00293 -0.00073 -0.00049
O5 0.00019 -0.00186 -0.00176
O6 -0.00961 -0.00734 -0.01476
O7 -0.01462 -0.01612 0.00086
O8 -0.00231 0.02713 0.03523
O9 0.00227 -0.00554 -0.01835
O10 -0.00208 -0.00151 -0.00079
O11 -0.00354 -0.00110 -0.00016
O12 -0.00180 -0.00102 -0.00295
Mn1 0.00150 0.00146 0.00069
Mn2 0.00036 0.00103 0.00011
Mn3 0.00362 0.00020 0.00155
Mn4 0.03989 -0.00386 -0.00516
Y1 0.00052 -0.00182 0.00196
Y2 -0.00990 0.00062 -0.00008
Y3 -0.00702 -0.00198 -0.00242
Y4 0.00019 0.00333 0.00363

Mn4 moved by 0.00369 0.01454 -0.00007
C1 -0.00012 0.00015 0.00043
C2 -0.00038 0.00072 -0.00174
C3 -0.00460 0.00264 -0.03955
C4 -0.00595 0.01642 0.02255
N1 0.00058 0.00242 0.00124
N2 -0.00036 -0.00262 -0.00218
N3 0.00668 0.05648 0.00198
N4 -0.00074 0.00052 0.00132
O1 0.00168 -0.00021 0.00387
O2 -0.00128 0.00470 0.00067
O3 -0.00018 -0.00231 0.00312
O4 -0.00170 -0.01829 -0.00329
O5 0.00020 -0.00257 -0.00018
O6 0.00370 0.02227 -0.00790
O7 -0.01070 -0.02641 -0.00415
O8 0.00303 0.01949 0.00672
O9 0.00536 -0.00587 -0.02518
O10 -0.00200 -0.00173 0.00278
O11 -0.00235 0.08100 -0.04761
O12 -0.00199 -0.00030 -0.00269
Mn1 0.00092 0.00491 0.01108
Mn2 0.00034 0.00101 -0.00072
Mn3 0.00273 -0.00604 0.00141
Mn4 0.00342 -0.21284 0.09919
Y1 0.00057 -0.00141 -0.00237
Y2 0.00224 -0.00420 -0.03290
Y3 0.00047 0.06189 0.01062
Y4 0.00048 0.01024 0.00350

Mn4 moved by -0.00369 -0.01454 0.00007
C1 -0.00001 0.00014 0.00101
C2 0.00072 -0.00037 0.00702
C3 0.00361 -0.00330 0.03759
C4 0.00180 -0.01684 -0.02588
N1 0.00043 0.00277 0.00084
N2 -0.00004 -0.00103 -0.00168
N3 0.00454 -0.05106 0.04722
N4 -0.00685 -0.00168 -0.04227
O1 0.00026 -0.00033 -0.00243
O2 0.00055 -0.00460 -0.00777
O3 -0.00186 -0.00135 -0.00336
O4 -0.00230 0.01768 0.00255
O5 0.00020 -0.00077 -0.00247
O6 -0.00672 -0.02778 -0.00306
O7 -0.01291 -0.00284 0.00545
O8 0.02029 0.01502 0.01824
O9 0.00054 -0.00097 -0.00389
O10 -0.00218 -0.00121 -0.00401
O11 -0.00269 -0.07930 0.04390
O12 -0.00160 -0.00193 -0.00227
Mn1 0.00054 -0.00210 -0.01040
Mn2 0.00040 0.00125 0.00012
Mn3 0.00522 0.00800 0.00051
Mn4 0.00391 0.22143 -0.07983
Y1 0.00048 -0.00238 0.00512
Y2 -0.00296 0.00592 0.03068
Y3 -0.00300 -0.06703 -0.01338
Y4 -0.00031 -0.00532 0.00249

Mn4 moved by 0.00034 0.00302 0.01469
C1 -0.00052 0.00698 0.02004
C2 -0.00049 -0.00084 0.01978
C3 -0.00029 -0.01050 0.00567
C4 0.00187 0.04018 0.03658
N1 0.00069 -0.00103 -0.01520
N2 -0.00045 -0.00747 -0.01588
N3 0.00598 -0.01061 0.04862
N4 -0.00250 0.00098 -0.01827
O1 -0.00051 -0.00118 -0.01086
O2 0.00232 0.00399 -0.01615
O3 -0.00128 -0.00085 -0.00804
O4 -0.00125 -0.00317 0.00821
O5 0.00028 -0.00322 -0.01128
O6 0.00647 -0.00033 0.02426
O7 -0.01811 -0.03371 0.00431
O8 -0.01357 0.01369 0.02718
O9 0.00373 -0.00895 -0.03387
O10 -0.00293 -0.00144 -0.01115
O11 -0.00202 -0.02997 0.04012
O12 -0.00125 -0.00086 -0.01243
Mn1 0.00173 0.01500 0.02382
Mn2 0.00029 -0.00106 0.00922
Mn3 0.00304 -0.00307 0.01504
Mn4 0.01878 0.04515 -0.14148
Y1 0.00047 0.00009 0.01977
Y2 0.00004 -0.02608 0.02166
Y3 -0.00075 0.01118 -0.04893
Y4 0.00026 0.00711 0.01932

Mn4 moved by -0.00034 -0.00302 -0.01469
C1 0.00039 -0.00667 -0.01857
C2 0.00086 0.00120 -0.01449
C3 -0.00074 0.00985 -0.00808
C4 -0.00603 -0.03989 -0.03959
N1 0.00031 0.00621 0.01725
N2 0.00007 0.00384 0.01200
N3 0.00504 0.01971 -0.00223
N4 -0.00506 -0.00215 -0.02239
O1 0.00244 0.00063 0.01227
O2 -0.00306 -0.00396 0.00900
O3 -0.00077 -0.00281 0.00777
O4 -0.00276 0.00265 -0.00919
O5 0.00012 -0.00014 0.00861
O6 -0.00960 -0.00577 -0.03597
O7 -0.00563 0.00422 -0.00287
O8 0.03527 0.02165 -0.00090
O9 0.00215 0.00202 0.00475
O10 -0.00125 -0.00149 0.00992
O11 -0.00261 0.02687 -0.03924
O12 -0.00234 -0.00137 0.00743
Mn1 -0.00033 -0.01250 -0.02332
Mn2 0.00045 0.00332 -0.00979
Mn3 0.00490 0.00496 -0.01302
Mn4 -0.00978 -0.03673 0.15821
Y1 0.00057 -0.00388 -0.01698
Y2 -0.00086 0.02837 -0.02359
Y3 -0.00162 -0.01598 0.04634
Y4 -0.00010 -0.00211 -0.01332

Y1 moved by 0.01500 -0.00002 -0.00006
C1 0.00058 0.00144 0.00325
C2 0.00427 0.00724 -0.00729
C3 -0.00045 -0.00025 -0.00108
C4 -0.00185 -0.00008 -0.00205
N1 0.02712 0.00934 0.00629
N2 0.00104 -0.00242 -0.00352
N3 0.00549 0.00472 0.02328
N4 -0.00360 -0.00067 -0.02049
O1 -0.00032 0.00487 -0.00334
O2 0.00014 -0.00025 -0.00203
O3 0.00422 -0.00415 0.00298
O4 -0.00196 0.00003 -0.00058
O5 0.01344 -0.00473 -0.00282
O6 -0.00125 -0.00300 -0.00527
O7 -0.01193 -0.01474 0.00089
O8 0.01159 0.01735 0.01266
O9 0.00296 -0.00346 -0.01426
O10 0.06151 -0.00111 0.00320
O11 -0.00232 -0.00186 0.00066
O12 0.00154 -0.00176 -0.00188
Mn1 0.00072 0.00172 0.00071
Mn2 0.00455 0.00015 -0.00038
Mn3 0.00613 0.00247 -0.00293
Mn4 0.00335 0.00478 0.00842
Y1 -0.12798 -0.01847 0.00449
Y2 -0.00064 0.00074 -0.00188
Y3 -0.00117 -0.00255 -0.00140
Y4 0.00485 0.00468 0.00441

Y1 moved by -0.01500 0.00002 0.00006
C1 -0.00070 -0.00114 -0.00186
C2 -0.00327 -0.00648 0.01289
C3 -0.00057 -0.00022 -0.00117
C4 -0.00208 0.00005 -0.00133
N1 -0.02593 -0.00233 -0.00287
N2 -0.00145 -0.00122 -0.00042
N3 0.00554 0.00472 0.02332
N4 -0.00399 -0.00047 -0.02033
O1 0.00162 -0.00605 0.00514
O2 -0.00095 0.00013 -0.00508
O3 -0.00660 0.00028 -0.00271
O4 -0.00203 -0.00061 -0.00026
O5 -0.01301 0.00110 -0.00020
O6 -0.00131 -0.00247 -0.00523
O7 -0.01183 -0.01464 0.00057
O8 0.01161 0.01716 0.01233
O9 0.00292 -0.00350 -0.01487
O10 -0.06612 -0.00121 -0.00874
O11 -0.00230 -0.00207 0.00007
O12 -0.00511 -0.00053 -0.00330
Mn1 0.00072 0.00099 -0.00007
Mn2 -0.00380 0.00256 -0.00025
Mn3 0.00163 -0.00025 0.00469
Mn4 0.00334 0.00467 0.00869
Y1 0.12981 0.01309 0.00130
Y2 -0.00020 0.00126 -0.00034
Y3 -0.00121 -0.00241 -0.00132
Y4 -0.00468 -0.00038 0.00139

Y1 moved by 0.00369 0.01454 -0.00007
C1 0.00059 0.02042 0.04970
C2 -0.00827 -0.01032 -0.05490
C3 0.00011 0.00121 0.00371
C4 -0.00201 0.00015 -0.00048
N1 0.01481 0.02142 -0.00054
N2 0.00022 -0.01440 -0.03283
N3 0.00517 0.00380 0.01925
N4 -0.00378 0.00376 -0.02438
O1 0.01336 0.02114 0.01926
O2 0.00036 -0.00699 0.01550
O3 0.00812 0.01934 0.00968
O4 -0.00210 0.00314 -0.00543
O5 0.00312 0.04424 0.01918
O6 -0.00108 -0.00546 -0.00805
O7 -0.01243 -0.01505 -0.00059
O8 0.01133 0.01614 0.01087
O9 0.00353 -0.00800 -0.01611
O10 0.00777 0.04105 -0.00080
O11 -0.00229 -0.00088 0.00149
O12 -0.00255 -0.03183 0.01546
Mn1 0.00100 0.00912 0.00755
Mn2 0.00009 0.06018 -0.01204
Mn3 0.00871 0.00019 -0.01420
Mn4 0.00328 0.00525 0.01032
Y1 -0.04727 -0.18519 -0.04659
Y2 -0.00084 -0.00235 -0.00702
Y3 -0.00113 -0.00307 0.00354
Y4 0.00224 0.01300 0.03848

Y1 moved by -0.00369 -0.01454 0.00007
C1 -0.00065 -0.01992 -0.04819
C2 0.00877 0.01089 0.06033
C3 -0.00111 -0.00171 -0.00582
C4 -0.00189 -0.00019 -0.00302
N1 -0.01284 -0.01454 0.00367
N2 -0.00063 0.01075 0.02908
N3 0.00586 0.00564 0.02722
N4 -0.00381 -0.00502 -0.01654
O1 -0.01224 -0.02280 -0.01711
O2 -0.00116 0.00697 -0.02252
O3 -0.01027 -0.02306 -0.00988
O4 -0.00190 -0.00373 0.00457
O5 -0.00253 -0.05194 -0.02474
O6 -0.00147 0.00000 -0.00246
O7 -0.01135 -0.01435 0.00208
O8 0.01186 0.01842 0.01416
O9 0.00232 0.00108 -0.01290
O10 -0.01169 -0.04414 -0.00055
O11 -0.00233 -0.00306 -0.00077
O12 -0.00104 0.02978 -0.02009
Mn1 0.00044 -0.00641 -0.00688
Mn2 0.00074 -0.05791 0.01140
Mn3 -0.00067 0.00143 0.01610
Mn4 0.00341 0.00418 0.00680
Y1 0.04762 0.18492 0.05050
Y2 0.00002 0.00435 0.00486
Y3 -0.00125 -0.00186 -0.00624
Y4 -0.00217 -0.00773 -0.03307

Y1 moved by 0.00034 0.00302 0.01469
C1 0.00038 0.01546 0.03034
C2 -0.03100 -0.03629 0.02660
C3 0.00413 0.00166 0.04068
C4 -0.00618 0.00430 0.01690
N1 0.00706 0.00066 0.02846
N2 -0.00039 -0.00537 -0.01762
N3 0.00288 0.00256 -0.01111
N4 -0.00669 -0.00106 -0.05001
O1 0.00201 0.01326 0.02310
O2 0.00913 0.01005 -0.02363
O3 0.01087 0.01080 0.00955
O4 -0.00252 -0.00225 -0.01882
O5 0.00015 0.02623 0.05212
O6 -0.00089 -0.00041 -0.02343
O7 -0.00978 -0.01338 -0.01038
O8 0.01112 0.01238 -0.00006
O9 0.00652 -0.00587 -0.02951
O10 0.00589 0.01104 0.08426
O11 -0.00226 -0.00341 -0.01647
O12 -0.00270 0.00669 0.01349
Mn1 0.00040 -0.00012 0.01973
Mn2 0.00023 0.02098 -0.04643
Mn3 0.00165 -0.01953 0.02768
Mn4 0.00282 0.00126 0.02807
Y1 -0.00492 -0.08874 -0.26253
Y2 0.00075 0.00278 0.03516
Y3 -0.00124 0.00250 0.02953
Y4 0.00262 0.03383 0.04435

Y1 moved by -0.00034 -0.00302 -0.01469
C1 -0.00047 -0.01496 -0.02904
C2 0.03085 0.03598 -0.02151
C3 -0.00516 -0.00216 -0.04284
C4 0.00223 -0.00430 -0.02022
N1 -0.00575 0.00533 -0.02582
N2 -0.00003 0.00179 0.01407
N3 0.00815 0.00689 0.05760
N4 -0.00089 -0.00018 0.00929
O1 0.00003 -0.01380 -0.02123
O2 -0.00984 -0.00993 0.01661
O3 -0.01292 -0.01453 -0.00729
O4 -0.00148 0.00164 0.01796
O5 0.00039 -0.03281 -0.05646
O6 -0.00167 -0.00504 0.01291
O7 -0.01396 -0.01597 0.01180
O8 0.01208 0.02212 0.02501
O9 -0.00065 -0.00104 0.00035
O10 -0.01065 -0.01371 -0.08819
O11 -0.00236 -0.00054 0.01716
O12 -0.00087 -0.00874 -0.01875
Mn1 0.00104 0.00280 -0.01909
Mn2 0.00052 -0.01902 0.04602
Mn3 0.00640 0.02174 -0.02570
Mn4 0.00387 0.00818 -0.01093
Y1 0.00644 0.08801 0.26644
Y2 -0.00158 -0.00079 -0.03719
Y3 -0.00114 -0.00744 -0.03219
Y4 -0.00255 -0.02952 -0.03878

Y2 moved by 0.01500 -0.00002 -0.00006
C1 0.00015 -0.00068 -0.00107
C2 0.01291 0.00749 0.01083
C3 -0.00042 -0.00017 -0.00070
C4 -0.00197 0.00020 -0.00135
N1 0.00051 0.00324 0.00188
N2 -0.00115 -0.00211 -0.00070
N3 0.00566 0.00486 0.02295
N4 -0.00384 -0.00063 -0.02072
O1 0.00011 -0.00104 0.00056
O2 0.02415 -0.00342 -0.00725
O3 0.00178 -0.00477 -0.00109
O4 0.00856 -0.00203 -0.00022
O5 0.00023 -0.00188 -0.00154
O6 0.00710 -0.00126 -0.00566
O7 -0.01208 -0.01469 0.00055
O8 0.01171 0.01719 0.01216
O9 0.00297 -0.00356 -0.01477
O10 -0.00213 -0.00142 -0.00090
O11 0.10490 0.00058 0.00215
O12 -0.00180 -0.00110 -0.00251
Mn1 0.00505 -0.00203 -0.00022
Mn2 0.00035 0.00124 -0.00036
Mn3 0.00398 0.00091 0.00118
Mn4 0.01283 0.00485 0.00887
Y1 0.00030 -0.00226 0.00263
Y2 -0.18528 0.00130 -0.00844
Y3 0.00535 -0.00134 0.00051
Y4 0.00009 0.00256 0.00328

Y2 moved by -0.01500 0.00002 0.00006
C1 -0.00028 0.00094 0.00249
C2 -0.01168 -0.00666 -0.00596
C3 -0.00057 -0.00030 -0.00124
C4 -0.00201 -0.00016 -0.00184
N1 0.00048 0.00200 0.00019
N2 0.00077 -0.00154 -0.00313
N3 0.00537 0.00461 0.02344
N4 -0.00376 -0.00058 -0.02030
O1 0.00167 0.00030 0.00083
O2 -0.02523 0.00212 -0.00172
O3 -0.00432 0.00104 0.00034
O4 -0.01260 0.00136 -0.00053
O5 0.00017 -0.00149 -0.00121
O6 -0.00962 -0.00398 -0.00469
O7 -0.01166 -0.01472 0.00079
O8 0.01151 0.01730 0.01269
O9 0.00293 -0.00338 -0.01448
O10 -0.00205 -0.00152 -0.00043
O11 -0.10975 -0.00356 0.00486
O12 -0.00179 -0.00113 -0.00253
Mn1 -0.00364 0.00444 0.00086
Mn2 0.00039 0.00101 -0.00017
Mn3 0.00397 0.00102 0.00088
Mn4 -0.00615 0.00405 0.00867
Y1 0.00073 -0.00154 0.00037
Y2 0.18486 0.00071 0.00194
Y3 -0.00777 -0.00273 -0.00296
Y4 0.00008 0.00241 0.00285

Y2 moved by 0.00369 0.01454 -0.00007
C1 -0.00005 -0.00582 -0.01043
C2 -0.01201 -0.02226 0.04045
C3 -0.00032 -0.00255 0.00106
C4 -0.00498 -0.00511 -0.00084
N1 0.00041 0.00696 0.00558
N2 -0.00174 -0.01552 0.00610
N3 0.00511 -0.00504 0.02020
N4 -0.00394 0.00046 -0.02214
O1 0.00439 0.00250 -0.00951
O2 0.01147 0.02678 -0.00381
O3 0.00740 0.01938 -0.01339
O4 0.00052 0.04416 0.01596
O5 0.00030 -0.00193 -0.00294
O6 0.00194 -0.00294 0.00150
O7 -0.01009 -0.01128 -0.00242
O8 0.01273 0.02122 0.01442
O9 0.00369 -0.00249 -0.01507
O10 -0.00216 -0.00098 -0.00172
O11 0.02432 0.04150 0.00652
O12 -0.00175 -0.00127 -0.00269
Mn1 -0.00319 0.06278 0.00038
Mn2 0.00039 0.00258 -0.00021
Mn3 0.00403 0.00098 0.00160
Mn4 0.00605 -0.00018 -0.01728
Y1 0.00022 -0.00533 0.00408
Y2 -0.04608 -0.18674 -0.06007
Y3 0.00322 0.03755 0.03964
Y4 0.00015 0.00261 0.00508

Y2 moved by -0.00369 -0.01454 0.00007
C1 -0.00006 0.00584 0.01127
C2 0.01274 0.02291 -0.03466
C3 -0.00066 0.00207 -0.00295
C4 0.00104 0.00509 -0.00253
N1 0.00058 -0.00155 -0.00313
N2 0.00132 0.01192 -0.00945
N3 0.00591 0.01446 0.02609
N4 -0.00367 -0.00166 -0.01891
O1 -0.00260 -0.00317 0.01056
O2 -0.01285 -0.02703 -0.00408
O3 -0.00962 -0.02312 0.01277
O4 -0.00471 -0.03864 -0.01457
O5 0.00010 -0.00145 0.00022
O6 -0.00442 -0.00550 -0.01081
O7 -0.01367 -0.01806 0.00386
O8 0.01047 0.01324 0.01055
O9 0.00218 -0.00444 -0.01406
O10 -0.00202 -0.00193 0.00043
O11 -0.02826 -0.04529 -0.00587
O12 -0.00184 -0.00097 -0.00228
Mn1 0.00458 -0.06003 0.00000
Mn2 0.00036 -0.00025 -0.00040
Mn3 0.00394 0.00097 0.00040
Mn4 0.00053 0.00998 0.03463
Y1 0.00081 0.00136 -0.00110
Y2 0.04528 0.18539 0.05451
Y3 -0.00542 -0.04244 -0.04142
Y4 0.00001 0.00233 0.00097

Y2 moved by 0.00034 0.00302 0.01469
C1 0.00027 -0.00539 0.00191
C2 0.02689 0.02085 0.06869
C3 0.00259 0.00065 0.02888
C4 -0.00644 0.00703 0.02281
N1 -0.00031 0.01045 -0.00135
N2 0.00022 -0.00455 0.00755
N3 0.00389 0.00192 0.00145
N4 -0.00572 -0.00099 -0.04138
O1 -0.00618 -0.00667 -0.02999
O2 -0.00625 0.00407 0.03559
O3 -0.00555 -0.00490 0.02184
O4 -0.00070 0.02207 0.05003
O5 0.00035 -0.00394 -0.01826
O6 -0.00152 -0.00618 0.03768
O7 -0.00946 -0.01415 -0.01120
O8 0.01029 0.01310 -0.00257
O9 0.00737 -0.00529 -0.03399
O10 -0.00335 -0.00045 -0.01887
O11 -0.00273 0.02140 0.10959
O12 -0.00094 -0.00143 -0.01493
Mn1 0.00038 0.03188 -0.04712
Mn2 0.00036 0.00193 0.01179
Mn3 0.00389 0.00060 0.01738
Mn4 0.00266 -0.02825 0.03228
Y1 -0.00016 -0.00822 0.03918
Y2 -0.01077 -0.09631 -0.32236
Y3 0.00065 0.04676 0.02659
Y4 0.00033 0.00404 0.02882

Y2 moved by -0.00034 -0.00302 -0.01469
C1 -0.00041 0.00579 -0.00029
C2 -0.02717 -0.02092 -0.06406
C3 -0.00362 -0.00114 -0.03114
C4 0.00255 -0.00698 -0.02617
N1 0.00132 -0.00538 0.00332
N2 -0.00062 0.00097 -0.01153
N3 0.00714 0.00752 0.04515
N4 -0.00186 -0.00021 0.00062
O1 0.00814 0.00612 0.03144
O2 0.00586 -0.00478 -0.04421
O3 0.00304 0.00193 -0.02545
O4 -0.00337 -0.02073 -0.05062
O5 0.00005 0.00059 0.01568
O6 -0.00101 0.00003 -0.04806
O7 -0.01432 -0.01526 0.01269
O8 0.01286 0.02145 0.02751
O9 -0.00151 -0.00165 0.00491
O10 -0.00082 -0.00249 0.01771
O11 -0.00166 -0.02474 -0.10589
O12 -0.00266 -0.00080 0.00999
Mn1 0.00106 -0.02921 0.04825
Mn2 0.00038 0.00030 -0.01240
Mn3 0.00406 0.00132 -0.01547
Mn4 0.00404 0.03739 -0.01532
Y1 0.00119 0.00450 -0.03661
Y2 0.01048 0.09648 0.32224
Y3 -0.00296 -0.05101 -0.02928
Y4 -0.00017 0.00093 -0.02297

Y3 moved by 0.01500 -0.00002 -0.00006
C1 0.00006 0.00017 0.00054
C2 0.00016 0.00018 0.00222
C3 0.00205 -0.00059 -0.00115
C4 0.00317 0.00366 -0.00525
N1 0.00044 0.00256 0.00116
N2 0.00005 -0.00162 -0.00182
N3 0.04485 0.00625 0.02727
N4 -0.00299 -0.00044 -0.02146
O1 0.00100 -0.00025 0.00097
O2 -0.00027 0.00003 -0.00326
O3 -0.00107 -0.00186 0.00014
O4 0.09515 -0.00045 -0.00008
O5 0.00019 -0.00160 -0.00117
O6 0.00721 -0.00334 -0.00527
O7 -0.00759 -0.01608 0.00258
O8 0.01070 0.01586 0.01169
O9 0.00207 -0.00289 -0.01391
O10 -0.00208 -0.00143 -0.00054
O11 0.00892 -0.00409 0.00013
O12 -0.00178 -0.00119 -0.00230
Mn1 0.00716 0.00275 -0.00311
Mn2 0.00037 0.00114 -0.00044
Mn3 0.00405 0.00136 0.00084
Mn4 0.00916 0.00511 0.00906
Y1 0.00054 -0.00188 0.00113
Y2 0.00616 0.00317 -0.00010
Y3 -0.18758 -0.00636 -0.00028
Y4 -0.00005 0.00187 0.00245

Y3 moved by -0.01500 0.00002 0.00006
C1 -0.00019 0.00005 0.00072
C2 0.00016 0.00013 0.00302
C3 -0.00298 0.00015 -0.00087
C4 -0.00668 -0.00332 0.00185
N1 0.00057 0.00269 0.00108
N2 -0.00045 -0.00201 -0.00189
N3 -0.03376 0.00491 0.02175
N4 -0.00467 -0.00077 -0.01959
O1 0.00095 -0.00029 0.00051
O2 -0.00045 0.00000 -0.00389
O3 -0.00097 -0.00177 -0.00036
O4 -0.09942 -0.00097 -0.00684
O5 0.00021 -0.00173 -0.00142
O6 -0.00974 -0.00227 -0.00547
O7 -0.01641 -0.01363 -0.00088
O8 0.01240 0.01848 0.01318
O9 0.00366 -0.00412 -0.01500
O10 -0.00209 -0.00150 -0.00061
O11 -0.01350 0.00005 0.00036
O12 -0.00182 -0.00105 -0.00260
Mn1 -0.00582 0.00034 0.00350
Mn2 0.00037 0.00114 -0.00023
Mn3 0.00393 0.00064 0.00105
Mn4 -0.00250 0.00475 0.00818
Y1 0.00051 -0.00195 0.00151
Y2 -0.00697 -0.00199 -0.00207
Y3 0.18551 0.00105 0.00170
Y4 0.00020 0.00301 0.00335

Y3 moved by 0.00369 0.01454 -0.00007
C1 0.00014 0.00085 0.00209
C2 0.00148 0.00000 0.00761
C3 0.00412 0.00243 0.03903
C4 0.01271 0.01954 -0.02035
N1 0.00033 0.00252 0.00047
N2 0.00040 0.00085 -0.00228
N3 0.01573 0.03102 0.03315
N4 -0.00719 -0.00122 -0.04459
O1 -0.00009 -0.00041 -0.00311
O2 0.00076 -0.00704 -0.00809
O3 -0.00241 -0.00180 -0.00424
O4 0.01979 0.04233 0.00535
O5 0.00022 -0.00078 -0.00277
O6 -0.00007 -0.02275 0.00791
O7 -0.01623 -0.00661 0.00149
O8 0.01030 0.00290 0.01440
O9 -0.00250 -0.00645 -0.00393
O10 -0.00223 -0.00096 -0.00488
O11 0.00027 0.04243 0.01419
O12 -0.00156 -0.00219 -0.00251
Mn1 0.00565 -0.00413 -0.01941
Mn2 0.00040 0.00127 0.00047
Mn3 0.00527 0.00892 0.00237
Mn4 0.00426 0.06943 0.00921
Y1 0.00048 -0.00247 0.00621
Y2 0.00199 0.04151 0.03885
Y3 -0.05135 -0.20229 -0.06774
Y4 -0.00062 -0.00687 0.00112

Y3 moved by -0.00369 -0.01454 0.00007
C1 -0.00027 -0.00053 -0.00066
C2 -0.00110 0.00038 -0.00250
C3 -0.00509 -0.00291 -0.04135
C4 -0.01637 -0.01900 0.01741
N1 0.00067 0.00266 0.00165
N2 -0.00078 -0.00440 -0.00157
N3 -0.00406 -0.02114 0.01432
N4 -0.00040 -0.00002 0.00387
O1 0.00203 -0.00014 0.00464
O2 -0.00152 0.00711 0.00114
O3 0.00035 -0.00191 0.00406
O4 -0.02440 -0.04326 -0.00625
O5 0.00018 -0.00258 0.00016
O6 -0.00241 0.01918 -0.01895
O7 -0.00774 -0.02355 0.00079
O8 0.01279 0.03141 0.01021
O9 0.00829 -0.00060 -0.02521
O10 -0.00195 -0.00197 0.00373
O11 -0.00464 -0.05284 -0.01587
O12 -0.00204 -0.00004 -0.00243
Mn1 -0.00411 0.00641 0.01993
Mn2 0.00034 0.00098 -0.00110
Mn3 0.00268 -0.00702 -0.00041
Mn4 0.00255 -0.05983 0.00826
Y1 0.00057 -0.00131 -0.00356
Y2 -0.00298 -0.03941 -0.04181
Y3 0.04866 0.20249 0.06675
Y4 0.00078 0.01186 0.00476

Y3 moved by 0.00034 0.00302 0.01469
C1 -0.00097 0.01559 0.03748
C2 0.00321 0.00191 0.02410
C3 0.00215 0.00789 0.05414
C4 -0.02575 -0.03425 0.01203
N1 0.00084 -0.00614 -0.02859
N2 0.00002 -0.00594 -0.02973
N3 0.00614 0.02466 0.05744
N4 -0.00593 -0.00214 -0.04698
O1 -0.00198 -0.00192 -0.01526
O2 0.00184 0.00055 -0.01643
O3 -0.00326 -0.00373 -0.01186
O4 0.00563 0.02297 0.09706
O5 0.00020 -0.00260 -0.01756
O6 -0.00214 -0.00487 0.03254
O7 -0.00350 -0.00803 0.01782
O8 0.01939 0.03057 0.02799
O9 0.00842 0.00290 -0.02851
O10 -0.00327 -0.00217 -0.02039
O11 -0.00254 0.01955 0.04914
O12 -0.00083 -0.00098 -0.01738
Mn1 -0.00099 -0.02558 0.02669
Mn2 0.00026 -0.00325 0.01496
Mn3 0.00439 0.00461 0.01702
Mn4 0.00425 0.02974 -0.04161
Y1 0.00059 0.00304 0.03228
Y2 0.00172 0.04959 0.02692
Y3 -0.00820 -0.11190 -0.28562
Y4 0.00032 -0.00005 0.03235

Y3 moved by -0.00034 -0.00302 -0.01469
C1 0.00085 -0.01536 -0.03610
C2 -0.00287 -0.00159 -0.01868
C3 -0.00322 -0.00822 -0.05633
C4 0.02167 0.03388 -0.01523
N1 0.00015 0.01136 0.03066
N2 -0.00040 0.00225 0.02605
N3 0.00514 -0.01398 -0.00981
N4 -0.00162 0.00092 0.00640
O1 0.00391 0.00136 0.01660
O2 -0.00255 -0.00047 0.00919
O3 0.00122 0.00011 0.01155
O4 -0.01018 -0.02416 -0.10094
O5 0.00020 -0.00077 0.01488
O6 -0.00039 -0.00001 -0.04328
O7 -0.02041 -0.02236 -0.01490
O8 0.00390 0.00409 -0.00291
O9 -0.00260 -0.00975 -0.00059
O10 -0.00091 -0.00076 0.01914
O11 -0.00200 -0.02542 -0.04886
O12 -0.00276 -0.00125 0.01240
Mn1 0.00250 0.02853 -0.02588
Mn2 0.00048 0.00551 -0.01553
Mn3 0.00356 -0.00268 -0.01504
Mn4 0.00244 -0.02044 0.05841
Y1 0.00045 -0.00685 -0.02945
Y2 -0.00259 -0.04829 -0.02891
Y3 0.00622 0.10935 0.28350
Y4 -0.00016 0.00502 -0.02631

Y4 moved by 0.01500 -0.00002 -0.00006
C1 -0.00010 0.00020 0.00083
C2 0.00034 0.00020 0.00289
C3 -0.00079 0.00049 -0.00365
C4 0.00157 0.00636 0.00077
N1 0.00048 0.00255 0.00092
N2 -0.00017 -0.00184 -0.00202
N3 0.00720 0.00459 0.02403
N4 -0.00187 0.00088 -0.02117
O1 0.00124 -0.00034 0.00049
O2 -0.00037 0.00004 -0.00372
O3 -0.00108 -0.00184 -0.00018
O4 -0.00189 -0.00026 -0.00052
O5 0.07891 0.00033 0.00153
O6 -0.00135 -0.00272 -0.00524
O7 -0.01047 -0.01746 -0.00258
O8 0.01180 0.01614 0.01245
O9 0.01232 -0.00045 -0.01208
O10 0.01168 -0.00388 -0.00094
O11 -0.00230 -0.00207 0.00004
O12 0.00736 -0.00152 -0.00255
Mn1 0.00073 0.00132 0.00041
Mn2 0.00948 0.00223 -0.00155
Mn3 0.00448 -0.00439 0.00079
Mn4 0.00324 0.00514 0.00865
Y1 0.00526 -0.00058 0.00364
Y2 -0.00040 0.00108 -0.00082
Y3 -0.00131 -0.00315 -0.00095
Y4 -0.13395 -0.00102 0.00055

Y4 moved by -0.01500 0.00002 0.00006
C1 -0.00003 0.00015 0.00075
C2 0.00004 0.00016 0.00257
C3 -0.00023 -0.00095 0.00174
C4 -0.00509 -0.00613 -0.00436
N1 0.00053 0.00267 0.00113
N2 -0.00022 -0.00181 -0.00192
N3 0.00383 0.00488 0.02241
N4 -0.00569 -0.00141 -0.02045
O1 0.00068 -0.00027 0.00081
O2 -0.00035 0.00004 -0.00350
O3 -0.00099 -0.00184 -0.00014
O4 -0.00211 -0.00035 -0.00044
O5 -0.07864 -0.00376 0.00099
O6 -0.00120 -0.00271 -0.00538
O7 -0.01360 -0.01210 0.00376
O8 0.01135 0.01829 0.01260
O9 -0.00692 -0.00754 -0.01789
O10 -0.01587 0.00105 -0.00001
O11 -0.00232 -0.00189 0.00055
O12 -0.01094 -0.00087 -0.00213
Mn1 0.00072 0.00136 0.00035
Mn2 -0.00869 -0.00073 0.00116
Mn3 0.00349 0.00620 0.00121
Mn4 0.00344 0.00430 0.00859
Y1 -0.00426 -0.00242 -0.00064
Y2 -0.00041 0.00094 -0.00109
Y3 -0.00107 -0.00180 -0.00151
Y4 0.13458 0.00658 0.00085

Y4 moved by 0.00369 0.01454 -0.00007
C1 0.00009 -0.00331 -0.00408
C2 0.00001 0.00044 0.00435
C3 -0.00322 -0.00342 -0.04439
C4 -0.00791 0.01252 0.05022
N1 0.00045 -0.00449 0.00360
N2 -0.00025 -0.00041 0.00017
N3 0.00845 0.00806 0.05243
N4 -0.00038 0.00919 -0.00799
O1 0.00040 0.00248 -0.00133
O2 0.00000 0.00038 -0.00486
O3 -0.00064 -0.00202 -0.00196
O4 -0.00182 0.00049 0.00175
O5 0.01595 0.04317 0.00128
O6 -0.00151 -0.00405 -0.00408
O7 -0.00828 -0.00171 -0.01886
O8 0.01272 0.00138 -0.00392
O9 0.01424 0.00840 -0.02933
O10 0.00245 0.01903 0.00711
O11 -0.00225 -0.00093 -0.00242
O12 0.00334 -0.01360 0.00506
Mn1 0.00069 0.00116 -0.00077
Mn2 0.00437 0.01258 -0.02933
Mn3 -0.00499 0.07055 -0.00139
Mn4 0.00253 0.01282 0.01149
Y1 0.00432 0.00789 0.03126
Y2 -0.00033 0.00114 0.00046
Y3 -0.00179 -0.01187 -0.00191
Y4 -0.03661 -0.16582 -0.01255

Y4 moved by -0.00369 -0.01454 0.00007
C1 -0.00022 0.00367 0.00569
C2 0.00032 -0.00011 0.00092
C3 0.00226 0.00310 0.04234
C4 0.00406 -0.01247 -0.05372
N1 0.00055 0.00968 -0.00165
N2 -0.00014 -0.00326 -0.00414
N3 0.00258 0.00132 -0.00601
N4 -0.00687 -0.00919 -0.03355
O1 0.00153 -0.00298 0.00279
O2 -0.00072 -0.00033 -0.00227
O3 -0.00139 -0.00161 0.00170
O4 -0.00218 -0.00109 -0.00269
O5 -0.01561 -0.04642 -0.00384
O6 -0.00104 -0.00140 -0.00651
O7 -0.01561 -0.02776 0.02021
O8 0.01043 0.03300 0.02880
O9 -0.00903 -0.01649 -0.00055
O10 -0.00664 -0.01849 -0.00661
O11 -0.00237 -0.00302 0.00305
O12 -0.00696 0.00902 -0.00926
Mn1 0.00075 0.00154 0.00150
Mn2 -0.00377 -0.01005 0.02910
Mn3 0.01285 -0.06842 0.00308
Mn4 0.00416 -0.00338 0.00572
Y1 -0.00317 -0.01200 -0.02808
Y2 -0.00049 0.00087 -0.00244
Y3 -0.00059 0.00691 -0.00063
Y4 0.03737 0.16937 0.01708

Y4 moved by 0.00034 0.00302 0.01469
C1 -0.00053 0.00855 0.02496
C2 0.00321 0.00161 0.03123
C3 -0.00026 -0.00541 0.01337
C4 0.01476 0.03469 0.02380
N1 0.00085 -0.00428 -0.01729
N2 -0.00011 -0.00648 -0.02028
N3 0.00646 0.00554 0.01830
N4 -0.00506 0.01029 -0.00701
O1 -0.00301 -0.00324 -0.01956
O2 0.00283 0.00269 -0.02351
O3 -0.00340 -0.00339 -0.01341
O4 -0.00233 -0.00016 -0.01538
O5 0.00077 0.01049 0.09967
O6 -0.00102 -0.00209 -0.01956
O7 -0.02275 -0.02115 -0.01882
O8 0.00672 -0.00003 -0.00080
O9 0.00546 -0.01162 0.00699
O10 0.00145 0.00624 0.04939
O11 -0.00211 -0.00319 -0.01481
O12 -0.00393 0.00012 0.03971
Mn1 0.00048 0.00047 0.01742
Mn2 -0.00045 -0.03045 0.00989
Mn3 0.00313 0.01878 -0.04840
Mn4 0.00261 0.00709 0.02538
Y1 0.00287 0.03638 0.04183
Y2 -0.00008 0.00315 0.02475
Y3 -0.00164 -0.00597 0.02822
Y4 -0.00487 -0.04864 -0.23605

Y4 moved by -0.00034 -0.00302 -0.01469
C1 0.00041 -0.00830 -0.02359
C2 -0.00280 -0.00121 -0.02583
C3 -0.00069 0.00508 -0.01502
C4 -0.01909 -0.03531 -0.02726
N1 0.00015 0.00943 0.01943
N2 -0.00029 0.00287 0.01650
N3 0.00451 0.00383 0.02778
N4 -0.00251 -0.01143 -0.03407
O1 0.00488 0.00265 0.02085
O2 -0.00357 -0.00262 0.01634
O3 0.00134 -0.00030 0.01314
O4 -0.00167 -0.00045 0.01448
O5 -0.00012 -0.01392 -0.09945
O6 -0.00153 -0.00334 0.00899
O7 -0.00091 -0.00820 0.01987
O8 0.01654 0.03464 0.02573
O9 0.00036 0.00421 -0.03676
O10 -0.00568 -0.00701 -0.04934
O11 -0.00251 -0.00076 0.01550
O12 0.00035 -0.00277 -0.04453
Mn1 0.00097 0.00220 -0.01674
Mn2 0.00117 0.03254 -0.01074
Mn3 0.00480 -0.01691 0.05046
Mn4 0.00408 0.00229 -0.00821
Y1 -0.00173 -0.03953 -0.03873
Y2 -0.00074 -0.00114 -0.02679
Y3 -0.00073 0.00112 -0.03089
Y4 0.00505 0.05236 0.23892
```

### The stretched cell

Its vectors, as rows in Å, are:

```
 3.5866   0.0018   0.0040
 1.7328   6.7569   0.0102
 0.4132   3.0268  14.3294
```

It returned this stress in GPa, positive in tension:

```
 1.1398   0.0073  -0.0026
 0.0073   1.1525   0.0102
-0.0026   0.0102   1.1749
```

So its pressure is -1.1551 GPa from the relaxed cell's -0.0007, at a volume +1.20% from it. The largest force left on an atom is 24.5 meV/Å. Its displaced cells returned these forces in eV/Å, with the shifts in Å:

```
at rest
C1 -0.00001 0.00013 0.00055
C2 0.00056 0.00033 0.00190
C3 -0.00052 -0.00025 -0.00073
C4 -0.00243 -0.00057 -0.00059
N1 0.00049 0.00273 0.00160
N2 -0.00020 -0.00196 -0.00241
N3 0.00617 0.00483 0.02319
N4 -0.00451 -0.00059 -0.02084
O1 0.00091 -0.00045 0.00112
O2 -0.00038 0.00029 -0.00339
O3 -0.00136 -0.00194 -0.00002
O4 -0.00212 -0.00014 -0.00047
O5 0.00033 -0.00134 -0.00142
O6 -0.00174 -0.00265 -0.00523
O7 -0.01100 -0.01465 0.00157
O8 0.00887 0.01716 0.00817
O9 0.00325 -0.00336 -0.01431
O10 -0.00211 -0.00136 -0.00060
O11 -0.00189 -0.00196 0.00036
O12 -0.00202 -0.00134 -0.00265
Mn1 0.00081 0.00120 0.00044
Mn2 0.00046 0.00088 0.00006
Mn3 0.00411 0.00073 0.00124
Mn4 0.00535 0.00539 0.01063
Y1 0.00063 -0.00177 0.00140
Y2 -0.00052 0.00092 -0.00125
Y3 -0.00101 -0.00236 -0.00088
Y4 -0.00013 0.00213 0.00254

C1 moved by 0.01500 0.00001 0.00002
C1 -0.20028 0.01642 0.04352
C2 0.00043 -0.00170 0.00288
C3 -0.00063 -0.00029 -0.00146
C4 -0.00229 -0.00071 -0.00104
N1 0.09483 -0.00224 -0.01486
N2 0.09870 -0.01236 -0.02838
N3 0.00623 0.00481 0.02377
N4 -0.00446 -0.00056 -0.02033
O1 0.00105 0.00049 0.00067
O2 0.00077 0.00056 -0.00376
O3 0.00101 -0.00309 -0.00021
O4 -0.00041 0.00014 -0.00073
O5 -0.00020 -0.00140 -0.00114
O6 -0.00237 -0.00207 -0.00423
O7 -0.01106 -0.01471 0.00179
O8 0.00887 0.01733 0.00846
O9 0.00323 -0.00335 -0.01388
O10 -0.00293 -0.00176 -0.00079
O11 -0.00184 -0.00192 0.00044
O12 -0.00020 -0.00172 -0.00212
Mn1 0.00238 0.00120 0.00043
Mn2 0.00003 0.00152 -0.00083
Mn3 0.00418 0.00062 0.00074
Mn4 0.00538 0.00533 0.01023
Y1 0.00090 -0.00156 0.00151
Y2 -0.00030 0.00086 -0.00097
Y3 -0.00090 -0.00216 -0.00180
Y4 -0.00016 0.00232 0.00208

C1 moved by -0.01500 -0.00001 -0.00002
C1 0.20019 -0.01523 -0.04050
C2 0.00057 0.00229 0.00075
C3 -0.00040 -0.00020 0.00009
C4 -0.00259 -0.00042 -0.00009
N1 -0.09462 0.01109 0.02606
N2 -0.09825 0.00433 0.01352
N3 0.00611 0.00484 0.02254
N4 -0.00457 -0.00063 -0.02142
O1 0.00080 -0.00135 0.00167
O2 -0.00152 0.00000 -0.00294
O3 -0.00368 -0.00088 0.00025
O4 -0.00384 -0.00034 -0.00028
O5 0.00085 -0.00128 -0.00172
O6 -0.00108 -0.00326 -0.00627
O7 -0.01094 -0.01459 0.00132
O8 0.00886 0.01699 0.00786
O9 0.00329 -0.00336 -0.01477
O10 -0.00129 -0.00104 -0.00056
O11 -0.00194 -0.00200 0.00029
O12 -0.00384 -0.00094 -0.00322
Mn1 -0.00077 0.00132 0.00070
Mn2 0.00085 0.00017 0.00117
Mn3 0.00405 0.00084 0.00179
Mn4 0.00531 0.00545 0.01108
Y1 0.00040 -0.00215 0.00110
Y2 -0.00073 0.00098 -0.00159
Y3 -0.00112 -0.00255 0.00010
Y4 -0.00010 0.00196 0.00305

C1 moved by 0.00373 0.01453 0.00002
C1 -0.03311 -0.45387 -0.65792
C2 0.00433 0.01458 -0.01630
C3 0.00155 0.00025 0.01399
C4 -0.00522 0.00098 0.00840
N1 0.01865 0.21251 0.28628
N2 0.01435 0.21522 0.34908
N3 0.00515 0.00356 0.01126
N4 -0.00592 -0.00114 -0.03119
O1 0.00184 -0.00376 0.01098
O2 -0.00447 -0.01041 0.00767
O3 -0.00420 -0.00236 0.00977
O4 -0.00114 0.00490 -0.01478
O5 0.00024 -0.00009 -0.00577
O6 -0.00117 -0.00546 -0.01018
O7 -0.00952 -0.01289 -0.00357
O8 0.00911 0.01487 0.00315
O9 0.00514 -0.00345 -0.02241
O10 -0.00246 -0.00295 -0.00129
O11 -0.00168 0.00018 -0.00218
O12 -0.00075 -0.00031 -0.01568
Mn1 0.00139 0.01464 0.02034
Mn2 0.00010 -0.00517 0.00220
Mn3 0.00338 0.00397 0.00878
Mn4 0.00500 0.00539 0.01742
Y1 0.00177 0.01858 0.01131
Y2 -0.00125 -0.00448 -0.00534
Y3 -0.00101 -0.00173 0.01439
Y4 -0.00012 -0.00157 0.01155

C1 moved by -0.00373 -0.01453 -0.00002
C1 0.03354 0.45547 0.65828
C2 -0.00325 -0.01412 0.02011
C3 -0.00260 -0.00074 -0.01549
C4 0.00036 -0.00212 -0.00959
N1 -0.01539 -0.20278 -0.29115
N2 -0.01743 -0.22415 -0.34516
N3 0.00720 0.00611 0.03515
N4 -0.00309 -0.00005 -0.01047
O1 -0.00006 0.00300 -0.00872
O2 0.00372 0.01096 -0.01452
O3 0.00148 -0.00171 -0.00981
O4 -0.00312 -0.00525 0.01400
O5 0.00041 -0.00258 0.00295
O6 -0.00228 0.00021 -0.00035
O7 -0.01249 -0.01642 0.00671
O8 0.00862 0.01945 0.01320
O9 0.00136 -0.00326 -0.00619
O10 -0.00175 0.00014 0.00016
O11 -0.00209 -0.00416 0.00289
O12 -0.00327 -0.00234 0.01029
Mn1 0.00037 -0.01263 -0.01935
Mn2 0.00078 0.00679 -0.00197
Mn3 0.00483 -0.00248 -0.00630
Mn4 0.00569 0.00539 0.00385
Y1 -0.00061 -0.02199 -0.00877
Y2 0.00021 0.00649 0.00298
Y3 -0.00102 -0.00301 -0.01626
Y4 -0.00013 0.00580 -0.00650

C1 moved by 0.00042 0.00310 0.01467
C1 0.04169 -0.77432 -2.00192
C2 0.00351 0.01364 -0.06626
C3 0.00542 0.00143 0.04170
C4 -0.00990 0.00421 0.02434
N1 -0.01809 0.32884 0.82653
N2 -0.02287 0.41971 1.07909
N3 0.00315 0.00211 -0.01110
N4 -0.00853 -0.00226 -0.05092
O1 0.00894 -0.00741 0.04229
O2 -0.01062 -0.03030 0.02840
O3 -0.00255 -0.00796 0.03450
O4 -0.00259 0.00940 -0.03285
O5 0.00016 0.00035 -0.01470
O6 -0.00016 -0.00792 -0.02430
O7 -0.00708 -0.01028 -0.01263
O8 0.00941 0.01056 -0.00631
O9 0.00847 -0.00405 -0.03661
O10 -0.00351 -0.00185 -0.01427
O11 -0.00144 0.00160 -0.00913
O12 -0.00013 0.00062 -0.03040
Mn1 0.00112 0.03105 0.05556
Mn2 -0.00127 -0.02466 0.03559
Mn3 0.00309 0.00644 0.02262
Mn4 0.00439 0.00512 0.03088
Y1 0.00321 0.05097 0.02184
Y2 -0.00241 -0.01014 0.00065
Y3 -0.00130 -0.00101 0.03839
Y4 -0.00013 -0.00388 0.02896

C1 moved by -0.00042 -0.00310 -0.01467
C1 -0.04131 0.76903 1.98866
C2 -0.00246 -0.01312 0.07010
C3 -0.00648 -0.00194 -0.04323
C4 0.00504 -0.00536 -0.02557
N1 0.02283 -0.36615 -0.91554
N2 0.01826 -0.37615 -0.97715
N3 0.00919 0.00754 0.05747
N4 -0.00047 0.00109 0.00934
O1 -0.00716 0.00666 -0.04023
O2 0.00984 0.03088 -0.03510
O3 -0.00013 0.00425 -0.03470
O4 -0.00163 -0.00954 0.03182
O5 0.00050 -0.00306 0.01175
O6 -0.00331 0.00248 0.01383
O7 -0.01492 -0.01901 0.01578
O8 0.00832 0.02376 0.02267
O9 -0.00197 -0.00266 0.00805
O10 -0.00073 -0.00059 0.01322
O11 -0.00234 -0.00552 0.00994
O12 -0.00389 -0.00338 0.02522
Mn1 0.00058 -0.02825 -0.05459
Mn2 0.00226 0.02707 -0.03570
Mn3 0.00515 -0.00499 -0.02021
Mn4 0.00631 0.00568 -0.00966
Y1 -0.00200 -0.05507 -0.01879
Y2 0.00138 0.01193 -0.00343
Y3 -0.00072 -0.00373 -0.04011
Y4 -0.00013 0.00815 -0.02389

C2 moved by 0.01500 0.00001 0.00002
C1 -0.00007 0.00405 0.00277
C2 -0.70440 -0.31178 -0.10988
C3 -0.00028 -0.00027 0.00075
C4 -0.00278 -0.00070 0.00018
N1 0.00309 -0.00349 0.00630
N2 0.00169 -0.01044 -0.00375
N3 0.00605 0.00412 0.02189
N4 -0.00460 -0.00033 -0.02197
O1 0.18942 0.05425 0.14874
O2 0.14889 0.04807 -0.07276
O3 0.33985 0.21775 0.02896
O4 -0.00250 -0.00353 -0.00477
O5 0.00311 0.00043 -0.00522
O6 -0.00079 -0.00157 -0.00301
O7 -0.01084 -0.01434 0.00097
O8 0.00890 0.01713 0.00783
O9 0.00347 -0.00356 -0.01499
O10 -0.00159 0.00092 -0.00097
O11 -0.00217 0.00108 0.00247
O12 -0.00189 -0.00268 -0.00208
Mn1 0.00352 0.01899 -0.00151
Mn2 0.00002 0.00627 -0.00063
Mn3 0.00415 0.00090 0.00133
Mn4 0.00545 0.00478 0.01004
Y1 0.00355 -0.01178 -0.02791
Y2 0.01175 -0.01531 0.02937
Y3 -0.00103 -0.00102 0.00207
Y4 0.00001 0.00206 0.00575

C2 moved by -0.01500 -0.00001 -0.00002
C1 0.00007 -0.00379 -0.00155
C2 0.68096 0.28977 0.10951
C3 -0.00077 -0.00023 -0.00225
C4 -0.00208 -0.00045 -0.00138
N1 -0.00208 0.00883 -0.00312
N2 -0.00207 0.00657 -0.00110
N3 0.00629 0.00552 0.02453
N4 -0.00441 -0.00086 -0.01970
O1 -0.18607 -0.05755 -0.15197
O2 -0.15002 -0.05053 0.07084
O3 -0.31904 -0.19383 -0.02448
O4 -0.00173 0.00321 0.00382
O5 -0.00243 -0.00307 0.00238
O6 -0.00273 -0.00374 -0.00737
O7 -0.01117 -0.01497 0.00217
O8 0.00883 0.01721 0.00853
O9 0.00303 -0.00316 -0.01361
O10 -0.00261 -0.00361 -0.00019
O11 -0.00161 -0.00496 -0.00172
O12 -0.00214 -0.00003 -0.00322
Mn1 -0.00185 -0.01646 0.00242
Mn2 0.00089 -0.00445 0.00074
Mn3 0.00406 0.00057 0.00114
Mn4 0.00525 0.00598 0.01117
Y1 -0.00245 0.00840 0.03011
Y2 -0.01288 0.01712 -0.03123
Y3 -0.00100 -0.00367 -0.00384
Y4 -0.00026 0.00219 -0.00066

C2 moved by 0.00373 0.01453 0.00002
C1 -0.00200 0.01593 0.01112
C2 -0.47856 -0.72052 -0.06685
C3 -0.00050 -0.00037 -0.00069
C4 -0.00245 -0.00093 -0.00101
N1 0.00257 -0.00560 0.00339
N2 0.00168 -0.01767 -0.00710
N3 0.00616 0.00419 0.02296
N4 -0.00451 -0.00034 -0.02097
O1 0.09083 0.18194 0.13627
O2 0.07344 0.18574 -0.09852
O3 0.29186 0.36825 0.03222
O4 -0.00248 -0.00184 -0.00554
O5 0.00133 -0.00022 -0.00407
O6 -0.00118 -0.00284 -0.00319
O7 -0.01102 -0.01440 0.00168
O8 0.00888 0.01733 0.00854
O9 0.00323 -0.00347 -0.01400
O10 -0.00209 0.00169 -0.00150
O11 -0.00351 0.00224 0.00702
O12 -0.00205 -0.00230 -0.00096
Mn1 0.00424 0.02430 -0.00652
Mn2 0.00000 0.00651 -0.00078
Mn3 0.00428 0.00060 0.00058
Mn4 0.00541 0.00581 0.00916
Y1 0.00779 -0.01632 -0.03813
Y2 0.00969 -0.02796 0.03090
Y3 -0.00100 -0.00223 0.00156
Y4 -0.00007 0.00250 0.00439

C2 moved by -0.00373 -0.01453 -0.00002
C1 0.00194 -0.01565 -0.01014
C2 0.44815 0.69337 0.05926
C3 -0.00055 -0.00013 -0.00080
C4 -0.00241 -0.00023 -0.00020
N1 -0.00154 0.01108 -0.00005
N2 -0.00206 0.01381 0.00231
N3 0.00619 0.00546 0.02344
N4 -0.00451 -0.00084 -0.02070
O1 -0.09102 -0.18096 -0.13863
O2 -0.07912 -0.18789 0.10191
O3 -0.25631 -0.34294 -0.02636
O4 -0.00176 0.00165 0.00449
O5 -0.00070 -0.00250 0.00114
O6 -0.00232 -0.00257 -0.00725
O7 -0.01100 -0.01490 0.00147
O8 0.00885 0.01701 0.00782
O9 0.00327 -0.00325 -0.01458
O10 -0.00217 -0.00434 0.00027
O11 -0.00034 -0.00609 -0.00618
O12 -0.00198 -0.00039 -0.00427
Mn1 -0.00267 -0.02186 0.00784
Mn2 0.00091 -0.00462 0.00078
Mn3 0.00394 0.00084 0.00188
Mn4 0.00528 0.00499 0.01205
Y1 -0.00632 0.01229 0.04054
Y2 -0.01058 0.02940 -0.03348
Y3 -0.00102 -0.00250 -0.00330
Y4 -0.00019 0.00179 0.00071

C2 moved by 0.00042 0.00310 0.01467
C1 0.00068 -0.01518 -0.06145
C2 -0.16957 -0.16282 -1.07716
C3 0.00393 0.00173 0.03095
C4 -0.00738 0.00363 0.01784
N1 -0.00005 0.01999 0.04575
N2 -0.00107 0.01537 0.03835
N3 0.00387 0.00403 -0.00201
N4 -0.00731 -0.00094 -0.04383
O1 0.16123 0.14870 0.52175
O2 -0.07726 -0.06051 0.29934
O3 0.08444 0.09796 0.18367
O4 -0.00248 -0.00965 -0.00536
O5 0.00127 -0.00323 -0.02527
O6 -0.00126 0.00588 -0.02102
O7 -0.00854 -0.01277 -0.00897
O8 0.00911 0.01220 -0.00345
O9 0.00706 -0.00543 -0.03033
O10 -0.00256 0.00459 -0.01877
O11 -0.00167 -0.00575 -0.02139
O12 -0.00122 -0.00427 -0.00882
Mn1 -0.00095 -0.03067 -0.00086
Mn2 0.00052 0.01814 0.00567
Mn3 0.00456 0.00017 0.01527
Mn4 0.00458 0.00111 0.02796
Y1 -0.00794 -0.05891 0.02998
Y2 0.00955 0.02992 0.06240
Y3 -0.00153 0.00263 0.01938
Y4 -0.00004 0.00409 0.03033

C2 moved by -0.00042 -0.00310 -0.01467
C1 -0.00072 0.01542 0.06268
C2 0.20618 0.19346 1.11843
C3 -0.00499 -0.00224 -0.03256
C4 0.00253 -0.00479 -0.01909
N1 0.00102 -0.01458 -0.04288
N2 0.00069 -0.01927 -0.04315
N3 0.00848 0.00562 0.04847
N4 -0.00170 -0.00025 0.00228
O1 -0.18674 -0.16698 -0.58204
O2 0.06536 0.04681 -0.27997
O3 -0.08485 -0.10089 -0.18519
O4 -0.00175 0.00932 0.00447
O5 -0.00070 0.00053 0.02261
O6 -0.00226 -0.01120 0.01074
O7 -0.01347 -0.01653 0.01214
O8 0.00862 0.02215 0.01984
O9 -0.00057 -0.00127 0.00178
O10 -0.00171 -0.00739 0.01758
O11 -0.00215 0.00183 0.02205
O12 -0.00281 0.00163 0.00350
Mn1 0.00257 0.03316 0.00173
Mn2 0.00040 -0.01652 -0.00550
Mn3 0.00365 0.00129 -0.01283
Mn4 0.00612 0.00963 -0.00679
Y1 0.00961 0.05625 -0.02725
Y2 -0.01012 -0.02805 -0.06445
Y3 -0.00050 -0.00729 -0.02123
Y4 -0.00023 0.00017 -0.02542

C3 moved by 0.01500 0.00001 0.00002
C1 -0.00013 0.00232 0.00625
C2 0.00079 0.00029 0.00652
C3 -0.24313 -0.01972 -0.29448
C4 -0.00163 -0.00481 -0.00819
N1 0.00055 0.00142 -0.00313
N2 -0.00015 -0.00321 -0.00676
N3 0.12048 0.01660 0.16554
N4 0.10887 0.00977 0.12237
O1 0.00045 -0.00065 -0.00218
O2 0.00027 0.00088 -0.00671
O3 -0.00162 -0.00193 -0.00233
O4 -0.00028 -0.00107 -0.00481
O5 0.00114 -0.00085 -0.00456
O6 0.00106 -0.00190 -0.00879
O7 -0.00929 -0.01834 0.00622
O8 0.00914 0.02039 0.01366
O9 0.00197 -0.00118 -0.00886
O10 0.00210 -0.00144 -0.00409
O11 -0.00213 -0.00249 -0.00040
O12 -0.00209 -0.00184 -0.00433
Mn1 0.00075 0.00110 0.00422
Mn2 0.00042 0.00005 0.00222
Mn3 0.00651 0.00615 0.00512
Mn4 0.00564 -0.00030 0.01238
Y1 0.00063 -0.00091 0.00749
Y2 -0.00043 0.00108 0.00281
Y3 0.00065 0.00241 0.00098
Y4 -0.00055 -0.00181 0.00380

C3 moved by -0.01500 -0.00001 -0.00002
C1 0.00011 -0.00205 -0.00510
C2 0.00032 0.00037 -0.00268
C3 0.24228 0.01926 0.29343
C4 -0.00341 0.00358 0.00714
N1 0.00043 0.00403 0.00628
N2 -0.00024 -0.00071 0.00192
N3 -0.10375 -0.00646 -0.11290
N4 -0.12243 -0.01117 -0.17061
O1 0.00136 -0.00025 0.00439
O2 -0.00102 -0.00030 -0.00009
O3 -0.00111 -0.00196 0.00227
O4 -0.00392 0.00071 0.00374
O5 -0.00050 -0.00185 0.00176
O6 -0.00451 -0.00339 -0.00171
O7 -0.01264 -0.01100 -0.00314
O8 0.00863 0.01412 0.00266
O9 0.00457 -0.00554 -0.01979
O10 -0.00638 -0.00126 0.00282
O11 -0.00165 -0.00145 0.00114
O12 -0.00192 -0.00085 -0.00098
Mn1 0.00089 0.00130 -0.00330
Mn2 0.00050 0.00172 -0.00210
Mn3 0.00163 -0.00456 -0.00259
Mn4 0.00512 0.01094 0.00893
Y1 0.00063 -0.00264 -0.00467
Y2 -0.00061 0.00076 -0.00530
Y3 -0.00272 -0.00718 -0.00303
Y4 0.00035 0.00585 0.00147

C3 moved by 0.00373 0.01453 0.00002
C1 -0.00009 0.00119 0.00357
C2 0.00059 0.00021 0.00507
C3 -0.07970 -0.21263 -0.16820
C4 0.00161 0.01174 -0.00648
N1 0.00054 0.00209 -0.00094
N2 -0.00024 -0.00291 -0.00470
N3 0.04634 0.09858 0.11543
N4 0.03386 0.09473 0.05083
O1 0.00064 -0.00069 -0.00112
O2 0.00007 0.00088 -0.00578
O3 -0.00147 -0.00185 -0.00147
O4 -0.00121 -0.00005 0.00219
O5 0.00064 0.00028 -0.00691
O6 -0.00039 -0.00138 -0.01097
O7 -0.01525 -0.01431 0.00494
O8 0.00638 0.01755 0.01118
O9 0.00169 -0.00281 -0.00887
O10 -0.00059 -0.00349 -0.00109
O11 -0.00198 -0.00127 -0.00050
O12 -0.00205 0.00059 -0.00197
Mn1 0.00060 0.00253 0.00297
Mn2 0.00045 -0.00066 0.00099
Mn3 0.00572 0.00707 0.00891
Mn4 0.00438 0.00616 0.00036
Y1 0.00061 -0.00003 0.00495
Y2 -0.00043 -0.00135 0.00143
Y3 -0.00138 0.00237 0.00716
Y4 0.00064 -0.00254 -0.00104

C3 moved by -0.00373 -0.01453 -0.00002
C1 0.00006 -0.00093 -0.00247
C2 0.00052 0.00045 -0.00127
C3 0.07891 0.21217 0.16768
C4 -0.00657 -0.01309 0.00549
N1 0.00044 0.00338 0.00413
N2 -0.00016 -0.00100 -0.00012
N3 -0.03229 -0.08642 -0.06116
N4 -0.04475 -0.09843 -0.10143
O1 0.00117 -0.00021 0.00336
O2 -0.00083 -0.00031 -0.00099
O3 -0.00125 -0.00204 0.00142
O4 -0.00301 -0.00031 -0.00324
O5 0.00002 -0.00301 0.00413
O6 -0.00309 -0.00382 0.00048
O7 -0.00675 -0.01512 -0.00185
O8 0.01136 0.01698 0.00512
O9 0.00485 -0.00396 -0.01987
O10 -0.00366 0.00086 -0.00006
O11 -0.00180 -0.00275 0.00130
O12 -0.00197 -0.00333 -0.00338
Mn1 0.00104 -0.00014 -0.00208
Mn2 0.00047 0.00245 -0.00085
Mn3 0.00261 -0.00573 -0.00631
Mn4 0.00628 0.00438 0.02077
Y1 0.00066 -0.00353 -0.00220
Y2 -0.00061 0.00319 -0.00397
Y3 -0.00069 -0.00673 -0.00889
Y4 -0.00097 0.00701 0.00620

C3 moved by 0.00042 0.00310 0.01467
C1 -0.00083 0.01531 0.04031
C2 0.00198 -0.00007 0.03423
C3 -0.29748 -0.13744 -2.09265
C4 0.01632 -0.00130 -0.05947
N1 0.00095 -0.00657 -0.03163
N2 0.00002 -0.01090 -0.03292
N3 0.14236 0.07536 0.95031
N4 0.15468 0.05800 1.04259
O1 -0.00257 -0.00182 -0.02188
O2 0.00406 0.00425 -0.02672
O3 -0.00313 -0.00172 -0.01628
O4 -0.00237 -0.00111 -0.02563
O5 0.00080 0.00019 -0.02102
O6 0.00075 0.00428 -0.03203
O7 -0.02085 -0.02934 0.04218
O8 0.00267 0.03330 0.04643
O9 -0.01059 0.00381 0.02800
O10 -0.00170 -0.00051 -0.03149
O11 -0.00217 -0.00813 -0.00699
O12 -0.00033 -0.00428 -0.01525
Mn1 0.00022 0.00069 0.02648
Mn2 0.00038 -0.00397 0.01559
Mn3 0.01214 0.04251 0.02372
Mn4 0.01018 -0.03365 0.02282
Y1 0.00050 0.00360 0.04220
Y2 -0.00021 0.00169 0.02784
Y3 -0.00278 0.03885 0.04533
Y4 -0.00300 -0.04103 0.02591

C3 moved by -0.00042 -0.00310 -0.01467
C1 0.00081 -0.01509 -0.03930
C2 -0.00089 0.00071 -0.03044
C3 0.29615 0.13871 2.08886
C4 -0.02129 0.00007 0.05843
N1 0.00003 0.01202 0.03481
N2 -0.00042 0.00701 0.02824
N3 -0.14895 -0.06876 -1.00911
N4 -0.14470 -0.05854 -0.97636
O1 0.00438 0.00092 0.02411
O2 -0.00483 -0.00368 0.01996
O3 0.00043 -0.00214 0.01624
O4 -0.00186 0.00099 0.02494
O5 -0.00013 -0.00278 0.01827
O6 -0.00424 -0.00967 0.02147
O7 -0.00109 0.00029 -0.03920
O8 0.01503 0.00093 -0.03020
O9 0.01715 -0.01047 -0.05660
O10 -0.00249 -0.00220 0.03015
O11 -0.00161 0.00429 0.00764
O12 -0.00369 0.00152 0.01003
Mn1 0.00141 0.00176 -0.02563
Mn2 0.00053 0.00577 -0.01552
Mn3 -0.00367 -0.04059 -0.02137
Mn4 0.00047 0.04487 -0.00150
Y1 0.00077 -0.00717 -0.03934
Y2 -0.00083 0.00006 -0.03036
Y3 0.00083 -0.04384 -0.04716
Y4 0.00269 0.04503 -0.02111

C4 moved by 0.01500 0.00001 0.00002
C1 0.00015 -0.00277 -0.00646
C2 0.00021 0.00041 -0.00316
C3 0.00036 0.00371 0.01761
C4 -0.61392 -0.30243 0.14467
N1 0.00050 0.00365 0.00728
N2 -0.00033 -0.00065 0.00275
N3 0.00948 -0.01144 0.01509
N4 -0.00420 -0.00512 -0.03253
O1 0.00148 -0.00005 0.00468
O2 -0.00110 0.00023 0.00032
O3 -0.00095 -0.00195 0.00261
O4 -0.00240 0.00003 0.00567
O5 0.00011 0.00261 0.00261
O6 -0.00193 -0.00646 -0.00576
O7 0.27292 0.18230 -0.09503
O8 0.16964 0.11374 0.05391
O9 0.15305 -0.00385 -0.10459
O10 -0.00176 -0.00310 0.00024
O11 -0.00133 0.00598 0.00481
O12 0.00184 -0.00186 0.00298
Mn1 0.00076 0.00270 -0.00331
Mn2 0.00071 0.00162 -0.00555
Mn3 0.01126 0.01719 -0.00785
Mn4 -0.00071 0.00293 0.01651
Y1 0.00077 -0.00201 -0.00346
Y2 -0.00048 -0.00218 -0.00588
Y3 0.00338 0.01185 -0.02807
Y4 0.00247 -0.00505 0.01988

C4 moved by -0.01500 -0.00001 -0.00002
C1 -0.00017 0.00302 0.00754
C2 0.00090 0.00026 0.00694
C3 -0.00135 -0.00424 -0.01898
C4 0.59410 0.28219 -0.13994
N1 0.00048 0.00182 -0.00408
N2 -0.00007 -0.00326 -0.00754
N3 0.00291 0.02097 0.03121
N4 -0.00481 0.00392 -0.00917
O1 0.00034 -0.00086 -0.00242
O2 0.00034 0.00035 -0.00707
O3 -0.00177 -0.00194 -0.00265
O4 -0.00182 -0.00034 -0.00661
O5 0.00055 -0.00522 -0.00537
O6 -0.00154 0.00117 -0.00472
O7 -0.28196 -0.19048 0.08758
O8 -0.15001 -0.08148 -0.03838
O9 -0.14653 -0.00294 0.08122
O10 -0.00246 0.00036 -0.00146
O11 -0.00243 -0.00991 -0.00398
O12 -0.00589 -0.00084 -0.00826
Mn1 0.00087 -0.00031 0.00418
Mn2 0.00020 0.00017 0.00558
Mn3 -0.00291 -0.01574 0.01044
Mn4 0.01126 0.00771 0.00466
Y1 0.00049 -0.00155 0.00624
Y2 -0.00056 0.00401 0.00333
Y3 -0.00540 -0.01626 0.02610
Y4 -0.00278 0.00941 -0.01442

C4 moved by 0.00373 0.01453 0.00002
C1 -0.00011 0.00098 0.00320
C2 0.00035 0.00003 0.00487
C3 -0.00438 0.01422 0.00039
C4 -0.44501 -0.98013 -0.06248
N1 0.00056 0.00245 -0.00086
N2 -0.00037 -0.00332 -0.00449
N3 0.00928 -0.02346 0.02731
N4 -0.00320 -0.01462 -0.02180
O1 0.00070 -0.00061 -0.00076
O2 0.00010 0.00094 -0.00578
O3 -0.00134 -0.00158 -0.00130
O4 -0.00213 0.00152 0.00641
O5 0.00002 -0.00046 -0.00121
O6 -0.00240 -0.01246 -0.01419
O7 0.25752 0.37589 -0.12004
O8 0.14175 0.42379 0.18115
O9 0.03235 0.14305 -0.00490
O10 -0.00154 -0.00401 -0.00114
O11 -0.00041 0.01581 -0.00273
O12 -0.00109 0.00191 -0.00651
Mn1 0.00037 0.00478 0.00276
Mn2 0.00042 0.00068 0.00169
Mn3 0.01196 0.00575 -0.02914
Mn4 -0.00334 0.02259 0.04853
Y1 0.00059 -0.00168 0.00383
Y2 -0.00031 -0.00510 0.00480
Y3 0.00324 0.02039 -0.04522
Y4 0.00638 0.01264 0.03757

C4 moved by -0.00373 -0.01453 -0.00002
C1 0.00009 -0.00077 -0.00220
C2 0.00076 0.00064 -0.00115
C3 0.00334 -0.01466 -0.00175
C4 0.42089 0.98799 0.11214
N1 0.00041 0.00302 0.00414
N2 -0.00003 -0.00057 -0.00025
N3 0.00306 0.03319 0.01900
N4 -0.00575 0.01338 -0.01996
O1 0.00111 -0.00028 0.00304
O2 -0.00087 -0.00037 -0.00094
O3 -0.00138 -0.00231 0.00129
O4 -0.00211 -0.00181 -0.00731
O5 0.00062 -0.00210 -0.00155
O6 -0.00106 0.00714 0.00376
O7 -0.24576 -0.37278 0.10459
O8 -0.13967 -0.43060 -0.19547
O9 -0.02514 -0.14980 -0.02555
O10 -0.00269 0.00132 -0.00012
O11 -0.00343 -0.01978 0.00354
O12 -0.00290 -0.00473 0.00140
Mn1 0.00126 -0.00239 -0.00195
Mn2 0.00049 0.00111 -0.00171
Mn3 -0.00387 -0.00403 0.03211
Mn4 0.01427 -0.01187 -0.02768
Y1 0.00067 -0.00186 -0.00107
Y2 -0.00074 0.00695 -0.00738
Y3 -0.00513 -0.02510 0.04309
Y4 -0.00648 -0.00891 -0.03212

C4 moved by 0.00042 0.00310 0.01467
C1 -0.00053 0.00956 0.02433
C2 0.00126 -0.00036 0.02123
C3 -0.00880 -0.00134 -0.05897
C4 0.07487 -0.31380 -0.91990
N1 0.00072 -0.00050 -0.01822
N2 -0.00009 -0.00768 -0.02010
N3 0.01215 -0.00021 0.05568
N4 -0.00197 -0.00680 0.01510
O1 -0.00106 -0.00186 -0.01222
O2 0.00245 0.00135 -0.01789
O3 -0.00253 -0.00137 -0.00969
O4 -0.00209 0.00375 -0.00787
O5 0.00062 -0.00869 -0.01416
O6 -0.00208 -0.00821 -0.01657
O7 -0.05611 -0.03852 0.18902
O8 0.08701 0.27567 0.30488
O9 -0.09442 0.06500 0.39017
O10 -0.00244 -0.00325 -0.00442
O11 -0.00036 0.00443 -0.01838
O12 -0.00302 0.00553 -0.02517
Mn1 0.00045 0.00269 0.01440
Mn2 0.00002 -0.00214 0.01585
Mn3 -0.00302 -0.04527 -0.01063
Mn4 -0.00026 0.03265 0.04872
Y1 0.00020 -0.00044 0.01955
Y2 -0.00031 0.00073 0.02307
Y3 -0.00387 -0.01621 0.01045
Y4 0.00319 0.05530 0.02170

C4 moved by -0.00042 -0.00310 -0.01467
C1 0.00051 -0.00931 -0.02323
C2 -0.00015 0.00102 -0.01745
C3 0.00774 0.00079 0.05724
C4 -0.05125 0.33691 0.88204
N1 0.00026 0.00597 0.02139
N2 -0.00031 0.00377 0.01531
N3 0.00024 0.01005 -0.00934
N4 -0.00705 0.00541 -0.05654
O1 0.00288 0.00095 0.01445
O2 -0.00321 -0.00077 0.01114
O3 -0.00019 -0.00251 0.00966
O4 -0.00215 -0.00409 0.00684
O5 0.00002 0.00601 0.01139
O6 -0.00138 0.00299 0.00609
O7 0.03361 0.00813 -0.18382
O8 -0.07825 -0.26928 -0.30123
O9 0.08162 -0.06657 -0.37171
O10 -0.00179 0.00055 0.00326
O11 -0.00348 -0.00848 0.01927
O12 -0.00113 -0.00821 0.01979
Mn1 0.00118 -0.00031 -0.01351
Mn2 0.00088 0.00392 -0.01573
Mn3 0.01107 0.04633 0.01300
Mn4 0.01123 -0.02243 -0.02766
Y1 0.00106 -0.00312 -0.01678
Y2 -0.00074 0.00112 -0.02566
Y3 0.00188 0.01173 -0.01183
Y4 -0.00313 -0.05054 -0.01638

N1 moved by 0.01500 0.00001 0.00002
C1 0.09513 -0.00831 -0.02581
C2 0.00319 0.00183 0.00086
C3 -0.00045 -0.00021 -0.00018
C4 -0.00244 -0.00048 -0.00032
N1 -0.08021 0.00768 0.02803
N2 -0.04849 -0.00446 -0.00647
N3 0.00613 0.00483 0.02275
N4 -0.00456 -0.00061 -0.02123
O1 0.00054 -0.00039 0.00108
O2 -0.00129 0.00006 -0.00250
O3 0.00379 -0.00717 0.00443
O4 -0.00293 -0.00009 -0.00049
O5 -0.00202 -0.00041 -0.00157
O6 -0.00147 -0.00311 -0.00587
O7 -0.01096 -0.01460 0.00139
O8 0.00886 0.01707 0.00798
O9 0.00351 -0.00342 -0.01456
O10 -0.00188 -0.00229 -0.00098
O11 -0.00192 -0.00197 0.00042
O12 0.00264 -0.00253 -0.00260
Mn1 0.00339 0.00171 0.00088
Mn2 0.00196 0.00597 -0.00293
Mn3 0.00416 0.00099 0.00139
Mn4 0.00532 0.00547 0.01092
Y1 0.02173 0.00408 0.00455
Y2 -0.00053 0.00082 -0.00198
Y3 -0.00107 -0.00252 -0.00028
Y4 -0.00014 0.00207 0.00306

N1 moved by -0.01500 -0.00001 -0.00002
C1 -0.09436 0.00414 0.01635
C2 -0.00198 -0.00108 0.00260
C3 -0.00056 -0.00028 -0.00102
C4 -0.00247 -0.00063 -0.00071
N1 0.08065 0.00443 -0.01372
N2 0.04816 0.00046 0.00134
N3 0.00619 0.00480 0.02341
N4 -0.00448 -0.00058 -0.02065
O1 0.00126 -0.00047 0.00135
O2 0.00044 0.00030 -0.00404
O3 -0.00658 0.00299 -0.00415
O4 -0.00130 -0.00010 -0.00066
O5 0.00268 -0.00250 -0.00145
O6 -0.00200 -0.00226 -0.00474
O7 -0.01102 -0.01467 0.00166
O8 0.00888 0.01721 0.00828
O9 0.00303 -0.00330 -0.01419
O10 -0.00235 -0.00038 -0.00035
O11 -0.00186 -0.00194 0.00027
O12 -0.00666 -0.00007 -0.00290
Mn1 -0.00176 0.00083 0.00019
Mn2 -0.00117 -0.00474 0.00356
Mn3 0.00405 0.00049 0.00122
Mn4 0.00537 0.00531 0.01047
Y1 -0.02059 -0.00886 -0.00252
Y2 -0.00053 0.00096 -0.00060
Y3 -0.00096 -0.00220 -0.00123
Y4 -0.00012 0.00216 0.00219

N1 moved by 0.00373 0.01453 0.00002
C1 0.01556 0.20569 0.29857
C2 -0.00478 -0.00619 0.02029
C3 -0.00176 -0.00055 -0.00969
C4 -0.00155 -0.00106 -0.00364
N1 -0.01574 -0.28249 -0.30199
N2 -0.01426 -0.01750 0.05423
N3 0.00686 0.00553 0.03061
N4 -0.00368 -0.00019 -0.01396
O1 -0.00317 0.01449 -0.00972
O2 0.00449 0.00864 -0.01626
O3 0.00144 0.00824 -0.01325
O4 -0.00262 -0.00441 0.00769
O5 -0.00089 0.01359 0.00157
O6 -0.00192 0.00034 -0.00148
O7 -0.01140 -0.01513 0.00363
O8 0.00886 0.01797 0.01031
O9 0.00262 -0.00270 -0.01179
O10 -0.00033 0.00090 0.02509
O11 -0.00200 -0.00338 0.00032
O12 -0.00063 -0.00538 -0.00973
Mn1 0.00134 -0.00829 -0.00748
Mn2 0.00607 0.05135 -0.04504
Mn3 0.00276 0.00625 -0.00311
Mn4 0.00546 0.00523 0.00724
Y1 0.01036 0.01155 -0.00619
Y2 0.00007 0.00481 0.00554
Y3 -0.00104 -0.00241 -0.00931
Y4 -0.00016 -0.00488 -0.00250

N1 moved by -0.00373 -0.01453 -0.00002
C1 -0.01762 -0.20985 -0.29172
C2 0.00589 0.00675 -0.01684
C3 0.00073 0.00006 0.00838
C4 -0.00335 -0.00006 0.00255
N1 0.02001 0.29297 0.30264
N2 0.01362 0.01290 -0.05845
N3 0.00548 0.00412 0.01564
N4 -0.00535 -0.00100 -0.02784
O1 0.00508 -0.01564 0.01221
O2 -0.00530 -0.00822 0.00967
O3 -0.00421 -0.01221 0.01340
O4 -0.00162 0.00419 -0.00875
O5 0.00155 -0.01624 -0.00451
O6 -0.00155 -0.00569 -0.00909
O7 -0.01060 -0.01416 -0.00055
O8 0.00888 0.01633 0.00598
O9 0.00391 -0.00402 -0.01691
O10 -0.00392 -0.00362 -0.02647
O11 -0.00178 -0.00053 0.00039
O12 -0.00339 0.00268 0.00432
Mn1 0.00029 0.01074 0.00852
Mn2 -0.00514 -0.04778 0.04234
Mn3 0.00545 -0.00476 0.00567
Mn4 0.00523 0.00555 0.01410
Y1 -0.01009 -0.01628 0.00801
Y2 -0.00112 -0.00298 -0.00810
Y3 -0.00099 -0.00232 0.00769
Y4 -0.00009 0.00912 0.00769

N1 moved by 0.00042 0.00310 0.01467
C1 -0.02174 0.36165 0.91906
C2 0.00385 -0.00071 0.05037
C3 -0.00539 -0.00167 -0.03577
C4 0.00338 -0.00464 -0.02056
N1 0.02240 -0.39084 -1.12178
N2 -0.00500 0.05685 0.12712
N3 0.00867 0.00670 0.05144
N4 -0.00118 0.00100 0.00410
O1 -0.00449 0.00205 -0.03107
O2 0.00424 0.01883 -0.02451
O3 -0.00156 -0.00685 -0.01893
O4 -0.00201 -0.00868 0.02340
O5 -0.00008 0.00325 0.00579
O6 -0.00232 0.00299 0.01288
O7 -0.01406 -0.01797 0.01290
O8 0.00851 0.02256 0.01997
O9 -0.00078 -0.00270 0.00348
O10 -0.00142 0.01490 0.03265
O11 -0.00225 -0.00390 0.00780
O12 -0.00250 -0.00638 0.02099
Mn1 0.00072 -0.01476 -0.02721
Mn2 -0.00294 -0.03651 0.03601
Mn3 0.00439 -0.00142 -0.01672
Mn4 0.00602 0.00559 -0.00612
Y1 0.00609 -0.00578 0.02691
Y2 0.00044 0.00568 -0.00307
Y3 -0.00080 -0.00288 -0.03210
Y4 -0.00019 0.00364 -0.01707

N1 moved by -0.00042 -0.00310 -0.01467
C1 0.01813 -0.32003 -0.82581
C2 -0.00286 0.00112 -0.04571
C3 0.00426 0.00115 0.03370
C4 -0.00815 0.00343 0.01903
N1 -0.01750 0.35192 1.03097
N2 0.00437 -0.05856 -0.12793
N3 0.00371 0.00298 -0.00462
N4 -0.00778 -0.00216 -0.04532
O1 0.00621 -0.00289 0.03280
O2 -0.00486 -0.01785 0.01728
O3 -0.00108 0.00320 0.01841
O4 -0.00223 0.00827 -0.02394
O5 0.00076 -0.00614 -0.00851
O6 -0.00115 -0.00820 -0.02303
O7 -0.00800 -0.01138 -0.00957
O8 0.00921 0.01185 -0.00342
O9 0.00722 -0.00400 -0.03177
O10 -0.00279 -0.01769 -0.03409
O11 -0.00153 -0.00008 -0.00696
O12 -0.00158 0.00380 -0.02605
Mn1 0.00091 0.01685 0.02760
Mn2 0.00404 0.04051 -0.03705
Mn3 0.00385 0.00280 0.01887
Mn4 0.00469 0.00518 0.02710
Y1 -0.00513 0.00080 -0.02416
Y2 -0.00146 -0.00374 0.00060
Y3 -0.00122 -0.00183 0.02981
Y4 -0.00006 0.00069 0.02175

N2 moved by 0.01500 0.00001 0.00002
C1 0.09803 -0.00544 -0.01353
C2 0.00243 0.00173 0.00091
C3 -0.00050 -0.00030 -0.00066
C4 -0.00254 -0.00073 -0.00054
N1 -0.04788 0.00084 -0.00101
N2 -0.13353 0.00304 0.01079
N3 0.00617 0.00458 0.02308
N4 -0.00452 -0.00058 -0.02091
O1 0.00086 -0.00076 0.00130
O2 0.00400 -0.00313 -0.00254
O3 -0.00106 -0.00311 -0.00090
O4 0.00434 0.00177 -0.00471
O5 0.00051 -0.00138 -0.00144
O6 -0.00339 -0.00150 -0.00326
O7 -0.01095 -0.01455 0.00147
O8 0.00890 0.01728 0.00826
O9 0.00325 -0.00331 -0.01433
O10 -0.00182 -0.00126 -0.00053
O11 -0.00169 -0.00148 0.00022
O12 -0.00270 -0.00116 -0.00272
Mn1 0.07313 0.00471 0.00721
Mn2 -0.00035 0.00072 -0.00006
Mn3 0.00409 0.00075 0.00131
Mn4 0.00554 0.00515 0.01033
Y1 0.00198 -0.00174 0.00119
Y2 -0.00141 -0.00043 -0.00061
Y3 -0.00083 -0.00177 -0.00091
Y4 -0.00011 0.00208 0.00256

N2 moved by -0.01500 -0.00001 -0.00002
C1 -0.09895 0.01111 0.02775
C2 -0.00132 -0.00114 0.00331
C3 -0.00058 -0.00020 -0.00106
C4 -0.00229 -0.00044 -0.00079
N1 0.04878 0.00471 0.00461
N2 0.13391 -0.01451 -0.03314
N3 0.00619 0.00509 0.02351
N4 -0.00447 -0.00060 -0.02060
O1 0.00089 -0.00008 0.00066
O2 -0.00470 0.00407 -0.00439
O3 -0.00166 -0.00085 0.00064
O4 -0.00853 -0.00218 0.00413
O5 0.00015 -0.00131 -0.00135
O6 -0.00009 -0.00379 -0.00711
O7 -0.01109 -0.01479 0.00176
O8 0.00882 0.01709 0.00818
O9 0.00323 -0.00340 -0.01414
O10 -0.00240 -0.00140 -0.00056
O11 -0.00209 -0.00247 0.00057
O12 -0.00134 -0.00154 -0.00241
Mn1 -0.07133 -0.00030 -0.00245
Mn2 0.00127 0.00119 0.00010
Mn3 0.00413 0.00069 0.00104
Mn4 0.00517 0.00563 0.01081
Y1 -0.00074 -0.00214 0.00158
Y2 0.00037 0.00233 -0.00196
Y3 -0.00119 -0.00296 -0.00109
Y4 -0.00015 0.00221 0.00237

N2 moved by 0.00373 0.01453 0.00002
C1 0.01698 0.22243 0.33987
C2 -0.00722 -0.01298 0.02204
C3 -0.00173 -0.00090 -0.00948
C4 -0.00117 -0.00231 -0.00596
N1 -0.01383 -0.01190 0.06114
N2 -0.02614 -0.23145 -0.41528
N3 0.00680 0.00412 0.02998
N4 -0.00369 -0.00005 -0.01473
O1 0.00182 0.00327 -0.00763
O2 0.00290 0.02269 -0.01142
O3 0.00243 0.00690 -0.00474
O4 0.00132 -0.00326 -0.00432
O5 0.00041 -0.00176 0.00033
O6 -0.00169 0.00054 0.00741
O7 -0.01165 -0.01516 0.00426
O8 0.00891 0.01906 0.01165
O9 0.00221 -0.00313 -0.00946
O10 -0.00190 0.00067 0.00234
O11 -0.00190 0.00051 0.00210
O12 -0.00261 -0.00208 0.00438
Mn1 0.02063 0.01619 0.00871
Mn2 0.00067 0.00766 -0.00395
Mn3 0.00443 -0.00069 -0.00343
Mn4 0.00547 0.00463 0.00510
Y1 0.00037 -0.01471 0.00076
Y2 -0.00097 -0.01215 -0.00145
Y3 -0.00075 0.00017 -0.00585
Y4 -0.00012 0.00367 -0.00242

N2 moved by -0.00373 -0.01453 -0.00002
C1 -0.01467 -0.21702 -0.34552
C2 0.00836 0.01363 -0.01801
C3 0.00067 0.00040 0.00789
C4 -0.00367 0.00116 0.00471
N1 0.01508 0.01825 -0.05834
N2 0.02198 0.22168 0.41726
N3 0.00555 0.00555 0.01650
N4 -0.00531 -0.00113 -0.02687
O1 -0.00006 -0.00411 0.00968
O2 -0.00363 -0.02190 0.00464
O3 -0.00516 -0.01088 0.00453
O4 -0.00562 0.00305 0.00354
O5 0.00025 -0.00092 -0.00316
O6 -0.00180 -0.00587 -0.01783
O7 -0.01037 -0.01416 -0.00108
O8 0.00882 0.01528 0.00473
O9 0.00428 -0.00359 -0.01908
O10 -0.00231 -0.00337 -0.00348
O11 -0.00188 -0.00447 -0.00130
O12 -0.00143 -0.00062 -0.00959
Mn1 -0.01780 -0.01422 -0.00746
Mn2 0.00025 -0.00579 0.00404
Mn3 0.00379 0.00215 0.00585
Mn4 0.00523 0.00616 0.01612
Y1 0.00087 0.01097 0.00205
Y2 -0.00004 0.01410 -0.00124
Y3 -0.00127 -0.00492 0.00395
Y4 -0.00013 0.00061 0.00743

N2 moved by 0.00042 0.00310 0.01467
C1 -0.01891 0.37924 0.97471
C2 -0.00253 -0.00698 0.04758
C3 -0.00495 -0.00156 -0.03254
C4 0.00285 -0.00432 -0.01871
N1 -0.00525 0.05632 0.12805
N2 0.01868 -0.45187 -1.14463
N3 0.00845 0.00652 0.04877
N4 -0.00150 0.00073 0.00180
O1 -0.00352 0.00365 -0.02476
O2 0.00585 0.02213 -0.02894
O3 0.00029 0.00093 -0.02080
O4 -0.00362 -0.01294 0.02737
O5 0.00044 -0.00126 0.00724
O6 -0.00069 0.00747 0.01666
O7 -0.01374 -0.01769 0.01176
O8 0.00860 0.02222 0.01891
O9 -0.00050 -0.00269 0.00192
O10 -0.00119 0.00298 0.01513
O11 -0.00218 -0.00413 0.00463
O12 -0.00315 -0.00328 0.01564
Mn1 0.00626 0.01079 0.02997
Mn2 0.00127 0.01833 -0.01361
Mn3 0.00448 -0.00224 -0.01488
Mn4 0.00579 0.00500 -0.00407
Y1 -0.00090 -0.03535 -0.00760
Y2 0.00056 0.00522 0.00663
Y3 -0.00076 -0.00205 -0.02946
Y4 -0.00014 0.00482 -0.01678

N2 moved by -0.00042 -0.00310 -0.01467
C1 0.02284 -0.42570 -1.07965
C2 0.00356 0.00770 -0.04445
C3 0.00398 0.00108 0.03157
C4 -0.00780 0.00323 0.01781
N1 0.00647 -0.05279 -0.12838
N2 -0.02370 0.49576 1.24812
N3 0.00385 0.00311 -0.00283
N4 -0.00756 -0.00194 -0.04380
O1 0.00544 -0.00464 0.02744
O2 -0.00671 -0.02183 0.02245
O3 -0.00297 -0.00470 0.02111
O4 -0.00067 0.01276 -0.02853
O5 0.00022 -0.00149 -0.01022
O6 -0.00275 -0.01281 -0.02720
O7 -0.00822 -0.01156 -0.00878
O8 0.00914 0.01202 -0.00274
O9 0.00706 -0.00403 -0.03077
O10 -0.00305 -0.00576 -0.01665
O11 -0.00159 0.00021 -0.00399
O12 -0.00087 0.00064 -0.02122
Mn1 -0.00415 -0.00750 -0.02815
Mn2 -0.00037 -0.01692 0.01400
Mn3 0.00374 0.00373 0.01762
Mn4 0.00490 0.00578 0.02559
Y1 0.00219 0.03242 0.01052
Y2 -0.00162 -0.00351 -0.00917
Y3 -0.00126 -0.00267 0.02813
Y4 -0.00012 -0.00057 0.02215

N3 moved by 0.01500 0.00001 0.00002
C1 0.00004 -0.00090 -0.00220
C2 0.00045 0.00034 -0.00036
C3 0.10941 0.01124 0.13908
C4 0.00092 0.00180 0.00476
N1 0.00046 0.00342 0.00389
N2 -0.00021 -0.00133 -0.00028
N3 -0.12177 0.00642 -0.13681
N4 -0.04427 -0.00240 0.00040
O1 0.00114 -0.00037 0.00276
O2 -0.00060 0.00003 -0.00182
O3 -0.00122 -0.00192 0.00113
O4 0.00669 0.00037 0.00251
O5 0.00001 -0.00190 0.00009
O6 0.00460 -0.00382 -0.00321
O7 -0.00556 -0.01752 0.00082
O8 0.01002 0.01109 0.00423
O9 0.00360 -0.00423 -0.01799
O10 -0.00364 -0.00119 0.00156
O11 -0.00251 -0.00161 0.00078
O12 -0.00203 -0.00107 -0.00214
Mn1 0.00075 0.00147 -0.00142
Mn2 0.00047 0.00130 -0.00087
Mn3 0.00334 -0.00177 0.00167
Mn4 0.00639 0.00468 0.01149
Y1 0.00063 -0.00223 -0.00175
Y2 -0.00037 0.00067 -0.00316
Y3 0.03165 -0.00603 -0.00629
Y4 0.00156 0.00548 0.00307

N3 moved by -0.01500 -0.00001 -0.00002
C1 -0.00008 0.00127 0.00360
C2 0.00068 0.00031 0.00441
C3 -0.11484 -0.01230 -0.14878
C4 -0.00560 -0.00292 -0.00630
N1 0.00052 0.00197 -0.00095
N2 -0.00018 -0.00264 -0.00476
N3 0.13896 0.00612 0.19389
N4 0.03466 0.00121 -0.04257
O1 0.00064 -0.00055 -0.00070
O2 -0.00013 0.00057 -0.00513
O3 -0.00152 -0.00197 -0.00130
O4 -0.01091 -0.00070 -0.00375
O5 0.00064 -0.00074 -0.00306
O6 -0.00805 -0.00133 -0.00744
O7 -0.01657 -0.01213 0.00267
O8 0.00768 0.02335 0.01230
O9 0.00281 -0.00246 -0.01035
O10 -0.00060 -0.00153 -0.00301
O11 -0.00126 -0.00259 -0.00010
O12 -0.00199 -0.00165 -0.00324
Mn1 0.00087 0.00089 0.00249
Mn2 0.00044 0.00043 0.00109
Mn3 0.00494 0.00352 0.00086
Mn4 0.00435 0.00557 0.00988
Y1 0.00063 -0.00127 0.00486
Y2 -0.00066 0.00123 0.00087
Y3 -0.03366 -0.00011 0.00239
Y4 -0.00181 -0.00153 0.00209

N3 moved by 0.00373 0.01453 0.00002
C1 -0.00001 -0.00139 -0.00253
C2 -0.00015 -0.00013 0.00069
C3 0.03749 0.09105 0.08298
C4 -0.01728 -0.02432 0.00114
N1 0.00049 0.00360 0.00384
N2 -0.00045 -0.00246 -0.00006
N3 -0.02439 -0.15193 -0.06076
N4 -0.01530 -0.04088 -0.00611
O1 0.00122 -0.00026 0.00230
O2 -0.00037 0.00097 -0.00307
O3 -0.00091 -0.00138 0.00093
O4 0.00057 0.00159 0.01905
O5 0.00023 -0.00212 0.00132
O6 0.00110 -0.00596 -0.01874
O7 -0.00570 0.01025 -0.01292
O8 0.00843 0.03844 0.01853
O9 0.00657 -0.00097 -0.01583
O10 -0.00275 -0.00029 0.00063
O11 -0.00229 0.00792 0.00035
O12 -0.00200 -0.00208 -0.00271
Mn1 0.00011 0.00700 -0.00017
Mn2 0.00047 0.00176 -0.00077
Mn3 0.00451 -0.00136 0.00015
Mn4 0.00458 0.05749 -0.01492
Y1 0.00064 -0.00281 -0.00126
Y2 -0.00035 -0.00892 -0.00238
Y3 0.00544 0.02075 0.00735
Y4 0.00008 0.00644 0.00295

N3 moved by -0.00373 -0.01453 -0.00002
C1 -0.00002 0.00172 0.00383
C2 0.00127 0.00078 0.00328
C3 -0.04068 -0.09410 -0.09510
C4 0.01249 0.02308 -0.00269
N1 0.00049 0.00182 -0.00081
N2 0.00005 -0.00150 -0.00490
N3 0.04021 0.16106 0.12102
N4 0.00619 0.03945 -0.03580
O1 0.00058 -0.00065 -0.00018
O2 -0.00037 -0.00038 -0.00382
O3 -0.00183 -0.00250 -0.00106
O4 -0.00487 -0.00190 -0.02021
O5 0.00043 -0.00053 -0.00424
O6 -0.00454 0.00067 0.00810
O7 -0.01636 -0.03985 0.01636
O8 0.00919 -0.00382 -0.00194
O9 -0.00014 -0.00571 -0.01249
O10 -0.00148 -0.00242 -0.00202
O11 -0.00150 -0.01190 0.00032
O12 -0.00203 -0.00064 -0.00263
Mn1 0.00152 -0.00460 0.00119
Mn2 0.00045 -0.00001 0.00095
Mn3 0.00377 0.00307 0.00235
Mn4 0.00572 -0.04322 0.03383
Y1 0.00062 -0.00071 0.00428
Y2 -0.00069 0.01077 0.00003
Y3 -0.00818 -0.02552 -0.00980
Y4 -0.00033 -0.00245 0.00213

N3 moved by 0.00042 0.00310 0.01467
C1 0.00063 -0.01244 -0.03200
C2 -0.00087 0.00035 -0.02371
C3 0.14951 0.07375 1.03119
C4 -0.01376 0.00051 0.03155
N1 0.00013 0.01056 0.02862
N2 -0.00050 0.00481 0.02261
N3 -0.16770 -0.07824 -1.21167
N4 0.02296 -0.00061 0.11877
O1 0.00374 0.00063 0.01948
O2 -0.00378 -0.00286 0.01476
O3 0.00019 -0.00180 0.01299
O4 -0.00137 0.00885 0.03801
O5 0.00030 -0.00415 0.01432
O6 -0.00299 -0.01340 0.01483
O7 -0.00549 -0.00543 -0.02294
O8 0.01044 0.01086 -0.01336
O9 0.01096 -0.00681 -0.03816
O10 -0.00133 -0.00101 0.02488
O11 -0.00171 0.00841 0.00171
O12 -0.00326 0.00093 0.00696
Mn1 0.00093 0.00427 -0.02066
Mn2 0.00054 0.00490 -0.01235
Mn3 -0.00219 -0.02688 -0.00727
Mn4 0.00432 -0.00413 0.03519
Y1 0.00075 -0.00619 -0.03232
Y2 -0.00074 -0.00358 -0.02221
Y3 -0.00022 0.00677 0.03009
Y4 0.00046 0.03196 -0.00938

N3 moved by -0.00042 -0.00310 -0.01467
C1 -0.00065 0.01252 0.03266
C2 0.00196 0.00031 0.02716
C3 -0.13248 -0.07124 -0.92833
C4 0.00859 -0.00161 -0.03185
N1 0.00084 -0.00499 -0.02510
N2 0.00010 -0.00861 -0.02703
N3 0.16116 0.08629 1.15164
N4 -0.03090 -0.00074 -0.15635
O1 -0.00189 -0.00152 -0.01700
O2 0.00296 0.00339 -0.02127
O3 -0.00288 -0.00209 -0.01286
O4 -0.00288 -0.00916 -0.03917
O5 0.00035 0.00141 -0.01691
O6 -0.00050 0.00816 -0.02512
O7 -0.01643 -0.02341 0.02553
O8 0.00739 0.02314 0.02923
O9 -0.00427 0.00003 0.00894
O10 -0.00288 -0.00168 -0.02572
O11 -0.00207 -0.01238 -0.00086
O12 -0.00078 -0.00359 -0.01215
Mn1 0.00071 -0.00188 0.02124
Mn2 0.00037 -0.00307 0.01232
Mn3 0.01027 0.02778 0.00968
Mn4 0.00630 0.01532 -0.01389
Y1 0.00051 0.00259 0.03466
Y2 -0.00030 0.00542 0.01935
Y3 -0.00191 -0.01323 -0.03317
Y4 -0.00072 -0.02713 0.01436

N4 moved by 0.01500 0.00001 0.00002
C1 0.00005 -0.00140 -0.00343
C2 0.00046 0.00036 -0.00110
C3 0.11735 0.01069 0.15169
C4 -0.00218 0.00067 0.00190
N1 0.00044 0.00364 0.00492
N2 -0.00023 -0.00108 0.00064
N3 -0.03299 0.00387 0.05252
N4 -0.10657 -0.02940 -0.20625
O1 0.00130 -0.00032 0.00321
O2 -0.00081 -0.00012 -0.00122
O3 -0.00121 -0.00197 0.00151
O4 -0.00286 0.00063 0.00268
O5 0.00330 -0.00155 -0.00010
O6 -0.00259 -0.00344 -0.00269
O7 -0.00981 -0.01713 -0.00354
O8 0.01009 0.01595 0.00429
O9 0.00409 -0.00233 -0.01645
O10 0.00910 -0.00248 0.00372
O11 -0.00180 -0.00153 0.00050
O12 -0.00315 -0.00027 -0.00083
Mn1 0.00085 0.00132 -0.00220
Mn2 0.00038 0.00092 -0.00180
Mn3 0.01189 0.01917 0.00842
Mn4 0.00440 0.00969 0.01145
Y1 0.00077 -0.00191 -0.00253
Y2 -0.00057 0.00077 -0.00379
Y3 0.00007 -0.00700 -0.00259
Y4 0.00018 0.00427 0.00101

N4 moved by -0.01500 -0.00001 -0.00002
C1 -0.00007 0.00156 0.00426
C2 0.00064 0.00030 0.00469
C3 -0.11398 -0.01097 -0.14466
C4 -0.00276 -0.00179 -0.00283
N1 0.00053 0.00189 -0.00151
N2 -0.00017 -0.00277 -0.00525
N3 0.04595 0.00590 -0.00555
N4 0.09225 0.02774 0.15468
O1 0.00053 -0.00058 -0.00083
O2 0.00002 0.00067 -0.00540
O3 -0.00150 -0.00192 -0.00145
O4 -0.00137 -0.00089 -0.00343
O5 -0.00265 -0.00111 -0.00261
O6 -0.00089 -0.00192 -0.00761
O7 -0.01218 -0.01218 0.00641
O8 0.00767 0.01834 0.01181
O9 0.00248 -0.00434 -0.01239
O10 -0.01337 -0.00019 -0.00448
O11 -0.00198 -0.00236 0.00026
O12 -0.00087 -0.00252 -0.00442
Mn1 0.00078 0.00109 0.00290
Mn2 0.00053 0.00089 0.00182
Mn3 -0.00341 -0.01704 -0.00556
Mn4 0.00627 0.00131 0.00982
Y1 0.00049 -0.00167 0.00505
Y2 -0.00047 0.00106 0.00110
Y3 -0.00210 0.00201 0.00064
Y4 -0.00041 -0.00050 0.00449

N4 moved by 0.00373 0.01453 0.00002
C1 0.00004 -0.00084 -0.00208
C2 0.00079 0.00052 0.00069
C3 0.03951 0.09765 0.08096
C4 -0.00680 -0.01315 -0.00301
N1 0.00046 0.00338 0.00398
N2 -0.00020 -0.00118 -0.00036
N3 -0.00530 -0.03502 0.03918
N4 -0.05896 -0.11947 -0.13343
O1 0.00112 -0.00090 0.00175
O2 -0.00068 0.00008 -0.00225
O3 -0.00146 -0.00226 0.00076
O4 -0.00247 0.00001 -0.00058
O5 0.00129 0.00050 -0.01442
O6 -0.00217 -0.00324 -0.00230
O7 -0.00874 -0.00750 0.00451
O8 0.01244 0.02465 0.00507
O9 0.00397 0.01472 -0.01543
O10 0.00262 -0.01230 0.01017
O11 -0.00182 -0.00213 0.00069
O12 -0.00356 0.00984 0.00371
Mn1 0.00091 0.00056 -0.00124
Mn2 0.00042 -0.00350 -0.00179
Mn3 0.02409 0.03096 0.00847
Mn4 0.00491 0.00829 0.01248
Y1 0.00056 0.00249 -0.00142
Y2 -0.00056 0.00191 -0.00266
Y3 -0.00055 -0.00468 -0.00279
Y4 0.00010 0.01063 0.01132

N4 moved by -0.00373 -0.01453 -0.00002
C1 -0.00006 0.00102 0.00299
C2 0.00032 0.00014 0.00296
C3 -0.03840 -0.09573 -0.07032
C4 0.00182 0.01198 0.00213
N1 0.00051 0.00211 -0.00063
N2 -0.00020 -0.00269 -0.00430
N3 0.01774 0.04491 0.00742
N4 0.04601 0.11384 0.07762
O1 0.00071 0.00000 0.00060
O2 -0.00010 0.00047 -0.00442
O3 -0.00126 -0.00163 -0.00073
O4 -0.00176 -0.00026 -0.00023
O5 -0.00067 -0.00316 0.01179
O6 -0.00132 -0.00210 -0.00803
O7 -0.01320 -0.02176 -0.00163
O8 0.00534 0.00966 0.01099
O9 0.00265 -0.02170 -0.01334
O10 -0.00682 0.00959 -0.01133
O11 -0.00196 -0.00176 0.00005
O12 -0.00046 -0.01253 -0.00888
Mn1 0.00072 0.00185 0.00199
Mn2 0.00050 0.00532 0.00180
Mn3 -0.01397 -0.02682 -0.00447
Mn4 0.00577 0.00269 0.00884
Y1 0.00070 -0.00608 0.00403
Y2 -0.00048 -0.00009 0.00003
Y3 -0.00148 -0.00028 0.00091
Y4 -0.00067 -0.00697 -0.00587

N4 moved by 0.00042 0.00310 0.01467
C1 0.00056 -0.01051 -0.02757
C2 -0.00047 0.00054 -0.02113
C3 0.13823 0.05835 0.95517
C4 -0.01474 -0.00134 0.03427
N1 0.00017 0.00983 0.02502
N2 -0.00038 0.00428 0.01928
N3 0.02510 0.00591 0.15872
N4 -0.17956 -0.08464 -1.14403
O1 0.00342 0.00024 0.01754
O2 -0.00354 -0.00251 0.01319
O3 -0.00010 -0.00204 0.01159
O4 -0.00166 0.00247 0.01893
O5 0.00049 -0.00797 0.01466
O6 -0.00281 -0.00752 0.01248
O7 -0.00576 -0.00440 -0.01746
O8 0.01235 0.00977 -0.01313
O9 0.01132 -0.00382 -0.04169
O10 -0.00084 -0.00066 0.03447
O11 -0.00180 0.00149 0.00572
O12 -0.00273 0.00272 0.00500
Mn1 0.00116 0.00185 -0.01819
Mn2 0.00050 0.00405 -0.00984
Mn3 0.01886 0.00986 0.01566
Mn4 0.00319 0.02822 0.00853
Y1 0.00065 -0.00502 -0.02785
Y2 -0.00075 -0.00011 -0.02171
Y3 -0.00140 -0.02686 -0.02225
Y4 0.00049 0.01782 0.01460

N4 moved by -0.00042 -0.00310 -0.01467
C1 -0.00060 0.01094 0.02913
C2 0.00159 0.00011 0.02531
C3 -0.15770 -0.06008 -1.06351
C4 0.01004 0.00017 -0.03595
N1 0.00081 -0.00450 -0.02225
N2 -0.00002 -0.00829 -0.02441
N3 -0.01366 0.00406 -0.11647
N4 0.18901 0.08330 1.21212
O1 -0.00165 -0.00116 -0.01559
O2 0.00283 0.00313 -0.02023
O3 -0.00264 -0.00184 -0.01184
O4 -0.00258 -0.00281 -0.02027
O5 0.00019 0.00525 -0.01751
O6 -0.00064 0.00233 -0.02325
O7 -0.01633 -0.02497 0.02099
O8 0.00533 0.02465 0.02987
O9 -0.00495 -0.00276 0.01350
O10 -0.00344 -0.00200 -0.03573
O11 -0.00198 -0.00553 -0.00504
O12 -0.00128 -0.00544 -0.01038
Mn1 0.00047 0.00052 0.01938
Mn2 0.00041 -0.00232 0.01013
Mn3 -0.00976 -0.00682 -0.01294
Mn4 0.00755 -0.01797 0.01275
Y1 0.00061 0.00154 0.03123
Y2 -0.00029 0.00198 0.01952
Y3 -0.00060 0.02267 0.02085
Y4 -0.00074 -0.01414 -0.00944

O1 moved by 0.01500 0.00001 0.00002
C1 0.00011 0.00104 0.00850
C2 0.18754 0.04705 0.16744
C3 -0.00097 -0.00039 -0.00418
C4 -0.00187 -0.00092 -0.00251
N1 0.00014 -0.00144 -0.00291
N2 -0.00022 -0.00094 -0.00714
N3 0.00641 0.00509 0.02596
N4 -0.00413 -0.00048 -0.01833
O1 -0.21546 -0.12329 -0.22094
O2 -0.02936 0.00265 -0.01915
O3 0.05298 0.06234 0.08026
O4 -0.00200 0.00160 0.00103
O5 0.00396 -0.00179 -0.00033
O6 -0.00183 -0.00390 -0.00470
O7 -0.01130 -0.01490 0.00273
O8 0.00883 0.01759 0.00935
O9 0.00288 -0.00320 -0.01269
O10 0.00141 -0.00440 0.00332
O11 -0.00216 -0.00205 0.00245
O12 -0.00188 -0.00077 -0.00239
Mn1 0.00079 -0.00048 0.00134
Mn2 -0.00070 -0.00114 -0.00056
Mn3 0.00389 0.00104 -0.00021
Mn4 0.00538 0.00612 0.00909
Y1 -0.00032 0.01254 -0.00165
Y2 -0.00129 0.00499 -0.00911
Y3 -0.00097 -0.00343 -0.00354
Y4 0.00012 0.00147 -0.00116

O1 moved by -0.01500 -0.00001 -0.00002
C1 -0.00013 -0.00086 -0.00763
C2 -0.18797 -0.04440 -0.15846
C3 -0.00006 -0.00009 0.00289
C4 -0.00303 -0.00020 0.00143
N1 0.00084 0.00689 0.00631
N2 -0.00019 -0.00289 0.00249
N3 0.00592 0.00456 0.02029
N4 -0.00490 -0.00071 -0.02348
O1 0.21888 0.11793 0.21779
O2 0.02854 -0.00217 0.01107
O3 -0.05609 -0.06440 -0.07813
O4 -0.00223 -0.00193 -0.00200
O5 -0.00337 -0.00092 -0.00270
O6 -0.00164 -0.00136 -0.00585
O7 -0.01070 -0.01440 0.00035
O8 0.00891 0.01671 0.00693
O9 0.00365 -0.00353 -0.01601
O10 -0.00568 0.00170 -0.00464
O11 -0.00161 -0.00192 -0.00185
O12 -0.00214 -0.00193 -0.00296
Mn1 0.00082 0.00271 -0.00046
Mn2 0.00163 0.00299 0.00067
Mn3 0.00433 0.00043 0.00277
Mn4 0.00530 0.00463 0.01227
Y1 0.00210 -0.01536 0.00378
Y2 0.00023 -0.00299 0.00678
Y3 -0.00106 -0.00126 0.00189
Y4 -0.00038 0.00280 0.00641

O1 moved by 0.00373 0.01453 0.00002
C1 0.00092 -0.00325 -0.00374
C2 0.10178 0.17797 0.16417
C3 -0.00082 -0.00047 -0.00289
C4 -0.00190 -0.00092 -0.00240
N1 0.00042 0.01686 -0.00025
N2 -0.00054 0.00207 -0.00022
N3 0.00632 0.00506 0.02490
N4 -0.00429 -0.00105 -0.01944
O1 -0.17167 -0.20492 -0.21252
O2 -0.00800 -0.03096 -0.03652
O3 0.07103 0.02691 0.09077
O4 -0.00210 0.00119 0.00092
O5 -0.00065 -0.00720 0.00578
O6 -0.00162 -0.00362 -0.00467
O7 -0.01124 -0.01495 0.00255
O8 0.00883 0.01770 0.00918
O9 0.00285 -0.00300 -0.01262
O10 -0.00030 -0.00301 -0.00656
O11 -0.00183 -0.00243 0.00050
O12 -0.00221 0.00113 -0.00092
Mn1 0.00078 -0.00158 0.00321
Mn2 0.00035 -0.00565 -0.00413
Mn3 0.00454 -0.00124 0.00099
Mn4 0.00538 0.00560 0.00955
Y1 0.00640 0.02284 0.00858
Y2 -0.00138 0.00513 -0.00960
Y3 -0.00098 -0.00271 -0.00295
Y4 -0.00008 0.00452 -0.00169

O1 moved by -0.00373 -0.01453 -0.00002
C1 -0.00094 0.00346 0.00463
C2 -0.09970 -0.17986 -0.15617
C3 -0.00021 -0.00002 0.00154
C4 -0.00298 -0.00020 0.00129
N1 0.00054 -0.01115 0.00358
N2 0.00014 -0.00594 -0.00441
N3 0.00602 0.00459 0.02139
N4 -0.00474 -0.00014 -0.02234
O1 0.16985 0.20527 0.20992
O2 0.00712 0.03181 0.02873
O3 -0.07176 -0.03067 -0.08859
O4 -0.00213 -0.00151 -0.00188
O5 0.00127 0.00454 -0.00872
O6 -0.00186 -0.00165 -0.00585
O7 -0.01076 -0.01435 0.00055
O8 0.00890 0.01661 0.00712
O9 0.00367 -0.00372 -0.01606
O10 -0.00387 0.00028 0.00530
O11 -0.00194 -0.00153 0.00013
O12 -0.00182 -0.00384 -0.00442
Mn1 0.00084 0.00384 -0.00238
Mn2 0.00054 0.00750 0.00433
Mn3 0.00367 0.00271 0.00155
Mn4 0.00531 0.00516 0.01178
Y1 -0.00433 -0.02574 -0.00650
Y2 0.00035 -0.00318 0.00727
Y3 -0.00104 -0.00198 0.00125
Y4 -0.00018 -0.00026 0.00690

O1 moved by 0.00042 0.00310 0.01467
C1 -0.00036 0.00945 0.03880
C2 0.17770 0.14686 0.58964
C3 -0.00378 -0.00171 -0.02381
C4 0.00117 -0.00345 -0.01383
N1 0.00039 -0.00530 -0.02842
N2 0.00008 -0.00994 -0.02622
N3 0.00787 0.00567 0.04158
N4 -0.00250 -0.00064 -0.00402
O1 -0.25915 -0.20824 -0.77800
O2 0.00414 -0.01718 0.12868
O3 0.08225 0.06689 0.04453
O4 -0.00187 0.00616 0.00483
O5 -0.00210 0.00115 0.02276
O6 -0.00157 -0.00867 0.00445
O7 -0.01277 -0.01605 0.00924
O8 0.00869 0.02068 0.01650
O9 0.00049 -0.00162 -0.00282
O10 -0.00130 -0.00917 0.01387
O11 -0.00252 0.00162 0.01579
O12 -0.00248 0.00124 0.00022
Mn1 0.00208 0.01558 0.00063
Mn2 0.00032 -0.01236 0.00127
Mn3 0.00362 0.00155 -0.00838
Mn4 0.00586 0.00864 -0.00171
Y1 -0.00250 0.02304 0.02000
Y2 -0.00084 -0.00819 -0.03133
Y3 -0.00068 -0.00632 -0.01627
Y4 -0.00022 0.00035 -0.01801

O1 moved by -0.00042 -0.00310 -0.01467
C1 0.00033 -0.00912 -0.03731
C2 -0.14985 -0.12870 -0.52325
C3 0.00270 0.00120 0.02216
C4 -0.00601 0.00228 0.01254
N1 0.00058 0.01052 0.03136
N2 -0.00046 0.00598 0.02115
N3 0.00448 0.00399 0.00494
N4 -0.00650 -0.00055 -0.03751
O1 0.23129 0.18862 0.71301
O2 -0.00466 0.01693 -0.13016
O3 -0.08245 -0.06918 -0.04430
O4 -0.00236 -0.00636 -0.00578
O5 0.00282 -0.00385 -0.02573
O6 -0.00190 0.00328 -0.01482
O7 -0.00925 -0.01326 -0.00603
O8 0.00904 0.01368 -0.00008
O9 0.00599 -0.00508 -0.02569
O10 -0.00297 0.00653 -0.01511
O11 -0.00128 -0.00548 -0.01487
O12 -0.00155 -0.00392 -0.00547
Mn1 -0.00041 -0.01292 0.00037
Mn2 0.00059 0.01408 -0.00124
Mn3 0.00460 -0.00009 0.01077
Mn4 0.00484 0.00217 0.02286
Y1 0.00390 -0.02602 -0.01771
Y2 -0.00019 0.00984 0.02859
Y3 -0.00134 0.00157 0.01441
Y4 -0.00003 0.00392 0.02290

O2 moved by 0.01500 0.00001 0.00002
C1 0.00114 -0.00434 -0.00883
C2 0.15017 0.04212 -0.08552
C3 0.00010 0.00003 0.00362
C4 -0.00314 0.00009 0.00211
N1 -0.00038 0.00796 0.00506
N2 0.00414 0.00020 0.00331
N3 0.00595 0.00489 0.01983
N4 -0.00491 -0.00079 -0.02396
O1 -0.02822 -0.00107 0.00729
O2 -0.22268 -0.12373 0.14762
O3 0.06393 0.07750 -0.06041
O4 -0.00234 -0.00062 0.00047
O5 -0.00002 -0.00226 -0.00304
O6 0.00151 -0.00135 -0.00812
O7 -0.01067 -0.01449 0.00004
O8 0.00891 0.01651 0.00646
O9 0.00379 -0.00356 -0.01659
O10 -0.00245 -0.00119 -0.00353
O11 0.00750 -0.00561 -0.00590
O12 -0.00193 -0.00121 -0.00406
Mn1 0.00002 -0.00227 -0.00320
Mn2 0.00044 0.00061 0.00108
Mn3 0.00416 0.00058 0.00349
Mn4 0.00534 0.00443 0.01358
Y1 0.00117 -0.00100 0.01104
Y2 0.01953 0.00738 -0.00854
Y3 -0.00093 -0.00130 0.00102
Y4 -0.00015 0.00248 0.00565

O2 moved by -0.01500 -0.00001 -0.00002
C1 -0.00117 0.00466 0.01020
C2 -0.14882 -0.03889 0.08507
C3 -0.00117 -0.00054 -0.00526
C4 -0.00170 -0.00126 -0.00339
N1 0.00136 -0.00257 -0.00205
N2 -0.00455 -0.00430 -0.00829
N3 0.00641 0.00476 0.02670
N4 -0.00409 -0.00040 -0.01759
O1 0.02972 -0.00020 -0.00383
O2 0.22205 0.11789 -0.15159
O3 -0.06685 -0.07891 0.05850
O4 -0.00189 0.00052 -0.00141
O5 0.00067 -0.00040 0.00032
O6 -0.00508 -0.00408 -0.00221
O7 -0.01135 -0.01483 0.00316
O8 0.00882 0.01785 0.00996
O9 0.00270 -0.00314 -0.01193
O10 -0.00177 -0.00156 0.00242
O11 -0.01131 0.00168 0.00668
O12 -0.00211 -0.00147 -0.00120
Mn1 0.00161 0.00505 0.00415
Mn2 0.00047 0.00110 -0.00099
Mn3 0.00406 0.00089 -0.00108
Mn4 0.00535 0.00636 0.00757
Y1 0.00011 -0.00233 -0.00835
Y2 -0.02027 -0.00422 0.00807
Y3 -0.00109 -0.00343 -0.00290
Y4 -0.00011 0.00177 -0.00073

O2 moved by 0.00373 0.01453 0.00002
C1 0.00057 -0.01166 -0.02964
C2 0.08730 0.18609 -0.11509
C3 0.00019 0.00026 0.00411
C4 -0.00267 0.00026 0.00097
N1 0.00014 0.01241 0.01871
N2 -0.00264 0.02161 0.01590
N3 0.00586 0.00558 0.01916
N4 -0.00498 -0.00073 -0.02434
O1 -0.00406 -0.03283 -0.00691
O2 -0.17622 -0.27797 0.20192
O3 0.08795 0.05944 -0.08713
O4 -0.00271 0.00743 -0.00218
O5 0.00070 -0.00271 -0.00468
O6 0.00006 -0.00609 -0.01790
O7 -0.01099 -0.01432 0.00098
O8 0.00875 0.01594 0.00698
O9 0.00358 -0.00375 -0.01593
O10 -0.00250 -0.00042 -0.00302
O11 0.00078 -0.00423 0.01164
O12 -0.00193 -0.00172 -0.00261
Mn1 0.00150 0.01941 -0.00416
Mn2 0.00045 0.00374 -0.00084
Mn3 0.00426 0.00046 0.00295
Mn4 0.00530 0.00969 0.01441
Y1 0.00055 -0.00861 0.01537
Y2 0.00186 0.02910 -0.00624
Y3 -0.00100 -0.00898 0.00157
Y4 -0.00014 0.00261 0.00599

O2 moved by -0.00373 -0.01453 -0.00002
C1 -0.00061 0.01198 0.03110
C2 -0.08236 -0.18322 0.10904
C3 -0.00125 -0.00077 -0.00567
C4 -0.00219 -0.00142 -0.00219
N1 0.00085 -0.00706 -0.01578
N2 0.00224 -0.02583 -0.02087
N3 0.00649 0.00406 0.02730
N4 -0.00402 -0.00045 -0.01728
O1 0.00565 0.03139 0.01038
O2 0.16809 0.27899 -0.19935
O3 -0.08758 -0.06213 0.08442
O4 -0.00152 -0.00777 0.00123
O5 -0.00005 0.00005 0.00191
O6 -0.00360 0.00077 0.00764
O7 -0.01103 -0.01499 0.00217
O8 0.00898 0.01841 0.00940
O9 0.00292 -0.00296 -0.01264
O10 -0.00173 -0.00234 0.00187
O11 -0.00448 0.00025 -0.01102
O12 -0.00210 -0.00095 -0.00269
Mn1 0.00001 -0.01990 0.00649
Mn2 0.00046 -0.00204 0.00097
Mn3 0.00396 0.00102 -0.00050
Mn4 0.00539 0.00104 0.00677
Y1 0.00074 0.00528 -0.01262
Y2 -0.00214 -0.02739 0.00425
Y3 -0.00102 0.00434 -0.00340
Y4 -0.00011 0.00164 -0.00100

O2 moved by 0.00042 0.00310 0.01467
C1 -0.00035 0.00894 0.02345
C2 -0.05015 -0.03840 0.27739
C3 -0.00360 -0.00171 -0.02271
C4 0.00117 -0.00377 -0.01423
N1 0.00121 -0.00855 -0.01276
N2 0.00009 -0.00511 -0.02243
N3 0.00771 0.00493 0.04037
N4 -0.00257 -0.00006 -0.00498
O1 -0.01415 -0.03586 0.13254
O2 0.10965 0.10153 -0.45706
O3 -0.04127 -0.05401 -0.01873
O4 -0.00232 0.00940 -0.00342
O5 -0.00045 0.00115 0.01190
O6 -0.00289 -0.01202 0.00640
O7 -0.01285 -0.01562 0.00937
O8 0.00868 0.02057 0.01678
O9 0.00050 -0.00208 -0.00264
O10 -0.00140 -0.00433 0.01253
O11 -0.00304 0.00780 0.03167
O12 -0.00260 -0.00050 0.00344
Mn1 0.00003 0.00652 0.02043
Mn2 0.00046 -0.00395 -0.00480
Mn3 0.00389 0.00106 -0.00931
Mn4 0.00600 0.01056 -0.00172
Y1 0.00234 0.01490 -0.01982
Y2 -0.00331 0.00615 0.03588
Y3 -0.00062 -0.00843 -0.01176
Y4 -0.00019 0.00090 -0.01582

O2 moved by -0.00042 -0.00310 -0.01467
C1 0.00033 -0.00877 -0.02283
C2 0.06245 0.05229 -0.29757
C3 0.00255 0.00121 0.02125
C4 -0.00603 0.00262 0.01303
N1 -0.00024 0.01408 0.01629
N2 -0.00051 0.00151 0.01794
N3 0.00464 0.00472 0.00599
N4 -0.00644 -0.00112 -0.03669
O1 0.01632 0.03647 -0.13550
O2 -0.12179 -0.11724 0.47546
O3 0.03855 0.05011 0.02026
O4 -0.00192 -0.00959 0.00237
O5 0.00112 -0.00385 -0.01478
O6 -0.00059 0.00656 -0.01683
O7 -0.00916 -0.01368 -0.00622
O8 0.00905 0.01375 -0.00042
O9 0.00601 -0.00464 -0.02596
O10 -0.00283 0.00166 -0.01378
O11 -0.00073 -0.01152 -0.03031
O12 -0.00144 -0.00220 -0.00869
Mn1 0.00161 -0.00414 -0.01926
Mn2 0.00045 0.00582 0.00485
Mn3 0.00433 0.00040 0.01178
Mn4 0.00469 0.00027 0.02299
Y1 -0.00107 -0.01871 0.02253
Y2 0.00212 -0.00305 -0.03689
Y3 -0.00140 0.00365 0.01006
Y4 -0.00007 0.00338 0.02091

O3 moved by 0.01500 0.00001 0.00002
C1 0.00231 -0.00332 0.00003
C2 0.31857 0.18530 0.03530
C3 -0.00078 -0.00030 -0.00255
C4 -0.00202 -0.00065 -0.00179
N1 0.00570 0.00435 0.00079
N2 0.00013 0.00188 -0.00159
N3 0.00633 0.00526 0.02468
N4 -0.00436 -0.00074 -0.01951
O1 0.05564 0.05832 0.07037
O2 0.06505 0.07287 -0.06100
O3 -0.45462 -0.32178 -0.05152
O4 -0.00230 0.00276 0.00158
O5 0.00030 -0.00300 0.00127
O6 -0.00092 -0.00459 -0.00688
O7 -0.01121 -0.01488 0.00235
O8 0.00882 0.01734 0.00881
O9 0.00299 -0.00320 -0.01327
O10 -0.00301 -0.00240 -0.00041
O11 -0.00286 -0.00273 0.00100
O12 -0.00202 -0.00038 -0.00225
Mn1 0.00085 -0.00865 0.00318
Mn2 0.00050 -0.00241 -0.00051
Mn3 0.00414 0.00040 0.00071
Mn4 0.00534 0.00626 0.01019
Y1 0.00602 0.00650 0.01165
Y2 0.00262 0.00911 -0.00771
Y3 -0.00104 -0.00375 -0.00294
Y4 -0.00016 0.00244 -0.00003

O3 moved by -0.01500 -0.00001 -0.00002
C1 -0.00238 0.00372 0.00108
C2 -0.34037 -0.21161 -0.03581
C3 -0.00027 -0.00020 0.00109
C4 -0.00285 -0.00049 0.00062
N1 -0.00468 0.00119 0.00230
N2 -0.00047 -0.00580 -0.00324
N3 0.00602 0.00439 0.02170
N4 -0.00466 -0.00045 -0.02219
O1 -0.05345 -0.06113 -0.06980
O2 -0.06573 -0.07483 0.05570
O3 0.47423 0.34900 0.05624
O4 -0.00194 -0.00307 -0.00252
O5 0.00036 0.00036 -0.00414
O6 -0.00255 -0.00069 -0.00355
O7 -0.01080 -0.01442 0.00078
O8 0.00892 0.01699 0.00753
O9 0.00352 -0.00352 -0.01536
O10 -0.00122 -0.00032 -0.00079
O11 -0.00097 -0.00120 -0.00031
O12 -0.00201 -0.00232 -0.00307
Mn1 0.00080 0.01112 -0.00235
Mn2 0.00041 0.00422 0.00066
Mn3 0.00407 0.00108 0.00178
Mn4 0.00535 0.00450 0.01107
Y1 -0.00470 -0.01009 -0.00888
Y2 -0.00361 -0.00729 0.00508
Y3 -0.00098 -0.00094 0.00119
Y4 -0.00009 0.00181 0.00513

O3 moved by 0.00373 0.01453 0.00002
C1 -0.00048 -0.00075 -0.00556
C2 0.26303 0.33948 0.03661
C3 -0.00057 -0.00017 -0.00100
C4 -0.00234 -0.00022 -0.00040
N1 -0.00314 0.01465 -0.00595
N2 -0.00124 0.00823 -0.00132
N3 0.00623 0.00549 0.02359
N4 -0.00450 -0.00094 -0.02054
O1 0.07484 0.02743 0.08050
O2 0.08997 0.05937 -0.07927
O3 -0.42030 -0.46849 -0.02717
O4 -0.00179 0.00002 0.00465
O5 0.00049 -0.00251 0.00239
O6 -0.00120 -0.00192 -0.00758
O7 -0.01103 -0.01489 0.00164
O8 0.00883 0.01703 0.00795
O9 0.00323 -0.00315 -0.01441
O10 -0.00221 -0.00351 -0.00118
O11 -0.00198 -0.00434 -0.00235
O12 -0.00199 -0.00007 -0.00446
Mn1 0.00072 -0.01712 -0.00030
Mn2 0.00003 -0.00598 0.00214
Mn3 0.00401 0.00088 0.00187
Mn4 0.00529 0.00514 0.01164
Y1 -0.00003 0.02184 0.01188
Y2 -0.00270 0.02533 -0.01049
Y3 -0.00106 -0.00267 -0.00336
Y4 -0.00014 0.00187 0.00044

O3 moved by -0.00373 -0.01453 -0.00002
C1 0.00048 0.00107 0.00663
C2 -0.29936 -0.36809 -0.03864
C3 -0.00047 -0.00033 -0.00043
C4 -0.00254 -0.00092 -0.00076
N1 0.00410 -0.00909 0.00899
N2 0.00081 -0.01200 -0.00346
N3 0.00611 0.00416 0.02277
N4 -0.00452 -0.00025 -0.02117
O1 -0.07505 -0.02835 -0.08013
O2 -0.09398 -0.06001 0.07476
O3 0.46019 0.49464 0.03280
O4 -0.00244 -0.00034 -0.00559
O5 0.00016 -0.00015 -0.00526
O6 -0.00229 -0.00335 -0.00285
O7 -0.01098 -0.01441 0.00148
O8 0.00890 0.01730 0.00839
O9 0.00328 -0.00356 -0.01422
O10 -0.00203 0.00079 -0.00005
O11 -0.00185 0.00040 0.00307
O12 -0.00205 -0.00262 -0.00086
Mn1 0.00091 0.01957 0.00112
Mn2 0.00089 0.00777 -0.00200
Mn3 0.00421 0.00060 0.00063
Mn4 0.00540 0.00562 0.00964
Y1 0.00140 -0.02539 -0.00912
Y2 0.00178 -0.02341 0.00794
Y3 -0.00097 -0.00202 0.00162
Y4 -0.00012 0.00239 0.00467

O3 moved by 0.00042 0.00310 0.01467
C1 -0.00045 0.00994 0.03185
C2 0.07721 0.09282 0.18874
C3 -0.00276 -0.00109 -0.01679
C4 0.00017 -0.00245 -0.00988
N1 0.00381 -0.00935 -0.01568
N2 -0.00115 -0.00429 -0.02222
N3 0.00735 0.00564 0.03601
N4 -0.00307 -0.00030 -0.00919
O1 0.09165 0.07372 0.04353
O2 -0.04010 -0.06032 -0.02176
O3 -0.13450 -0.11107 -0.25471
O4 -0.00176 0.00797 0.00342
O5 0.00051 0.00250 0.00815
O6 -0.00180 -0.00992 -0.00100
O7 -0.01232 -0.01572 0.00701
O8 0.00870 0.01942 0.01391
O9 0.00133 -0.00246 -0.00631
O10 -0.00155 -0.00365 0.00929
O11 0.00026 -0.00013 0.00998
O12 -0.00229 -0.00088 0.00023
Mn1 0.00037 0.00336 0.00570
Mn2 0.00012 -0.00456 -0.00083
Mn3 0.00380 0.00176 -0.00634
Mn4 0.00565 0.00857 0.00246
Y1 0.00321 0.01305 0.00338
Y2 -0.00160 -0.00631 0.02359
Y3 -0.00070 -0.00653 -0.01207
Y4 -0.00011 0.00028 -0.01052

O3 moved by -0.00042 -0.00310 -0.01467
C1 0.00041 -0.00965 -0.03060
C2 -0.07783 -0.09321 -0.18323
C3 0.00171 0.00059 0.01526
C4 -0.00502 0.00131 0.00865
N1 -0.00282 0.01469 0.01892
N2 0.00075 0.00050 0.01735
N3 0.00499 0.00402 0.01042
N4 -0.00594 -0.00089 -0.03245
O1 -0.09235 -0.07650 -0.04177
O2 0.04008 0.06120 0.01356
O3 0.13470 0.11031 0.25349
O4 -0.00246 -0.00811 -0.00434
O5 0.00014 -0.00522 -0.01093
O6 -0.00166 0.00450 -0.00955
O7 -0.00969 -0.01359 -0.00384
O8 0.00902 0.01491 0.00246
O9 0.00517 -0.00425 -0.02226
O10 -0.00265 0.00093 -0.01049
O11 -0.00394 -0.00377 -0.00919
O12 -0.00175 -0.00179 -0.00549
Mn1 0.00125 -0.00125 -0.00464
Mn2 0.00081 0.00632 0.00088
Mn3 0.00442 -0.00031 0.00879
Mn4 0.00504 0.00226 0.01878
Y1 -0.00190 -0.01632 -0.00273
Y2 0.00095 0.00762 -0.02287
Y3 -0.00132 0.00174 0.01026
Y4 -0.00014 0.00400 0.01553

O4 moved by 0.01500 0.00001 0.00002
C1 0.00170 0.00065 -0.00028
C2 0.00014 0.00004 0.00151
C3 0.00128 0.00021 -0.00138
C4 -0.00264 -0.00042 -0.00061
N1 -0.00032 0.00245 0.00192
N2 0.00621 0.00003 -0.00445
N3 0.01499 0.00553 0.02373
N4 -0.00524 -0.00077 -0.02018
O1 0.00103 -0.00045 0.00143
O2 -0.00060 -0.00028 -0.00343
O3 -0.00153 -0.00154 0.00031
O4 -0.16812 0.00506 -0.00912
O5 0.00030 -0.00131 -0.00115
O6 0.01056 -0.00500 -0.00709
O7 -0.01216 -0.01473 0.00111
O8 0.00892 0.01707 0.00811
O9 0.00326 -0.00354 -0.01415
O10 -0.00209 -0.00135 -0.00032
O11 0.03303 -0.00046 -0.00088
O12 -0.00201 -0.00135 -0.00245
Mn1 0.00420 -0.00595 0.00656
Mn2 0.00050 0.00096 -0.00014
Mn3 0.00408 0.00064 0.00099
Mn4 0.00632 0.00566 0.01134
Y1 0.00068 -0.00186 0.00091
Y2 0.01064 0.00146 0.00017
Y3 0.08686 -0.00297 0.00533
Y4 -0.00002 0.00225 0.00217

O4 moved by -0.01500 -0.00001 -0.00002
C1 -0.00173 -0.00048 0.00110
C2 0.00092 0.00060 0.00213
C3 -0.00235 -0.00072 -0.00050
C4 -0.00207 -0.00056 -0.00065
N1 0.00130 0.00305 0.00148
N2 -0.00666 -0.00382 -0.00030
N3 -0.00262 0.00439 0.02284
N4 -0.00376 -0.00042 -0.02128
O1 0.00081 -0.00043 0.00092
O2 -0.00016 0.00083 -0.00328
O3 -0.00117 -0.00232 -0.00027
O4 0.16368 -0.00518 0.00132
O5 0.00036 -0.00136 -0.00157
O6 -0.01400 0.00010 -0.00377
O7 -0.00995 -0.01482 0.00224
O8 0.00877 0.01721 0.00821
O9 0.00319 -0.00320 -0.01433
O10 -0.00212 -0.00136 -0.00075
O11 -0.03673 -0.00475 0.00161
O12 -0.00204 -0.00134 -0.00274
Mn1 -0.00245 0.00819 -0.00541
Mn2 0.00041 0.00084 0.00014
Mn3 0.00414 0.00081 0.00137
Mn4 0.00436 0.00514 0.01012
Y1 0.00058 -0.00172 0.00166
Y2 -0.01167 0.00025 -0.00233
Y3 -0.08884 -0.00093 -0.00070
Y4 -0.00023 0.00203 0.00271

O4 moved by 0.00373 0.01453 0.00002
C1 0.00064 0.00522 0.00862
C2 -0.00280 -0.00066 -0.00715
C3 -0.00093 0.00020 -0.00184
C4 -0.00236 0.00102 0.00294
N1 0.00030 -0.00160 -0.00580
N2 0.00335 -0.00515 -0.01485
N3 0.00884 0.00647 0.03183
N4 -0.00397 -0.00069 -0.01815
O1 0.00263 0.00044 0.00707
O2 -0.00098 0.00786 0.00427
O3 0.00140 -0.00236 0.00797
O4 -0.03788 -0.19481 0.02334
O5 0.00029 -0.00122 -0.00089
O6 -0.00282 0.04152 -0.00329
O7 -0.01121 -0.01707 0.00050
O8 0.00862 0.01769 0.00546
O9 0.00359 -0.00376 -0.01586
O10 -0.00209 -0.00182 -0.00018
O11 0.01034 0.03825 -0.02232
O12 -0.00199 -0.00107 -0.00339
Mn1 -0.00641 0.04661 -0.03415
Mn2 0.00044 -0.00055 0.00092
Mn3 0.00384 -0.00001 0.00159
Mn4 0.00586 -0.01241 0.01133
Y1 0.00095 0.00154 -0.00121
Y2 0.00158 0.03275 0.00784
Y3 0.02080 0.04075 0.01286
Y4 -0.00006 0.00289 0.00252

O4 moved by -0.00373 -0.01453 -0.00002
C1 -0.00066 -0.00505 -0.00760
C2 0.00392 0.00128 0.01123
C3 -0.00010 -0.00075 0.00063
C4 -0.00258 -0.00226 -0.00412
N1 0.00067 0.00711 0.00900
N2 -0.00370 0.00116 0.01013
N3 0.00345 0.00294 0.01439
N4 -0.00507 -0.00048 -0.02368
O1 -0.00084 -0.00136 -0.00499
O2 0.00026 -0.00733 -0.01126
O3 -0.00414 -0.00146 -0.00817
O4 0.03442 0.19771 -0.01946
O5 0.00037 -0.00147 -0.00200
O6 -0.00056 -0.04685 -0.00693
O7 -0.01078 -0.01214 0.00258
O8 0.00912 0.01668 0.01095
O9 0.00293 -0.00293 -0.01276
O10 -0.00213 -0.00089 -0.00109
O11 -0.01475 -0.04253 0.02366
O12 -0.00204 -0.00162 -0.00194
Mn1 0.00722 -0.04113 0.03195
Mn2 0.00048 0.00233 -0.00078
Mn3 0.00439 0.00151 0.00093
Mn4 0.00484 0.02328 0.00970
Y1 0.00031 -0.00512 0.00414
Y2 -0.00233 -0.03633 -0.01253
Y3 -0.02252 -0.04564 -0.01465
Y4 -0.00019 0.00135 0.00264

O4 moved by 0.00042 0.00310 0.01467
C1 -0.00010 -0.01324 -0.02699
C2 -0.00430 -0.00382 -0.00403
C3 -0.00481 0.00371 -0.02697
C4 0.00362 0.00521 -0.00850
N1 0.00052 0.01006 0.02195
N2 -0.00393 -0.00547 0.02365
N3 0.00954 0.02433 0.05975
N4 -0.00139 -0.00159 -0.00050
O1 0.00274 0.00076 0.00745
O2 0.00041 -0.00007 -0.00419
O3 0.00121 0.00256 0.00452
O4 -0.01084 -0.01934 -0.17334
O5 0.00028 -0.00091 0.00779
O6 -0.00096 0.01650 -0.03057
O7 -0.01409 -0.02236 0.00915
O8 0.00750 0.01655 0.00798
O9 0.00089 -0.00454 -0.00642
O10 -0.00144 -0.00079 0.01099
O11 -0.00030 -0.01531 -0.03291
O12 -0.00268 -0.00147 0.00617
Mn1 0.00543 -0.02092 0.04056
Mn2 0.00058 0.00420 -0.00913
Mn3 0.00374 -0.00202 -0.00862
Mn4 0.00567 -0.00156 0.01986
Y1 0.00061 -0.00608 -0.01611
Y2 -0.00003 0.01949 0.04639
Y3 0.00225 0.01166 0.09453
Y4 -0.00014 0.00448 -0.01250

O4 moved by -0.00042 -0.00310 -0.01467
C1 0.00008 0.01348 0.02807
C2 0.00550 0.00455 0.00777
C3 0.00376 -0.00416 0.02548
C4 -0.00847 -0.00628 0.00733
N1 0.00045 -0.00459 -0.01872
N2 0.00359 0.00175 -0.02848
N3 0.00281 -0.01438 -0.01292
N4 -0.00760 0.00038 -0.04108
O1 -0.00095 -0.00168 -0.00521
O2 -0.00119 0.00056 -0.00249
O3 -0.00398 -0.00653 -0.00459
O4 0.00621 0.01835 0.17009
O5 0.00038 -0.00178 -0.01061
O6 -0.00250 -0.02207 0.02002
O7 -0.00792 -0.00697 -0.00601
O8 0.01022 0.01775 0.00831
O9 0.00562 -0.00219 -0.02220
O10 -0.00278 -0.00192 -0.01218
O11 -0.00344 0.01176 0.03354
O12 -0.00135 -0.00122 -0.01146
Mn1 -0.00397 0.02468 -0.04018
Mn2 0.00033 -0.00242 0.00923
Mn3 0.00448 0.00347 0.01108
Mn4 0.00502 0.01224 0.00158
Y1 0.00065 0.00252 0.01889
Y2 -0.00100 -0.01910 -0.04937
Y3 -0.00383 -0.01597 -0.09346
Y4 -0.00012 -0.00019 0.01755

O5 moved by 0.01500 0.00001 0.00002
C1 -0.00054 0.00021 0.00050
C2 0.00331 0.00066 0.00286
C3 0.00031 -0.00014 -0.00017
C4 -0.00261 -0.00075 -0.00020
N1 -0.00186 0.00206 0.00132
N2 -0.00002 -0.00194 -0.00239
N3 0.00585 0.00480 0.02310
N4 -0.00154 -0.00028 -0.02086
O1 0.00459 -0.00237 -0.00108
O2 -0.00071 0.00077 -0.00433
O3 -0.00139 -0.00177 0.00008
O4 -0.00215 -0.00018 -0.00058
O5 -0.14642 -0.00111 0.00417
O6 -0.00173 -0.00261 -0.00540
O7 -0.01102 -0.01452 0.00165
O8 0.00873 0.01697 0.00792
O9 0.00591 -0.00274 -0.01504
O10 0.02848 0.00386 -0.00034
O11 -0.00189 -0.00199 0.00020
O12 0.01661 0.00091 -0.00331
Mn1 0.00080 0.00108 0.00051
Mn2 0.00462 -0.00196 0.00190
Mn3 0.00453 0.00026 0.00123
Mn4 0.00535 0.00538 0.01085
Y1 0.01447 -0.00209 0.00081
Y2 -0.00049 0.00103 -0.00089
Y3 -0.00102 -0.00233 -0.00065
Y4 0.06978 -0.00118 -0.00193

O5 moved by -0.01500 -0.00001 -0.00002
C1 0.00051 0.00013 0.00086
C2 -0.00222 -0.00001 0.00121
C3 -0.00132 -0.00035 -0.00098
C4 -0.00218 -0.00024 -0.00089
N1 0.00284 0.00335 0.00176
N2 -0.00038 -0.00201 -0.00260
N3 0.00648 0.00484 0.02309
N4 -0.00749 -0.00075 -0.02093
O1 -0.00275 0.00148 0.00330
O2 -0.00002 -0.00017 -0.00258
O3 -0.00134 -0.00212 -0.00024
O4 -0.00208 -0.00011 -0.00051
O5 0.14705 -0.00259 -0.00088
O6 -0.00175 -0.00269 -0.00519
O7 -0.01106 -0.01484 0.00133
O8 0.00897 0.01728 0.00836
O9 0.00056 -0.00416 -0.01354
O10 -0.03275 -0.00552 -0.00058
O11 -0.00189 -0.00194 0.00042
O12 -0.02063 -0.00416 -0.00167
Mn1 0.00083 0.00132 0.00052
Mn2 -0.00375 0.00423 -0.00238
Mn3 0.00370 0.00120 0.00109
Mn4 0.00534 0.00538 0.01054
Y1 -0.01324 -0.00137 0.00172
Y2 -0.00055 0.00082 -0.00141
Y3 -0.00100 -0.00238 -0.00088
Y4 -0.06990 0.00541 0.00101

O5 moved by 0.00373 0.01453 0.00002
C1 -0.00020 0.00137 0.00179
C2 0.00298 0.00115 0.00004
C3 0.00014 0.00127 0.00039
C4 0.00132 -0.00079 -0.00794
N1 0.00090 0.01728 0.00307
N2 -0.00019 -0.00234 -0.00209
N3 0.00554 0.00418 0.02067
N4 -0.00398 0.00127 -0.02771
O1 0.00139 -0.00673 0.00425
O2 -0.00139 -0.00075 -0.00083
O3 -0.00302 -0.00271 0.00409
O4 -0.00210 -0.00004 -0.00002
O5 -0.03560 -0.25916 -0.00116
O6 -0.00171 -0.00272 -0.00455
O7 -0.01243 -0.01652 0.00444
O8 0.00831 0.01993 0.01187
O9 0.00029 -0.00318 -0.00186
O10 0.00796 0.04403 -0.01632
O11 -0.00191 -0.00200 0.00172
O12 0.00270 0.03869 0.01429
Mn1 0.00086 0.00154 0.00011
Mn2 -0.00154 0.08715 -0.03507
Mn3 0.00698 -0.01777 0.00208
Mn4 0.00560 0.00447 0.00918
Y1 0.00135 0.04645 0.02057
Y2 -0.00071 0.00071 -0.00370
Y3 -0.00095 -0.00144 -0.00223
Y4 0.01937 0.04669 0.00484

O5 moved by -0.00373 -0.01453 -0.00002
C1 0.00018 -0.00116 -0.00094
C2 -0.00178 -0.00042 0.00380
C3 -0.00122 -0.00181 -0.00205
C4 -0.00617 -0.00038 0.00662
N1 0.00007 -0.01172 0.00012
N2 -0.00021 -0.00154 -0.00256
N3 0.00682 0.00549 0.02584
N4 -0.00505 -0.00260 -0.01389
O1 0.00041 0.00574 -0.00213
O2 0.00060 0.00133 -0.00591
O3 0.00025 -0.00127 -0.00407
O4 -0.00213 -0.00026 -0.00084
O5 0.03555 0.26020 -0.00796
O6 -0.00177 -0.00259 -0.00584
O7 -0.00956 -0.01278 -0.00123
O8 0.00943 0.01445 0.00455
O9 0.00623 -0.00338 -0.02672
O10 -0.01165 -0.04626 0.01471
O11 -0.00187 -0.00193 -0.00093
O12 -0.00702 -0.04160 -0.01987
Mn1 0.00077 0.00085 0.00066
Mn2 0.00312 -0.09339 0.03894
Mn3 0.00127 0.01920 0.00057
Mn4 0.00510 0.00631 0.01199
Y1 -0.00042 -0.04588 -0.01459
Y2 -0.00034 0.00113 0.00107
Y3 -0.00107 -0.00328 0.00032
Y4 -0.01954 -0.04243 0.00028

O5 moved by 0.00042 0.00310 0.01467
C1 0.00026 -0.00405 -0.01141
C2 -0.00270 -0.00117 -0.02206
C3 -0.00347 -0.00467 -0.01906
C4 0.00228 -0.00145 -0.01487
N1 0.00057 0.00898 0.00840
N2 -0.00025 -0.00029 0.00598
N3 0.00757 0.00707 0.03772
N4 -0.00325 -0.01367 -0.00342
O1 0.00203 0.00529 0.02475
O2 -0.00224 -0.00289 0.01122
O3 0.00094 0.00109 0.00966
O4 -0.00191 0.00038 0.00870
O5 -0.00074 -0.05558 -0.16472
O6 -0.00192 -0.00363 0.00391
O7 -0.01175 -0.01585 0.00910
O8 0.00879 0.02303 0.01806
O9 -0.00232 0.00990 0.00671
O10 -0.00235 -0.00186 -0.03723
O11 -0.00211 -0.00133 0.00896
O12 0.00030 0.01737 -0.02299
Mn1 0.00111 0.00266 -0.00972
Mn2 0.00108 -0.01208 0.02574
Mn3 0.00471 -0.00392 0.01262
Mn4 0.00587 0.00646 0.00056
Y1 -0.00082 0.02962 0.05363
Y2 -0.00071 -0.00055 -0.01779
Y3 -0.00080 -0.00372 -0.01661
Y4 0.00182 0.01486 0.09411

O5 moved by -0.00042 -0.00310 -0.01467
C1 -0.00029 0.00433 0.01258
C2 0.00380 0.00181 0.02573
C3 0.00242 0.00419 0.01754
C4 -0.00717 0.00026 0.01368
N1 0.00041 -0.00338 -0.00524
N2 -0.00014 -0.00364 -0.01083
N3 0.00478 0.00257 0.00869
N4 -0.00575 0.01265 -0.03830
O1 -0.00026 -0.00613 -0.02218
O2 0.00148 0.00342 -0.01791
O3 -0.00364 -0.00493 -0.00966
O4 -0.00232 -0.00066 -0.00964
O5 0.00188 0.04926 0.16370
O6 -0.00155 -0.00169 -0.01436
O7 -0.01027 -0.01345 -0.00596
O8 0.00894 0.01126 -0.00175
O9 0.00889 -0.01689 -0.03572
O10 -0.00191 -0.00122 0.03587
O11 -0.00166 -0.00260 -0.00821
O12 -0.00437 -0.01980 0.01799
Mn1 0.00052 -0.00024 0.01060
Mn2 -0.00019 0.01421 -0.02609
Mn3 0.00353 0.00537 -0.01034
Mn4 0.00483 0.00432 0.02068
Y1 0.00193 -0.03009 -0.04917
Y2 -0.00034 0.00237 0.01523
Y3 -0.00122 -0.00101 0.01483
Y4 -0.00234 -0.01029 -0.09176

O6 moved by 0.01500 0.00001 0.00002
C1 -0.00064 0.00085 0.00200
C2 0.00149 0.00066 0.00230
C3 0.00224 0.00041 0.00156
C4 -0.00264 -0.00124 -0.00083
N1 0.00075 0.00249 0.00109
N2 -0.00183 -0.00144 -0.00133
N3 0.01249 0.00603 0.02156
N4 -0.00534 -0.00080 -0.02183
O1 0.00082 -0.00030 0.00126
O2 0.00292 0.00139 -0.00493
O3 -0.00053 -0.00158 -0.00017
O4 0.01014 -0.00466 0.00082
O5 0.00034 -0.00131 -0.00160
O6 -0.06260 -0.00969 -0.01902
O7 -0.01071 -0.01417 0.00139
O8 0.00908 0.01742 0.00829
O9 0.00325 -0.00323 -0.01420
O10 -0.00218 -0.00138 -0.00089
O11 0.01489 -0.00085 0.00191
O12 -0.00198 -0.00134 -0.00280
Mn1 -0.00785 -0.00109 -0.00522
Mn2 0.00048 0.00078 0.00024
Mn3 0.00413 0.00100 0.00136
Mn4 0.01725 0.01303 0.02784
Y1 0.00066 -0.00156 0.00171
Y2 0.00805 0.00261 -0.00198
Y3 0.00752 -0.00386 -0.00140
Y4 -0.00021 0.00185 0.00284

O6 moved by -0.01500 -0.00001 -0.00002
C1 0.00064 -0.00059 -0.00090
C2 -0.00046 -0.00002 0.00151
C3 -0.00331 -0.00094 -0.00304
C4 -0.00224 0.00008 -0.00038
N1 0.00022 0.00298 0.00214
N2 0.00146 -0.00242 -0.00338
N3 -0.00017 0.00348 0.02496
N4 -0.00365 -0.00037 -0.01979
O1 0.00101 -0.00060 0.00096
O2 -0.00366 -0.00066 -0.00198
O3 -0.00215 -0.00228 0.00016
O4 -0.01441 0.00393 -0.00183
O5 0.00032 -0.00137 -0.00123
O6 0.05762 0.00364 0.00680
O7 -0.01129 -0.01511 0.00171
O8 0.00861 0.01689 0.00803
O9 0.00327 -0.00349 -0.01441
O10 -0.00204 -0.00133 -0.00030
O11 -0.01876 -0.00255 -0.00118
O12 -0.00205 -0.00134 -0.00249
Mn1 0.01014 0.00326 0.00567
Mn2 0.00044 0.00099 -0.00015
Mn3 0.00408 0.00046 0.00111
Mn4 -0.00545 -0.00133 -0.00453
Y1 0.00060 -0.00199 0.00106
Y2 -0.00915 -0.00066 -0.00051
Y3 -0.00957 -0.00107 -0.00031
Y4 -0.00005 0.00242 0.00222

O6 moved by 0.00373 0.01453 0.00002
C1 0.00042 -0.00268 -0.00369
C2 0.00190 0.00004 0.01050
C3 0.00088 0.00096 0.00650
C4 -0.00612 -0.00950 -0.00422
N1 0.00013 0.00579 0.00640
N2 0.00050 0.00114 0.00727
N3 0.00653 0.00224 0.01278
N4 -0.00545 -0.00103 -0.02586
O1 -0.00036 -0.00109 -0.00460
O2 0.00177 -0.00332 -0.01217
O3 -0.00309 -0.00067 -0.00747
O4 -0.00162 0.04356 0.00943
O5 0.00037 -0.00140 -0.00241
O6 -0.02339 -0.11121 -0.01152
O7 -0.00896 -0.00817 -0.00184
O8 0.01117 0.02186 0.01512
O9 0.00359 -0.00130 -0.01228
O10 -0.00215 -0.00102 -0.00180
O11 0.00409 0.04344 0.01096
O12 -0.00197 -0.00156 -0.00250
Mn1 -0.00329 0.01477 -0.00908
Mn2 0.00049 0.00188 -0.00016
Mn3 0.00447 0.00209 0.00111
Mn4 0.01631 0.03223 0.01368
Y1 0.00037 -0.00437 0.00456
Y2 0.00293 0.00327 -0.00465
Y3 0.00060 -0.02677 0.00220
Y4 -0.00016 0.00083 0.00371

O6 moved by -0.00373 -0.01453 -0.00002
C1 -0.00044 0.00293 0.00471
C2 -0.00068 0.00069 -0.00669
C3 -0.00192 -0.00141 -0.00792
C4 0.00136 0.00855 0.00305
N1 0.00083 -0.00031 -0.00316
N2 -0.00088 -0.00496 -0.01207
N3 0.00577 0.00763 0.03358
N4 -0.00357 -0.00018 -0.01585
O1 0.00214 0.00016 0.00679
O2 -0.00252 0.00372 0.00541
O3 0.00028 -0.00327 0.00728
O4 -0.00271 -0.04393 -0.01057
O5 0.00029 -0.00128 -0.00044
O6 0.01929 0.10483 0.00130
O7 -0.01312 -0.02127 0.00514
O8 0.00654 0.01233 0.00116
O9 0.00289 -0.00545 -0.01633
O10 -0.00207 -0.00169 0.00058
O11 -0.00760 -0.04724 -0.00996
O12 -0.00206 -0.00113 -0.00280
Mn1 0.00501 -0.01266 0.00981
Mn2 0.00042 -0.00010 0.00027
Mn3 0.00375 -0.00062 0.00139
Mn4 -0.00506 -0.02125 0.00819
Y1 0.00089 0.00080 -0.00172
Y2 -0.00409 0.00141 0.00087
Y3 -0.00265 0.02027 -0.00342
Y4 -0.00010 0.00342 0.00137

O6 moved by 0.00042 0.00310 0.01467
C1 0.00111 -0.00570 -0.01839
C2 0.00294 0.00177 -0.01253
C3 -0.00373 -0.00488 -0.02488
C4 -0.00374 -0.01144 -0.01077
N1 -0.00016 0.00734 0.01972
N2 0.00181 0.01081 0.01880
N3 0.00815 -0.00997 0.04391
N4 -0.00230 0.00158 -0.00456
O1 0.00120 -0.00015 0.00943
O2 -0.00290 -0.01259 0.00900
O3 -0.00335 -0.00364 0.00317
O4 -0.00390 0.01162 -0.02404
O5 0.00022 -0.00069 0.00737
O6 -0.01827 -0.02868 -0.10701
O7 -0.00977 -0.01177 0.00237
O8 0.01182 0.02769 0.01907
O9 0.00188 -0.00070 -0.00425
O10 -0.00144 -0.00111 0.01008
O11 -0.00128 0.01480 -0.02599
O12 -0.00264 -0.00136 0.00573
Mn1 -0.00417 -0.00637 0.01033
Mn2 0.00058 0.00358 -0.00857
Mn3 0.00404 -0.00068 -0.00901
Mn4 0.02456 0.00811 0.04450
Y1 0.00063 -0.00510 -0.01508
Y2 -0.00043 0.00769 0.03897
Y3 -0.00086 0.00664 0.03381
Y4 -0.00003 0.00321 -0.01123

O6 moved by -0.00042 -0.00310 -0.01467
C1 -0.00114 0.00593 0.01947
C2 -0.00185 -0.00112 0.01633
C3 0.00268 0.00436 0.02340
C4 -0.00117 0.01022 0.00962
N1 0.00115 -0.00190 -0.01660
N2 -0.00227 -0.01493 -0.02385
N3 0.00420 0.01946 0.00248
N4 -0.00671 -0.00275 -0.03711
O1 0.00062 -0.00076 -0.00718
O2 0.00214 0.01330 -0.01585
O3 0.00067 -0.00023 -0.00317
O4 -0.00034 -0.01181 0.02321
O5 0.00043 -0.00199 -0.01021
O6 0.01289 0.02335 0.09643
O7 -0.01220 -0.01747 0.00070
O8 0.00598 0.00673 -0.00262
O9 0.00464 -0.00599 -0.02436
O10 -0.00278 -0.00161 -0.01130
O11 -0.00250 -0.01889 0.02659
O12 -0.00139 -0.00133 -0.01104
Mn1 0.00657 0.00833 -0.01046
Mn2 0.00033 -0.00182 0.00870
Mn3 0.00418 0.00215 0.01149
Mn4 -0.01273 0.00333 -0.02187
Y1 0.00063 0.00158 0.01788
Y2 -0.00063 -0.00576 -0.04174
Y3 -0.00118 -0.01142 -0.03530
Y4 -0.00023 0.00105 0.01632

O7 moved by 0.01500 0.00001 0.00002
C1 -0.00008 0.00166 0.00421
C2 0.00071 0.00027 0.00441
C3 0.00116 -0.00498 -0.00981
C4 0.26877 0.17769 -0.08924
N1 0.00052 0.00232 -0.00139
N2 -0.00013 -0.00263 -0.00507
N3 0.01171 0.00896 0.02771
N4 -0.00332 0.00141 -0.01592
O1 0.00061 -0.00062 -0.00062
O2 -0.00004 0.00022 -0.00525
O3 -0.00157 -0.00191 -0.00136
O4 -0.00323 -0.00009 -0.00360
O5 0.00034 -0.00282 -0.00185
O6 -0.00145 -0.00059 -0.00443
O7 -0.35290 -0.30177 0.16679
O8 0.02901 0.09614 0.01811
O9 0.04252 0.03645 -0.09048
O10 -0.00241 0.00068 -0.00153
O11 -0.00403 -0.00632 -0.00265
O12 -0.00177 -0.00193 -0.00690
Mn1 0.00088 0.00033 0.00231
Mn2 0.00039 0.00116 0.00286
Mn3 0.00075 -0.00710 0.00484
Mn4 0.00878 0.00561 0.00403
Y1 0.00057 -0.00225 0.00391
Y2 -0.00074 0.00278 0.00118
Y3 0.00385 -0.00790 0.00898
Y4 0.00107 0.00525 -0.00926

O7 moved by -0.01500 -0.00001 -0.00002
C1 0.00006 -0.00141 -0.00313
C2 0.00040 0.00039 -0.00062
C3 -0.00222 0.00462 0.00838
C4 -0.28616 -0.19938 0.09794
N1 0.00045 0.00315 0.00461
N2 -0.00027 -0.00128 0.00027
N3 0.00071 0.00081 0.01861
N4 -0.00565 -0.00260 -0.02578
O1 0.00120 -0.00028 0.00287
O2 -0.00072 0.00035 -0.00151
O3 -0.00116 -0.00198 0.00132
O4 -0.00102 -0.00021 0.00266
O5 0.00030 0.00015 -0.00098
O6 -0.00203 -0.00473 -0.00603
O7 0.34180 0.29507 -0.17571
O8 -0.01044 -0.06319 -0.00176
O9 -0.03546 -0.04412 0.06367
O10 -0.00181 -0.00340 0.00033
O11 0.00024 0.00242 0.00346
O12 -0.00224 -0.00076 0.00164
Mn1 0.00075 0.00207 -0.00144
Mn2 0.00053 0.00061 -0.00277
Mn3 0.00748 0.00860 -0.00235
Mn4 0.00191 0.00513 0.01727
Y1 0.00069 -0.00129 -0.00113
Y2 -0.00030 -0.00094 -0.00371
Y3 -0.00581 0.00323 -0.01060
Y4 -0.00123 -0.00101 0.01448

O7 moved by 0.00373 0.01453 0.00002
C1 -0.00009 0.00228 0.00540
C2 0.00090 0.00049 0.00433
C3 -0.00364 -0.00003 -0.01779
C4 0.23063 0.35827 -0.11206
N1 0.00053 0.00214 -0.00230
N2 -0.00006 -0.00265 -0.00599
N3 0.00487 0.03160 0.02776
N4 -0.00667 0.00768 -0.01097
O1 0.00059 -0.00074 -0.00063
O2 -0.00013 0.00057 -0.00487
O3 -0.00163 -0.00212 -0.00135
O4 -0.00235 -0.00263 -0.00835
O5 0.00049 -0.00362 -0.00230
O6 -0.00121 0.00427 -0.00361
O7 -0.36772 -0.52543 0.18762
O8 0.09279 0.14342 0.02544
O9 0.05234 -0.00506 -0.08495
O10 -0.00258 0.00031 -0.00062
O11 -0.00282 -0.01121 0.00566
O12 -0.00150 -0.00103 -0.00834
Mn1 0.00097 -0.00128 0.00332
Mn2 0.00037 0.00094 0.00359
Mn3 0.00051 -0.01345 0.00890
Mn4 0.00885 -0.00636 -0.00718
Y1 0.00055 -0.00217 0.00391
Y2 -0.00055 0.00473 -0.00028
Y3 -0.00113 0.00542 0.00530
Y4 -0.00233 0.01564 -0.00967

O7 moved by -0.00373 -0.01453 -0.00002
C1 0.00007 -0.00202 -0.00429
C2 0.00022 0.00017 -0.00053
C3 0.00259 -0.00032 0.01634
C4 -0.26854 -0.39153 0.12972
N1 0.00044 0.00332 0.00548
N2 -0.00033 -0.00127 0.00117
N3 0.00740 -0.02183 0.01846
N4 -0.00242 -0.00879 -0.03062
O1 0.00122 -0.00017 0.00287
O2 -0.00063 0.00002 -0.00190
O3 -0.00109 -0.00177 0.00131
O4 -0.00191 0.00228 0.00739
O5 0.00017 0.00093 -0.00053
O6 -0.00226 -0.00960 -0.00692
O7 0.38302 0.53072 -0.20306
O8 -0.07884 -0.11365 -0.00965
O9 -0.04626 -0.00057 0.05707
O10 -0.00164 -0.00303 -0.00056
O11 -0.00098 0.00738 -0.00475
O12 -0.00253 -0.00165 0.00302
Mn1 0.00065 0.00367 -0.00241
Mn2 0.00054 0.00083 -0.00348
Mn3 0.00772 0.01480 -0.00651
Mn4 0.00182 0.01701 0.02867
Y1 0.00071 -0.00138 -0.00112
Y2 -0.00049 -0.00291 -0.00226
Y3 -0.00082 -0.00945 -0.00788
Y4 0.00215 -0.01118 0.01493

O7 moved by 0.00042 0.00310 0.01467
C1 0.00022 -0.00467 -0.01157
C2 0.00005 0.00063 -0.00820
C3 0.00329 0.00213 0.03578
C4 -0.04508 -0.01527 0.18325
N1 0.00035 0.00474 0.01159
N2 -0.00032 0.00063 0.00656
N3 0.00493 -0.00398 0.00302
N4 -0.00984 0.00550 -0.03879
O1 0.00200 0.00019 0.00821
O2 -0.00187 0.00013 0.00420
O3 -0.00066 -0.00210 0.00514
O4 -0.00269 -0.00158 0.00566
O5 0.00051 0.00101 0.00533
O6 -0.00179 -0.00466 -0.00329
O7 0.08537 0.03381 -0.22302
O8 0.03665 0.05963 -0.03812
O9 -0.07342 -0.07420 0.04806
O10 -0.00191 0.00033 0.00291
O11 -0.00256 0.00492 0.01538
O12 -0.00329 -0.00409 0.00567
Mn1 0.00085 0.00189 -0.00625
Mn2 0.00058 0.00275 -0.00675
Mn3 0.00526 0.01317 0.00319
Mn4 0.00543 -0.00159 0.01262
Y1 0.00081 -0.00313 -0.00897
Y2 -0.00056 -0.00164 -0.01230
Y3 0.00108 -0.00027 0.01644
Y4 -0.00342 -0.01427 -0.01576

O7 moved by -0.00042 -0.00310 -0.01467
C1 -0.00025 0.00496 0.01276
C2 0.00106 0.00003 0.01207
C3 -0.00436 -0.00258 -0.03757
C4 0.04109 0.01513 -0.18608
N1 0.00062 0.00071 -0.00848
N2 -0.00007 -0.00455 -0.01144
N3 0.00749 0.01387 0.04354
N4 0.00082 -0.00666 -0.00272
O1 -0.00019 -0.00110 -0.00603
O2 0.00112 0.00044 -0.01103
O3 -0.00207 -0.00178 -0.00522
O4 -0.00153 0.00130 -0.00672
O5 0.00016 -0.00371 -0.00818
O6 -0.00168 -0.00055 -0.00710
O7 -0.10701 -0.06441 0.22768
O8 -0.01841 -0.02447 0.05520
O9 0.07802 0.06600 -0.07584
O10 -0.00232 -0.00301 -0.00416
O11 -0.00118 -0.00914 -0.01502
O12 -0.00075 0.00139 -0.01104
Mn1 0.00078 0.00048 0.00717
Mn2 0.00033 -0.00098 0.00692
Mn3 0.00291 -0.01181 -0.00055
Mn4 0.00533 0.01232 0.00826
Y1 0.00044 -0.00042 0.01185
Y2 -0.00048 0.00355 0.00984
Y3 -0.00297 -0.00358 -0.01929
Y4 0.00309 0.01861 0.02116

O8 moved by 0.01500 0.00001 0.00002
C1 -0.00001 0.00039 0.00109
C2 0.00059 0.00034 0.00218
C3 -0.00027 -0.00291 -0.00658
C4 0.15638 0.10453 0.05775
N1 0.00048 0.00272 0.00121
N2 -0.00016 -0.00193 -0.00272
N3 0.00734 0.00408 0.02491
N4 -0.00331 0.00272 -0.01795
O1 0.00086 -0.00048 0.00092
O2 -0.00033 0.00016 -0.00357
O3 -0.00141 -0.00197 -0.00019
O4 -0.00204 -0.00042 -0.00182
O5 0.00021 -0.00190 -0.00141
O6 -0.00151 -0.00033 -0.00277
O7 0.00832 0.06962 0.01157
O8 -0.14716 -0.14759 -0.02404
O9 -0.03602 -0.01702 -0.03142
O10 -0.00226 -0.00080 -0.00041
O11 -0.00054 -0.00116 -0.00257
O12 -0.00222 -0.00154 -0.00339
Mn1 0.00101 0.00082 0.00090
Mn2 0.00040 0.00100 0.00059
Mn3 0.00416 -0.00228 0.00667
Mn4 0.01875 -0.00618 -0.01330
Y1 0.00061 -0.00197 0.00159
Y2 -0.00052 0.00194 -0.00213
Y3 -0.00162 -0.00348 0.00685
Y4 0.00025 0.00365 -0.00200

O8 moved by -0.01500 -0.00001 -0.00002
C1 -0.00002 -0.00009 0.00011
C2 0.00052 0.00032 0.00171
C3 -0.00081 0.00235 0.00486
C4 -0.16327 -0.10422 -0.05858
N1 0.00050 0.00273 0.00190
N2 -0.00024 -0.00201 -0.00217
N3 0.00502 0.00542 0.02163
N4 -0.00570 -0.00400 -0.02358
O1 0.00094 -0.00043 0.00125
O2 -0.00042 0.00042 -0.00327
O3 -0.00132 -0.00192 0.00011
O4 -0.00219 0.00014 0.00085
O5 0.00045 -0.00082 -0.00152
O6 -0.00197 -0.00501 -0.00778
O7 -0.03114 -0.09753 -0.00823
O8 0.16722 0.18047 0.04195
O9 0.04265 0.00947 0.00182
O10 -0.00196 -0.00194 -0.00080
O11 -0.00331 -0.00267 0.00321
O12 -0.00183 -0.00110 -0.00198
Mn1 0.00062 0.00159 0.00004
Mn2 0.00051 0.00074 -0.00041
Mn3 0.00399 0.00361 -0.00430
Mn4 -0.00750 0.01650 0.03363
Y1 0.00065 -0.00156 0.00128
Y2 -0.00053 -0.00013 -0.00028
Y3 -0.00038 -0.00115 -0.00867
Y4 -0.00050 0.00084 0.00719

O8 moved by 0.00373 0.01453 0.00002
C1 0.00016 -0.00216 -0.00544
C2 0.00053 0.00051 -0.00306
C3 0.00260 -0.00147 0.01404
C4 0.13874 0.44873 0.21186
N1 0.00041 0.00357 0.00669
N2 -0.00010 -0.00007 0.00222
N3 0.00056 0.02732 0.01274
N4 -0.00538 0.00802 -0.02916
O1 0.00132 -0.00002 0.00448
O2 -0.00103 -0.00081 0.00024
O3 -0.00120 -0.00213 0.00224
O4 -0.00216 0.00028 -0.00153
O5 0.00014 0.00131 0.00388
O6 -0.00143 0.00266 0.00476
O7 0.07277 0.11717 0.02100
O8 -0.19755 -0.58909 -0.31665
O9 -0.00688 0.00759 0.06487
O10 -0.00246 0.00123 -0.00085
O11 -0.00073 -0.01018 -0.00016
O12 -0.00058 -0.00545 0.00202
Mn1 0.00123 -0.00091 -0.00398
Mn2 0.00057 0.00256 -0.00398
Mn3 0.00359 0.01200 0.01537
Mn4 -0.00003 0.00741 0.00175
Y1 0.00074 -0.00300 -0.00282
Y2 -0.00059 0.00506 -0.00639
Y3 -0.00219 -0.01632 0.01773
Y4 -0.00106 -0.01381 -0.01192

O8 moved by -0.00373 -0.01453 -0.00002
C1 -0.00019 0.00238 0.00646
C2 0.00058 0.00015 0.00678
C3 -0.00359 0.00086 -0.01531
C4 -0.12951 -0.40906 -0.18249
N1 0.00056 0.00191 -0.00343
N2 -0.00029 -0.00382 -0.00698
N3 0.01186 -0.01770 0.03338
N4 -0.00367 -0.00926 -0.01254
O1 0.00050 -0.00088 -0.00219
O2 0.00026 0.00139 -0.00695
O3 -0.00152 -0.00176 -0.00224
O4 -0.00207 -0.00063 0.00053
O5 0.00051 -0.00397 -0.00666
O6 -0.00204 -0.00789 -0.01527
O7 -0.09128 -0.14184 -0.01674
O8 0.19769 0.57937 0.30020
O9 0.01323 -0.01506 -0.09244
O10 -0.00176 -0.00393 -0.00031
O11 -0.00310 0.00604 0.00110
O12 -0.00344 0.00275 -0.00727
Mn1 0.00040 0.00328 0.00481
Mn2 0.00034 -0.00078 0.00404
Mn3 0.00462 -0.01061 -0.01286
Mn4 0.01085 0.00311 0.01936
Y1 0.00052 -0.00056 0.00553
Y2 -0.00045 -0.00321 0.00372
Y3 0.00016 0.01168 -0.01909
Y4 0.00080 0.01806 0.01681

O8 moved by 0.00042 0.00310 0.01467
C1 0.00034 -0.00549 -0.01414
C2 0.00022 0.00083 -0.01087
C3 0.00546 0.00117 0.04026
C4 0.07173 0.28020 0.31059
N1 0.00031 0.00512 0.01390
N2 -0.00015 0.00191 0.00867
N3 0.00102 0.02096 -0.00259
N4 -0.00835 -0.00079 -0.04362
O1 0.00217 0.00036 0.00992
O2 -0.00224 -0.00074 0.00619
O3 -0.00071 -0.00237 0.00624
O4 -0.00218 -0.00278 -0.00022
O5 0.00006 0.00300 0.00887
O6 -0.00157 0.00536 0.00613
O7 0.01557 0.02565 -0.04530
O8 -0.06652 -0.42089 -0.41984
O9 0.00165 0.10254 0.11317
O10 -0.00164 -0.00018 0.00346
O11 -0.00486 -0.01580 0.01493
O12 -0.00176 -0.00436 0.00651
Mn1 0.00130 -0.00127 -0.00866
Mn2 0.00064 0.00347 -0.00882
Mn3 0.00830 0.01743 -0.00208
Mn4 -0.01683 0.00702 0.02788
Y1 0.00086 -0.00365 -0.01125
Y2 -0.00074 0.00368 -0.01691
Y3 -0.00185 -0.00313 0.01622
Y4 -0.00026 -0.01726 -0.00868

O8 moved by -0.00042 -0.00310 -0.01467
C1 -0.00036 0.00575 0.01526
C2 0.00089 -0.00017 0.01470
C3 -0.00652 -0.00173 -0.04190
C4 -0.06723 -0.25332 -0.29876
N1 0.00067 0.00034 -0.01074
N2 -0.00025 -0.00583 -0.01349
N3 0.01134 -0.01142 0.04905
N4 -0.00062 -0.00027 0.00200
O1 -0.00036 -0.00127 -0.00771
O2 0.00148 0.00132 -0.01298
O3 -0.00201 -0.00151 -0.00630
O4 -0.00205 0.00252 -0.00068
O5 0.00059 -0.00564 -0.01162
O6 -0.00192 -0.01078 -0.01673
O7 -0.03795 -0.05598 0.04744
O8 0.07355 0.42487 0.42128
O9 0.00449 -0.10486 -0.13691
O10 -0.00259 -0.00249 -0.00473
O11 0.00115 0.01200 -0.01437
O12 -0.00225 0.00161 -0.01184
Mn1 0.00033 0.00369 0.00955
Mn2 0.00027 -0.00168 0.00892
Mn3 -0.00009 -0.01590 0.00492
Mn4 0.02945 0.00271 -0.00855
Y1 0.00040 0.00009 0.01410
Y2 -0.00030 -0.00188 0.01446
Y3 -0.00017 -0.00154 -0.01829
Y4 0.00003 0.02138 0.01386

O9 moved by 0.01500 0.00001 0.00002
C1 -0.00005 0.00205 0.00538
C2 0.00077 0.00025 0.00574
C3 -0.00178 -0.00153 -0.01445
C4 0.14734 -0.00896 -0.09434
N1 0.00073 0.00202 -0.00227
N2 -0.00018 -0.00300 -0.00598
N3 0.00653 0.00822 0.03016
N4 -0.00372 -0.00018 -0.01277
O1 0.00053 -0.00076 -0.00156
O2 0.00016 0.00049 -0.00621
O3 -0.00162 -0.00191 -0.00195
O4 -0.00208 0.00018 -0.00294
O5 0.00302 -0.00506 -0.00638
O6 -0.00175 -0.00226 -0.00666
O7 0.02771 0.02670 -0.08662
O8 -0.03070 0.01730 0.00879
O9 -0.17084 -0.04459 0.16948
O10 -0.00326 -0.00031 -0.00093
O11 -0.00185 -0.00348 -0.00272
O12 0.01121 -0.00200 -0.00716
Mn1 0.00077 0.00094 0.00321
Mn2 0.00037 -0.00001 0.00340
Mn3 0.00905 0.00445 -0.00116
Mn4 0.00558 0.00765 0.01090
Y1 0.00064 -0.00119 0.00501
Y2 -0.00050 0.00169 0.00309
Y3 -0.00168 -0.00785 0.00590
Y4 0.00560 0.01115 0.00301

O9 moved by -0.01500 -0.00001 -0.00002
C1 0.00003 -0.00184 -0.00442
C2 0.00034 0.00042 -0.00205
C3 0.00077 0.00102 0.01321
C4 -0.15228 0.00810 0.08898
N1 0.00024 0.00346 0.00558
N2 -0.00021 -0.00087 0.00127
N3 0.00578 0.00151 0.01608
N4 -0.00531 -0.00113 -0.02909
O1 0.00130 -0.00013 0.00387
O2 -0.00093 0.00008 -0.00048
O3 -0.00110 -0.00199 0.00196
O4 -0.00215 -0.00049 0.00203
O5 -0.00235 0.00240 0.00360
O6 -0.00173 -0.00300 -0.00371
O7 -0.05030 -0.05520 0.08770
O8 0.04802 0.01767 0.00894
O9 0.17797 0.03544 -0.19450
O10 -0.00097 -0.00227 -0.00023
O11 -0.00194 -0.00050 0.00356
O12 -0.01528 -0.00081 0.00224
Mn1 0.00087 0.00144 -0.00241
Mn2 0.00053 0.00180 -0.00338
Mn3 -0.00077 -0.00303 0.00392
Mn4 0.00519 0.00302 0.01019
Y1 0.00062 -0.00235 -0.00232
Y2 -0.00054 0.00016 -0.00574
Y3 -0.00036 0.00318 -0.00770
Y4 -0.00545 -0.00605 0.00290

O9 moved by 0.00373 0.01453 0.00002
C1 -0.00001 0.00048 0.00100
C2 0.00042 0.00025 0.00075
C3 0.00131 -0.00048 0.00318
C4 0.03368 0.14378 0.01265
N1 0.00049 0.00325 0.00120
N2 -0.00015 -0.00198 -0.00262
N3 0.00538 0.00823 0.02084
N4 -0.00337 0.01760 -0.02336
O1 0.00098 -0.00021 0.00214
O2 -0.00046 -0.00001 -0.00269
O3 -0.00127 -0.00177 0.00038
O4 -0.00227 -0.00044 -0.00213
O5 0.00170 -0.00232 0.01069
O6 -0.00162 -0.00051 -0.00336
O7 0.03794 -0.01710 -0.08832
O8 -0.01377 0.03200 0.10762
O9 -0.07824 -0.20764 -0.02697
O10 -0.00325 0.00763 -0.00209
O11 -0.00257 -0.00570 0.00082
O12 0.00095 -0.01053 -0.01360
Mn1 0.00092 0.00057 0.00022
Mn2 0.00017 0.00481 0.00053
Mn3 0.01093 0.02542 0.00101
Mn4 0.00829 0.00244 0.00492
Y1 0.00066 -0.00602 0.00073
Y2 -0.00061 0.00213 -0.00239
Y3 -0.00048 -0.00655 0.00745
Y4 0.00423 0.01267 -0.00863

O9 moved by -0.00373 -0.01453 -0.00002
C1 -0.00001 -0.00028 -0.00004
C2 0.00069 0.00041 0.00293
C3 -0.00228 0.00010 -0.00406
C4 -0.03944 -0.14507 -0.01108
N1 0.00049 0.00224 0.00211
N2 -0.00025 -0.00190 -0.00209
N3 0.00691 0.00138 0.02522
N4 -0.00570 -0.01857 -0.01866
O1 0.00085 -0.00068 0.00018
O2 -0.00032 0.00058 -0.00399
O3 -0.00145 -0.00212 -0.00036
O4 -0.00196 0.00014 0.00124
O5 -0.00097 -0.00031 -0.01341
O6 -0.00185 -0.00478 -0.00703
O7 -0.05944 -0.01299 0.09075
O8 0.03171 0.00290 -0.09254
O9 0.08521 0.20352 -0.00437
O10 -0.00098 -0.01033 0.00093
O11 -0.00120 0.00176 0.00000
O12 -0.00500 0.00776 0.00837
Mn1 0.00071 0.00183 0.00057
Mn2 0.00073 -0.00299 -0.00059
Mn3 -0.00380 -0.02699 0.00298
Mn4 0.00245 0.00823 0.01617
Y1 0.00061 0.00245 0.00193
Y2 -0.00044 -0.00031 -0.00026
Y3 -0.00153 0.00195 -0.00940
Y4 -0.00376 -0.00794 0.01445

O9 moved by 0.00042 0.00310 0.01467
C1 0.00044 -0.00808 -0.01997
C2 -0.00014 0.00080 -0.01450
C3 0.00515 0.00386 0.04134
C4 -0.08079 0.06160 0.35759
N1 0.00028 0.00546 0.01860
N2 -0.00030 0.00291 0.01290
N3 0.00231 0.00475 -0.00057
N4 -0.00621 0.00275 -0.04878
O1 0.00253 0.00091 0.01246
O2 -0.00269 -0.00087 0.00873
O3 -0.00032 -0.00227 0.00809
O4 -0.00207 -0.00180 0.00743
O5 -0.00022 0.01136 0.02005
O6 -0.00162 -0.00023 0.00477
O7 -0.07609 -0.06795 0.05951
O8 -0.01099 0.10196 0.13495
O9 0.15859 -0.09965 -0.60877
O10 -0.00239 0.00190 -0.00020
O11 -0.00243 -0.00450 0.01357
O12 -0.00043 -0.01371 0.02198
Mn1 0.00114 0.00057 -0.01181
Mn2 0.00082 0.00438 -0.01136
Mn3 0.00249 0.01111 0.02659
Mn4 0.01012 -0.00613 -0.00738
Y1 0.00099 -0.00443 -0.01290
Y2 -0.00064 0.00058 -0.02012
Y3 -0.00055 0.00746 -0.01602
Y4 0.00299 -0.01272 0.02380

O9 moved by -0.00042 -0.00310 -0.01467
C1 -0.00047 0.00840 0.02123
C2 0.00125 -0.00015 0.01842
C3 -0.00627 -0.00435 -0.04343
C4 0.09436 -0.06703 -0.40494
N1 0.00070 -0.00001 -0.01556
N2 -0.00010 -0.00685 -0.01781
N3 0.01008 0.00486 0.04728
N4 -0.00275 -0.00391 0.00748
O1 -0.00074 -0.00182 -0.01031
O2 0.00195 0.00145 -0.01559
O3 -0.00240 -0.00161 -0.00820
O4 -0.00216 0.00153 -0.00842
O5 0.00086 -0.01383 -0.02242
O6 -0.00186 -0.00513 -0.01533
O7 0.05591 0.03987 -0.05698
O8 0.02961 -0.07120 -0.12345
O9 -0.17329 0.09882 0.63057
O10 -0.00185 -0.00452 -0.00108
O11 -0.00135 0.00062 -0.01291
O12 -0.00356 0.01072 -0.02728
Mn1 0.00048 0.00184 0.01279
Mn2 0.00009 -0.00258 0.01159
Mn3 0.00566 -0.00994 -0.02406
Mn4 0.00052 0.01702 0.02885
Y1 0.00027 0.00084 0.01584
Y2 -0.00040 0.00124 0.01776
Y3 -0.00148 -0.01221 0.01428
Y4 -0.00308 0.01796 -0.01834

O10 moved by 0.01500 0.00001 0.00002
C1 -0.00082 -0.00006 -0.00092
C2 0.00114 0.00031 0.00137
C3 0.00370 0.00024 -0.00079
C4 -0.00207 -0.00008 -0.00111
N1 0.00073 0.00465 0.00193
N2 0.00009 -0.00181 -0.00143
N3 0.00466 0.00457 0.02422
N4 0.00675 0.00139 -0.02024
O1 0.00443 0.00041 0.00171
O2 -0.00075 -0.00006 -0.00250
O3 -0.00230 -0.00184 0.00070
O4 -0.00210 -0.00012 0.00027
O5 0.03100 0.00038 -0.00318
O6 -0.00181 -0.00269 -0.00447
O7 -0.01131 -0.01506 0.00192
O8 0.00871 0.01685 0.00878
O9 0.00210 -0.00424 -0.01433
O10 -0.13706 0.01627 -0.02874
O11 -0.00194 -0.00198 0.00105
O12 0.01087 -0.00450 -0.00550
Mn1 0.00083 0.00123 -0.00039
Mn2 0.00298 0.00037 0.00160
Mn3 0.01287 -0.01370 0.01913
Mn4 0.00535 0.00544 0.00972
Y1 0.05154 -0.00779 0.01006
Y2 -0.00056 0.00087 -0.00257
Y3 -0.00100 -0.00244 -0.00207
Y4 0.01397 0.00342 0.00574

O10 moved by -0.01500 -0.00001 -0.00002
C1 0.00081 0.00025 0.00184
C2 0.00011 0.00049 0.00226
C3 -0.00477 -0.00076 -0.00108
C4 -0.00278 -0.00108 -0.00020
N1 0.00027 0.00100 0.00122
N2 -0.00049 -0.00209 -0.00329
N3 0.00769 0.00509 0.02237
N4 -0.01573 -0.00260 -0.02149
O1 -0.00267 -0.00144 0.00057
O2 -0.00007 0.00056 -0.00413
O3 -0.00051 -0.00211 -0.00044
O4 -0.00213 -0.00016 -0.00111
O5 -0.03024 -0.00417 0.00008
O6 -0.00167 -0.00264 -0.00588
O7 -0.01071 -0.01426 0.00130
O8 0.00902 0.01750 0.00765
O9 0.00439 -0.00249 -0.01421
O10 0.13245 -0.01802 0.02355
O11 -0.00184 -0.00193 -0.00022
O12 -0.01486 0.00212 -0.00010
Mn1 0.00080 0.00119 0.00116
Mn2 -0.00207 0.00151 -0.00130
Mn3 -0.00462 0.01561 -0.01692
Mn4 0.00535 0.00535 0.01142
Y1 -0.05006 0.00386 -0.00258
Y2 -0.00049 0.00095 -0.00016
Y3 -0.00102 -0.00230 0.00011
Y4 -0.01421 0.00057 -0.00044

O10 moved by 0.00373 0.01453 0.00002
C1 -0.00057 -0.00139 -0.00006
C2 0.00287 0.00275 0.00717
C3 0.00044 -0.00227 0.00055
C4 -0.00403 -0.00265 -0.00198
N1 -0.00043 0.00559 0.01743
N2 -0.00006 0.00009 0.00172
N3 0.00596 0.00578 0.02357
N4 -0.00282 -0.01070 -0.01765
O1 -0.00114 -0.00106 -0.00625
O2 -0.00027 0.00113 -0.00637
O3 -0.00258 -0.00380 -0.00175
O4 -0.00211 -0.00061 0.00035
O5 0.01219 0.04294 -0.01143
O6 -0.00178 -0.00232 -0.00489
O7 -0.00911 -0.01358 0.00295
O8 0.00938 0.01949 0.00889
O9 0.00393 0.00512 -0.01308
O10 -0.01816 -0.14903 0.01212
O11 -0.00189 -0.00202 0.00027
O12 -0.00125 0.03786 -0.00445
Mn1 0.00076 0.00018 -0.00063
Mn2 0.00145 -0.02449 -0.00295
Mn3 -0.00922 0.03136 -0.02212
Mn4 0.00536 0.00529 0.01058
Y1 0.01320 0.04004 0.00674
Y2 -0.00048 0.00135 -0.00056
Y3 -0.00099 -0.00205 -0.00193
Y4 0.00133 0.01700 0.00373

O10 moved by -0.00373 -0.01453 -0.00002
C1 0.00052 0.00161 0.00128
C2 -0.00177 -0.00210 -0.00326
C3 -0.00148 0.00179 -0.00204
C4 -0.00086 0.00157 0.00098
N1 0.00134 -0.00034 -0.01411
N2 -0.00033 -0.00399 -0.00659
N3 0.00639 0.00387 0.02283
N4 -0.00620 0.00962 -0.02393
O1 0.00297 0.00025 0.00843
O2 -0.00047 -0.00054 -0.00048
O3 -0.00013 -0.00008 0.00162
O4 -0.00212 0.00032 -0.00134
O5 -0.01210 -0.04613 0.00895
O6 -0.00170 -0.00299 -0.00562
O7 -0.01290 -0.01570 0.00008
O8 0.00835 0.01477 0.00738
O9 0.00260 -0.01190 -0.01567
O10 0.01549 0.14906 -0.00999
O11 -0.00188 -0.00190 0.00040
O12 -0.00266 -0.04037 -0.00086
Mn1 0.00086 0.00222 0.00156
Mn2 -0.00053 0.02626 0.00287
Mn3 0.01652 -0.02889 0.02292
Mn4 0.00533 0.00550 0.01075
Y1 -0.01230 -0.04365 -0.00394
Y2 -0.00056 0.00049 -0.00185
Y3 -0.00103 -0.00268 0.00025
Y4 -0.00140 -0.01603 -0.00065

O10 moved by 0.00042 0.00310 0.01467
C1 -0.00021 -0.00081 -0.01307
C2 0.00068 0.00007 -0.01496
C3 -0.00377 -0.00031 -0.03122
C4 -0.00193 -0.00175 -0.00465
N1 -0.00009 0.02963 0.03310
N2 -0.00018 0.00138 0.01375
N3 0.00837 0.00577 0.04827
N4 -0.00048 0.00694 0.01254
O1 0.00427 -0.00767 0.01542
O2 -0.00328 -0.00127 0.00957
O3 -0.00143 -0.00298 0.00960
O4 -0.00192 0.00015 0.01118
O5 0.00235 -0.00736 -0.03675
O6 -0.00205 -0.00372 0.00576
O7 -0.01151 -0.01423 0.00540
O8 0.00916 0.01736 0.01250
O9 0.00306 -0.00298 -0.01323
O10 -0.02755 -0.01555 -0.18781
O11 -0.00211 -0.00112 0.00919
O12 0.00104 0.00493 -0.02805
Mn1 0.00110 0.00128 -0.01226
Mn2 0.00031 -0.01026 0.01600
Mn3 0.01576 -0.01618 0.04779
Mn4 0.00553 0.00871 -0.00027
Y1 0.00677 0.00652 0.08115
Y2 -0.00072 0.00009 -0.01855
Y3 -0.00082 -0.00644 -0.01938
Y4 -0.00038 0.00979 0.04893

O10 moved by -0.00042 -0.00310 -0.01467
C1 0.00017 0.00120 0.01434
C2 0.00044 0.00057 0.01878
C3 0.00272 -0.00018 0.02983
C4 -0.00290 0.00061 0.00338
N1 0.00101 -0.02369 -0.02934
N2 -0.00021 -0.00531 -0.01851
N3 0.00397 0.00388 -0.00200
N4 -0.00859 -0.00819 -0.05459
O1 -0.00243 0.00666 -0.01313
O2 0.00252 0.00185 -0.01635
O3 -0.00130 -0.00092 -0.00967
O4 -0.00231 -0.00043 -0.01214
O5 -0.00164 0.00506 0.03400
O6 -0.00143 -0.00158 -0.01623
O7 -0.01051 -0.01511 -0.00223
O8 0.00856 0.01699 0.00388
O9 0.00341 -0.00377 -0.01530
O10 0.02369 0.01294 0.18586
O11 -0.00167 -0.00281 -0.00845
O12 -0.00508 -0.00795 0.02282
Mn1 0.00053 0.00111 0.01315
Mn2 0.00060 0.01197 -0.01569
Mn3 -0.00835 0.01949 -0.04676
Mn4 0.00516 0.00204 0.02152
Y1 -0.00502 -0.01046 -0.07572
Y2 -0.00032 0.00175 0.01603
Y3 -0.00120 0.00175 0.01763
Y4 0.00017 -0.00744 -0.04516

O11 moved by 0.01500 0.00001 0.00002
C1 0.00004 0.00033 0.00100
C2 0.00037 -0.00116 0.00261
C3 -0.00075 -0.00027 -0.00090
C4 -0.00192 0.00084 0.00076
N1 0.00045 0.00264 0.00122
N2 0.00001 -0.00203 -0.00271
N3 0.00555 0.00457 0.02339
N4 -0.00442 -0.00055 -0.02084
O1 0.00060 -0.00036 0.00038
O2 0.00902 0.00049 -0.00491
O3 -0.00238 -0.00175 0.00193
O4 0.03273 0.00451 -0.00076
O5 0.00033 -0.00137 -0.00170
O6 0.01511 -0.00118 -0.00528
O7 -0.01312 -0.01507 0.00094
O8 0.01030 0.01801 0.00485
O9 0.00331 -0.00407 -0.01476
O10 -0.00216 -0.00135 -0.00089
O11 -0.17526 -0.01012 0.01352
O12 -0.00199 -0.00134 -0.00291
Mn1 0.00123 0.00108 0.00051
Mn2 0.00045 0.00084 0.00031
Mn3 0.00405 0.00063 0.00167
Mn4 0.00811 0.00808 0.00908
Y1 0.00061 -0.00179 0.00182
Y2 0.09902 0.00066 -0.00959
Y3 0.01081 -0.00250 -0.00178
Y4 -0.00012 0.00225 0.00298

O11 moved by -0.01500 -0.00001 -0.00002
C1 -0.00006 -0.00006 0.00018
C2 0.00093 0.00195 0.00150
C3 -0.00027 -0.00021 -0.00034
C4 -0.00303 -0.00200 -0.00176
N1 0.00052 0.00285 0.00189
N2 -0.00040 -0.00192 -0.00213
N3 0.00680 0.00506 0.02287
N4 -0.00461 -0.00065 -0.02101
O1 0.00115 -0.00061 0.00165
O2 -0.00978 -0.00014 -0.00195
O3 -0.00049 -0.00209 -0.00238
O4 -0.03702 -0.00349 -0.00018
O5 0.00033 -0.00133 -0.00126
O6 -0.01855 -0.00469 -0.00477
O7 -0.00884 -0.01427 0.00202
O8 0.00752 0.01627 0.01143
O9 0.00323 -0.00264 -0.01400
O10 -0.00207 -0.00136 -0.00046
O11 0.17120 0.00610 -0.00526
O12 -0.00203 -0.00135 -0.00250
Mn1 0.00040 0.00134 0.00023
Mn2 0.00046 0.00092 -0.00010
Mn3 0.00417 0.00083 0.00094
Mn4 0.00258 0.00315 0.01171
Y1 0.00064 -0.00178 0.00125
Y2 -0.09979 0.00023 0.00040
Y3 -0.01286 -0.00214 -0.00032
Y4 -0.00013 0.00202 0.00230

O11 moved by 0.00373 0.01453 0.00002
C1 0.00004 0.00234 0.00370
C2 0.00343 0.00340 -0.00268
C3 -0.00110 0.00063 -0.00729
C4 0.00541 0.01562 0.00255
N1 0.00047 0.00127 -0.00007
N2 0.00033 0.00041 -0.00515
N3 0.00647 0.01460 0.03158
N4 -0.00407 -0.00087 -0.01718
O1 0.00079 -0.00086 0.00467
O2 -0.00160 -0.00086 0.00634
O3 -0.00233 -0.00412 0.00287
O4 0.00893 0.04087 -0.02276
O5 0.00030 -0.00137 -0.00079
O6 0.00312 0.04283 0.00168
O7 -0.01579 -0.02302 0.01027
O8 0.00994 0.00912 -0.00467
O9 0.00181 -0.00690 -0.01616
O10 -0.00214 -0.00141 0.00024
O11 -0.05250 -0.24232 0.01905
O12 -0.00205 -0.00132 -0.00266
Mn1 0.00215 -0.01577 0.00030
Mn2 0.00044 0.00049 0.00005
Mn3 0.00386 -0.00036 0.00186
Mn4 0.00706 0.07834 -0.02678
Y1 0.00074 -0.00070 -0.00018
Y2 0.02554 0.04490 0.01027
Y3 0.00093 0.04203 0.00979
Y4 -0.00021 0.00305 0.00111

O11 moved by -0.00373 -0.01453 -0.00002
C1 -0.00006 -0.00207 -0.00261
C2 -0.00230 -0.00268 0.00621
C3 0.00001 -0.00112 0.00551
C4 -0.01025 -0.01671 -0.00369
N1 0.00051 0.00416 0.00327
N2 -0.00073 -0.00431 0.00031
N3 0.00585 -0.00483 0.01502
N4 -0.00491 -0.00032 -0.02430
O1 0.00105 -0.00004 -0.00228
O2 0.00083 0.00165 -0.01289
O3 -0.00037 0.00017 -0.00279
O4 -0.01256 -0.04082 0.02123
O5 0.00035 -0.00130 -0.00198
O6 -0.00684 -0.04830 -0.01239
O7 -0.00624 -0.00640 -0.00713
O8 0.00776 0.02525 0.02101
O9 0.00469 0.00017 -0.01243
O10 -0.00207 -0.00131 -0.00137
O11 0.04900 0.23782 -0.02460
O12 -0.00198 -0.00137 -0.00260
Mn1 -0.00050 0.01804 0.00077
Mn2 0.00047 0.00128 0.00002
Mn3 0.00435 0.00179 0.00056
Mn4 0.00374 -0.07338 0.05228
Y1 0.00053 -0.00282 0.00283
Y2 -0.02702 -0.04282 -0.01269
Y3 -0.00327 -0.04100 -0.00920
Y4 -0.00005 0.00125 0.00388

O11 moved by 0.00042 0.00310 0.01467
C1 0.00008 -0.00199 -0.00781
C2 0.00322 0.00714 -0.02207
C3 -0.00137 -0.00077 -0.00918
C4 0.00360 -0.00132 -0.01802
N1 0.00054 0.00238 0.00867
N2 -0.00027 0.00031 0.00100
N3 0.00668 0.00682 0.02620
N4 -0.00432 -0.00037 -0.01481
O1 0.00296 -0.00091 0.01716
O2 -0.00702 0.01287 0.02685
O3 -0.00091 -0.00530 0.01070
O4 -0.00188 -0.01458 -0.03345
O5 0.00021 0.00001 0.00701
O6 0.00044 0.01737 -0.03212
O7 -0.01501 -0.01036 0.01763
O8 0.00620 0.01542 0.02024
O9 -0.00015 -0.00292 -0.00160
O10 -0.00151 -0.00160 0.00841
O11 0.00112 -0.03326 -0.16819
O12 -0.00252 -0.00153 0.00452
Mn1 0.00020 -0.00667 0.00766
Mn2 0.00054 0.00161 -0.00682
Mn3 0.00458 0.00245 -0.00785
Mn4 0.00501 -0.01974 0.04722
Y1 0.00100 -0.00053 -0.01552
Y2 -0.00026 0.01609 0.10029
Y3 -0.00084 0.01972 0.04549
Y4 -0.00035 -0.00030 -0.01164

O11 moved by -0.00042 -0.00310 -0.01467
C1 -0.00011 0.00221 0.00885
C2 -0.00216 -0.00657 0.02600
C3 0.00034 0.00028 0.00781
C4 -0.00836 0.00034 0.01679
N1 0.00043 0.00312 -0.00542
N2 -0.00013 -0.00421 -0.00573
N3 0.00566 0.00286 0.02010
N4 -0.00471 -0.00082 -0.02695
O1 -0.00116 0.00002 -0.01504
O2 0.00634 -0.01254 -0.03417
O3 -0.00180 0.00144 -0.01076
O4 -0.00239 0.01392 0.03262
O5 0.00045 -0.00269 -0.00986
O6 -0.00393 -0.02238 0.02183
O7 -0.00707 -0.01885 -0.01413
O8 0.01149 0.01876 -0.00387
O9 0.00663 -0.00383 -0.02698
O10 -0.00272 -0.00111 -0.00964
O11 -0.00453 0.02899 0.17144
O12 -0.00151 -0.00116 -0.00981
Mn1 0.00144 0.00917 -0.00697
Mn2 0.00037 0.00017 0.00693
Mn3 0.00364 -0.00096 0.01033
Mn4 0.00563 0.02988 -0.02608
Y1 0.00026 -0.00304 0.01835
Y2 -0.00097 -0.01467 -0.10562
Y3 -0.00124 -0.02286 -0.04676
Y4 0.00010 0.00454 0.01670

O12 moved by 0.01500 0.00001 0.00002
C1 0.00180 0.00095 0.00219
C2 0.00068 0.00026 0.00270
C3 -0.00062 -0.00027 0.00091
C4 0.00140 -0.00061 -0.00171
N1 0.00512 0.00291 0.00098
N2 -0.00087 -0.00237 -0.00342
N3 0.00616 0.00485 0.02198
N4 -0.00563 -0.00188 -0.02122
O1 0.00104 -0.00067 0.00069
O2 -0.00029 0.00035 -0.00398
O3 -0.00136 -0.00191 -0.00030
O4 -0.00210 -0.00012 -0.00113
O5 0.01890 -0.00085 0.00033
O6 -0.00170 -0.00261 -0.00585
O7 -0.01075 -0.01418 0.00018
O8 0.00867 0.01869 0.00812
O9 0.01649 -0.00361 -0.01319
O10 0.01074 -0.00411 0.00264
O11 -0.00187 -0.00200 -0.00012
O12 -0.16211 0.02673 0.03089
Mn1 0.00083 0.00123 0.00121
Mn2 0.07884 0.00066 -0.00230
Mn3 0.01988 -0.02706 -0.03097
Mn4 0.00534 0.00524 0.01125
Y1 0.00381 -0.00382 0.00095
Y2 -0.00053 0.00096 -0.00036
Y3 -0.00100 -0.00217 0.00007
Y4 0.00910 0.00544 -0.00059

O12 moved by -0.01500 -0.00001 -0.00002
C1 -0.00183 -0.00069 -0.00114
C2 0.00043 0.00040 0.00107
C3 -0.00044 -0.00023 -0.00251
C4 -0.00635 -0.00050 0.00048
N1 -0.00418 0.00247 0.00223
N2 0.00048 -0.00153 -0.00134
N3 0.00619 0.00480 0.02449
N4 -0.00336 0.00072 -0.02037
O1 0.00078 -0.00020 0.00154
O2 -0.00047 0.00022 -0.00278
O3 -0.00136 -0.00197 0.00026
O4 -0.00213 -0.00017 0.00022
O5 -0.01833 -0.00141 -0.00322
O6 -0.00177 -0.00269 -0.00458
O7 -0.01121 -0.01511 0.00297
O8 0.00906 0.01563 0.00823
O9 -0.00998 -0.00293 -0.01581
O10 -0.01498 0.00101 -0.00390
O11 -0.00191 -0.00192 0.00087
O12 0.15796 -0.03033 -0.04008
Mn1 0.00080 0.00117 -0.00037
Mn2 -0.07828 0.00282 0.00771
Mn3 -0.01100 0.02741 0.03230
Mn4 0.00535 0.00555 0.00998
Y1 -0.00257 0.00014 0.00205
Y2 -0.00051 0.00088 -0.00219
Y3 -0.00102 -0.00256 -0.00189
Y4 -0.00939 -0.00095 0.00575

O12 moved by 0.00373 0.01453 0.00002
C1 0.00005 0.00147 0.00278
C2 -0.00070 -0.00031 -0.00068
C3 -0.00101 0.00185 -0.00354
C4 -0.00193 0.00284 0.00513
N1 0.00045 -0.00086 -0.00284
N2 -0.00018 -0.00285 -0.00448
N3 0.00644 0.00403 0.02523
N4 -0.00371 0.01004 -0.01930
O1 0.00149 0.00182 0.00309
O2 -0.00024 -0.00012 -0.00260
O3 -0.00042 -0.00089 0.00013
O4 -0.00212 0.00014 -0.00083
O5 0.00753 0.03839 0.00915
O6 -0.00173 -0.00286 -0.00537
O7 -0.01153 -0.01410 -0.00155
O8 0.00860 0.01352 0.00608
O9 0.00599 -0.01251 -0.02407
O10 -0.00220 0.03787 -0.00178
O11 -0.00188 -0.00195 0.00006
O12 -0.01497 -0.09376 -0.03556
Mn1 0.00084 0.00163 0.00088
Mn2 0.01967 0.02566 0.00646
Mn3 -0.01494 0.02775 0.01503
Mn4 0.00525 0.00604 0.01089
Y1 0.00068 -0.03323 0.01440
Y2 -0.00051 0.00079 -0.00124
Y3 -0.00106 -0.00324 -0.00010
Y4 0.00208 -0.00713 0.00458

O12 moved by -0.00373 -0.01453 -0.00002
C1 -0.00009 -0.00112 -0.00151
C2 0.00180 0.00096 0.00443
C3 -0.00001 -0.00232 0.00223
C4 -0.00286 -0.00400 -0.00645
N1 0.00050 0.00648 0.00586
N2 -0.00022 -0.00111 -0.00044
N3 0.00589 0.00560 0.02104
N4 -0.00531 -0.01115 -0.02251
O1 0.00031 -0.00275 -0.00080
O2 -0.00052 0.00068 -0.00416
O3 -0.00230 -0.00297 -0.00015
O4 -0.00211 -0.00042 -0.00016
O5 -0.00656 -0.04080 -0.01166
O6 -0.00175 -0.00245 -0.00513
O7 -0.01052 -0.01525 0.00471
O8 0.00912 0.02083 0.01028
O9 0.00055 0.00565 -0.00443
O10 -0.00214 -0.04074 0.00059
O11 -0.00190 -0.00198 0.00066
O12 0.00897 0.08933 0.03210
Mn1 0.00079 0.00078 0.00004
Mn2 -0.01789 -0.02399 -0.00639
Mn3 0.02407 -0.02676 -0.01338
Mn4 0.00545 0.00472 0.01039
Y1 0.00058 0.02954 -0.01190
Y2 -0.00053 0.00104 -0.00126
Y3 -0.00097 -0.00145 -0.00161
Y4 -0.00238 0.01362 -0.00044

O12 moved by 0.00042 0.00310 0.01467
C1 0.00053 -0.01287 -0.02407
C2 0.00085 0.00174 -0.00513
C3 -0.00226 0.00133 -0.01424
C4 0.00308 -0.00522 -0.02079
N1 0.00050 -0.00529 0.02576
N2 -0.00035 0.00496 0.01414
N3 0.00676 0.00447 0.03325
N4 -0.00256 0.00754 -0.01407
O1 0.00130 0.00173 0.00399
O2 -0.00175 0.00060 0.00279
O3 -0.00076 -0.00365 0.00325
O4 -0.00198 -0.00086 0.00843
O5 0.00058 0.02451 -0.02348
O6 -0.00190 -0.00251 0.00310
O7 -0.01529 -0.01920 0.01038
O8 0.00812 0.02120 0.01589
O9 -0.00110 -0.01509 0.01030
O10 -0.00504 0.00602 -0.02602
O11 -0.00209 -0.00194 0.00747
O12 0.03292 -0.06343 -0.14508
Mn1 0.00096 0.00011 -0.01033
Mn2 -0.00033 0.01130 0.05721
Mn3 -0.02581 0.02554 0.05505
Mn4 0.00588 0.00525 0.00110
Y1 0.00126 0.00885 0.01639
Y2 -0.00050 0.00073 -0.01324
Y3 -0.00081 -0.00246 -0.01534
Y4 -0.00022 0.00665 0.04326

O12 moved by -0.00042 -0.00310 -0.01467
C1 -0.00056 0.01306 0.02515
C2 0.00027 -0.00107 0.00900
C3 0.00121 -0.00185 0.01276
C4 -0.00797 0.00408 0.01967
N1 0.00049 0.01060 -0.02246
N2 -0.00004 -0.00883 -0.01892
N3 0.00558 0.00519 0.01313
N4 -0.00646 -0.00884 -0.02757
O1 0.00050 -0.00264 -0.00182
O2 0.00100 -0.00001 -0.00961
O3 -0.00197 -0.00025 -0.00333
O4 -0.00225 0.00058 -0.00940
O5 0.00006 -0.02732 0.02048
O6 -0.00157 -0.00279 -0.01358
O7 -0.00669 -0.01007 -0.00727
O8 0.00962 0.01312 0.00044
O9 0.00763 0.00866 -0.03917
O10 0.00083 -0.00867 0.02488
O11 -0.00168 -0.00198 -0.00676
O12 -0.03965 0.06284 0.14160
Mn1 0.00067 0.00228 0.01123
Mn2 0.00137 -0.00931 -0.05645
Mn3 0.03659 -0.02661 -0.05478
Mn4 0.00481 0.00553 0.02019
Y1 0.00000 -0.01235 -0.01332
Y2 -0.00055 0.00111 0.01076
Y3 -0.00122 -0.00226 0.01361
Y4 -0.00005 -0.00219 -0.03851

Mn1 moved by 0.01500 0.00001 0.00002
C1 0.00155 0.00028 0.00085
C2 0.00320 0.00319 -0.00051
C3 -0.00059 -0.00045 -0.00127
C4 -0.00249 -0.00100 -0.00086
N1 0.00306 0.00262 0.00146
N2 0.07192 -0.00177 -0.00167
N3 0.00611 0.00413 0.02344
N4 -0.00448 -0.00051 -0.02052
O1 0.00089 -0.00048 0.00235
O2 -0.00119 0.00115 -0.00433
O3 -0.00132 -0.00203 -0.00047
O4 0.00114 -0.00784 0.00578
O5 0.00031 -0.00129 -0.00114
O6 -0.01107 -0.00453 -0.00983
O7 -0.01094 -0.01451 0.00157
O8 0.00906 0.01753 0.00857
O9 0.00320 -0.00324 -0.01401
O10 -0.00210 -0.00141 -0.00032
O11 -0.00148 -0.00074 -0.00052
O12 -0.00200 -0.00133 -0.00251
Mn1 -0.08092 0.00771 0.00280
Mn2 0.00050 0.00082 -0.00010
Mn3 0.00411 0.00075 0.00098
Mn4 0.00456 0.00559 0.01124
Y1 0.00063 -0.00151 0.00083
Y2 0.00331 -0.00473 -0.00023
Y3 0.00512 0.00147 -0.00377
Y4 -0.00012 0.00210 0.00215

Mn1 moved by -0.01500 -0.00001 -0.00002
C1 -0.00159 -0.00002 0.00030
C2 -0.00219 -0.00257 0.00450
C3 -0.00046 -0.00004 -0.00020
C4 -0.00237 -0.00013 -0.00033
N1 -0.00209 0.00289 0.00182
N2 -0.07255 -0.00444 -0.00766
N3 0.00623 0.00555 0.02296
N4 -0.00454 -0.00068 -0.02116
O1 0.00092 -0.00042 -0.00022
O2 0.00041 -0.00081 -0.00240
O3 -0.00136 -0.00181 0.00038
O4 -0.00552 0.00796 -0.00704
O5 0.00035 -0.00140 -0.00171
O6 0.00692 -0.00058 -0.00022
O7 -0.01107 -0.01481 0.00158
O8 0.00867 0.01679 0.00777
O9 0.00330 -0.00348 -0.01460
O10 -0.00212 -0.00130 -0.00089
O11 -0.00231 -0.00325 0.00129
O12 -0.00203 -0.00136 -0.00277
Mn1 0.08363 -0.00346 0.00212
Mn2 0.00041 0.00095 0.00023
Mn3 0.00410 0.00071 0.00149
Mn4 0.00614 0.00515 0.00994
Y1 0.00063 -0.00207 0.00200
Y2 -0.00433 0.00687 -0.00232
Y3 -0.00708 -0.00640 0.00217
Y4 -0.00013 0.00217 0.00293

Mn1 moved by 0.00373 0.01453 0.00002
C1 0.00024 0.01393 0.02730
C2 0.01844 0.01990 -0.03494
C3 -0.00063 0.00106 -0.00164
C4 -0.00101 0.00254 0.00014
N1 0.00158 -0.00700 -0.01226
N2 0.01962 0.01307 0.00412
N3 0.00642 0.01036 0.02504
N4 -0.00440 -0.00125 -0.02000
O1 -0.00065 -0.00280 0.01619
O2 -0.00407 0.02257 -0.00330
O3 -0.01090 -0.01789 0.00585
O4 -0.00772 0.04205 -0.02943
O5 0.00021 -0.00095 0.00000
O6 -0.00615 0.01121 -0.01657
O7 -0.01182 -0.01687 0.00275
O8 0.00855 0.01526 0.00623
O9 0.00301 -0.00389 -0.01476
O10 -0.00209 -0.00240 -0.00025
O11 -0.00189 -0.01852 -0.00422
O12 -0.00198 -0.00092 -0.00381
Mn1 -0.01406 -0.14702 0.03780
Mn2 0.00036 -0.00221 0.00137
Mn3 0.00398 0.00088 0.00155
Mn4 0.00497 0.00882 0.02312
Y1 0.00100 0.00597 -0.00198
Y2 -0.00287 0.05907 0.01667
Y3 0.00197 -0.00679 -0.02653
Y4 -0.00015 0.00186 0.00153

Mn1 moved by -0.00373 -0.01453 -0.00002
C1 -0.00035 -0.01343 -0.02594
C2 -0.01729 -0.01896 0.03841
C3 -0.00041 -0.00156 0.00019
C4 -0.00387 -0.00368 -0.00129
N1 -0.00059 0.01231 0.01516
N2 -0.02107 -0.01677 -0.00926
N3 0.00592 -0.00074 0.02132
N4 -0.00462 0.00006 -0.02171
O1 0.00247 0.00188 -0.01375
O2 0.00345 -0.01903 -0.00492
O3 0.00823 0.01396 -0.00580
O4 0.00431 -0.04526 0.03136
O5 0.00045 -0.00172 -0.00283
O6 0.00254 -0.01633 0.00626
O7 -0.01018 -0.01243 0.00037
O8 0.00919 0.01908 0.01010
O9 0.00350 -0.00282 -0.01387
O10 -0.00213 -0.00033 -0.00097
O11 -0.00188 0.01460 0.00477
O12 -0.00205 -0.00177 -0.00152
Mn1 0.01590 0.14840 -0.03838
Mn2 0.00055 0.00393 -0.00121
Mn3 0.00424 0.00059 0.00095
Mn4 0.00572 0.00185 -0.00183
Y1 0.00027 -0.00940 0.00474
Y2 0.00187 -0.05711 -0.01886
Y3 -0.00405 0.00228 0.02491
Y4 -0.00011 0.00240 0.00356

Mn1 moved by 0.00042 0.00310 0.01467
C1 -0.00021 0.02300 0.05706
C2 0.00237 -0.00234 -0.00555
C3 0.00311 0.00161 0.02472
C4 -0.00580 0.00341 0.01294
N1 0.00103 -0.00750 -0.02715
N2 0.00682 0.00779 0.02607
N3 0.00433 0.00587 0.00270
N4 -0.00696 -0.00170 -0.03918
O1 0.00145 0.00163 0.00379
O2 -0.00477 0.00015 0.01773
O3 -0.00068 -0.00672 0.00659
O4 0.00242 -0.02614 0.04064
O5 0.00031 -0.00153 -0.01123
O6 -0.00815 -0.00761 0.00520
O7 -0.00934 -0.01270 -0.00545
O8 0.00923 0.01220 -0.00042
O9 0.00596 -0.00434 -0.02661
O10 -0.00285 -0.00247 -0.01304
O11 -0.00177 -0.00585 0.00685
O12 -0.00122 -0.00102 -0.01376
Mn1 0.00068 0.00894 -0.13853
Mn2 0.00037 -0.00403 0.01188
Mn3 0.00406 0.00248 0.01338
Mn4 0.00466 0.01655 0.03396
Y1 0.00102 0.00734 0.01814
Y2 -0.00171 0.01397 -0.04350
Y3 -0.00425 -0.02180 0.02344
Y4 -0.00014 0.00082 0.01929

Mn1 moved by -0.00042 -0.00310 -0.01467
C1 0.00014 -0.02284 -0.05597
C2 -0.00128 0.00302 0.00959
C3 -0.00415 -0.00210 -0.02614
C4 0.00094 -0.00453 -0.01410
N1 -0.00005 0.01288 0.03007
N2 -0.00766 -0.01234 -0.03156
N3 0.00800 0.00381 0.04362
N4 -0.00206 0.00051 -0.00252
O1 0.00036 -0.00257 -0.00165
O2 0.00402 0.00026 -0.02445
O3 -0.00200 0.00290 -0.00670
O4 -0.00649 0.02465 -0.04122
O5 0.00034 -0.00116 0.00838
O6 0.00393 0.00277 -0.01472
O7 -0.01267 -0.01660 0.00859
O8 0.00851 0.02210 0.01675
O9 0.00054 -0.00237 -0.00201
O10 -0.00137 -0.00024 0.01180
O11 -0.00201 0.00184 -0.00602
O12 -0.00281 -0.00167 0.00844
Mn1 0.00205 -0.00477 0.13876
Mn2 0.00054 0.00578 -0.01176
Mn3 0.00416 -0.00101 -0.01088
Mn4 0.00604 -0.00555 -0.01245
Y1 0.00024 -0.01088 -0.01530
Y2 0.00067 -0.01209 0.04077
Y3 0.00215 0.01678 -0.02517
Y4 -0.00011 0.00344 -0.01420

Mn2 moved by 0.01500 0.00001 0.00002
C1 -0.00042 -0.00014 -0.00126
C2 0.00015 -0.00002 0.00211
C3 -0.00057 -0.00024 -0.00083
C4 -0.00218 -0.00067 -0.00102
N1 0.00209 0.00833 -0.00335
N2 -0.00101 -0.00150 -0.00157
N3 0.00619 0.00483 0.02329
N4 -0.00458 -0.00060 -0.02078
O1 -0.00027 -0.00029 0.00092
O2 -0.00039 0.00029 -0.00341
O3 -0.00134 -0.00242 -0.00030
O4 -0.00207 -0.00018 -0.00033
O5 0.00451 -0.00517 -0.00004
O6 -0.00172 -0.00262 -0.00510
O7 -0.01107 -0.01472 0.00172
O8 0.00881 0.01730 0.00834
O9 0.00317 -0.00364 -0.01387
O10 0.00040 -0.00099 -0.00095
O11 -0.00189 -0.00198 0.00046
O12 0.07667 -0.00286 -0.00808
Mn1 0.00086 0.00108 0.00037
Mn2 -0.09669 -0.00359 0.00536
Mn3 0.00328 0.00483 0.00759
Mn4 0.00536 0.00536 0.01047
Y1 0.00483 -0.00357 0.00181
Y2 -0.00054 0.00094 -0.00136
Y3 -0.00101 -0.00233 -0.00113
Y4 0.00940 0.00459 0.00091

Mn2 moved by -0.01500 -0.00001 -0.00002
C1 0.00040 0.00035 0.00216
C2 0.00102 0.00069 0.00179
C3 -0.00049 -0.00024 -0.00070
C4 -0.00269 -0.00048 -0.00020
N1 -0.00105 -0.00241 0.00610
N2 0.00062 -0.00235 -0.00310
N3 0.00616 0.00482 0.02315
N4 -0.00443 -0.00055 -0.02087
O1 0.00207 -0.00068 0.00123
O2 -0.00037 0.00030 -0.00339
O3 -0.00142 -0.00151 0.00023
O4 -0.00216 -0.00011 -0.00058
O5 -0.00386 0.00176 -0.00260
O6 -0.00176 -0.00268 -0.00533
O7 -0.01094 -0.01459 0.00144
O8 0.00892 0.01704 0.00803
O9 0.00333 -0.00311 -0.01471
O10 -0.00465 -0.00172 -0.00038
O11 -0.00189 -0.00195 0.00029
O12 -0.08045 -0.00144 -0.00225
Mn1 0.00077 0.00130 0.00047
Mn2 0.09717 0.00717 0.00031
Mn3 0.00512 -0.00334 -0.00501
Mn4 0.00534 0.00542 0.01076
Y1 -0.00359 -0.00027 0.00108
Y2 -0.00051 0.00090 -0.00116
Y3 -0.00102 -0.00239 -0.00069
Y4 -0.00969 0.00009 0.00393

Mn2 moved by 0.00373 0.01453 0.00002
C1 0.00058 -0.00615 -0.02427
C2 0.00563 0.00447 0.01813
C3 -0.00134 -0.00159 -0.00528
C4 -0.00169 -0.00097 -0.00358
N1 0.00606 0.05130 -0.04638
N2 -0.00065 0.00494 0.01385
N3 0.00660 0.00560 0.02699
N4 -0.00451 -0.00503 -0.01673
O1 -0.00138 -0.00643 -0.01073
O2 -0.00061 0.00325 -0.00888
O3 -0.00456 -0.00812 -0.00413
O4 -0.00205 -0.00161 0.00313
O5 -0.00202 0.09288 -0.03498
O6 -0.00184 -0.00163 -0.00275
O7 -0.01074 -0.01467 0.00343
O8 0.00898 0.01882 0.01040
O9 0.00236 0.00072 -0.01163
O10 -0.00202 -0.02646 -0.00622
O11 -0.00193 -0.00235 0.00117
O12 0.01599 0.02370 0.00158
Mn1 0.00077 -0.00189 -0.00379
Mn2 -0.02801 -0.21181 0.09870
Mn3 0.00813 0.00804 0.02176
Mn4 0.00545 0.00533 0.00841
Y1 0.00020 0.05506 0.00950
Y2 -0.00042 0.00217 -0.00107
Y3 -0.00098 -0.00227 -0.00540
Y4 0.00399 0.01472 -0.03129

Mn2 moved by -0.00373 -0.01453 -0.00002
C1 -0.00059 0.00621 0.02518
C2 -0.00450 -0.00378 -0.01420
C3 0.00028 0.00109 0.00375
C4 -0.00320 -0.00015 0.00245
N1 -0.00514 -0.04785 0.05286
N2 0.00026 -0.00878 -0.01857
N3 0.00575 0.00405 0.01945
N4 -0.00450 0.00382 -0.02490
O1 0.00317 0.00558 0.01286
O2 -0.00014 -0.00266 0.00205
O3 0.00183 0.00419 0.00404
O4 -0.00218 0.00132 -0.00407
O5 0.00195 -0.08747 0.02870
O6 -0.00164 -0.00367 -0.00771
O7 -0.01124 -0.01462 -0.00031
O8 0.00876 0.01549 0.00594
O9 0.00415 -0.00739 -0.01702
O10 -0.00221 0.02382 0.00520
O11 -0.00185 -0.00157 -0.00045
O12 -0.02086 -0.02614 -0.00698
Mn1 0.00086 0.00427 0.00463
Mn2 0.03052 0.20725 -0.09792
Mn3 0.00002 -0.00636 -0.01955
Mn4 0.00524 0.00545 0.01285
Y1 0.00100 -0.05868 -0.00644
Y2 -0.00062 -0.00033 -0.00143
Y3 -0.00104 -0.00245 0.00361
Y4 -0.00409 -0.01064 0.03594

Mn2 moved by 0.00042 0.00310 0.01467
C1 -0.00091 0.00098 0.03047
C2 0.00098 0.00062 0.01113
C3 0.00141 -0.00016 0.01375
C4 -0.00772 0.00243 0.01402
N1 -0.00165 -0.03106 0.03744
N2 -0.00034 -0.00443 -0.01177
N3 0.00532 0.00438 0.01179
N4 -0.00627 -0.00287 -0.02965
O1 -0.00016 -0.00589 0.00075
O2 0.00058 -0.00025 -0.00917
O3 -0.00263 -0.00102 -0.00220
O4 -0.00223 0.00045 -0.00908
O5 0.00189 -0.02014 0.02601
O6 -0.00156 -0.00269 -0.01329
O7 -0.00820 -0.01179 -0.00554
O8 0.00939 0.01336 0.00065
O9 0.00638 -0.00276 -0.02526
O10 -0.00076 -0.01008 0.01463
O11 -0.00169 -0.00208 -0.00635
O12 -0.00505 0.01151 0.05346
Mn1 0.00063 0.00186 0.01109
Mn2 -0.00052 0.05655 -0.15173
Mn3 0.01022 0.02455 0.02483
Mn4 0.00489 0.00503 0.01947
Y1 0.00059 -0.00147 -0.03856
Y2 -0.00061 0.00120 0.01031
Y3 -0.00119 -0.00171 0.01297
Y4 -0.00084 -0.02451 0.00979

Mn2 moved by -0.00042 -0.00310 -0.01467
C1 0.00086 -0.00102 -0.02943
C2 0.00015 0.00009 -0.00723
C3 -0.00244 -0.00032 -0.01516
C4 0.00289 -0.00359 -0.01529
N1 0.00245 0.03474 -0.03318
N2 -0.00006 0.00066 0.00726
N3 0.00702 0.00526 0.03454
N4 -0.00275 0.00172 -0.01209
O1 0.00196 0.00492 0.00149
O2 -0.00135 0.00082 0.00237
O3 -0.00012 -0.00290 0.00215
O4 -0.00200 -0.00074 0.00812
O5 -0.00121 0.01702 -0.02807
O6 -0.00191 -0.00261 0.00282
O7 -0.01383 -0.01753 0.00870
O8 0.00834 0.02099 0.01571
O9 0.00010 -0.00396 -0.00338
O10 -0.00348 0.00730 -0.01595
O11 -0.00209 -0.00185 0.00707
O12 0.00088 -0.01450 -0.05918
Mn1 0.00100 0.00052 -0.01020
Mn2 0.00196 -0.05188 0.15052
Mn3 -0.00220 -0.02353 -0.02261
Mn4 0.00581 0.00573 0.00180
Y1 0.00068 -0.00191 0.04112
Y2 -0.00043 0.00064 -0.01280
Y3 -0.00084 -0.00300 -0.01472
Y4 0.00059 0.02893 -0.00444

Mn3 moved by 0.01500 0.00001 0.00002
C1 0.00005 -0.00062 -0.00031
C2 0.00060 0.00049 0.00234
C3 0.00189 0.00068 0.00706
C4 0.00462 0.00580 -0.00938
N1 0.00054 0.00134 0.00214
N2 -0.00022 -0.00163 -0.00212
N3 0.00540 0.00542 0.01671
N4 0.00298 0.01670 -0.01035
O1 0.00069 0.00005 0.00051
O2 -0.00033 0.00043 -0.00366
O3 -0.00133 -0.00206 -0.00033
O4 -0.00214 -0.00042 -0.00081
O5 0.00074 0.00148 -0.00142
O6 -0.00171 -0.00229 -0.00540
O7 -0.01435 -0.01750 0.00346
O8 0.00898 0.01662 0.01256
O9 0.00816 0.00309 -0.01741
O10 0.00660 -0.01704 0.01493
O11 -0.00195 -0.00220 0.00088
O12 0.01310 -0.02482 -0.02925
Mn1 0.00082 0.00107 0.00044
Mn2 -0.00052 0.00533 0.00553
Mn3 -0.03979 0.01105 0.00451
Mn4 0.00584 0.00383 0.00984
Y1 0.00248 0.00264 -0.00210
Y2 -0.00051 0.00096 -0.00141
Y3 -0.00097 -0.00089 -0.00076
Y4 0.00032 -0.00749 0.00375

Mn3 moved by -0.01500 -0.00001 -0.00002
C1 -0.00008 0.00089 0.00143
C2 0.00051 0.00017 0.00146
C3 -0.00298 -0.00128 -0.00864
C4 -0.00956 -0.00686 0.00818
N1 0.00043 0.00414 0.00104
N2 -0.00018 -0.00229 -0.00270
N3 0.00698 0.00425 0.02970
N4 -0.01232 -0.01864 -0.03175
O1 0.00113 -0.00096 0.00173
O2 -0.00043 0.00014 -0.00312
O3 -0.00140 -0.00183 0.00028
O4 -0.00209 0.00013 -0.00014
O5 -0.00009 -0.00419 -0.00142
O6 -0.00176 -0.00302 -0.00507
O7 -0.00763 -0.01178 -0.00036
O8 0.00881 0.01769 0.00375
O9 -0.00166 -0.00960 -0.01127
O10 -0.01089 0.01408 -0.01587
O11 -0.00183 -0.00173 -0.00016
O12 -0.01776 0.02323 0.02512
Mn1 0.00081 0.00133 0.00045
Mn2 0.00132 -0.00356 -0.00542
Mn3 0.04912 -0.00988 -0.00284
Mn4 0.00485 0.00696 0.01142
Y1 -0.00115 -0.00624 0.00495
Y2 -0.00053 0.00087 -0.00110
Y3 -0.00105 -0.00384 -0.00100
Y4 -0.00060 0.01182 0.00132

Mn3 moved by 0.00373 0.01453 0.00002
C1 -0.00011 0.00320 0.00533
C2 0.00073 0.00021 0.00150
C3 0.00518 0.00493 0.04121
C4 0.01538 0.00182 -0.04901
N1 0.00074 0.00783 -0.00153
N2 -0.00017 -0.00330 -0.00500
N3 0.00345 0.00348 -0.00513
N4 0.01400 0.02678 -0.01643
O1 0.00115 -0.00238 0.00219
O2 -0.00052 0.00009 -0.00308
O3 -0.00168 -0.00175 0.00088
O4 -0.00220 -0.00095 -0.00312
O5 -0.00002 -0.01900 -0.00218
O6 -0.00146 -0.00128 -0.00697
O7 -0.01943 -0.02755 0.01725
O8 0.00603 0.02917 0.02334
O9 0.00864 0.02510 -0.01077
O10 -0.01368 0.02809 -0.02034
O11 -0.00200 -0.00307 0.00240
O12 -0.02507 0.02691 0.01045
Mn1 0.00084 0.00131 0.00215
Mn2 0.00420 0.00812 0.02396
Mn3 0.00357 -0.17901 -0.00093
Mn4 0.00654 -0.00220 0.00802
Y1 0.00251 -0.00172 -0.01916
Y2 -0.00056 0.00086 -0.00162
Y3 -0.00079 0.00602 0.00086
Y4 -0.00528 0.06834 0.00568

Mn3 moved by -0.00373 -0.01453 -0.00002
C1 0.00008 -0.00295 -0.00424
C2 0.00039 0.00045 0.00230
C3 -0.00633 -0.00561 -0.04262
C4 -0.02012 -0.00297 0.04735
N1 0.00023 -0.00236 0.00472
N2 -0.00023 -0.00061 0.00020
N3 0.00891 0.00624 0.05145
N4 -0.02489 -0.03080 -0.02702
O1 0.00067 0.00147 0.00005
O2 -0.00024 0.00049 -0.00369
O3 -0.00104 -0.00214 -0.00093
O4 -0.00203 0.00066 0.00218
O5 0.00067 0.01632 -0.00079
O6 -0.00201 -0.00403 -0.00350
O7 -0.00254 -0.00176 -0.01404
O8 0.01172 0.00536 -0.00693
O9 -0.00103 -0.02859 -0.01924
O10 0.01031 -0.03170 0.02066
O11 -0.00178 -0.00085 -0.00166
O12 0.02016 -0.02920 -0.01494
Mn1 0.00079 0.00110 -0.00127
Mn2 -0.00322 -0.00645 -0.02359
Mn3 0.00525 0.18067 0.00417
Mn4 0.00416 0.01296 0.01325
Y1 -0.00128 -0.00172 0.02207
Y2 -0.00048 0.00097 -0.00090
Y3 -0.00123 -0.01072 -0.00265
Y4 0.00509 -0.06421 -0.00045

Mn3 moved by 0.00042 0.00310 0.01467
C1 -0.00057 0.00853 0.02139
C2 0.00066 -0.00040 0.01597
C3 0.00435 0.00744 0.02908
C4 -0.00772 -0.02859 -0.01590
N1 0.00064 -0.00057 -0.01597
N2 -0.00004 -0.00695 -0.01822
N3 0.00600 0.00334 0.00897
N4 0.00590 0.00929 -0.00703
O1 -0.00048 -0.00078 -0.00818
O2 0.00183 0.00142 -0.01416
O3 -0.00194 -0.00112 -0.00752
O4 -0.00231 0.00009 -0.01096
O5 0.00029 -0.00447 0.00980
O6 -0.00154 -0.00253 -0.01581
O7 -0.00920 -0.01048 0.00510
O8 0.01358 0.03247 0.00486
O9 0.00164 0.00176 0.01210
O10 0.01313 -0.02288 0.04780
O11 -0.00155 -0.00163 -0.00842
O12 -0.03954 0.02882 0.05295
Mn1 0.00056 0.00158 0.01287
Mn2 0.00754 0.02183 0.02462
Mn3 0.01004 -0.04104 -0.15983
Mn4 0.00474 0.00464 0.02412
Y1 -0.00299 -0.01616 0.02690
Y2 -0.00040 0.00137 0.01481
Y3 -0.00118 0.00061 0.01505
Y4 -0.00145 0.01446 -0.04442

Mn3 moved by -0.00042 -0.00310 -0.01467
C1 0.00054 -0.00826 -0.02029
C2 0.00044 0.00105 -0.01221
C3 -0.00547 -0.00815 -0.03044
C4 0.00291 0.02793 0.01523
N1 0.00032 0.00605 0.01912
N2 -0.00035 0.00304 0.01342
N3 0.00631 0.00636 0.03717
N4 -0.01565 -0.01161 -0.03495
O1 0.00230 -0.00013 0.01045
O2 -0.00260 -0.00085 0.00741
O3 -0.00077 -0.00275 0.00750
O4 -0.00192 -0.00037 0.01000
O5 0.00035 0.00174 -0.01256
O6 -0.00193 -0.00277 0.00536
O7 -0.01279 -0.01888 -0.00211
O8 0.00408 0.00160 0.01137
O9 0.00485 -0.00863 -0.04081
O10 -0.01649 0.01824 -0.04774
O11 -0.00223 -0.00232 0.00917
O12 0.03291 -0.02880 -0.05601
Mn1 0.00107 0.00082 -0.01199
Mn2 -0.00635 -0.01956 -0.02418
Mn3 0.00063 0.04282 0.15872
Mn4 0.00596 0.00611 -0.00293
Y1 0.00416 0.01237 -0.02409
Y2 -0.00064 0.00046 -0.01735
Y3 -0.00084 -0.00532 -0.01680
Y4 0.00118 -0.01015 0.04947

Mn4 moved by 0.01500 0.00001 0.00002
C1 0.00003 -0.00023 -0.00034
C2 0.00065 0.00037 0.00112
C3 -0.00029 -0.00130 0.00433
C4 -0.00840 -0.00798 -0.00464
N1 0.00046 0.00285 0.00225
N2 -0.00001 -0.00188 -0.00198
N3 0.00719 0.00419 0.02225
N4 -0.00542 -0.00078 -0.02292
O1 0.00094 -0.00042 0.00162
O2 -0.00038 0.00023 -0.00272
O3 -0.00137 -0.00200 0.00029
O4 -0.00114 0.00015 -0.00025
O5 0.00033 -0.00109 -0.00095
O6 0.00899 0.00503 0.01086
O7 -0.00761 -0.01199 0.00096
O8 0.02161 0.00843 -0.01345
O9 0.00347 -0.00044 -0.01008
O10 -0.00211 -0.00134 -0.00042
O11 0.00086 -0.00127 -0.00003
O12 -0.00202 -0.00145 -0.00209
Mn1 0.00004 0.00104 -0.00015
Mn2 0.00047 0.00099 -0.00043
Mn3 0.00460 0.00181 0.00039
Mn4 -0.03541 0.00920 0.01476
Y1 0.00064 -0.00183 0.00072
Y2 0.00943 0.00050 -0.00155
Y3 0.00467 -0.00175 0.00054
Y4 -0.00023 0.00098 0.00185

Mn4 moved by -0.01500 -0.00001 -0.00002
C1 -0.00005 0.00048 0.00142
C2 0.00045 0.00028 0.00268
C3 -0.00081 0.00082 -0.00603
C4 0.00354 0.00701 0.00347
N1 0.00051 0.00262 0.00097
N2 -0.00038 -0.00201 -0.00281
N3 0.00514 0.00587 0.02393
N4 -0.00357 -0.00038 -0.01862
O1 0.00087 -0.00048 0.00061
O2 -0.00037 0.00031 -0.00405
O3 -0.00136 -0.00189 -0.00034
O4 -0.00310 -0.00038 -0.00076
O5 0.00032 -0.00160 -0.00188
O6 -0.01371 -0.01122 -0.02326
O7 -0.01447 -0.01744 0.00221
O8 -0.00464 0.02636 0.03078
O9 0.00309 -0.00634 -0.01858
O10 -0.00211 -0.00138 -0.00077
O11 -0.00466 -0.00328 0.00112
O12 -0.00201 -0.00124 -0.00321
Mn1 0.00163 0.00137 0.00108
Mn2 0.00044 0.00078 0.00053
Mn3 0.00361 -0.00038 0.00210
Mn4 0.04815 0.00221 0.00766
Y1 0.00062 -0.00172 0.00205
Y2 -0.01046 0.00168 -0.00127
Y3 -0.00666 -0.00337 -0.00231
Y4 -0.00002 0.00332 0.00321

Mn4 moved by 0.00373 0.01453 0.00002
C1 -0.00006 0.00006 0.00007
C2 0.00000 0.00090 -0.00259
C3 -0.00585 0.00172 -0.03861
C4 -0.00637 0.01520 0.02204
N1 0.00056 0.00258 0.00198
N2 -0.00038 -0.00266 -0.00255
N3 0.00616 0.05321 0.00400
N4 -0.00070 0.00112 0.00100
O1 0.00164 -0.00042 0.00441
O2 -0.00132 0.00486 0.00093
O3 -0.00051 -0.00242 0.00325
O4 -0.00160 -0.01799 -0.00339
O5 0.00033 -0.00220 -0.00006
O6 0.00777 0.02429 -0.00434
O7 -0.00985 -0.02567 -0.00307
O8 0.00115 0.01989 0.00409
O9 0.00557 -0.00604 -0.02404
O10 -0.00207 -0.00148 0.00275
O11 0.00111 0.07635 -0.04238
O12 -0.00217 -0.00067 -0.00280
Mn1 0.00082 0.00465 0.01053
Mn2 0.00043 0.00086 -0.00039
Mn3 0.00272 -0.00618 0.00186
Mn4 -0.00139 -0.20423 0.08884
Y1 0.00070 -0.00136 -0.00253
Y2 0.00176 -0.00426 -0.03286
Y3 0.00133 0.06031 0.01150
Y4 0.00023 0.00959 0.00232

Mn4 moved by -0.00373 -0.01453 -0.00002
C1 0.00004 0.00019 0.00102
C2 0.00110 -0.00024 0.00639
C3 0.00482 -0.00240 0.03722
C4 0.00127 -0.01674 -0.02317
N1 0.00042 0.00289 0.00122
N2 -0.00002 -0.00127 -0.00226
N3 0.00654 -0.04729 0.04497
N4 -0.00830 -0.00225 -0.04270
O1 0.00018 -0.00049 -0.00217
O2 0.00056 -0.00425 -0.00769
O3 -0.00221 -0.00147 -0.00329
O4 -0.00263 0.01769 0.00258
O5 0.00033 -0.00047 -0.00277
O6 -0.01179 -0.02966 -0.00667
O7 -0.01202 -0.00351 0.00606
O8 0.01665 0.01441 0.01224
O9 0.00096 -0.00058 -0.00451
O10 -0.00215 -0.00125 -0.00396
O11 -0.00504 -0.07465 0.03897
O12 -0.00186 -0.00201 -0.00250
Mn1 0.00081 -0.00214 -0.00964
Mn2 0.00048 0.00091 0.00049
Mn3 0.00550 0.00766 0.00058
Mn4 0.01251 0.21390 -0.06535
Y1 0.00056 -0.00219 0.00532
Y2 -0.00271 0.00581 0.03018
Y3 -0.00353 -0.06524 -0.01338
Y4 -0.00048 -0.00535 0.00277

Mn4 moved by 0.00042 0.00310 0.01467
C1 -0.00047 0.00706 0.01930
C2 -0.00012 -0.00088 0.01864
C3 0.00000 -0.01063 0.00525
C4 0.00253 0.04014 0.03474
N1 0.00074 -0.00081 -0.01423
N2 -0.00045 -0.00759 -0.01612
N3 0.00688 -0.00943 0.04860
N4 -0.00284 0.00144 -0.01846
O1 -0.00048 -0.00116 -0.01030
O2 0.00237 0.00436 -0.01560
O3 -0.00161 -0.00091 -0.00773
O4 -0.00145 -0.00325 0.00782
O5 0.00049 -0.00298 -0.01090
O6 0.01528 0.00123 0.02697
O7 -0.01733 -0.03360 0.00645
O8 -0.01697 0.01546 0.02826
O9 0.00412 -0.00977 -0.03341
O10 -0.00292 -0.00124 -0.01079
O11 -0.00260 -0.02514 0.03687
O12 -0.00142 -0.00110 -0.01229
Mn1 0.00143 0.01424 0.02308
Mn2 0.00030 -0.00134 0.00929
Mn3 0.00301 -0.00325 0.01549
Mn4 0.01009 0.03727 -0.14167
Y1 0.00043 0.00011 0.01941
Y2 0.00091 -0.02636 0.02040
Y3 0.00013 0.01167 -0.04706
Y4 -0.00006 0.00648 0.01794

Mn4 moved by -0.00042 -0.00310 -0.01467
C1 0.00044 -0.00679 -0.01818
C2 0.00126 0.00156 -0.01482
C3 -0.00107 0.00995 -0.00708
C4 -0.00761 -0.04093 -0.03552
N1 0.00023 0.00627 0.01738
N2 0.00006 0.00368 0.01129
N3 0.00548 0.01874 -0.00224
N4 -0.00612 -0.00257 -0.02293
O1 0.00229 0.00025 0.01250
O2 -0.00314 -0.00382 0.00879
O3 -0.00113 -0.00298 0.00766
O4 -0.00279 0.00305 -0.00886
O5 0.00016 0.00029 0.00805
O6 -0.01990 -0.00723 -0.03868
O7 -0.00468 0.00415 -0.00330
O8 0.03295 0.01989 -0.01012
O9 0.00240 0.00304 0.00478
O10 -0.00130 -0.00147 0.00958
O11 -0.00115 0.02189 -0.03590
O12 -0.00262 -0.00159 0.00696
Mn1 0.00017 -0.01202 -0.02237
Mn2 0.00061 0.00311 -0.00915
Mn3 0.00520 0.00466 -0.01294
Mn4 0.00373 -0.02750 0.16195
Y1 0.00083 -0.00366 -0.01657
Y2 -0.00198 0.02847 -0.02278
Y3 -0.00214 -0.01627 0.04531
Y4 -0.00020 -0.00216 -0.01283

Y1 moved by 0.01500 0.00001 0.00002
C1 0.00024 0.00131 0.00297
C2 0.00384 0.00702 -0.00835
C3 -0.00052 -0.00027 -0.00090
C4 -0.00230 -0.00065 -0.00100
N1 0.02174 0.00865 0.00626
N2 0.00116 -0.00257 -0.00396
N3 0.00618 0.00483 0.02334
N4 -0.00436 -0.00066 -0.02078
O1 -0.00063 0.00512 -0.00315
O2 0.00012 -0.00003 -0.00163
O3 0.00385 -0.00414 0.00313
O4 -0.00207 0.00019 -0.00056
O5 0.01420 -0.00407 -0.00277
O6 -0.00171 -0.00294 -0.00517
O7 -0.01107 -0.01472 0.00177
O8 0.00885 0.01727 0.00838
O9 0.00327 -0.00336 -0.01397
O10 0.04851 -0.00090 0.00213
O11 -0.00190 -0.00185 0.00073
O12 0.00118 -0.00214 -0.00201
Mn1 0.00081 0.00159 0.00076
Mn2 0.00468 -0.00035 0.00013
Mn3 0.00583 0.00233 -0.00285
Mn4 0.00536 0.00546 0.01041
Y1 -0.10826 -0.01761 0.00641
Y2 -0.00075 0.00065 -0.00217
Y3 -0.00099 -0.00245 -0.00106
Y4 0.00471 0.00430 0.00389

Y1 moved by -0.01500 -0.00001 -0.00002
C1 -0.00025 -0.00106 -0.00194
C2 -0.00210 -0.00595 0.01250
C3 -0.00054 -0.00022 -0.00073
C4 -0.00257 -0.00050 -0.00019
N1 -0.02059 -0.00158 -0.00188
N2 -0.00157 -0.00135 -0.00092
N3 0.00618 0.00482 0.02317
N4 -0.00464 -0.00045 -0.02079
O1 0.00177 -0.00663 0.00575
O2 -0.00096 0.00043 -0.00516
O3 -0.00690 0.00005 -0.00270
O4 -0.00216 -0.00045 -0.00034
O5 -0.01351 0.00111 -0.00041
O6 -0.00177 -0.00239 -0.00524
O7 -0.01095 -0.01459 0.00139
O8 0.00889 0.01705 0.00798
O9 0.00324 -0.00340 -0.01466
O10 -0.05309 -0.00124 -0.00711
O11 -0.00187 -0.00207 0.00005
O12 -0.00519 -0.00061 -0.00348
Mn1 0.00082 0.00083 0.00008
Mn2 -0.00374 0.00257 -0.00006
Mn3 0.00219 -0.00061 0.00515
Mn4 0.00533 0.00533 0.01079
Y1 0.11027 0.01271 -0.00099
Y2 -0.00032 0.00118 -0.00051
Y3 -0.00103 -0.00229 -0.00079
Y4 -0.00496 -0.00067 0.00101

Y1 moved by 0.00373 0.01453 0.00002
C1 0.00030 0.02069 0.04946
C2 -0.00837 -0.00972 -0.05483
C3 0.00031 0.00127 0.00425
C4 -0.00261 -0.00045 0.00057
N1 0.01244 0.01711 -0.00293
N2 0.00036 -0.01497 -0.03359
N3 0.00571 0.00390 0.01905
N4 -0.00459 0.00367 -0.02502
O1 0.01368 0.02130 0.01989
O2 0.00036 -0.00694 0.01520
O3 0.00794 0.01906 0.01050
O4 -0.00217 0.00329 -0.00547
O5 0.00347 0.04213 0.01676
O6 -0.00152 -0.00536 -0.00798
O7 -0.01149 -0.01495 0.00037
O8 0.00866 0.01604 0.00664
O9 0.00382 -0.00773 -0.01588
O10 0.00496 0.04192 -0.00001
O11 -0.00190 -0.00088 0.00147
O12 -0.00315 -0.03237 0.01480
Mn1 0.00108 0.00890 0.00794
Mn2 -0.00007 0.05783 -0.01183
Mn3 0.00891 -0.00017 -0.01377
Mn4 0.00529 0.00582 0.01236
Y1 -0.04131 -0.17686 -0.04307
Y2 -0.00091 -0.00228 -0.00705
Y3 -0.00099 -0.00291 0.00405
Y4 0.00175 0.01265 0.03809

Y1 moved by -0.00373 -0.01453 -0.00002
C1 -0.00027 -0.02023 -0.04830
C2 0.00964 0.01061 0.05878
C3 -0.00136 -0.00178 -0.00578
C4 -0.00222 -0.00072 -0.00188
N1 -0.01062 -0.01005 0.00705
N2 -0.00077 0.01103 0.02888
N3 0.00664 0.00575 0.02737
N4 -0.00442 -0.00491 -0.01664
O1 -0.01269 -0.02324 -0.01695
O2 -0.00119 0.00742 -0.02188
O3 -0.01077 -0.02300 -0.01048
O4 -0.00206 -0.00356 0.00455
O5 -0.00260 -0.04909 -0.02243
O6 -0.00196 0.00004 -0.00245
O7 -0.01054 -0.01438 0.00283
O8 0.00906 0.01833 0.00977
O9 0.00267 0.00102 -0.01261
O10 -0.00895 -0.04476 -0.00136
O11 -0.00188 -0.00304 -0.00069
O12 -0.00089 0.02982 -0.01975
Mn1 0.00056 -0.00649 -0.00707
Mn2 0.00105 -0.05605 0.01190
Mn3 -0.00061 0.00132 0.01619
Mn4 0.00541 0.00495 0.00885
Y1 0.04203 0.17681 0.04711
Y2 -0.00014 0.00410 0.00442
Y3 -0.00103 -0.00180 -0.00588
Y4 -0.00210 -0.00807 -0.03357

Y1 moved by 0.00042 0.00310 0.01467
C1 0.00024 0.01462 0.02903
C2 -0.03007 -0.03479 0.02625
C3 0.00554 0.00210 0.04045
C4 -0.00725 0.00313 0.01723
N1 0.00600 -0.00222 0.02786
N2 -0.00030 -0.00528 -0.01782
N3 0.00288 0.00271 -0.01065
N4 -0.00819 -0.00145 -0.05069
O1 0.00113 0.01243 0.02256
O2 0.00929 0.01052 -0.02335
O3 0.01054 0.01061 0.00433
O4 -0.00247 -0.00201 -0.01846
O5 0.00020 0.02467 0.04960
O6 -0.00135 -0.00011 -0.02295
O7 -0.00862 -0.01278 -0.00959
O8 0.00899 0.01267 -0.00395
O9 0.00697 -0.00579 -0.02884
O10 0.00392 0.01171 0.07562
O11 -0.00159 -0.00331 -0.01601
O12 -0.00288 0.00553 0.01292
Mn1 0.00028 -0.00044 0.01944
Mn2 0.00064 0.02092 -0.04392
Mn3 0.00165 -0.01929 0.02795
Mn4 0.00467 0.00167 0.02981
Y1 -0.00144 -0.08374 -0.24407
Y2 0.00051 0.00235 0.03432
Y3 -0.00139 0.00236 0.02964
Y4 0.00210 0.03324 0.04329

Y1 moved by -0.00042 -0.00310 -0.01467
C1 -0.00022 -0.01417 -0.02806
C2 0.03070 0.03483 -0.02261
C3 -0.00662 -0.00262 -0.04202
C4 0.00237 -0.00427 -0.01836
N1 -0.00473 0.00842 -0.02410
N2 -0.00012 0.00142 0.01330
N3 0.00947 0.00696 0.05708
N4 -0.00080 0.00024 0.00921
O1 0.00079 -0.01333 -0.01989
O2 -0.01002 -0.00989 0.01667
O3 -0.01324 -0.01451 -0.00216
O4 -0.00176 0.00172 0.01754
O5 0.00060 -0.03050 -0.05410
O6 -0.00212 -0.00519 0.01252
O7 -0.01337 -0.01650 0.01272
O8 0.00874 0.02164 0.02029
O9 -0.00047 -0.00091 0.00018
O10 -0.00872 -0.01419 -0.07934
O11 -0.00219 -0.00062 0.01676
O12 -0.00113 -0.00804 -0.01849
Mn1 0.00135 0.00283 -0.01860
Mn2 0.00029 -0.01945 0.04421
Mn3 0.00666 0.02102 -0.02546
Mn4 0.00603 0.00913 -0.00857
Y1 0.00312 0.08320 0.24811
Y2 -0.00156 -0.00053 -0.03682
Y3 -0.00063 -0.00709 -0.03143
Y4 -0.00244 -0.02960 -0.03861

Y2 moved by 0.01500 0.00001 0.00002
C1 0.00021 -0.00071 -0.00124
C2 0.01332 0.00788 0.00993
C3 -0.00042 -0.00017 -0.00034
C4 -0.00242 -0.00033 -0.00031
N1 0.00048 0.00338 0.00242
N2 -0.00109 -0.00223 -0.00118
N3 0.00631 0.00498 0.02289
N4 -0.00456 -0.00063 -0.02113
O1 0.00007 -0.00125 0.00089
O2 0.01937 -0.00335 -0.00689
O3 0.00151 -0.00509 -0.00099
O4 0.00902 -0.00097 0.00000
O5 0.00036 -0.00155 -0.00163
O6 0.00688 -0.00114 -0.00553
O7 -0.01121 -0.01464 0.00146
O8 0.00889 0.01707 0.00789
O9 0.00329 -0.00346 -0.01449
O10 -0.00215 -0.00130 -0.00088
O11 0.09734 0.00020 0.00061
O12 -0.00202 -0.00133 -0.00268
Mn1 0.00462 -0.00231 -0.00023
Mn2 0.00044 0.00099 -0.00001
Mn3 0.00412 0.00068 0.00144
Mn4 0.01526 0.00483 0.01208
Y1 0.00041 -0.00213 0.00270
Y2 -0.17344 0.00249 -0.00804
Y3 0.00553 -0.00212 0.00041
Y4 -0.00013 0.00220 0.00282

Y2 moved by -0.01500 -0.00001 -0.00002
C1 -0.00023 0.00093 0.00232
C2 -0.01134 -0.00674 -0.00653
C3 -0.00061 -0.00031 -0.00101
C4 -0.00248 -0.00077 -0.00071
N1 0.00049 0.00213 0.00075
N2 0.00070 -0.00170 -0.00360
N3 0.00603 0.00471 0.02345
N4 -0.00446 -0.00057 -0.02064
O1 0.00160 0.00016 0.00130
O2 -0.02045 0.00270 -0.00156
O3 -0.00472 0.00113 0.00045
O4 -0.01330 0.00065 -0.00081
O5 0.00030 -0.00115 -0.00130
O6 -0.01033 -0.00398 -0.00473
O7 -0.01078 -0.01470 0.00158
O8 0.00887 0.01723 0.00834
O9 0.00324 -0.00327 -0.01424
O10 -0.00207 -0.00141 -0.00042
O11 -0.10148 -0.00320 0.00610
O12 -0.00201 -0.00136 -0.00270
Mn1 -0.00303 0.00445 0.00108
Mn2 0.00047 0.00077 0.00019
Mn3 0.00410 0.00077 0.00114
Mn4 -0.00462 0.00540 0.00955
Y1 0.00084 -0.00143 0.00034
Y2 0.17296 -0.00076 0.00124
Y3 -0.00758 -0.00175 -0.00200
Y4 -0.00013 0.00208 0.00240

Y2 moved by 0.00373 0.01453 0.00002
C1 0.00001 -0.00567 -0.00995
C2 -0.01189 -0.02237 0.03863
C3 -0.00032 -0.00254 0.00076
C4 -0.00543 -0.00576 0.00049
N1 0.00040 0.00691 0.00582
N2 -0.00177 -0.01480 0.00521
N3 0.00593 -0.00492 0.02063
N4 -0.00467 0.00044 -0.02224
O1 0.00451 0.00249 -0.00887
O2 0.00986 0.02617 -0.00564
O3 0.00726 0.01959 -0.01220
O4 0.00114 0.03690 0.01258
O5 0.00044 -0.00164 -0.00292
O6 0.00201 -0.00328 0.00181
O7 -0.00925 -0.01127 -0.00178
O8 0.00987 0.02099 0.01001
O9 0.00400 -0.00235 -0.01493
O10 -0.00216 -0.00089 -0.00162
O11 0.02329 0.04235 0.00579
O12 -0.00198 -0.00148 -0.00282
Mn1 -0.00390 0.05996 0.00057
Mn2 0.00047 0.00219 0.00005
Mn3 0.00416 0.00066 0.00178
Mn4 0.00722 0.00060 -0.01504
Y1 0.00031 -0.00508 0.00395
Y2 -0.04185 -0.17625 -0.05364
Y3 0.00236 0.03671 0.03903
Y4 -0.00006 0.00236 0.00451

Y2 moved by -0.00373 -0.01453 -0.00002
C1 -0.00001 0.00566 0.01048
C2 0.01337 0.02332 -0.03433
C3 -0.00069 0.00204 -0.00206
C4 0.00056 0.00462 -0.00168
N1 0.00056 -0.00124 -0.00228
N2 0.00135 0.01091 -0.00953
N3 0.00640 0.01456 0.02559
N4 -0.00436 -0.00162 -0.01956
O1 -0.00284 -0.00350 0.01072
O2 -0.01122 -0.02593 -0.00185
O3 -0.01015 -0.02355 0.01178
O4 -0.00550 -0.03148 -0.01147
O5 0.00022 -0.00106 0.00001
O6 -0.00540 -0.00501 -0.01108
O7 -0.01276 -0.01800 0.00493
O8 0.00787 0.01329 0.00634
O9 0.00250 -0.00437 -0.01370
O10 -0.00206 -0.00180 0.00036
O11 -0.02639 -0.04613 -0.00504
O12 -0.00206 -0.00122 -0.00248
Mn1 0.00550 -0.05746 0.00001
Mn2 0.00044 -0.00035 0.00005
Mn3 0.00407 0.00082 0.00074
Mn4 0.00336 0.01053 0.03648
Y1 0.00093 0.00136 -0.00092
Y2 0.04072 0.17512 0.04782
Y3 -0.00422 -0.04139 -0.03999
Y4 -0.00019 0.00190 0.00064

Y2 moved by 0.00042 0.00310 0.01467
C1 0.00029 -0.00530 0.00143
C2 0.02680 0.01990 0.06647
C3 0.00343 0.00093 0.02808
C4 -0.00758 0.00562 0.02258
N1 -0.00020 0.01059 -0.00092
N2 0.00014 -0.00495 0.00702
N3 0.00418 0.00206 0.00217
N4 -0.00690 -0.00109 -0.04143
O1 -0.00601 -0.00628 -0.02932
O2 -0.00663 0.00232 0.03285
O3 -0.00608 -0.00467 0.02085
O4 -0.00054 0.01795 0.04797
O5 0.00062 -0.00385 -0.01768
O6 -0.00191 -0.00548 0.03714
O7 -0.00823 -0.01355 -0.01034
O8 0.00817 0.01315 -0.00607
O9 0.00775 -0.00531 -0.03302
O10 -0.00328 -0.00029 -0.01824
O11 -0.00392 0.02044 0.10337
O12 -0.00110 -0.00158 -0.01465
Mn1 0.00078 0.03152 -0.04516
Mn2 0.00035 0.00134 0.01156
Mn3 0.00395 0.00036 0.01747
Mn4 0.00538 -0.02762 0.03331
Y1 -0.00029 -0.00804 0.03857
Y2 -0.00899 -0.08712 -0.30763
Y3 -0.00014 0.04543 0.02612
Y4 -0.00005 0.00354 0.02746

Y2 moved by -0.00042 -0.00310 -0.01467
C1 -0.00032 0.00564 -0.00017
C2 -0.02631 -0.01965 -0.06330
C3 -0.00450 -0.00144 -0.02975
C4 0.00276 -0.00671 -0.02377
N1 0.00118 -0.00524 0.00401
N2 -0.00054 0.00109 -0.01195
N3 0.00818 0.00759 0.04436
N4 -0.00210 -0.00009 -0.00008
O1 0.00785 0.00538 0.03157
O2 0.00618 -0.00243 -0.04108
O3 0.00290 0.00146 -0.02415
O4 -0.00374 -0.01643 -0.04862
O5 0.00003 0.00117 0.01492
O6 -0.00154 -0.00050 -0.04747
O7 -0.01379 -0.01578 0.01353
O8 0.00951 0.02121 0.02240
O9 -0.00125 -0.00142 0.00445
O10 -0.00094 -0.00243 0.01709
O11 0.00039 -0.02378 -0.09984
O12 -0.00293 -0.00111 0.00938
Mn1 0.00084 -0.02915 0.04648
Mn2 0.00056 0.00041 -0.01147
Mn3 0.00427 0.00109 -0.01505
Mn4 0.00535 0.03812 -0.01227
Y1 0.00154 0.00457 -0.03596
Y2 0.00844 0.08721 0.30715
Y3 -0.00183 -0.04950 -0.02796
Y4 -0.00021 0.00074 -0.02250

Y3 moved by 0.01500 0.00001 0.00002
C1 0.00010 0.00008 0.00020
C2 0.00053 0.00033 0.00138
C3 0.00122 -0.00102 -0.00237
C4 0.00216 0.00278 -0.00436
N1 0.00043 0.00274 0.00186
N2 -0.00002 -0.00174 -0.00215
N3 0.03881 0.00426 0.02458
N4 -0.00346 -0.00040 -0.02142
O1 0.00095 -0.00043 0.00145
O2 -0.00029 0.00026 -0.00302
O3 -0.00139 -0.00197 0.00031
O4 0.08568 -0.00063 -0.00256
O5 0.00032 -0.00127 -0.00120
O6 0.00682 -0.00324 -0.00526
O7 -0.00629 -0.01621 0.00396
O8 0.00821 0.01603 0.00753
O9 0.00252 -0.00267 -0.01386
O10 -0.00210 -0.00133 -0.00041
O11 0.00997 -0.00285 0.00037
O12 -0.00201 -0.00140 -0.00241
Mn1 0.00686 0.00291 -0.00345
Mn2 0.00046 0.00092 -0.00015
Mn3 0.00416 0.00099 0.00100
Mn4 0.01099 0.00669 0.01138
Y1 0.00065 -0.00177 0.00098
Y2 0.00603 0.00229 -0.00097
Y3 -0.17109 -0.00502 0.00654
Y4 -0.00024 0.00169 0.00200

Y3 moved by -0.01500 -0.00001 -0.00002
C1 -0.00012 0.00009 0.00071
C2 0.00055 0.00029 0.00239
C3 -0.00217 0.00054 0.00094
C4 -0.00658 -0.00355 0.00309
N1 0.00054 0.00278 0.00149
N2 -0.00039 -0.00217 -0.00251
N3 -0.02650 0.00691 0.02410
N4 -0.00562 -0.00079 -0.02038
O1 0.00087 -0.00047 0.00082
O2 -0.00045 0.00028 -0.00378
O3 -0.00132 -0.00189 -0.00033
O4 -0.09004 -0.00041 -0.00399
O5 0.00034 -0.00139 -0.00157
O6 -0.01026 -0.00220 -0.00540
O7 -0.01595 -0.01343 -0.00054
O8 0.00943 0.01810 0.00873
O9 0.00384 -0.00411 -0.01453
O10 -0.00212 -0.00137 -0.00073
O11 -0.01370 -0.00119 0.00017
O12 -0.00203 -0.00130 -0.00281
Mn1 -0.00535 -0.00012 0.00405
Mn2 0.00045 0.00088 0.00019
Mn3 0.00408 0.00054 0.00140
Mn4 -0.00034 0.00449 0.00995
Y1 0.00061 -0.00181 0.00170
Y2 -0.00707 -0.00127 -0.00167
Y3 0.16932 0.00007 -0.00444
Y4 -0.00002 0.00251 0.00291

Y3 moved by 0.00373 0.01453 0.00002
C1 0.00020 0.00075 0.00174
C2 0.00185 0.00015 0.00664
C3 0.00451 0.00288 0.03890
C4 0.01238 0.01971 -0.01961
N1 0.00032 0.00271 0.00111
N2 0.00042 0.00053 -0.00260
N3 0.01165 0.02860 0.02868
N4 -0.00857 -0.00161 -0.04507
O1 -0.00013 -0.00054 -0.00263
O2 0.00067 -0.00663 -0.00778
O3 -0.00273 -0.00195 -0.00398
O4 0.01837 0.04313 0.00431
O5 0.00035 -0.00041 -0.00290
O6 -0.00093 -0.02510 0.00850
O7 -0.01528 -0.00655 0.00251
O8 0.00755 0.00311 0.01002
O9 -0.00230 -0.00612 -0.00374
O10 -0.00217 -0.00101 -0.00467
O11 0.00092 0.03633 0.01170
O12 -0.00183 -0.00230 -0.00251
Mn1 0.00621 -0.00414 -0.01859
Mn2 0.00048 0.00097 0.00064
Mn3 0.00554 0.00877 0.00241
Mn4 0.00758 0.06833 0.01149
Y1 0.00055 -0.00230 0.00609
Y2 0.00079 0.04050 0.03718
Y3 -0.04565 -0.19058 -0.05900
Y4 -0.00079 -0.00720 0.00113

Y3 moved by -0.00373 -0.01453 -0.00002
C1 -0.00023 -0.00047 -0.00065
C2 -0.00070 0.00054 -0.00300
C3 -0.00554 -0.00337 -0.04062
C4 -0.01698 -0.02032 0.01879
N1 0.00065 0.00275 0.00212
N2 -0.00081 -0.00436 -0.00220
N3 0.00120 -0.01849 0.01861
N4 -0.00043 0.00039 0.00360
O1 0.00195 -0.00037 0.00496
O2 -0.00146 0.00721 0.00116
O3 0.00000 -0.00198 0.00401
O4 -0.02322 -0.04374 -0.00533
O5 0.00031 -0.00227 0.00011
O6 -0.00246 0.02153 -0.01937
O7 -0.00690 -0.02351 0.00148
O8 0.01008 0.03101 0.00600
O9 0.00872 -0.00071 -0.02487
O10 -0.00205 -0.00170 0.00353
O11 -0.00452 -0.04638 -0.01316
O12 -0.00221 -0.00039 -0.00276
Mn1 -0.00448 0.00615 0.01931
Mn2 0.00043 0.00081 -0.00056
Mn3 0.00268 -0.00735 0.00006
Mn4 0.00325 -0.05738 0.01007
Y1 0.00071 -0.00124 -0.00339
Y2 -0.00198 -0.03857 -0.04056
Y3 0.04346 0.19073 0.05876
Y4 0.00054 0.01150 0.00385

Y3 moved by 0.00042 0.00310 0.01467
C1 -0.00094 0.01589 0.03675
C2 0.00369 0.00196 0.02287
C3 0.00237 0.00806 0.05231
C4 -0.02596 -0.03436 0.01538
N1 0.00095 -0.00593 -0.02766
N2 0.00006 -0.00640 -0.03012
N3 0.00226 0.02015 0.05454
N4 -0.00693 -0.00225 -0.04705
O1 -0.00196 -0.00190 -0.01470
O2 0.00179 0.00085 -0.01581
O3 -0.00366 -0.00391 -0.01160
O4 0.00273 0.02187 0.09026
O5 0.00047 -0.00245 -0.01720
O6 -0.00234 -0.00441 0.03159
O7 -0.00252 -0.00917 0.01911
O8 0.01622 0.03091 0.02219
O9 0.00874 0.00291 -0.02884
O10 -0.00317 -0.00209 -0.01980
O11 -0.00233 0.01564 0.04690
O12 -0.00100 -0.00101 -0.01725
Mn1 -0.00109 -0.02506 0.02628
Mn2 0.00023 -0.00361 0.01500
Mn3 0.00451 0.00416 0.01706
Mn4 0.00711 0.03096 -0.03822
Y1 0.00045 0.00312 0.03193
Y2 0.00073 0.04853 0.02570
Y3 -0.00040 -0.10223 -0.27102
Y4 -0.00004 -0.00023 0.03136

Y3 moved by -0.00042 -0.00310 -0.01467
C1 0.00093 -0.01570 -0.03570
C2 -0.00259 -0.00133 -0.01893
C3 -0.00350 -0.00841 -0.05390
C4 0.02096 0.03286 -0.01638
N1 0.00001 0.01142 0.03083
N2 -0.00044 0.00244 0.02548
N3 0.01022 -0.00938 -0.00699
N4 -0.00202 0.00106 0.00570
O1 0.00376 0.00098 0.01685
O2 -0.00252 -0.00026 0.00890
O3 0.00094 0.00006 0.01149
O4 -0.00748 -0.02270 -0.09402
O5 0.00019 -0.00024 0.01434
O6 -0.00110 -0.00036 -0.04223
O7 -0.01960 -0.02119 -0.01440
O8 0.00160 0.00357 -0.00574
O9 -0.00228 -0.00954 0.00024
O10 -0.00106 -0.00063 0.01857
O11 -0.00137 -0.02140 -0.04657
O12 -0.00303 -0.00168 0.01193
Mn1 0.00278 0.02771 -0.02526
Mn2 0.00068 0.00538 -0.01486
Mn3 0.00370 -0.00271 -0.01456
Mn4 0.00359 -0.02031 0.05912
Y1 0.00081 -0.00668 -0.02905
Y2 -0.00181 -0.04737 -0.02815
Y3 -0.00119 0.09991 0.26951
Y4 -0.00021 0.00452 -0.02622

Y4 moved by 0.01500 0.00001 0.00002
C1 -0.00004 0.00017 0.00063
C2 0.00071 0.00036 0.00211
C3 -0.00098 0.00071 -0.00375
C4 0.00039 0.00554 0.00124
N1 0.00048 0.00270 0.00150
N2 -0.00018 -0.00197 -0.00247
N3 0.00786 0.00462 0.02379
N4 -0.00421 0.00004 -0.02060
O1 0.00115 -0.00050 0.00093
O2 -0.00039 0.00029 -0.00352
O3 -0.00141 -0.00195 -0.00006
O4 -0.00201 -0.00010 -0.00055
O5 0.07007 0.00084 0.00074
O6 -0.00182 -0.00266 -0.00517
O7 -0.01000 -0.01734 -0.00137
O8 0.00922 0.01605 0.00826
O9 0.00857 -0.00112 -0.01228
O10 0.01198 -0.00349 -0.00063
O11 -0.00188 -0.00206 0.00010
O12 0.00724 -0.00150 -0.00280
Mn1 0.00082 0.00117 0.00049
Mn2 0.01002 0.00220 -0.00122
Mn3 0.00458 -0.00475 0.00100
Mn4 0.00524 0.00579 0.01067
Y1 0.00545 -0.00059 0.00360
Y2 -0.00052 0.00099 -0.00109
Y3 -0.00112 -0.00303 -0.00054
Y4 -0.11923 -0.00039 0.00095

Y4 moved by -0.01500 -0.00001 -0.00002
C1 0.00002 0.00013 0.00059
C2 0.00043 0.00031 0.00187
C3 -0.00009 -0.00118 0.00243
C4 -0.00488 -0.00647 -0.00262
N1 0.00050 0.00279 0.00166
N2 -0.00022 -0.00196 -0.00241
N3 0.00450 0.00506 0.02258
N4 -0.00480 -0.00063 -0.02174
O1 0.00066 -0.00047 0.00118
O2 -0.00036 0.00030 -0.00336
O3 -0.00133 -0.00195 -0.00006
O4 -0.00222 -0.00018 -0.00048
O5 -0.06962 -0.00359 0.00123
O6 -0.00166 -0.00264 -0.00535
O7 -0.01228 -0.01212 0.00430
O8 0.00847 0.01820 0.00817
O9 -0.00249 -0.00650 -0.01706
O10 -0.01622 0.00089 -0.00030
O11 -0.00189 -0.00189 0.00056
O12 -0.01125 -0.00136 -0.00223
Mn1 0.00081 0.00122 0.00047
Mn2 -0.00906 -0.00119 0.00152
Mn3 0.00366 0.00611 0.00152
Mn4 0.00545 0.00500 0.01066
Y1 -0.00423 -0.00217 -0.00055
Y2 -0.00052 0.00085 -0.00129
Y3 -0.00090 -0.00170 -0.00107
Y4 0.11952 0.00515 -0.00026

Y4 moved by 0.00373 0.01453 0.00002
C1 0.00016 -0.00355 -0.00451
C2 0.00052 0.00070 0.00383
C3 -0.00427 -0.00372 -0.04317
C4 -0.00879 0.01349 0.04979
N1 0.00044 -0.00427 0.00443
N2 -0.00026 -0.00044 -0.00014
N3 0.00995 0.00829 0.05172
N4 -0.00201 0.00823 -0.00693
O1 0.00032 0.00212 -0.00122
O2 -0.00003 0.00068 -0.00476
O3 -0.00106 -0.00226 -0.00183
O4 -0.00198 0.00061 0.00162
O5 0.01443 0.04464 0.00166
O6 -0.00203 -0.00388 -0.00391
O7 -0.00775 -0.00270 -0.01823
O8 0.01032 0.00055 -0.00761
O9 0.01270 0.00494 -0.03117
O10 0.00275 0.01595 0.00533
O11 -0.00178 -0.00111 -0.00231
O12 0.00335 -0.01372 0.00435
Mn1 0.00079 0.00094 -0.00075
Mn2 0.00495 0.01353 -0.02917
Mn3 -0.00520 0.06814 -0.00107
Mn4 0.00418 0.01325 0.01334
Y1 0.00425 0.00802 0.03117
Y2 -0.00046 0.00115 0.00017
Y3 -0.00143 -0.01178 -0.00112
Y4 -0.03208 -0.15776 -0.00954

Y4 moved by -0.00373 -0.01453 -0.00002
C1 -0.00019 0.00386 0.00577
C2 0.00057 -0.00006 -0.00003
C3 0.00327 0.00337 0.04174
C4 0.00399 -0.01459 -0.05112
N1 0.00053 0.00974 -0.00137
N2 -0.00014 -0.00351 -0.00478
N3 0.00239 0.00131 -0.00538
N4 -0.00674 -0.00834 -0.03530
O1 0.00149 -0.00298 0.00347
O2 -0.00072 -0.00012 -0.00203
O3 -0.00165 -0.00159 0.00176
O4 -0.00225 -0.00089 -0.00263
O5 -0.01379 -0.04722 -0.00437
O6 -0.00144 -0.00143 -0.00659
O7 -0.01438 -0.02669 0.02130
O8 0.00737 0.03365 0.02388
O9 -0.00675 -0.01274 0.00190
O10 -0.00699 -0.01527 -0.00490
O11 -0.00200 -0.00282 0.00301
O12 -0.00742 0.00866 -0.00889
Mn1 0.00084 0.00148 0.00169
Mn2 -0.00420 -0.01153 0.02967
Mn3 0.01334 -0.06652 0.00326
Mn4 0.00651 -0.00247 0.00795
Y1 -0.00289 -0.01188 -0.02793
Y2 -0.00058 0.00068 -0.00262
Y3 -0.00059 0.00705 -0.00055
Y4 0.03237 0.16088 0.01304

Y4 moved by 0.00042 0.00310 0.01467
C1 -0.00048 0.00852 0.02390
C2 0.00368 0.00145 0.02993
C3 -0.00017 -0.00493 0.01480
C4 0.01268 0.03284 0.02213
N1 0.00093 -0.00401 -0.01606
N2 -0.00009 -0.00659 -0.02028
N3 0.00739 0.00584 0.01714
N4 -0.00573 0.01031 -0.00777
O1 -0.00294 -0.00329 -0.01909
O2 0.00283 0.00313 -0.02274
O3 -0.00382 -0.00351 -0.01305
O4 -0.00233 0.00004 -0.01505
O5 0.00022 0.01093 0.09298
O6 -0.00148 -0.00179 -0.01897
O7 -0.02184 -0.02140 -0.01881
O8 0.00472 0.00037 -0.00353
O9 0.00519 -0.01345 0.00534
O10 0.00152 0.00442 0.04775
O11 -0.00151 -0.00325 -0.01405
O12 -0.00423 -0.00064 0.03910
Mn1 0.00041 0.00018 0.01713
Mn2 -0.00028 -0.03012 0.00792
Mn3 0.00335 0.01804 -0.04673
Mn4 0.00442 0.00695 0.02662
Y1 0.00267 0.03642 0.04116
Y2 -0.00033 0.00284 0.02361
Y3 -0.00157 -0.00560 0.02809
Y4 -0.00323 -0.04370 -0.22151

Y4 moved by -0.00042 -0.00310 -0.01467
C1 0.00046 -0.00831 -0.02289
C2 -0.00251 -0.00075 -0.02601
C3 -0.00081 0.00458 -0.01586
C4 -0.01794 -0.03458 -0.02337
N1 0.00005 0.00944 0.01932
N2 -0.00031 0.00271 0.01555
N3 0.00488 0.00373 0.02889
N4 -0.00328 -0.01142 -0.03408
O1 0.00469 0.00234 0.02117
O2 -0.00360 -0.00254 0.01591
O3 0.00108 -0.00041 0.01298
O4 -0.00190 -0.00033 0.01409
O5 0.00073 -0.01366 -0.09314
O6 -0.00199 -0.00351 0.00849
O7 -0.00003 -0.00782 0.02175
O8 0.01307 0.03406 0.01983
O9 0.00126 0.00630 -0.03457
O10 -0.00580 -0.00507 -0.04775
O11 -0.00226 -0.00068 0.01480
O12 0.00022 -0.00245 -0.04428
Mn1 0.00122 0.00220 -0.01625
Mn2 0.00119 0.03176 -0.00809
Mn3 0.00485 -0.01665 0.04932
Mn4 0.00628 0.00378 -0.00536
Y1 -0.00132 -0.03933 -0.03803
Y2 -0.00071 -0.00100 -0.02612
Y3 -0.00045 0.00097 -0.02991
Y4 0.00292 0.04668 0.22358
```

### The modes' shifts

Each relaxed mode's eigenvector was applied to the two cells' dynamical matrices, which gives its frequency in each to first order and keeps the modes paired. The bulk modulus from the two cells is 2.3353/0.02400 = 97.3 GPa. For the highest mode the slope is (2195.24 − 2177.84)/2.3353 = 7.45 cm⁻¹ per GPa, and its Grüneisen parameter, the modulus times the slope over the frequency, is 97.3 × 7.45/2187.6 = 0.33. An error bar is half the difference between the slopes from squeezing and from stretching, so it holds both the noise and the curvature.

| cm⁻¹ | Symmetry | Squeezed | Stretched | Slope (cm⁻¹ per GPa) | Grüneisen parameter | Kinetic energy and motion |
| --- | --- | --- | --- | --- | --- | --- |
| 43.11 | A | 44.47 | 44.60 | -0.06 ± 1.23 | -0.13 | Y 42%, Mn 29%, O 23% |
| 45.98 | A | 45.03 | 47.28 | -0.96 ± 0.16 | -2.04 | Mn 46%, Y 35% |
| 61.15 | A | 60.13 | 62.66 | -1.09 ± 0.23 | -1.73 | Mn 65% |
| 73.33 | A | 70.63 | 76.44 | -2.49 ± 0.21 | -3.30 | Mn 46%, O 19%, N 15% |
| 76.26 | A | 75.91 | 77.94 | -0.87 ± 0.58 | -1.11 | Mn 52%, O 24%, Y 16% |
| 92.82 | A | 94.76 | 93.10 | 0.71 ± 0.95 | 0.75 | O 36%, Mn 27%, Y 27% |
| 102.66 | A | 102.20 | 103.93 | -0.74 ± 0.36 | -0.70 | Mn 42%, Y 22%, O 19% |
| 103.04 | A | 103.50 | 104.11 | -0.26 ± 0.66 | -0.24 | Mn 41%, O 30%, Y 23% |
| 109.59 | A | 110.91 | 109.40 | 0.65 ± 0.48 | 0.57 | O 29%, Mn 28%, Y 26% |
| 116.72 | A | 118.66 | 116.79 | 0.80 ± 0.86 | 0.67 | O 38%, Y 25% |
| 118.30 | A | 118.26 | 118.81 | -0.23 ± 0.21 | -0.19 | Y 48%, Mn 24%, O 15% |
| 120.44 | A | 122.60 | 118.58 | 1.72 ± 0.12 | 1.39 | Y 41%, O 23%, Mn 16% |
| 133.34 | A | 134.68 | 132.44 | 0.96 ± 0.18 | 0.70 | Y 46%, O 19%, Mn 15% |
| 135.51 | A | 136.73 | 134.56 | 0.93 ± 0.11 | 0.67 | Y 36%, O 30%, Mn 16% |
| 143.60 | A | 144.12 | 143.28 | 0.36 ± 0.09 | 0.24 | Y 40%, Mn 40% |
| 147.95 | A | 149.70 | 147.04 | 1.14 ± 0.36 | 0.75 | Mn 32%, Y 30%, O 22% |
| 153.97 | A | 155.93 | 153.51 | 1.04 ± 0.64 | 0.66 | O 28%, Mn 24%, N 21% |
| 160.95 | A | 162.46 | 159.69 | 1.19 ± 0.10 | 0.72 | Y 58%, O 19% |
| 166.87 | A | 168.29 | 165.62 | 1.14 ± 0.06 | 0.67 | Y 34%, Mn 30%, O 23% |
| 172.78 | A | 174.14 | 171.59 | 1.09 ± 0.06 | 0.62 | Y 31%, Mn 25%, N 24% |
| 186.40 | A | 188.05 | 184.97 | 1.32 ± 0.08 | 0.69 | Y 33%, Mn 31%, O 24% |
| 188.81 | A | 190.98 | 186.93 | 1.73 ± 0.11 | 0.89 | O 51%, Y 15% |
| 196.14 | A | 200.42 | 192.79 | 3.27 ± 0.37 | 1.62 | O 57%, Y 20% |
| 200.55 | A | 203.56 | 197.92 | 2.42 ± 0.14 | 1.17 | O 37%, Mn 24%, Y 22% |
| 206.89 | A | 212.44 | 201.61 | 4.64 ± 0.07 | 2.18 | N 42%, Y 24%, O 16% |
| 221.39 | A | 224.61 | 218.18 | 2.75 ± 0.03 | 1.21 | Mn 34%, Y 23%, O 19% |
| 228.45 | A | 231.76 | 225.21 | 2.80 ± 0.01 | 1.19 | Y 35%, O 27%, Mn 27% |
| 236.98 | A | 240.21 | 233.82 | 2.73 ± 0.01 | 1.12 | O 29%, Mn 27%, Y 24% |
| 245.06 | A | 251.70 | 239.08 | 5.41 ± 0.23 | 2.15 | O 80%; stretches Mn–O |
| 249.18 | A | 254.83 | 243.85 | 4.70 ± 0.09 | 1.84 | O 79% |
| 250.09 | A | 255.40 | 245.28 | 4.34 ± 0.17 | 1.69 | O 68%, Mn 17% |
| 254.58 | A | 258.88 | 250.61 | 3.54 ± 0.11 | 1.35 | O 51%, Y 24%, Mn 16% |
| 260.47 | A | 262.86 | 258.10 | 2.04 ± 0.01 | 0.76 | O 47%, N 18%, Mn 17% |
| 263.43 | A | 268.20 | 259.11 | 3.89 ± 0.16 | 1.44 | N 35%, O 28%, Y 16% |
| 276.99 | A | 281.51 | 272.72 | 3.77 ± 0.07 | 1.32 | O 68% |
| 277.43 | A | 284.17 | 271.59 | 5.39 ± 0.34 | 1.89 | O 34%, N 34% |
| 283.86 | A | 288.97 | 279.07 | 4.24 ± 0.10 | 1.45 | O 42%, Y 28% |
| 292.20 | A | 295.40 | 289.79 | 2.40 ± 0.32 | 0.80 | O 33%, N 29%, Mn 17% |
| 299.00 | A | 301.90 | 296.58 | 2.28 ± 0.19 | 0.74 | N 35%, Mn 23%, O 22% |
| 305.87 | A | 311.08 | 300.92 | 4.35 ± 0.07 | 1.38 | O 42%, Mn 36% |
| 312.63 | A | 316.86 | 308.71 | 3.49 ± 0.10 | 1.09 | O 61%, N 17% |
| 326.56 | A | 330.07 | 322.92 | 3.06 ± 0.09 | 0.91 | O 63%, Mn 24% |
| 338.44 | A | 342.22 | 334.87 | 3.15 ± 0.06 | 0.90 | O 54%, N 25% |
| 341.12 | A | 343.82 | 338.66 | 2.21 ± 0.08 | 0.63 | N 42%, O 27%; stretches Mn–N |
| 348.76 | A | 351.86 | 345.94 | 2.54 ± 0.10 | 0.71 | O 71% |
| 364.87 | A | 368.61 | 361.43 | 3.07 ± 0.10 | 0.82 | O 31%, Y 23%, N 22% |
| 386.75 | A | 392.57 | 380.99 | 4.96 ± 0.03 | 1.25 | O 85% |
| 406.38 | A | 410.60 | 402.16 | 3.61 ± 0.05 | 0.87 | O 62%, N 20% |
| 414.70 | A | 419.38 | 410.23 | 3.92 ± 0.05 | 0.92 | O 90% |
| 419.90 | A | 424.14 | 415.80 | 3.57 ± 0.03 | 0.83 | O 50%, N 30% |
| 426.25 | A | 432.67 | 419.91 | 5.46 ± 0.03 | 1.25 | O 85% |
| 432.44 | A | 438.16 | 426.86 | 4.84 ± 0.01 | 1.09 | O 56%, N 24% |
| 447.62 | A | 454.51 | 440.80 | 5.87 ± 0.04 | 1.28 | O 52%, N 24% |
| 473.37 | A | 480.28 | 466.33 | 5.97 ± 0.12 | 1.23 | O 88%; stretches Mn–O |
| 493.13 | A | 501.27 | 485.09 | 6.93 ± 0.04 | 1.37 | O 94% |
| 503.83 | A | 509.55 | 497.92 | 4.98 ± 0.14 | 0.96 | O 87%; stretches Mn–O |
| 518.07 | A | 526.17 | 509.97 | 6.94 ± 0.08 | 1.30 | O 94%; stretches Mn–O |
| 525.67 | A | 532.04 | 519.08 | 5.55 ± 0.16 | 1.03 | O 91%; stretches Mn–O |
| 593.52 | A | 602.49 | 584.35 | 7.77 ± 0.17 | 1.27 | O 93%; stretches Mn–O |
| 595.75 | A | 604.50 | 586.89 | 7.54 ± 0.13 | 1.23 | O 85%; stretches Mn–O |
| 604.13 | A | 612.92 | 594.92 | 7.71 ± 0.27 | 1.24 | O 92%; stretches Mn–O |
| 646.88 | A | 646.91 | 649.45 | -1.09 ± 1.13 | -0.16 | C 65%, N 34%; bends CN₂ groups |
| 658.47 | A | 658.86 | 658.27 | 0.25 ± 0.09 | 0.04 | C 54%, N 41%; bends CN₂ groups |
| 669.40 | A | 669.89 | 668.93 | 0.41 ± 0.01 | 0.06 | O 73%, C 19%; bends CO₃ groups |
| 670.65 | A | 669.78 | 671.58 | -0.77 ± 0.03 | -0.11 | C 50%, N 33%, O 16%; bends CN₂ groups |
| 680.57 | A | 681.07 | 682.12 | -0.45 ± 0.89 | -0.06 | C 60%, N 38%; bends CN₂ groups |
| 688.50 | A | 689.24 | 687.22 | 0.86 ± 0.25 | 0.12 | O 92%; bends CO₃ groups |
| 722.16 | A | 722.14 | 721.74 | 0.17 ± 0.20 | 0.02 | O 92%; bends CO₃ groups |
| 741.94 | A | 744.22 | 739.68 | 1.95 ± 0.02 | 0.26 | O 93%; bends CO₃ groups |
| 834.28 | A | 835.23 | 834.33 | 0.38 ± 0.43 | 0.04 | C 79%, O 21%; bends CO₃ groups |
| 837.92 | A | 837.48 | 838.41 | -0.40 ± 0.03 | -0.05 | C 78%, O 22%; bends CO₃ groups |
| 1065.34 | A | 1068.04 | 1062.42 | 2.40 ± 0.13 | 0.22 | O 97%; stretches C–O symmetrically |
| 1076.66 | A | 1077.08 | 1074.41 | 1.14 ± 0.80 | 0.10 | O 98%; stretches C–O symmetrically |
| 1332.22 | A | 1336.26 | 1327.67 | 3.68 ± 0.26 | 0.27 | N 99%; stretches C–N symmetrically |
| 1333.19 | A | 1336.22 | 1327.90 | 3.56 ± 1.01 | 0.26 | N 100%; stretches C–N symmetrically |
| 1365.83 | A | 1368.94 | 1362.35 | 2.82 ± 0.20 | 0.20 | C 71%, O 29%; stretches C–O out of phase |
| 1393.86 | A | 1395.04 | 1390.73 | 1.85 ± 0.86 | 0.13 | C 71%, O 29%; stretches C–O out of phase |
| 1505.73 | A | 1504.89 | 1502.65 | 0.96 ± 1.70 | 0.06 | C 73%, O 27%; stretches C–O out of phase |
| 1541.21 | A | 1544.07 | 1537.90 | 2.64 ± 0.23 | 0.17 | C 72%, O 27%; stretches C–O out of phase |
| 2124.47 | A | 2131.57 | 2114.47 | 7.32 ± 1.33 | 0.34 | C 71%, N 29%; stretches C–N out of phase |
| 2187.62 | A | 2195.24 | 2177.84 | 7.45 ± 1.01 | 0.33 | C 70%, N 30%; stretches C–N out of phase |

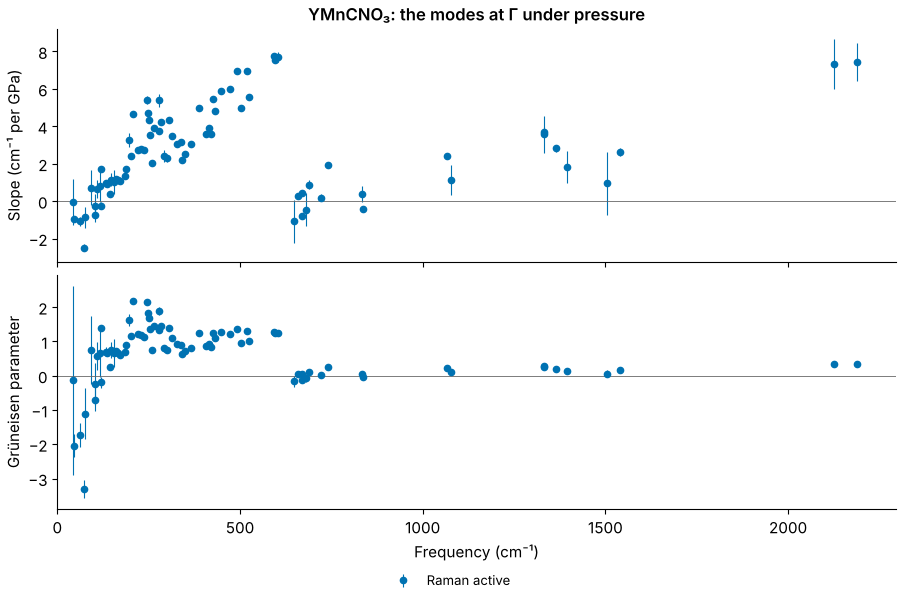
The slope with pressure (top) and the Grüneisen parameter (bottom) of each mode at Γ of polymorph S17 of YMnCNO3. An error bar is half the difference between the slopes from squeezing and from stretching.

The error bars are numerical, and rounded up. They leave out the functional's own error, which is usually the larger, and all effects of temperature.

```
Our DFT code, r²SCAN+rVV10+U with spin, the forces in the squeezed cell: 28 atoms (P1 at rest), 7×4×2 k-points, 500 eV, 4 s (median of 169 runs) on one NVIDIA H100 GPU
Our DFT code, r²SCAN+rVV10+U with spin, the forces in the stretched cell: 28 atoms (P1 at rest), 7×4×2 k-points, 500 eV, 4 s (median of 169 runs) on one NVIDIA H100 GPU
```

## The linear electro-optic effect: polymorph S17 of YMnCNO3

The modes are from r²SCAN+rVV10 with a Hubbard U of 3.85 eV on Mn, and the response to a field from HSE06, in our DFT code. The log of the vibrations tells of the spins and the U.

A field changes the inverse of ε∞ by r times the field, which is the linear electro-optic effect. In a field too fast for the crystal to change its shape, r has two parts. The electrons' is −4d/n⁴ along a principal axis, from the second-harmonic tensor d that was calculated for the second harmonics, in HSE06. In pm/V, with the light's pairs xx, yy, zz, yz, xz and xy as rows and the field along x, y and z as columns, it is:

```
-0.245  -0.418  -0.066
-0.147   0.080  -0.005
 0.240  -0.192   0.154
 0.031  -0.016  -0.246
-0.035   0.044   0.296
-0.412  -0.156   0.029
```

The ions' part comes from modes that both carry a dipole p and have a Raman tensor R. A field E moves the mode by p·E/ω², which changes ε∞ by 4πR/V times that. The dipoles and tensors are those calculated for the infrared and Raman spectra. The tensors are from frozen modes in HSE06, in version 0.2.0. Each mode gives the following to r₁₁, the largest entry of the whole, and to its own largest entry, in pm/V:

| cm⁻¹ | Symmetry | Size of p (e/√amu) | Size of R (Å²/√amu) | To r₁₁ | Its largest |
| --- | --- | --- | --- | --- | --- |
| 43.1 | A | 0.0456 | 0.110 | -0.0312 | 0.0700 |
| 46.0 | A | 0.1184 | 0.253 | -0.2059 | 0.3876 |
| 61.2 | A | 0.2090 | 0.476 | -0.6629 | 1.0568 |
| 73.3 | A | 0.1374 | 0.466 | 0.1093 | 0.5445 |
| 76.3 | A | 0.1308 | 0.322 | -0.1152 | 0.1865 |
| 92.8 | A | 0.2399 | 0.257 | -0.0661 | 0.2160 |
| 102.7 | A | 0.2478 | 0.435 | -0.4427 | 0.4441 |
| 103.0 | A | 0.4360 | 0.231 | -0.4534 | 0.4534 |
| 109.6 | A | 0.2589 | 0.539 | -0.0665 | 0.3569 |
| 116.7 | A | 0.3436 | 0.411 | -0.0308 | 0.3526 |
| 118.3 | A | 0.2188 | 0.320 | 0.0368 | 0.1703 |
| 120.4 | A | 0.2698 | 0.385 | -0.0233 | 0.2788 |
| 133.3 | A | 0.1245 | 0.869 | -0.0402 | 0.1802 |
| 135.5 | A | 0.1893 | 0.633 | -0.0217 | 0.2600 |
| 143.6 | A | 0.0778 | 0.525 | 0.0006 | 0.0732 |
| 147.9 | A | 0.1945 | 0.780 | -0.0419 | 0.2003 |
| 154.0 | A | 0.4558 | 0.544 | -0.0429 | 0.5013 |
| 160.9 | A | 0.0678 | 0.690 | 0.0150 | 0.0679 |
| 166.9 | A | 0.3039 | 0.531 | -0.0160 | 0.2022 |
| 172.8 | A | 0.1469 | 0.281 | -0.0018 | 0.0377 |
| 186.4 | A | 0.3312 | 0.292 | -0.0087 | 0.1033 |
| 188.8 | A | 0.3228 | 0.460 | -0.0601 | 0.1394 |
| 196.1 | A | 0.3616 | 0.463 | 0.0028 | 0.2078 |
| 200.6 | A | 0.4848 | 0.504 | -0.0243 | 0.1793 |
| 206.9 | A | 0.5462 | 0.788 | -0.1235 | 0.3176 |
| 221.4 | A | 0.2724 | 0.382 | -0.0006 | 0.0961 |
| 228.4 | A | 0.4841 | 0.344 | 0.0023 | 0.0734 |
| 237.0 | A | 0.2838 | 0.653 | 0.0001 | 0.1286 |
| 245.1 | A | 0.5810 | 0.232 | -0.1362 | 0.1362 |
| 249.2 | A | 0.7375 | 0.744 | -0.0934 | 0.1965 |
| 250.1 | A | 0.1232 | 0.584 | 0.0012 | 0.0326 |
| 254.6 | A | 0.1671 | 0.652 | 0.0805 | 0.0805 |
| 260.5 | A | 0.7227 | 0.510 | 0.0412 | 0.2253 |
| 263.4 | A | 0.7332 | 0.809 | -0.0087 | 0.3469 |
| 277.0 | A | 0.3075 | 0.319 | -0.0375 | 0.0375 |
| 277.4 | A | 0.3431 | 1.060 | -0.0146 | 0.1897 |
| 283.9 | A | 0.6822 | 0.597 | -0.1361 | 0.2194 |
| 292.2 | A | 0.1711 | 0.784 | -0.0156 | 0.0471 |
| 299.0 | A | 0.4774 | 1.013 | 0.0663 | 0.1617 |
| 305.9 | A | 0.4399 | 0.633 | -0.0364 | 0.0782 |
| 312.6 | A | 0.4803 | 0.610 | -0.0902 | 0.1209 |
| 326.6 | A | 0.8567 | 0.401 | -0.0179 | 0.1384 |
| 338.4 | A | 0.5844 | 0.988 | -0.0501 | 0.1745 |
| 341.1 | A | 0.3092 | 1.292 | 0.0013 | 0.1488 |
| 348.8 | A | 0.6390 | 0.266 | -0.0171 | 0.0499 |
| 364.9 | A | 0.2953 | 0.382 | -0.0048 | 0.0394 |
| 386.7 | A | 0.6101 | 0.595 | -0.0514 | 0.1025 |
| 406.4 | A | 0.3610 | 0.912 | -0.0183 | 0.0618 |
| 414.7 | A | 0.3099 | 1.789 | -0.0534 | 0.1611 |
| 419.9 | A | 0.3735 | 0.931 | -0.0053 | 0.0687 |
| 426.3 | A | 0.8538 | 0.728 | 0.0788 | 0.2715 |
| 432.4 | A | 0.2951 | 1.350 | 0.0377 | 0.0660 |
| 447.6 | A | 0.4423 | 1.286 | -0.0019 | 0.0877 |
| 473.4 | A | 0.6508 | 1.125 | 0.0291 | 0.0837 |
| 493.1 | A | 0.5788 | 0.836 | 0.0003 | 0.0840 |
| 503.8 | A | 0.7343 | 1.206 | -0.0101 | 0.1443 |
| 518.1 | A | 0.6031 | 0.682 | 0.0009 | 0.0560 |
| 525.7 | A | 1.0555 | 0.435 | -0.0113 | 0.1010 |
| 593.5 | A | 0.1773 | 1.421 | -0.0019 | 0.0273 |
| 595.8 | A | 0.2139 | 0.733 | -0.0001 | 0.0153 |
| 604.1 | A | 0.3866 | 1.101 | -0.0082 | 0.0430 |
| 646.9 | A | 0.2925 | 0.307 | 0.0006 | 0.0115 |
| 658.5 | A | 0.3089 | 0.493 | 0.0004 | 0.0098 |
| 669.4 | A | 0.2376 | 0.458 | -0.0071 | 0.0121 |
| 670.7 | A | 0.2205 | 0.704 | 0.0030 | 0.0125 |
| 680.6 | A | 0.3748 | 0.606 | 0.0004 | 0.0314 |
| 688.5 | A | 0.0528 | 0.379 | 0.0000 | 0.0015 |
| 722.2 | A | 0.1083 | 0.504 | 0.0001 | 0.0035 |
| 741.9 | A | 0.1183 | 0.631 | 0.0006 | 0.0041 |
| 834.3 | A | 0.2576 | 0.268 | 0.0046 | 0.0046 |
| 837.9 | A | 0.2959 | 0.260 | 0.0054 | 0.0054 |
| 1065.3 | A | 0.3199 | 1.996 | -0.0098 | 0.0214 |
| 1076.7 | A | 0.1491 | 2.033 | -0.0035 | 0.0116 |
| 1332.2 | A | 0.2545 | 6.918 | 0.0050 | 0.0509 |
| 1333.2 | A | 0.0609 | 3.229 | 0.0002 | 0.0055 |
| 1365.8 | A | 1.3214 | 1.368 | 0.0032 | 0.0317 |
| 1393.9 | A | 0.9327 | 0.690 | 0.0023 | 0.0150 |
| 1505.7 | A | 1.3477 | 0.769 | -0.0101 | 0.0211 |
| 1541.2 | A | 1.0445 | 0.759 | -0.0070 | 0.0145 |
| 2124.5 | A | 2.9093 | 2.305 | 0.0021 | 0.0793 |
| 2187.6 | A | 0.4394 | 1.835 | -0.0005 | 0.0074 |

Together with the electrons' part, the tensor at zero strain is:

```
-3.051  -1.827  -0.085
-0.402   0.251  -0.028
 0.454  -0.915   0.073
-0.090   0.223   0.102
-0.044  -0.274  -0.240
-1.475  -0.795  -0.134
```

So r₁₁ is -0.245 from the electrons plus -2.806 from the ions, or -3.051 pm/V. The estimate for d gives an error under 0.001, an error of 0.344 Å² in each atom's Raman slopes 0.482, the tests of the frequencies 0.011 and the error of ε∞ 0.034, which is 0.484 in quadrature. A slow field also strains the crystal, which adds a part that isn't included. The light's frequency is taken as zero.

The entries depend on the axes, which are the Cartesian ones of the relaxed cell. Over all directions the largest coefficient is 4.26, with the light polarised along (-0.92, -0.38, -0.04) and the field along (-0.87, -0.49, -0.04).

The error bars are numerical, and rounded up. They leave out the functional's own error, which is usually the larger, and all effects of temperature.

## Optical properties of YMnCNO3 in polymorph S17

It is one ordered structure, in space group P1.

#### Set-up

The cell has 28 atoms, and these vectors in Å, which fix the axes x, y and z and all fractional coordinates: a₁ = (3.5824, 0.0000, 0.0000); a₂ = (1.7323, 6.6601, 0.0164); a₃ = (0.4432, 3.0977, 14.2480). The ground state is that of r²SCAN+rVV10 in VASP, at 600 eV on a 5×3×2 mesh, with 212 valence electrons. A Hubbard U − J of 1.8 eV on the d shell of Mn is added, as calculated in VASP for this composition, chosen within the range tried to match HSE06's moment, and the structure is kept as it was relaxed, without a U and with the relaxation's own spins. The spins are in the lowest collinear order that was found for a cell of 28 atoms, with opposed sublattices.

```
       N       E                     dE             d eps       ncg     rms          rms(c)
DAV:   1     0.505993339000E+04    0.50599E+04   -0.10130E+05  9712   0.231E+03
DAV:   2     0.733258029199E+03   -0.43267E+04   -0.41712E+04 11588   0.113E+03
DAV:   3    -0.211656777580E+03   -0.94491E+03   -0.87295E+03 15376   0.591E+02
DAV:   4    -0.405522534414E+03   -0.19387E+03   -0.18294E+03 16804   0.321E+02
DAV:   5    -0.441357863761E+03   -0.35835E+02   -0.34929E+02 16848   0.158E+02
DAV:   6    -0.448972594593E+03   -0.76147E+01   -0.74102E+01 16872   0.563E+01    0.798E+01
DAV:   7    -0.351263979177E+03    0.97709E+02   -0.95286E+01 15008   0.104E+02    0.578E+01
DAV:   8    -0.344558142617E+03    0.67058E+01   -0.54503E+01 16344   0.561E+01    0.509E+01
DAV:   9    -0.344962102125E+03   -0.40396E+00   -0.17611E+01 16392   0.308E+01    0.388E+01
DAV:  10    -0.344886250440E+03    0.75852E-01   -0.47131E+00 15240   0.435E+01    0.112E+01
DAV:  11    -0.345091677220E+03   -0.20543E+00   -0.17339E+00 16432   0.865E+00    0.274E+00
DAV:  12    -0.345017431555E+03    0.74246E-01   -0.73545E-01 15816   0.139E+01    0.160E+00
DAV:  13    -0.345015834720E+03    0.15968E-02   -0.16765E-01 15776   0.347E+00    0.947E-01
DAV:  14    -0.345019451287E+03   -0.36166E-02   -0.51134E-02 15776   0.238E+00    0.870E-01
DAV:  15    -0.345018954028E+03    0.49726E-03   -0.14513E-02 16424   0.910E-01    0.463E-01
DAV:  16    -0.345019329937E+03   -0.37591E-03   -0.83700E-03 15896   0.112E+00    0.166E-01
DAV:  17    -0.345019506214E+03   -0.17628E-03   -0.24556E-03 15928   0.313E-01    0.128E-01
DAV:  18    -0.345019513568E+03   -0.73538E-05   -0.59716E-04 15088   0.150E-01    0.106E-01
DAV:  19    -0.345019478472E+03    0.35096E-04   -0.52479E-04 14136   0.171E-01    0.432E-02
DAV:  20    -0.345019481666E+03   -0.31947E-05   -0.46908E-05  8208   0.895E-02
   1 F= -.34501948E+03 E0= -.34501948E+03  d E =-.266977E-41  mag=    -0.0000
```

Its density was then held while many empty bands were found on other meshes. ε₂ is the sum of the squared dipoles of all the vertical transitions at each energy, broadened by Gaussians of 0.1 eV, since tetrahedra need too much memory in so large a cell. This treats electrons and holes as independent, so it has no excitons, no local fields and no transitions that need a phonon. These are the optical run's main settings.

```
ENCUT = 600
NBANDS = 214
ISMEAR = 0
SIGMA = 0.1
ISPIN = 2
LDAU = True
LDAUL = -1 -1 -1 2 -1
LDAUU = 0.0 0.0 0.0 1.8 0.0
METAGGA = R2SCAN
LUSE_VDW = True
BPARAM = 11.95
CPARAM = 0.0093
ICHARG = 11
LOPTICS = True
OMEGAMAX = 120
NEDOS = 12001
CSHIFT = 1e-06
```

#### Convergence

On the 6×3×1 mesh VASP's real part begins with the static tensor:

```
  frequency dependent      REAL DIELECTRIC FUNCTION (independent particle, no local field effects) density-density
     E(ev)        X           Y           Z
    0.000000    3.531096    3.574843    4.520545
```

On the 8×4×2 mesh VASP's real part begins with the static tensor:

```
  frequency dependent      REAL DIELECTRIC FUNCTION (independent particle, no local field effects) density-density
     E(ev)        X           Y           Z
    0.000000    3.551336    3.593343    4.536383
```

| Mesh | Distinct points | Bands | Complete to (eV) | Least direct gap (eV) | ε₁(0) along x | Along y | Along z | Mean |
| --- | --- | --- | --- | --- | --- | --- | --- | --- |
| 6×3×1 | 10 | 216 | 21.94 | 2.958 | 3.531 | 3.575 | 4.520 | 3.875 |
| 8×4×2 | 36 | 224 | 23 | 2.958 | 3.551 | 3.593 | 4.536 | 3.893 |

A run is complete up to its top band's lowest level, measured from the valence top. VASP rounds the number of bands up to suit its processors, so two meshes can have unlike numbers. The finer mesh is the one used from here on. As a check, the static limit was also summed directly from the dipoles at the mesh's points, as ε = 1 + (8π e²/V) Σ w r²/ΔE, where r² is the squared dipole as a mean over x, y and z, with e² = 14.400 eV Å, V = 339.77 Å³ and w each point's weight with its spins. That gives 3.893, against 3.894 from VASP. Up to 19 eV, where both runs are complete, this sum is 3.557 on the coarser mesh and 3.557 on the finer. The table shows how this sum and the oscillator strengths build up with the transitions' energy.

| Up to (eV) | ε₁(0) so far | Electrons' worth of strength |
| --- | --- | --- |
| 3 | 1.001 | 0.00 |
| 4 | 1.070 | 0.23 |
| 5 | 1.231 | 1.05 |
| 6 | 1.501 | 3.10 |
| 7 | 1.881 | 7.08 |
| 8 | 2.252 | 12.21 |
| 9 | 2.564 | 17.74 |
| 10 | 2.805 | 23.08 |
| 12 | 3.125 | 32.50 |
| 14 | 3.293 | 39.41 |
| 16 | 3.410 | 45.84 |
| 18 | 3.508 | 52.81 |
| 20 | 3.603 | 61.23 |
| 22 | 3.673 | 68.82 |
| 24 | 3.723 | 75.34 |
| 26 | 3.757 | 80.55 |
| 28 | 3.799 | 88.01 |
| 30 | 3.845 | 97.65 |
| all | 3.893 | 116.47 |

A complete set of bands would give about the cell's 212 electrons, so 96 are missing, all in transitions above 23 eV. One electron's strength at the energy ΔE adds (4π e² ħ²/mV)/ΔE² = 4.06 eV²/ΔE² to the static permittivity. So the permittivity here is too low, by at most 96 × 4.06/23² = 0.73, and by less as far as those transitions lie higher.

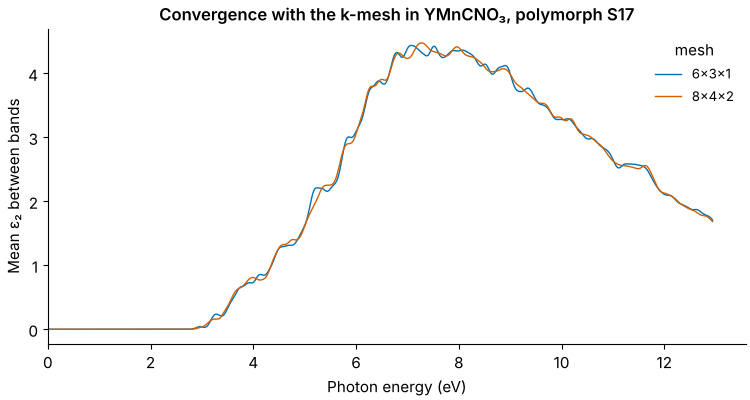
The mean ε₂ of transitions between bands on each k-mesh, as calculated, with no shift and no further smoothing.

#### The gap

The band edges were sought on the finer mesh and in a further run at the held density, at Γ and at the points where the band edges lay without a U. These are VASP's levels in eV round the gap, where the edges and the least direct gap lie.

```
 spin component 2
 k-point    18 :       0.5000    0.5000    0.0000
  band No.  band energies     occupation
    105       4.5349      1.00000
    106       4.7237      1.00000
    107       8.1834      0.00000
    108       8.1995      0.00000
 spin component 1
 k-point     1 :       0.0000    0.0000    0.0000
  band No.  band energies     occupation
    105       3.9158      1.00000
    106       4.2970      1.00000
    107       7.4868      0.00000
    108       8.0380      0.00000
 spin component 2
 k-point     1 :       0.0000    0.0000    0.0000
  band No.  band energies     occupation
    105       4.3237      1.00000
    106       4.6160      1.00000
    107       7.5735      0.00000
    108       7.9978      0.00000
```

So r²SCAN+rVV10+U has the valence top at (0.5, 0.5, 0), spin 2 and the conduction bottom at Γ, spin 1, and its gap is 7.4868 − 4.7237 = 2.763 eV. The least direct gap is 2.958 eV, at Γ, spin 2.

A semilocal functional tends to make gaps too narrow, so the levels were calculated again in the hybrid HSE06, with no U. A gap needs fewer k-points than a spectrum does. It was run at 500 eV on a 4×2×1 mesh, with the points where the band edges lay without a U added at no weight where the mesh lacks them. r²SCAN+U was run first with the same settings and no rVV10, to give the starting orbitals and a gap to compare with.

```
 spin component 1
 k-point     1 :       0.0000    0.0000    0.0000
  band No.  band energies     occupation
    105       3.9251      1.00000
    106       4.3066      1.00000
    107       7.5743      0.00000
    108       8.1160      0.00000
 k-point     2 :       0.2500    0.0000    0.0000
  band No.  band energies     occupation
    105       3.8523      1.00000
    106       4.2130      1.00000
    107       8.0297      0.00000
    108       8.2626      0.00000
 k-point     3 :       0.5000    0.0000    0.0000
  band No.  band energies     occupation
    105       4.0214      1.00000
    106       4.2722      1.00000
    107       7.9883      0.00000
    108       8.2589      0.00000
 k-point     4 :       0.0000    0.5000    0.0000
  band No.  band energies     occupation
    105       3.9477      1.00000
    106       4.2939      1.00000
    107       7.8824      0.00000
    108       8.2162      0.00000
 k-point     5 :       0.2500    0.5000    0.0000
  band No.  band energies     occupation
    105       3.9776      1.00000
    106       4.2465      1.00000
    107       8.2209      0.00000
    108       8.3625      0.00000
 k-point     6 :       0.5000    0.5000    0.0000
  band No.  band energies     occupation
    105       3.9455      1.00000
    106       4.2001      1.00000
    107       8.0905      0.00000
    108       8.4171      0.00000
 k-point     7 :       0.1429    0.2500    0.0000
  band No.  band energies     occupation
    105       3.9284      1.00000
    106       4.2612      1.00000
    107       8.0047      0.00000
    108       8.1769      0.00000
 spin component 2
 k-point     1 :       0.0000    0.0000    0.0000
  band No.  band energies     occupation
    105       4.3385      1.00000
    106       4.6368      1.00000
    107       7.6440      0.00000
    108       8.0587      0.00000
 k-point     2 :       0.2500    0.0000    0.0000
  band No.  band energies     occupation
    105       4.4709      1.00000
    106       4.6591      1.00000
    107       8.1111      0.00000
    108       8.1892      0.00000
 k-point     3 :       0.5000    0.0000    0.0000
  band No.  band energies     occupation
    105       4.5871      1.00000
    106       4.6777      1.00000
    107       8.2081      0.00000
    108       8.4214      0.00000
 k-point     4 :       0.0000    0.5000    0.0000
  band No.  band energies     occupation
    105       4.2553      1.00000
    106       4.5882      1.00000
    107       7.8992      0.00000
    108       8.0413      0.00000
 k-point     5 :       0.2500    0.5000    0.0000
  band No.  band energies     occupation
    105       4.4813      1.00000
    106       4.6851      1.00000
    107       8.1486      0.00000
    108       8.2286      0.00000
 k-point     6 :       0.5000    0.5000    0.0000
  band No.  band energies     occupation
    105       4.5473      1.00000
    106       4.7409      1.00000
    107       8.2192      0.00000
    108       8.2483      0.00000
 k-point     7 :       0.1429    0.2500    0.0000
  band No.  band energies     occupation
    105       4.3774      1.00000
    106       4.6318      1.00000
    107       7.9063      0.00000
    108       8.1132      0.00000
```

Its gap is 7.5743 − 4.7409 = 2.833 eV, and its least direct gap among these few points 3.007 eV. The hybrid then took these settings and cycles.

```
ENCUT = 500
NBANDS = 132
ISPIN = 2
GGA = PE
LHFCALC = True
HFSCREEN = 0.20787
PRECFOCK = Fast
```

```
       N       E                     dE             d eps       ncg     rms          rms(c)
DAV:   1    -0.308394143403E+03   -0.30839E+03   -0.29221E+00  5700   0.132E+01    0.358E+00
DAV:   2    -0.308433479098E+03   -0.39336E-01   -0.26246E-01  6984   0.508E+00    0.262E+00
DAV:   3    -0.308433372903E+03    0.10619E-03   -0.41286E-02  7020   0.191E+00    0.202E+00
DAV:   4    -0.308431136657E+03    0.22362E-02   -0.39923E-03  4120   0.887E-01    0.150E+00
DAV:   5    -0.308429916569E+03    0.12201E-02   -0.33142E-03  4072   0.547E-01    0.110E+00
DAV:   6    -0.308429404708E+03    0.51186E-03   -0.18224E-03  3404   0.527E-01    0.818E-01
DAV:   7    -0.308429222720E+03    0.18199E-03   -0.15430E-03  3340   0.414E-01
   1 F= -.30842922E+03 E0= -.30842922E+03  d E =-.547318E-39  mag=    -0.0000
```

These are its levels at every point that was run.

```
 spin component 1
 k-point     1 :       0.0000    0.0000    0.0000
  band No.  band energies     occupation
    105       3.2253      1.00000
    106       3.6633      1.00000
    107       7.8690      0.00000
    108       8.4315      0.00000
 k-point     2 :       0.2500    0.0000    0.0000
  band No.  band energies     occupation
    105       3.1078      1.00000
    106       3.5210      1.00000
    107       8.3840      0.00000
    108       8.5996      0.00000
 k-point     3 :       0.5000    0.0000    0.0000
  band No.  band energies     occupation
    105       3.2881      1.00000
    106       3.5734      1.00000
    107       8.3265      0.00000
    108       8.6096      0.00000
 k-point     4 :       0.0000    0.5000    0.0000
  band No.  band energies     occupation
    105       3.2366      1.00000
    106       3.6557      1.00000
    107       8.2056      0.00000
    108       8.5737      0.00000
 k-point     5 :       0.2500    0.5000    0.0000
  band No.  band energies     occupation
    105       3.2417      1.00000
    106       3.5537      1.00000
    107       8.5767      0.00000
    108       8.7362      0.00000
 k-point     6 :       0.5000    0.5000    0.0000
  band No.  band energies     occupation
    105       3.2005      1.00000
    106       3.4914      1.00000
    107       8.4342      0.00000
    108       8.7501      0.00000
 k-point     7 :       0.1429    0.2500    0.0000
  band No.  band energies     occupation
    105       3.1935      1.00000
    106       3.5901      1.00000
    107       8.3195      0.00000
    108       8.5452      0.00000
 spin component 2
 k-point     1 :       0.0000    0.0000    0.0000
  band No.  band energies     occupation
    105       3.6506      1.00000
    106       3.9575      1.00000
    107       7.9070      0.00000
    108       8.3537      0.00000
 k-point     2 :       0.2500    0.0000    0.0000
  band No.  band energies     occupation
    105       3.7934      1.00000
    106       3.9788      1.00000
    107       8.4301      0.00000
    108       8.5329      0.00000
 k-point     3 :       0.5000    0.0000    0.0000
  band No.  band energies     occupation
    105       3.9174      1.00000
    106       4.0004      1.00000
    107       8.5554      0.00000
    108       8.7830      0.00000
 k-point     4 :       0.0000    0.5000    0.0000
  band No.  band energies     occupation
    105       3.5645      1.00000
    106       3.9069      1.00000
    107       8.1847      0.00000
    108       8.3680      0.00000
 k-point     5 :       0.2500    0.5000    0.0000
  band No.  band energies     occupation
    105       3.8033      1.00000
    106       4.0063      1.00000
    107       8.4683      0.00000
    108       8.5954      0.00000
 k-point     6 :       0.5000    0.5000    0.0000
  band No.  band energies     occupation
    105       3.8702      1.00000
    106       4.0687      1.00000
    107       8.5650      0.00000
    108       8.6144      0.00000
 k-point     7 :       0.1429    0.2500    0.0000
  band No.  band energies     occupation
    105       3.6920      1.00000
    106       3.9498      1.00000
    107       8.1875      0.00000
    108       8.4608      0.00000
```

The valence top lies at (0.5, 0.5, 0) in spin 2 and the conduction bottom at Γ in spin 1, so the gap is 7.8690 − 4.0687 = 3.800 eV. Among these points the least direct gap is 3.950 eV, at Γ. At the same settings the hybrid thus changes the gap by +0.967 eV. Those settings, with no rVV10, a lower cutoff and fewer points, take the gap from r²SCAN+rVV10+U's 2.763 to 2.833 eV, which no error bar here covers. Against the gap of the spectrum's own bands, HSE06's lies 3.8003 − 2.7631 = 1.0372 eV higher. Moving all their empty levels up by that puts their least direct gap at 2.958 + 1.037 = 3.99 eV.

These are the gaps within each spin, from the levels of those two runs.

| Spin | r²SCAN+U (eV) | HSE06 (eV) | Change |
| --- | --- | --- | --- |
| 1 | 3.267 | 4.205 | +0.938 |
| 2 | 2.903 | 3.838 | +0.935 |

For an error bar both were run again on a 3×2×1 mesh. First r²SCAN+U, then HSE06:

```
 spin component 2
 k-point     4 :       0.3333    0.5000    0.0000
  band No.  band energies     occupation
    105       4.5254      1.00000
    106       4.7152      1.00000
    107       8.1611      0.00000
    108       8.2813      0.00000
 spin component 1
 k-point     1 :       0.0000    0.0000    0.0000
  band No.  band energies     occupation
    105       3.9250      1.00000
    106       4.3065      1.00000
    107       7.5744      0.00000
    108       8.1162      0.00000
```

```
 spin component 2
 k-point     4 :       0.3333    0.5000    0.0000
  band No.  band energies     occupation
    105       3.8499      1.00000
    106       4.0403      1.00000
    107       8.5214      0.00000
    108       8.6372      0.00000
 spin component 1
 k-point     1 :       0.0000    0.0000    0.0000
  band No.  band energies     occupation
    105       3.2248      1.00000
    106       3.6619      1.00000
    107       7.8716      0.00000
    108       8.4335      0.00000
```

Here the gaps are 7.5744 − 4.7152 = 2.859 eV and 7.8716 − 4.0403 = 3.831 eV, so the hybrid's change is +0.972 eV. HSE06's gaps on the two meshes differ by |3.8003 − 3.8313| = 0.0310 eV.

Spin–orbit coupling was left out, since without a U no p, d or f shell of arsenic or a heavier element makes up 5% of either band edge.

#### Which transitions are allowed

A transition's oscillator strength along an axis is f = ΔE |r|² / (ħ²/2m), with r the dipole between its two states, read from VASP's file WAVEDER. It is added up over degenerate levels, for one spin. ħ²/2m is 3.810 eV Å². Here and below, physical constants are CODATA's. V1 is the highest filled band and C1 the lowest empty one. Here a transition counts as allowed if f reaches 0.05 along some axis, as forbidden if it stays under 0.001, and as weak in between. These are the lowest at the points of the further run, among those from at most the 11 highest filled bands to at most the 7 lowest empty ones, with r²SCAN+rVV10+U's own energies.

At Γ:

| ΔE (eV) | Spin | From | To | r² along x, y, z (Å²) | f along x | f along y | f along z | Kind |
| --- | --- | --- | --- | --- | --- | --- | --- | --- |
| 2.958 | 2 | V1 (Mn d 56% and O p 31%) | C1 (Mn d 42% and O s 11%) | 0.0180, 0.0848, 0.1338 | 0.0140 | 0.0658 | 0.1039 | allowed |
| 3.190 | 1 | V1 (Mn d 55%, N p 18% and O p 17%) | C1 (Mn d 20%, O s 19%, Mn s 13% and N s 10%) | 0.0125, 0.0052, 0.0003 | 0.0104 | 0.0043 | 0.0002 | weak |
| 3.250 | 2 | V2 (Mn d 56% and O p 29%) | C1 (Mn d 42% and O s 11%) | 0.0001, 0.0051, 0.0232 | 0.0001 | 0.0044 | 0.0198 | weak |
| 3.382 | 2 | V1 (Mn d 56% and O p 31%) | C2 (Mn d 56% and Y d 13%) | 0.0057, 0.0037, 0.0402 | 0.0050 | 0.0033 | 0.0357 | weak |
| 3.407 | 2 | V3 (Mn d 59% and O p 34%) | C1 (Mn d 42% and O s 11%) | 0.0083, 0.0054, 0.0030 | 0.0074 | 0.0049 | 0.0027 | weak |
| 3.497 | 2 | V1 (Mn d 56% and O p 31%) | C3 (Mn d 39%, C p 18%, Y d 12% and O p 11%) | 0.0555, 0.0022, 0.0510 | 0.0510 | 0.0021 | 0.0468 | allowed |
| 3.534 | 2 | V1 (Mn d 56% and O p 31%) | C4 (Y d 24%, C p 22%, Mn d 20% and O p 17%) | 0.0017, 0.0002, 0.0020 | 0.0015 | 0.0002 | 0.0018 | weak |
| 3.571 | 1 | V2 (Mn d 57%, N p 19% and O p 14%) | C1 (Mn d 20%, O s 19%, Mn s 13% and N s 10%) | 0.0080, 0.0044, 0.0000 | 0.0075 | 0.0041 | 0.0000 | weak |
| 3.623 | 1 | V3 (Mn d 54% and O p 33%) | C1 (Mn d 20%, O s 19%, Mn s 13% and N s 10%) | 0.0051, 0.0102, 0.0003 | 0.0049 | 0.0097 | 0.0003 | weak |
| 3.674 | 2 | V2 (Mn d 56% and O p 29%) | C2 (Mn d 56% and Y d 13%) | 0.0000, 0.0163, 0.0089 | 0.0000 | 0.0157 | 0.0086 | weak |
| 3.681 | 2 | V1 (Mn d 56% and O p 31%) | C5 (Mn d 30%, Y d 24%, C p 18% and O p 14%) | 0.0030, 0.0076, 0.0006 | 0.0029 | 0.0073 | 0.0006 | weak |
| 3.741 | 1 | V1 (Mn d 55%, N p 18% and O p 17%) | C2 (Mn d 25% and Y d 25%) | 0.0000, 0.0000, 0.0006 | 0.0000 | 0.0000 | 0.0006 | forbidden |

At (0.143, 0.25, 0):

| ΔE (eV) | Spin | From | To | r² along x, y, z (Å²) | f along x | f along y | f along z | Kind |
| --- | --- | --- | --- | --- | --- | --- | --- | --- |
| 3.239 | 2 | V1 (Mn d 57% and O p 28%) | C1 (Mn d 53%) | 0.0629, 0.0187, 0.0884 | 0.0535 | 0.0159 | 0.0752 | allowed |
| 3.457 | 2 | V1 (Mn d 57% and O p 28%) | C2 (Mn d 35%, Y d 21%, C p 18% and O p 13%) | 0.0012, 0.0000, 0.0484 | 0.0011 | 0.0000 | 0.0440 | weak |
| 3.486 | 2 | V2 (Mn d 57% and O p 27%) | C1 (Mn d 53%) | 0.0198, 0.0007, 0.0442 | 0.0181 | 0.0006 | 0.0405 | weak |
| 3.599 | 2 | V1 (Mn d 57% and O p 28%) | C3 (Mn d 41%, C p 16% and Y d 16%) | 0.0029, 0.0005, 0.0229 | 0.0028 | 0.0005 | 0.0216 | weak |
| 3.649 | 2 | V1 (Mn d 57% and O p 28%) | C4 (Mn d 27%, C p 23%, Y d 21% and O p 17%) | 0.0012, 0.0110, 0.0075 | 0.0012 | 0.0105 | 0.0072 | weak |
| 3.678 | 1 | V1 (Mn d 57%, O p 20% and N p 13%) | C1 (Mn d 25%, Y d 12%, O s 11%, O p 11% and Mn s 10%) | 0.0012, 0.0035, 0.0032 | 0.0011 | 0.0034 | 0.0031 | weak |
| 3.704 | 2 | V2 (Mn d 57% and O p 27%) | C2 (Mn d 35%, Y d 21%, C p 18% and O p 13%) | 0.0334, 0.0036, 0.1027 | 0.0325 | 0.0034 | 0.0999 | allowed |
| 3.724 | 2 | V1 (Mn d 57% and O p 28%) | C5 (Mn d 48% and Y d 19%) | 0.0038, 0.0003, 0.0378 | 0.0037 | 0.0003 | 0.0370 | weak |
| 3.847 | 2 | V2 (Mn d 57% and O p 27%) | C3 (Mn d 41%, C p 16% and Y d 16%) | 0.0462, 0.0037, 0.0893 | 0.0466 | 0.0038 | 0.0901 | allowed |
| 3.887 | 1 | V1 (Mn d 57%, O p 20% and N p 13%) | C2 (Y d 30%, Mn d 26%, C p 18% and O p 15%) | 0.0015, 0.0072, 0.0270 | 0.0015 | 0.0073 | 0.0275 | weak |
| 3.897 | 2 | V2 (Mn d 57% and O p 27%) | C4 (Mn d 27%, C p 23%, Y d 21% and O p 17%) | 0.0280, 0.0049, 0.0065 | 0.0286 | 0.0050 | 0.0066 | weak |
| 3.941 | 2 | V3 (Mn d 59% and O p 30%) | C1 (Mn d 53%) | 0.0242, 0.0077, 0.0444 | 0.0250 | 0.0080 | 0.0459 | weak |

The lowest transition, at Γ, goes from Mn d 56% and O p 31% to Mn d 42% and O s 11%. It is allowed, with f = 0.104 along z.

#### The spectrum

These are rows of VASP's imaginary part, every 0.1 eV and then every 0.5, on the 8×4×2 mesh, from just under the gap, before any shift.

```
  frequency dependent IMAGINARY DIELECTRIC FUNCTION (independent particle, no local field effects) density-density
     E(ev)      X         Y         Z
    2.700000    0.000004    0.000018    0.000030
    2.800000    0.000314    0.001220    0.002141
    2.900000    0.004120    0.012606    0.024439
    3.000000    0.019210    0.027313    0.064233
    3.100000    0.068177    0.049083    0.148922
    3.200000    0.127290    0.066787    0.253882
    3.300000    0.146750    0.046815    0.272092
    3.400000    0.191078    0.044092    0.454439
    3.500000    0.232258    0.087197    0.761504
    3.600000    0.273310    0.170521    1.118010
    3.700000    0.384106    0.194115    1.300621
    3.800000    0.481638    0.217169    1.330703
    3.900000    0.517665    0.273101    1.539721
    4.000000    0.519412    0.304202    1.608142
    4.100000    0.531381    0.366621    1.406856
    4.200000    0.595239    0.514243    1.241136
    4.300000    0.648962    0.600956    1.461247
    4.400000    0.730943    0.631132    1.975124
    4.500000    0.837573    0.655645    2.313080
    4.600000    0.891253    0.697014    2.366948
    4.700000    0.830962    0.759503    2.525096
    4.800000    0.849397    0.796058    2.562202
    4.900000    0.932913    0.914771    2.452746
    5.000000    1.026186    1.031789    2.774486
    5.100000    1.175237    1.104413    3.142069
    5.200000    1.237681    1.252528    3.410100
    5.300000    1.237860    1.378914    3.805544
    5.400000    1.272950    1.418004    4.053772
    5.500000    1.290109    1.565998    3.915932
    5.600000    1.360705    1.720251    3.968251
    5.700000    1.542164    2.038023    4.333950
    5.800000    1.769060    2.267550    4.607362
    5.900000    1.933426    2.244365    4.564939
    6.000000    2.022483    2.436399    4.716423
    6.100000    2.114688    2.605076    5.194865
    6.200000    2.210489    2.679922    5.944561
    6.300000    2.328955    2.742461    6.340999
    6.400000    2.409560    2.754381    6.320517
    6.500000    2.555980    2.918570    6.244021
    6.600000    2.635932    3.049873    6.030782
    6.700000    2.824958    3.399720    6.182690
    6.800000    2.980137    3.672249    6.240927
    6.900000    3.062295    3.857643    5.934349
    7.000000    3.144071    3.944884    5.624839
    7.100000    3.337780    4.041400    5.553296
    7.200000    3.595263    4.246107    5.497577
    7.300000    3.740005    4.290095    5.387868
    7.400000    3.744808    4.239639    5.207709
    7.500000    3.712960    4.077111    5.223667
    7.600000    3.703536    3.967507    5.306500
    7.700000    3.646178    3.895345    5.314913
    7.800000    3.716118    3.852931    5.298885
    7.900000    3.831675    4.024748    5.295720
    8.000000    3.839695    4.147325    5.221506
    8.100000    3.789025    4.040654    5.109692
    8.200000    3.767646    3.902235    5.127740
    8.300000    3.831294    3.866419    5.050472
    8.400000    3.792449    3.915131    4.867015
    8.500000    3.667823    3.930165    4.701416
    8.600000    3.599920    3.989918    4.498913
    8.700000    3.667254    3.989621    4.443116
    8.800000    3.809644    3.952201    4.422225
    8.900000    3.868346    3.951868    4.383946
    9.000000    3.899073    3.895181    4.155401
    9.100000    3.800553    3.830582    3.943846
    9.200000    3.739331    3.857645    3.760389
    9.300000    3.783509    3.770464    3.570301
    9.400000    3.821564    3.725879    3.390077
    9.500000    3.772390    3.663928    3.284525
    9.600000    3.779034    3.557311    3.267185
    9.700000    3.784601    3.551971    3.196628
    9.800000    3.602496    3.501337    3.028779
    9.900000    3.486423    3.435239    3.018854
   10.000000    3.502459    3.334450    3.074334
   10.100000    3.544058    3.201234    3.042848
   10.200000    3.595705    3.157855    3.094975
   10.300000    3.428028    3.040683    2.952003
   10.400000    3.336730    3.027620    2.786452
   10.500000    3.327899    3.025141    2.741187
   10.600000    3.296729    2.977864    2.684573
   10.700000    3.186391    2.913337    2.644031
   10.800000    3.055738    2.836600    2.637790
   10.900000    2.855631    2.756635    2.580363
   11.000000    2.737005    2.675962    2.483984
   11.100000    2.687085    2.657902    2.391160
   11.200000    2.684221    2.617297    2.368373
   11.300000    2.748906    2.596752    2.299740
   11.400000    2.790337    2.602330    2.186780
   11.500000    2.887171    2.563174    2.089398
   11.600000    3.140962    2.488508    2.034245
   11.700000    3.126245    2.448985    1.951396
   11.800000    2.823051    2.259899    1.922596
   11.900000    2.579299    2.063710    1.888744
   12.000000    2.504863    2.007903    1.881644
   12.100000    2.399411    1.976886    1.924181
   12.200000    2.298578    1.968259    1.877970
   12.300000    2.202931    1.943366    1.766606
   12.400000    2.165784    1.878175    1.722147
   12.500000    2.122343    1.843458    1.663587
   12.600000    2.081637    1.848360    1.592733
   12.700000    2.065382    1.762492    1.553287
   12.800000    2.124556    1.672019    1.520870
   12.900000    2.110188    1.581020    1.463392
   13.000000    2.043834    1.517888    1.371969
   13.500000    1.638304    1.404699    1.168899
   14.000000    1.778208    1.653139    1.239268
   14.500000    1.586884    1.580009    1.234751
   15.000000    1.431650    1.488473    1.147786
   15.500000    1.341922    1.295896    1.102367
   16.000000    1.212207    1.285426    1.183282
   16.500000    1.207899    1.293315    1.285941
   17.000000    1.220556    1.319445    1.318884
   17.500000    1.232763    1.298830    1.385144
   18.000000    1.322297    1.419830    1.458140
   18.500000    1.353448    1.480080    1.519027
   19.000000    1.287989    1.449055    1.542188
   19.500000    1.231936    1.477727    1.490277
   20.000000    1.190044    1.437695    1.363212
   20.500000    1.169113    1.292182    1.243863
   21.000000    1.065990    1.147597    1.169854
   21.500000    1.017222    1.069929    1.154934
   22.000000    1.021173    0.983893    1.084616
   22.500000    0.942482    0.959675    0.945315
   23.000000    0.916899    0.886003    0.928539
```

Every transition under 30 eV was moved up by the 1.037 eV that brings the gap to HSE06's, with its dipole kept, and ε₁ was found again. That takes the mean static permittivity from 3.89 to 3.58, with principal values from 3.21 to 4.17.

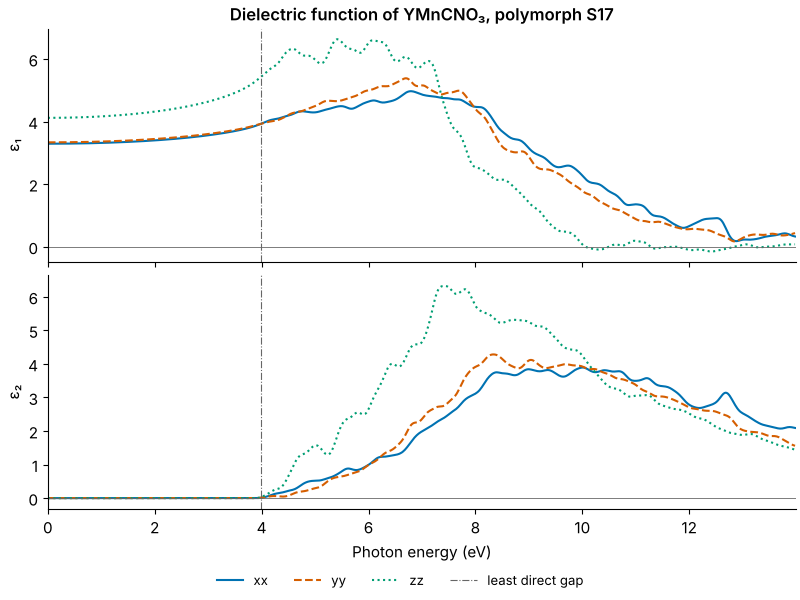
The real (top) and imaginary (bottom) diagonal parts of the dielectric tensor from independent transitions in r²SCAN+rVV10+U, moved up by 1.04 eV to HSE06's gap, smoothed by 0.05 eV.

The table gives the tensor that results, in the axes above, each value as a mean over 0.02 eV. The complex index is n + ik = √ε, the absorption coefficient is α = 4πk/λ, and the reflectance face on is |(√ε − 1)/(√ε + 1)|². In the table n, k and α are those of the mean of the tensor's diagonal, and R is the mean over its three principal polarisations.

| Energy (eV) | ε₁ xx | ε₁ yy | ε₁ zz | ε₁ xy | ε₁ xz | ε₁ yz | ε₂ xx | ε₂ yy | ε₂ zz | ε₂ xy | ε₂ xz | ε₂ yz | n | k | α (1/µm) | R (%) |
| --- | --- | --- | --- | --- | --- | --- | --- | --- | --- | --- | --- | --- | --- | --- | --- | --- |
| 0.0 | 3.29 | 3.33 | 4.12 | 0.09 | 0.04 | 0.19 | 0.00 | 0.00 | 0.00 | 0.00 | 0.00 | 0.00 | 1.892 | 0.000 | 0.00 | 9.5 |
| 0.5 | 3.30 | 3.34 | 4.13 | 0.09 | 0.05 | 0.19 | 0.00 | 0.00 | 0.00 | 0.00 | 0.00 | 0.00 | 1.895 | 0.000 | 0.00 | 9.5 |
| 1.0 | 3.32 | 3.36 | 4.16 | 0.09 | 0.05 | 0.19 | 0.00 | 0.00 | 0.00 | 0.00 | 0.00 | 0.00 | 1.901 | 0.000 | 0.00 | 9.6 |
| 1.5 | 3.35 | 3.39 | 4.22 | 0.09 | 0.05 | 0.20 | 0.00 | 0.00 | 0.00 | 0.00 | 0.00 | 0.00 | 1.912 | 0.000 | 0.00 | 9.8 |
| 2.0 | 3.40 | 3.44 | 4.32 | 0.10 | 0.05 | 0.21 | 0.00 | 0.00 | 0.00 | 0.00 | 0.00 | 0.00 | 1.928 | 0.000 | 0.00 | 10.0 |
| 2.5 | 3.47 | 3.51 | 4.45 | 0.10 | 0.06 | 0.22 | 0.00 | 0.00 | 0.00 | 0.00 | 0.00 | 0.00 | 1.951 | 0.000 | 0.00 | 10.3 |
| 3.0 | 3.56 | 3.60 | 4.64 | 0.11 | 0.07 | 0.24 | 0.00 | 0.00 | 0.00 | 0.00 | 0.00 | 0.00 | 1.983 | 0.000 | 0.00 | 10.8 |
| 3.1 | 3.58 | 3.62 | 4.68 | 0.11 | 0.07 | 0.24 | 0.00 | 0.00 | 0.00 | 0.00 | 0.00 | 0.00 | 1.991 | 0.000 | 0.00 | 10.9 |
| 3.2 | 3.61 | 3.65 | 4.73 | 0.11 | 0.07 | 0.25 | 0.00 | 0.00 | 0.00 | 0.00 | 0.00 | 0.00 | 1.999 | 0.000 | 0.00 | 11.0 |
| 3.3 | 3.63 | 3.67 | 4.79 | 0.11 | 0.08 | 0.25 | 0.00 | 0.00 | 0.00 | 0.00 | 0.00 | 0.00 | 2.008 | 0.000 | 0.00 | 11.2 |
| 3.4 | 3.66 | 3.70 | 4.85 | 0.11 | 0.08 | 0.26 | 0.00 | 0.00 | 0.00 | 0.00 | 0.00 | 0.00 | 2.018 | 0.000 | 0.00 | 11.3 |
| 3.5 | 3.70 | 3.73 | 4.92 | 0.12 | 0.09 | 0.27 | 0.00 | 0.00 | 0.00 | 0.00 | 0.00 | 0.00 | 2.028 | 0.000 | 0.00 | 11.4 |
| 3.6 | 3.73 | 3.76 | 4.99 | 0.12 | 0.09 | 0.28 | 0.00 | 0.00 | 0.00 | 0.00 | 0.00 | 0.00 | 2.040 | 0.000 | 0.00 | 11.6 |
| 3.7 | 3.77 | 3.80 | 5.08 | 0.12 | 0.10 | 0.29 | 0.00 | 0.00 | 0.00 | 0.00 | 0.00 | 0.00 | 2.053 | 0.000 | 0.00 | 11.8 |
| 3.8 | 3.81 | 3.84 | 5.18 | 0.13 | 0.12 | 0.30 | 0.00 | 0.00 | 0.00 | 0.00 | 0.00 | 0.00 | 2.068 | 0.000 | 0.00 | 12.0 |
| 3.9 | 3.87 | 3.89 | 5.31 | 0.14 | 0.14 | 0.32 | 0.00 | 0.00 | 0.00 | 0.00 | 0.00 | 0.00 | 2.087 | 0.000 | 0.00 | 12.3 |
| 4.0 | 3.93 | 3.93 | 5.44 | 0.14 | 0.16 | 0.34 | 0.01 | 0.02 | 0.05 | 0.01 | 0.02 | 0.03 | 2.106 | 0.007 | 0.27 | 12.6 |
| 4.1 | 4.01 | 3.98 | 5.60 | 0.15 | 0.19 | 0.35 | 0.05 | 0.04 | 0.10 | 0.03 | 0.05 | 0.06 | 2.129 | 0.015 | 0.61 | 12.9 |
| 4.2 | 4.07 | 4.01 | 5.73 | 0.14 | 0.19 | 0.32 | 0.11 | 0.06 | 0.22 | 0.06 | 0.12 | 0.12 | 2.146 | 0.031 | 1.30 | 13.1 |
| 4.3 | 4.09 | 4.04 | 5.83 | 0.10 | 0.13 | 0.25 | 0.15 | 0.06 | 0.27 | 0.06 | 0.15 | 0.11 | 2.157 | 0.037 | 1.60 | 13.3 |
| 4.4 | 4.15 | 4.11 | 6.09 | 0.09 | 0.12 | 0.23 | 0.17 | 0.04 | 0.35 | 0.04 | 0.15 | 0.04 | 2.187 | 0.042 | 1.89 | 13.7 |
| 4.5 | 4.19 | 4.21 | 6.29 | 0.09 | 0.08 | 0.24 | 0.22 | 0.06 | 0.65 | 0.02 | 0.19 | -0.01 | 2.214 | 0.071 | 3.23 | 14.1 |
| 4.6 | 4.25 | 4.29 | 6.35 | 0.09 | 0.04 | 0.29 | 0.25 | 0.14 | 0.99 | 0.02 | 0.17 | -0.09 | 2.230 | 0.103 | 4.79 | 14.4 |
| 4.7 | 4.33 | 4.31 | 6.19 | 0.09 | 0.03 | 0.42 | 0.34 | 0.19 | 1.28 | 0.00 | 0.17 | -0.08 | 2.227 | 0.135 | 6.44 | 14.5 |
| 4.8 | 4.33 | 4.36 | 6.09 | 0.12 | 0.00 | 0.46 | 0.45 | 0.20 | 1.31 | -0.02 | 0.19 | 0.00 | 2.224 | 0.147 | 7.17 | 14.5 |
| 4.9 | 4.30 | 4.43 | 6.12 | 0.14 | -0.09 | 0.44 | 0.51 | 0.25 | 1.45 | 0.01 | 0.17 | 0.04 | 2.231 | 0.165 | 8.17 | 14.6 |
| 5.0 | 4.29 | 4.48 | 5.98 | 0.12 | -0.13 | 0.44 | 0.52 | 0.30 | 1.60 | 0.04 | 0.06 | 0.01 | 2.225 | 0.181 | 9.17 | 14.6 |
| 5.1 | 4.33 | 4.58 | 5.81 | 0.09 | -0.07 | 0.51 | 0.52 | 0.33 | 1.51 | 0.01 | 0.00 | 0.00 | 2.222 | 0.177 | 9.17 | 14.6 |
| 5.2 | 4.38 | 4.67 | 5.96 | 0.11 | -0.03 | 0.59 | 0.58 | 0.46 | 1.28 | 0.00 | -0.01 | 0.04 | 2.244 | 0.172 | 9.08 | 14.8 |
| 5.3 | 4.42 | 4.66 | 6.39 | 0.11 | 0.00 | 0.64 | 0.62 | 0.57 | 1.32 | 0.00 | -0.04 | 0.12 | 2.279 | 0.184 | 9.86 | 15.3 |
| 5.4 | 4.47 | 4.64 | 6.68 | 0.14 | 0.06 | 0.68 | 0.69 | 0.63 | 1.79 | -0.02 | -0.02 | 0.20 | 2.306 | 0.225 | 12.30 | 15.7 |
| 5.5 | 4.50 | 4.68 | 6.55 | 0.16 | 0.02 | 0.67 | 0.80 | 0.64 | 2.22 | 0.04 | 0.03 | 0.35 | 2.305 | 0.264 | 14.73 | 15.9 |
| 5.6 | 4.44 | 4.73 | 6.33 | 0.09 | -0.02 | 0.55 | 0.90 | 0.68 | 2.38 | 0.05 | -0.05 | 0.40 | 2.292 | 0.288 | 16.34 | 15.9 |
| 5.7 | 4.39 | 4.78 | 6.33 | 0.05 | 0.07 | 0.55 | 0.85 | 0.74 | 2.43 | 0.00 | -0.13 | 0.39 | 2.293 | 0.292 | 16.89 | 15.9 |
| 5.8 | 4.49 | 4.85 | 6.20 | 0.07 | 0.20 | 0.51 | 0.83 | 0.78 | 2.60 | -0.07 | -0.10 | 0.45 | 2.296 | 0.305 | 17.95 | 16.1 |
| 5.9 | 4.58 | 4.96 | 6.22 | 0.14 | 0.26 | 0.48 | 0.90 | 0.86 | 2.45 | -0.12 | -0.03 | 0.43 | 2.312 | 0.304 | 18.16 | 16.3 |
| 6.0 | 4.64 | 5.00 | 6.56 | 0.23 | 0.31 | 0.52 | 0.99 | 1.00 | 2.62 | -0.09 | 0.07 | 0.47 | 2.346 | 0.327 | 19.87 | 16.8 |
| 6.1 | 4.69 | 5.04 | 6.60 | 0.24 | 0.27 | 0.47 | 1.12 | 1.07 | 3.04 | -0.02 | 0.18 | 0.56 | 2.362 | 0.369 | 22.78 | 17.2 |
| 6.2 | 4.62 | 5.12 | 6.55 | 0.24 | 0.22 | 0.41 | 1.24 | 1.19 | 3.30 | 0.01 | 0.24 | 0.57 | 2.366 | 0.403 | 25.35 | 17.5 |
| 6.3 | 4.60 | 5.13 | 6.53 | 0.20 | 0.17 | 0.37 | 1.23 | 1.35 | 3.65 | 0.03 | 0.29 | 0.59 | 2.369 | 0.438 | 27.97 | 17.8 |
| 6.4 | 4.64 | 5.13 | 6.21 | 0.20 | 0.10 | 0.30 | 1.26 | 1.40 | 4.03 | 0.01 | 0.33 | 0.58 | 2.357 | 0.473 | 30.70 | 17.9 |
| 6.5 | 4.69 | 5.24 | 5.88 | 0.21 | 0.00 | 0.30 | 1.28 | 1.51 | 3.96 | 0.02 | 0.34 | 0.53 | 2.345 | 0.480 | 31.63 | 17.9 |
| 6.6 | 4.80 | 5.30 | 5.97 | 0.19 | -0.08 | 0.35 | 1.33 | 1.65 | 3.89 | 0.02 | 0.26 | 0.55 | 2.365 | 0.484 | 32.37 | 18.2 |
| 6.7 | 4.93 | 5.42 | 6.11 | 0.20 | -0.07 | 0.36 | 1.46 | 1.90 | 4.19 | -0.01 | 0.22 | 0.59 | 2.401 | 0.524 | 35.61 | 18.9 |
| 6.8 | 4.98 | 5.28 | 5.91 | 0.21 | -0.11 | 0.36 | 1.69 | 2.23 | 4.55 | -0.03 | 0.20 | 0.70 | 2.395 | 0.589 | 40.60 | 19.3 |
| 6.9 | 4.93 | 5.10 | 5.67 | 0.26 | -0.13 | 0.24 | 1.88 | 2.25 | 4.58 | -0.07 | 0.11 | 0.75 | 2.368 | 0.613 | 42.86 | 19.2 |
| 7.0 | 4.86 | 5.18 | 5.79 | 0.33 | -0.05 | 0.18 | 1.99 | 2.33 | 4.60 | -0.03 | 0.05 | 0.71 | 2.380 | 0.625 | 44.34 | 19.4 |
| 7.1 | 4.82 | 5.09 | 5.95 | 0.35 | 0.01 | 0.21 | 2.08 | 2.57 | 5.00 | 0.00 | 0.06 | 0.68 | 2.396 | 0.671 | 48.32 | 19.9 |
| 7.2 | 4.81 | 4.98 | 5.90 | 0.39 | 0.11 | 0.25 | 2.17 | 2.64 | 5.65 | 0.00 | 0.08 | 0.80 | 2.399 | 0.727 | 53.04 | 20.4 |
| 7.3 | 4.78 | 4.88 | 5.26 | 0.44 | 0.13 | 0.11 | 2.30 | 2.74 | 6.28 | 0.07 | 0.23 | 0.93 | 2.368 | 0.797 | 58.95 | 20.9 |
| 7.4 | 4.74 | 4.87 | 4.60 | 0.44 | 0.03 | -0.03 | 2.37 | 2.72 | 6.32 | 0.11 | 0.29 | 0.93 | 2.325 | 0.818 | 61.34 | 20.9 |
| 7.5 | 4.75 | 4.93 | 4.09 | 0.47 | -0.04 | -0.18 | 2.50 | 2.87 | 6.32 | 0.17 | 0.31 | 0.93 | 2.303 | 0.845 | 64.25 | 21.2 |
| 7.6 | 4.70 | 4.93 | 3.74 | 0.47 | -0.12 | -0.32 | 2.61 | 2.99 | 6.08 | 0.22 | 0.30 | 0.76 | 2.278 | 0.855 | 65.84 | 21.2 |
| 7.7 | 4.72 | 5.02 | 3.65 | 0.49 | -0.19 | -0.23 | 2.74 | 3.25 | 6.10 | 0.30 | 0.25 | 0.69 | 2.288 | 0.881 | 68.72 | 21.5 |
| 7.8 | 4.63 | 4.86 | 3.25 | 0.44 | -0.20 | -0.33 | 2.94 | 3.60 | 6.26 | 0.40 | 0.17 | 0.73 | 2.266 | 0.941 | 74.41 | 22.1 |
| 7.9 | 4.51 | 4.63 | 2.70 | 0.37 | -0.19 | -0.39 | 3.03 | 3.79 | 6.10 | 0.44 | 0.15 | 0.59 | 2.213 | 0.974 | 77.95 | 22.2 |
| 8.0 | 4.46 | 4.39 | 2.52 | 0.30 | -0.20 | -0.35 | 3.11 | 3.92 | 5.69 | 0.44 | 0.11 | 0.55 | 2.177 | 0.974 | 78.97 | 21.9 |
| 8.1 | 4.47 | 4.24 | 2.50 | 0.35 | -0.16 | -0.39 | 3.24 | 3.97 | 5.57 | 0.41 | 0.08 | 0.49 | 2.168 | 0.983 | 80.68 | 21.9 |
| 8.2 | 4.38 | 4.08 | 2.39 | 0.36 | -0.15 | -0.29 | 3.52 | 4.18 | 5.51 | 0.56 | 0.09 | 0.45 | 2.158 | 1.020 | 84.74 | 22.2 |
| 8.3 | 4.14 | 3.75 | 2.23 | 0.27 | -0.14 | -0.32 | 3.69 | 4.29 | 5.45 | 0.65 | 0.08 | 0.56 | 2.119 | 1.056 | 88.85 | 22.3 |
| 8.4 | 3.86 | 3.45 | 2.12 | 0.12 | -0.14 | -0.47 | 3.77 | 4.28 | 5.27 | 0.72 | 0.10 | 0.52 | 2.071 | 1.071 | 91.22 | 22.2 |
| 8.5 | 3.68 | 3.18 | 2.16 | -0.03 | -0.16 | -0.48 | 3.71 | 4.15 | 5.21 | 0.67 | 0.07 | 0.38 | 2.037 | 1.069 | 92.09 | 21.8 |
| 8.6 | 3.54 | 3.08 | 2.10 | -0.10 | -0.12 | -0.44 | 3.72 | 4.00 | 5.28 | 0.61 | 0.07 | 0.34 | 2.015 | 1.074 | 93.66 | 21.7 |
| 8.7 | 3.44 | 3.02 | 1.94 | -0.16 | -0.14 | -0.45 | 3.66 | 3.92 | 5.32 | 0.56 | 0.12 | 0.31 | 1.991 | 1.080 | 95.23 | 21.7 |
| 8.8 | 3.43 | 3.01 | 1.78 | -0.20 | -0.20 | -0.46 | 3.67 | 3.85 | 5.30 | 0.50 | 0.13 | 0.25 | 1.977 | 1.081 | 96.41 | 21.7 |
| 8.9 | 3.34 | 3.07 | 1.61 | -0.23 | -0.26 | -0.42 | 3.80 | 3.94 | 5.30 | 0.45 | 0.07 | 0.20 | 1.972 | 1.102 | 99.40 | 22.1 |
| 9.0 | 3.14 | 2.89 | 1.41 | -0.27 | -0.23 | -0.40 | 3.86 | 4.13 | 5.26 | 0.42 | 0.00 | 0.17 | 1.942 | 1.137 | 103.69 | 22.5 |
| 9.1 | 2.99 | 2.61 | 1.25 | -0.33 | -0.21 | -0.39 | 3.80 | 4.10 | 5.14 | 0.34 | 0.01 | 0.16 | 1.896 | 1.146 | 105.70 | 22.4 |
| 9.2 | 2.91 | 2.48 | 1.16 | -0.30 | -0.23 | -0.39 | 3.77 | 3.95 | 5.12 | 0.24 | -0.03 | 0.10 | 1.869 | 1.144 | 106.71 | 22.2 |
| 9.3 | 2.84 | 2.47 | 0.92 | -0.26 | -0.21 | -0.31 | 3.81 | 3.86 | 5.10 | 0.20 | -0.08 | 0.05 | 1.846 | 1.153 | 108.68 | 22.3 |
| 9.4 | 2.67 | 2.46 | 0.71 | -0.26 | -0.20 | -0.26 | 3.82 | 3.89 | 4.92 | 0.18 | -0.09 | 0.09 | 1.815 | 1.160 | 110.55 | 22.4 |
| 9.5 | 2.55 | 2.37 | 0.58 | -0.25 | -0.16 | -0.25 | 3.72 | 3.93 | 4.78 | 0.10 | -0.16 | 0.10 | 1.783 | 1.161 | 111.82 | 22.3 |
| 9.6 | 2.54 | 2.30 | 0.47 | -0.16 | -0.06 | -0.24 | 3.61 | 3.96 | 4.56 | 0.06 | -0.14 | 0.10 | 1.759 | 1.151 | 111.94 | 22.0 |
| 9.7 | 2.60 | 2.14 | 0.49 | -0.09 | -0.06 | -0.25 | 3.63 | 4.00 | 4.45 | 0.09 | -0.10 | 0.07 | 1.751 | 1.150 | 113.08 | 22.0 |
| 9.8 | 2.58 | 2.02 | 0.43 | -0.09 | -0.01 | -0.18 | 3.76 | 3.96 | 4.42 | 0.14 | -0.10 | 0.05 | 1.740 | 1.162 | 115.41 | 22.2 |
| 9.9 | 2.44 | 1.92 | 0.28 | -0.10 | 0.02 | -0.13 | 3.85 | 3.95 | 4.42 | 0.14 | -0.04 | 0.10 | 1.719 | 1.185 | 118.88 | 22.6 |
| 10.0 | 2.28 | 1.78 | 0.05 | -0.08 | 0.01 | -0.13 | 3.91 | 3.94 | 4.25 | 0.15 | 0.00 | 0.15 | 1.678 | 1.202 | 121.79 | 23.0 |
| 10.1 | 2.08 | 1.68 | -0.04 | -0.09 | 0.00 | -0.14 | 3.85 | 3.84 | 4.02 | 0.19 | 0.05 | 0.18 | 1.633 | 1.194 | 122.21 | 22.7 |
| 10.2 | 2.03 | 1.63 | -0.07 | -0.14 | -0.04 | -0.17 | 3.75 | 3.85 | 3.82 | 0.20 | 0.09 | 0.21 | 1.611 | 1.182 | 122.24 | 22.5 |
| 10.3 | 2.02 | 1.46 | -0.10 | -0.18 | -0.11 | -0.21 | 3.76 | 3.82 | 3.65 | 0.16 | 0.13 | 0.22 | 1.587 | 1.179 | 123.10 | 22.5 |
| 10.4 | 1.91 | 1.38 | -0.08 | -0.17 | -0.22 | -0.24 | 3.82 | 3.73 | 3.45 | 0.09 | 0.09 | 0.21 | 1.564 | 1.173 | 123.65 | 22.3 |
| 10.5 | 1.76 | 1.28 | 0.00 | -0.11 | -0.26 | -0.27 | 3.79 | 3.70 | 3.31 | 0.06 | -0.02 | 0.20 | 1.542 | 1.167 | 124.19 | 22.1 |
| 10.6 | 1.69 | 1.20 | 0.08 | -0.06 | -0.22 | -0.32 | 3.76 | 3.59 | 3.27 | 0.10 | -0.09 | 0.18 | 1.527 | 1.159 | 124.48 | 21.7 |
| 10.7 | 1.56 | 1.17 | 0.05 | -0.07 | -0.21 | -0.32 | 3.80 | 3.55 | 3.24 | 0.12 | -0.11 | 0.09 | 1.512 | 1.167 | 126.51 | 21.9 |
| 10.8 | 1.34 | 1.07 | 0.04 | -0.05 | -0.20 | -0.27 | 3.69 | 3.53 | 3.09 | 0.14 | -0.16 | 0.07 | 1.474 | 1.165 | 127.55 | 21.8 |
| 10.9 | 1.33 | 0.98 | 0.16 | -0.08 | -0.15 | -0.24 | 3.50 | 3.45 | 3.00 | 0.19 | -0.21 | 0.07 | 1.457 | 1.139 | 125.86 | 21.0 |
| 11.0 | 1.36 | 0.88 | 0.20 | -0.13 | -0.09 | -0.22 | 3.49 | 3.39 | 3.07 | 0.18 | -0.23 | 0.10 | 1.454 | 1.141 | 127.19 | 21.0 |
| 11.1 | 1.34 | 0.82 | 0.15 | -0.14 | -0.04 | -0.26 | 3.51 | 3.24 | 3.04 | 0.16 | -0.22 | 0.11 | 1.436 | 1.136 | 127.83 | 20.9 |
| 11.2 | 1.22 | 0.82 | 0.13 | -0.17 | -0.01 | -0.27 | 3.60 | 3.18 | 3.09 | 0.14 | -0.23 | 0.08 | 1.430 | 1.150 | 130.57 | 21.3 |
| 11.3 | 1.00 | 0.77 | -0.05 | -0.15 | 0.07 | -0.27 | 3.50 | 3.08 | 3.02 | 0.10 | -0.22 | 0.07 | 1.383 | 1.157 | 132.53 | 21.6 |
| 11.4 | 0.98 | 0.81 | -0.07 | -0.12 | 0.10 | -0.27 | 3.36 | 3.02 | 2.83 | 0.12 | -0.14 | 0.04 | 1.360 | 1.129 | 130.46 | 21.1 |
| 11.5 | 0.95 | 0.78 | -0.01 | -0.13 | 0.07 | -0.24 | 3.33 | 3.03 | 2.76 | 0.15 | -0.11 | 0.01 | 1.354 | 1.123 | 130.92 | 20.9 |
| 11.6 | 0.85 | 0.71 | -0.01 | -0.17 | 0.07 | -0.22 | 3.32 | 3.00 | 2.71 | 0.14 | -0.11 | 0.04 | 1.336 | 1.127 | 132.47 | 21.0 |
| 11.7 | 0.73 | 0.65 | 0.00 | -0.20 | 0.08 | -0.25 | 3.22 | 2.94 | 2.65 | 0.12 | -0.11 | 0.03 | 1.310 | 1.121 | 132.96 | 20.9 |
| 11.8 | 0.64 | 0.60 | -0.01 | -0.20 | 0.11 | -0.22 | 3.11 | 2.87 | 2.64 | 0.05 | -0.10 | -0.02 | 1.288 | 1.116 | 133.53 | 20.9 |
| 11.9 | 0.59 | 0.56 | -0.06 | -0.13 | 0.14 | -0.16 | 2.93 | 2.79 | 2.60 | 0.05 | -0.06 | 0.02 | 1.257 | 1.103 | 133.06 | 20.7 |
| 12.0 | 0.66 | 0.55 | -0.11 | -0.14 | 0.14 | -0.17 | 2.77 | 2.69 | 2.52 | 0.11 | -0.01 | 0.07 | 1.236 | 1.077 | 130.99 | 20.2 |
| 12.1 | 0.74 | 0.58 | -0.11 | -0.20 | 0.14 | -0.22 | 2.71 | 2.66 | 2.42 | 0.09 | 0.03 | 0.08 | 1.231 | 1.054 | 129.26 | 19.7 |
| 12.2 | 0.83 | 0.55 | -0.08 | -0.20 | 0.11 | -0.24 | 2.67 | 2.64 | 2.38 | 0.05 | 0.09 | 0.07 | 1.231 | 1.041 | 128.71 | 19.4 |
| 12.3 | 0.89 | 0.54 | -0.13 | -0.20 | 0.02 | -0.27 | 2.72 | 2.60 | 2.34 | 0.03 | 0.09 | 0.06 | 1.230 | 1.038 | 129.40 | 19.4 |
| 12.4 | 0.90 | 0.51 | -0.16 | -0.19 | -0.01 | -0.30 | 2.77 | 2.61 | 2.23 | 0.01 | 0.05 | 0.01 | 1.222 | 1.038 | 130.40 | 19.6 |
| 12.5 | 0.92 | 0.43 | -0.14 | -0.18 | -0.01 | -0.29 | 2.84 | 2.58 | 2.12 | -0.02 | 0.01 | -0.04 | 1.214 | 1.035 | 131.10 | 19.7 |
| 12.6 | 0.89 | 0.36 | -0.09 | -0.13 | 0.02 | -0.27 | 3.04 | 2.51 | 2.05 | -0.03 | 0.01 | -0.08 | 1.214 | 1.043 | 133.23 | 19.9 |
| 12.7 | 0.52 | 0.31 | -0.07 | -0.10 | 0.02 | -0.23 | 3.19 | 2.47 | 1.99 | 0.01 | 0.03 | -0.12 | 1.186 | 1.074 | 138.28 | 20.7 |
| 12.8 | 0.21 | 0.17 | -0.01 | -0.14 | 0.00 | -0.16 | 2.94 | 2.35 | 1.93 | 0.03 | 0.04 | -0.11 | 1.126 | 1.070 | 138.77 | 20.7 |
| 12.9 | 0.16 | 0.17 | 0.01 | -0.15 | -0.04 | -0.15 | 2.65 | 2.12 | 1.91 | 0.01 | 0.01 | -0.08 | 1.084 | 1.028 | 134.45 | 19.9 |
| 13.0 | 0.24 | 0.29 | 0.06 | -0.15 | -0.02 | -0.11 | 2.52 | 2.02 | 1.87 | 0.00 | -0.03 | -0.08 | 1.082 | 0.987 | 130.10 | 18.6 |
| 13.1 | 0.22 | 0.35 | 0.08 | -0.17 | 0.02 | -0.10 | 2.44 | 1.98 | 1.91 | -0.01 | -0.03 | -0.03 | 1.082 | 0.976 | 129.62 | 18.3 |
| 13.2 | 0.23 | 0.39 | 0.01 | -0.15 | 0.04 | -0.12 | 2.33 | 1.97 | 1.91 | -0.05 | 0.00 | 0.00 | 1.071 | 0.967 | 129.31 | 18.2 |
| 13.3 | 0.26 | 0.39 | -0.03 | -0.12 | 0.02 | -0.15 | 2.24 | 1.96 | 1.81 | -0.05 | 0.02 | 0.01 | 1.052 | 0.951 | 128.16 | 18.0 |
| 13.4 | 0.31 | 0.37 | 0.00 | -0.10 | 0.01 | -0.18 | 2.17 | 1.90 | 1.74 | -0.04 | 0.02 | 0.00 | 1.044 | 0.928 | 126.09 | 17.5 |
| 13.5 | 0.34 | 0.41 | 0.00 | -0.10 | 0.02 | -0.18 | 2.14 | 1.84 | 1.69 | -0.02 | 0.02 | -0.03 | 1.039 | 0.910 | 124.56 | 17.0 |
| 13.6 | 0.36 | 0.42 | 0.01 | -0.13 | 0.00 | -0.18 | 2.10 | 1.86 | 1.62 | -0.01 | 0.03 | -0.04 | 1.035 | 0.899 | 123.86 | 16.8 |
| 13.7 | 0.40 | 0.36 | 0.05 | -0.15 | 0.00 | -0.17 | 2.06 | 1.80 | 1.56 | -0.04 | 0.02 | -0.05 | 1.024 | 0.883 | 122.64 | 16.4 |
| 13.8 | 0.44 | 0.36 | 0.08 | -0.13 | 0.02 | -0.16 | 2.10 | 1.70 | 1.53 | -0.07 | 0.03 | -0.05 | 1.023 | 0.868 | 121.45 | 16.0 |
| 13.9 | 0.37 | 0.39 | 0.07 | -0.09 | 0.00 | -0.18 | 2.13 | 1.61 | 1.49 | -0.07 | 0.06 | -0.07 | 1.011 | 0.863 | 121.58 | 16.0 |
| 14.0 | 0.31 | 0.47 | 0.09 | -0.07 | -0.05 | -0.15 | 2.07 | 1.53 | 1.40 | -0.04 | 0.04 | -0.09 | 0.995 | 0.838 | 118.86 | 15.4 |
| 14.5 | 0.41 | 0.67 | 0.32 | -0.17 | 0.03 | -0.11 | 1.65 | 1.42 | 1.17 | -0.03 | 0.03 | -0.12 | 0.987 | 0.715 | 105.05 | 11.8 |
| 15.0 | 0.53 | 0.81 | 0.53 | -0.14 | -0.04 | -0.03 | 1.78 | 1.65 | 1.24 | -0.25 | 0.08 | -0.08 | 1.072 | 0.727 | 110.46 | 11.1 |
| 15.5 | 0.37 | 0.60 | 0.54 | 0.10 | -0.08 | -0.01 | 1.61 | 1.61 | 1.27 | -0.18 | 0.00 | -0.02 | 1.020 | 0.733 | 115.09 | 11.6 |
| 16.0 | 0.36 | 0.61 | 0.63 | 0.15 | -0.05 | -0.06 | 1.45 | 1.50 | 1.14 | -0.09 | -0.03 | 0.02 | 1.000 | 0.681 | 110.42 | 10.5 |
| 16.5 | 0.56 | 0.71 | 0.72 | 0.15 | -0.05 | -0.08 | 1.32 | 1.29 | 1.10 | 0.01 | -0.02 | -0.05 | 1.018 | 0.609 | 101.89 | 8.5 |
| 17.0 | 0.49 | 0.80 | 0.88 | 0.09 | 0.00 | -0.05 | 1.23 | 1.28 | 1.18 | 0.02 | -0.02 | -0.07 | 1.036 | 0.592 | 102.08 | 8.1 |
| 17.5 | 0.64 | 0.78 | 0.87 | 0.11 | -0.03 | -0.02 | 1.20 | 1.31 | 1.28 | 0.05 | -0.05 | -0.03 | 1.059 | 0.597 | 105.89 | 8.0 |
| 18.0 | 0.68 | 0.83 | 0.86 | 0.08 | 0.01 | 0.02 | 1.22 | 1.32 | 1.31 | 0.08 | -0.02 | -0.04 | 1.072 | 0.599 | 109.27 | 7.9 |
| 18.5 | 0.70 | 0.81 | 0.87 | 0.07 | -0.03 | -0.01 | 1.24 | 1.31 | 1.38 | 0.08 | 0.00 | -0.02 | 1.079 | 0.607 | 113.89 | 8.1 |
| 19.0 | 0.70 | 0.85 | 0.88 | 0.05 | -0.02 | 0.01 | 1.31 | 1.40 | 1.44 | 0.09 | 0.01 | -0.04 | 1.099 | 0.630 | 121.37 | 8.5 |
| 19.5 | 0.64 | 0.77 | 0.74 | 0.04 | -0.03 | -0.01 | 1.35 | 1.48 | 1.52 | 0.10 | -0.02 | 0.02 | 1.081 | 0.671 | 132.52 | 9.6 |
| 20.0 | 0.58 | 0.65 | 0.60 | 0.01 | -0.03 | -0.03 | 1.29 | 1.46 | 1.55 | 0.12 | -0.04 | 0.01 | 1.041 | 0.688 | 139.37 | 10.2 |
| 20.5 | 0.49 | 0.57 | 0.40 | 0.00 | 0.01 | -0.01 | 1.24 | 1.48 | 1.51 | 0.13 | -0.06 | -0.03 | 0.995 | 0.709 | 147.33 | 11.2 |
| 21.0 | 0.52 | 0.44 | 0.39 | -0.05 | -0.04 | -0.01 | 1.18 | 1.44 | 1.36 | 0.12 | -0.06 | -0.02 | 0.962 | 0.690 | 146.89 | 11.0 |
| 21.5 | 0.43 | 0.32 | 0.29 | -0.07 | -0.03 | -0.03 | 1.17 | 1.30 | 1.27 | 0.08 | -0.06 | 0.01 | 0.907 | 0.688 | 149.91 | 11.7 |
| 22.0 | 0.41 | 0.32 | 0.35 | -0.08 | 0.01 | -0.03 | 1.07 | 1.15 | 1.17 | 0.06 | -0.06 | 0.01 | 0.878 | 0.642 | 143.24 | 10.9 |
| 22.5 | 0.44 | 0.31 | 0.28 | -0.08 | 0.03 | -0.02 | 1.01 | 1.07 | 1.16 | 0.05 | -0.05 | -0.02 | 0.860 | 0.629 | 143.34 | 10.8 |
| 23.0 | 0.41 | 0.37 | 0.26 | -0.06 | 0.05 | 0.01 | 1.03 | 0.98 | 1.09 | 0.03 | -0.01 | 0.01 | 0.847 | 0.610 | 142.29 | 10.5 |
| 23.5 | 0.34 | 0.35 | 0.25 | -0.03 | 0.03 | -0.01 | 0.96 | 0.97 | 0.95 | 0.01 | -0.02 | -0.01 | 0.813 | 0.591 | 140.68 | 10.6 |
| 24.0 | 0.37 | 0.37 | 0.32 | -0.04 | 0.04 | 0.01 | 0.92 | 0.88 | 0.92 | 0.04 | -0.02 | 0.01 | 0.814 | 0.556 | 135.30 | 9.6 |

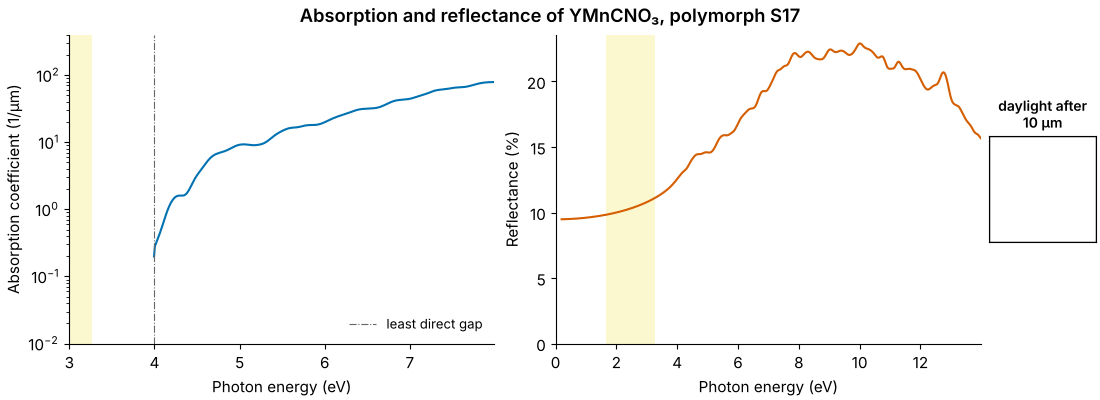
The absorption coefficient of the mean permittivity (left), and the reflectance face on as a mean over polarisations, smoothed by 0.05 eV (middle), moved up by 1.04 eV to HSE06's gap. Yellow marks the visible range. The square is the colour of daylight after 10 µm of the crystal, with no loss to reflection.

Daylight that has passed 10 µm of the crystal has the CIELAB coordinates L* 100, a* 0, b* 0, which is colourless. With no shift it has L* 100, a* -1, b* 2, which is colourless. Daylight and the eye are the CIE's standards, D65 and the observer of 1931. Excitons, which are left out, absorb below the gap, and so could colour it.

These are the most prominent peaks of the mean ε₂ between bands below 14 eV, after smoothing by 0.1 eV. The shares are those of the transitions within 0.25 eV of each, by the shells on which they start and end.

| Energy (eV) | ε₂ | Largest shares |
| --- | --- | --- |
| 8.32 | 4.43 | O p → Mn d 20%, O p → Y d 14% and Mn d → Y d 10% |

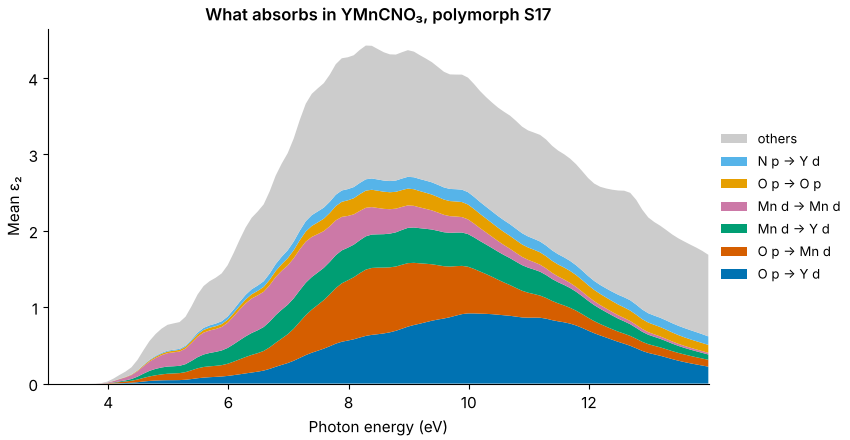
The mean ε₂, moved up by 1.04 eV to HSE06's gap, smoothed by 0.1 eV and split by the shells on which its transitions start and end. The shares are those at the coarser mesh's points, by the states' weights in the atoms' spheres.

#### Energy loss and films

A fast electron loses energy in proportion to −Im(1/ε), which peaks at a plasmon, where ε₁ passes through zero. A peak at which ε₁ stays far from zero comes from transitions between bands, and the main plasmon can lie above the range shown. Local fields, which are left out, move such peaks, and transitions above 30 eV count here only by their static part. The curve is highest near the end of its range, and isn't reliable there, since local fields can damp such a rise strongly and the calculated bands are running out.

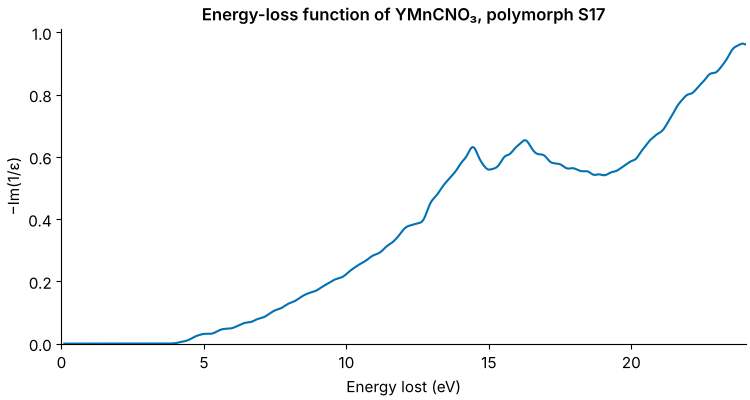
The loss function of the mean permittivity, as fast electrons would see it at small angles, moved up by 1.04 eV to HSE06's gap, smoothed by 0.1 eV.

| Peak (eV) | −Im(1/ε) | ε₁ there | ε₂ there |
| --- | --- | --- | --- |
| 16.26 | 0.65 | 0.55 | 1.27 |

A free-standing film of thickness d passes the share |(1 − r²) e^(iδ) / (1 − r² e^(2iδ))|² of the light, with r = (√ε − 1)/(√ε + 1) and δ = 2π √ε d/λ. The table gives it in %, for the mean permittivity.

| Wavelength (nm) | 50 nm | 200 nm | 1000 nm |
| --- | --- | --- | --- |
| 193 | 14.6 | 0.1 | 0.0 |
| 248 | 55.0 | 11.3 | 0.0 |
| 355 | 64.1 | 73.7 | 64.3 |
| 405 | 64.5 | 99.3 | 85.8 |
| 486 | 67.9 | 68.4 | 99.1 |
| 589 | 73.1 | 74.3 | 67.5 |
| 656 | 76.2 | 88.3 | 92.4 |
| 1064 | 88.1 | 77.6 | 69.1 |
| 1550 | 93.8 | 68.1 | 68.6 |
| 2500 | 97.5 | 76.3 | 68.2 |

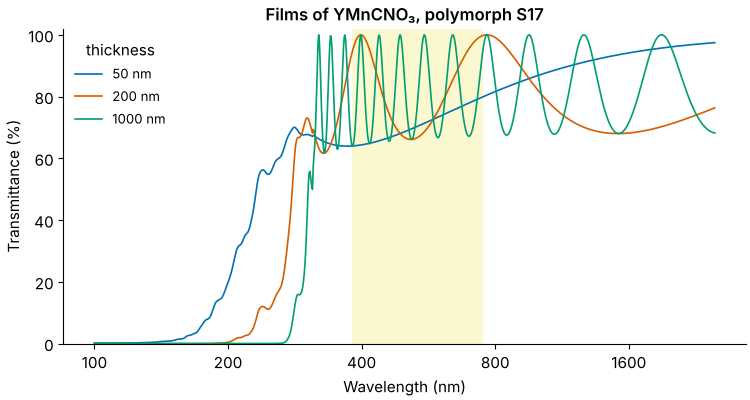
The transmittance of free-standing films of fine grains, with their interference fringes, moved up by 1.04 eV to HSE06's gap. Yellow marks the visible range.

#### Refractive index

Under the gap the principal indices are the roots of the tensor's eigenvalues, and the birefringence is the greatest less the least. The lattice's part, which lowers the index in the infrared, is left out.

| Wavelength (nm) | Least | Middle | Greatest | Mean | Birefringence |
| --- | --- | --- | --- | --- | --- |
| 355 | 1.893 | 1.942 | 2.231 | 2.022 | 0.338 |
| 405 | 1.864 | 1.911 | 2.173 | 1.983 | 0.309 |
| 486 | 1.839 | 1.885 | 2.126 | 1.950 | 0.287 |
| 589 | 1.823 | 1.868 | 2.096 | 1.929 | 0.273 |
| 656 | 1.816 | 1.861 | 2.084 | 1.921 | 0.268 |
| 1064 | 1.801 | 1.845 | 2.057 | 1.901 | 0.256 |
| 1550 | 1.796 | 1.840 | 2.048 | 1.895 | 0.252 |
| 2500 | 1.793 | 1.837 | 2.044 | 1.891 | 0.250 |
| 5000 | 1.792 | 1.836 | 2.042 | 1.890 | 0.250 |

The Abbe number is (n₅₈₉ − 1)/(n₄₈₆ − n₆₅₆) = 0.9289/0.02936 = 32. Infrared phonons and excitons, which are missing, would both lower it.

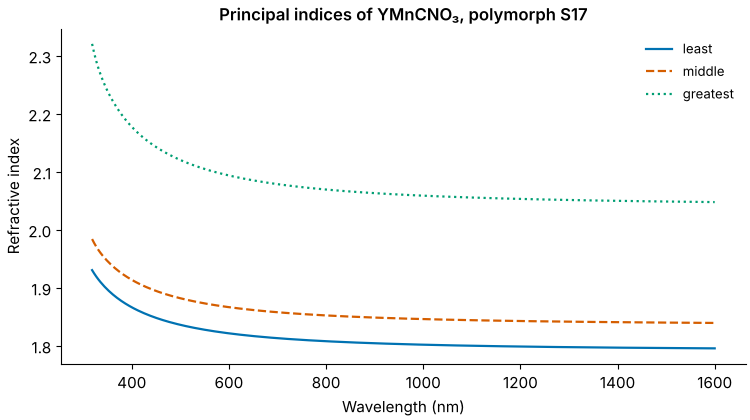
The three principal refractive indices where the crystal doesn't absorb by direct transitions, moved up by 1.04 eV to HSE06's gap. The lattice's part is left out.

Up to 3.00 eV the mean permittivity fits Sellmeier's form n² = 2.1596 + 1.4219 λ²/(λ² − 0.03375), with λ in µm, and misses by 1.5e-04 as a root mean square. From it come the group index, n − λ dn/dλ, and the dispersion of the group velocity, λ³/(2πc²) d²n/dλ². The lattice's part, which turns the dispersion negative in the infrared, is left out.

| Wavelength (nm) | Index | Group index | Dispersion (fs²/mm) |
| --- | --- | --- | --- |
| 486 | 1.954 | 2.096 | 438 |
| 589 | 1.933 | 2.020 | 310 |
| 656 | 1.924 | 1.992 | 262 |
| 1064 | 1.904 | 1.928 | 139 |
| 1550 | 1.898 | 1.909 | 91 |
| 2500 | 1.895 | 1.899 | 55 |

#### As a solar absorber

A film of thickness d with a mirror behind it absorbs the share 1 − exp(−2αd) of each energy in the standard spectrum AM1.5G (ASTM G173, 1000 W/m²), which gives its short-circuit current J. Its dark current is taken as the emission of a perfect absorber with its gap of 3.8003 eV, without spin–orbit coupling, at 300 K: J₀ = 2πq (kT)³ (x² + 2x + 2) exp(−x)/(h³c²) = 8.62e-58 mA/cm², with q the electron's charge and x the gap over kT. So a weak edge lowers the current, and isn't allowed to raise the open-circuit voltage, V = kT ln(J/J₀ + 1)/q. The efficiency is the greatest power on the diode's curve, J × V × the fill factor, over the sunlight's. All the sunlight above the gap would give 0.1 mA/cm² and 0.3%, which is Shockley and Queisser's limit. Defects, reflection and transport are left out.

| Thickness (nm) | J (mA/cm²) | Share of the light above the gap (%) | V (V) | Fill factor | Efficiency (%) |
| --- | --- | --- | --- | --- | --- |
| 50 | 0.00 | 0 | 3.175 | 0.953 | 0.0 |
| 100 | 0.00 | 0 | 3.193 | 0.953 | 0.0 |
| 200 | 0.00 | 1 | 3.210 | 0.953 | 0.0 |
| 500 | 0.00 | 2 | 3.231 | 0.954 | 0.0 |
| 1000 | 0.00 | 3 | 3.244 | 0.954 | 0.0 |
| 2000 | 0.00 | 5 | 3.254 | 0.954 | 0.0 |
| 5000 | 0.01 | 6 | 3.261 | 0.954 | 0.0 |

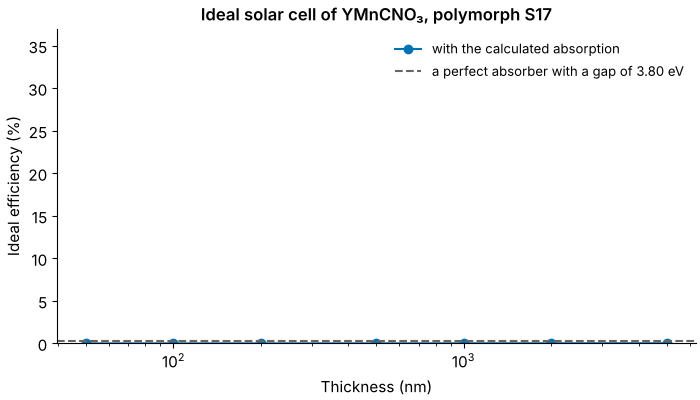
An ideal solar cell's efficiency against the film's thickness, with two passes of the light and a perfect absorber's dark current.

#### Error bars

Each value was found again from the coarser mesh's spectrum, and with the gap raised by its own error bar. Its error bar is the root of the sum of the two changes' squares. That covers the sampling of the Brillouin zone alone. The last column has each value with r²SCAN+rVV10+U's own gap, and so shows how much it hangs on the functional. Neither covers excitons, local fields or the lattice's motion.

|  | Finer mesh | Coarser mesh | Gap raised by its error bar | ± | With no shift |
| --- | --- | --- | --- | --- | --- |
| Mean electronic permittivity after the shift | 3.581 | 3.582 | 3.573 | 0.008 | 3.893 |
| Least principal permittivity | 3.210 | 3.210 | 3.204 | 0.006 | 3.454 |
| Greatest principal permittivity | 4.166 | 4.166 | 4.155 | 0.011 | 4.594 |
| Mean index at 589 nm | 1.9289 | 1.9289 | 1.9263 | 0.0026 | 2.0333 |
| Birefringence at 589 nm without local fields | 0.2732 | 0.2733 | 0.2719 | 0.0013 | 0.3278 |
| Abbe number | 31.6 | 31.6 | 32.0 | 0.4 | 19.4 |
| Energy at which absorption first reaches 1 per µm (eV) | 4.158 | 4.184 | 4.188 | 0.040 | 3.171 |
| Absorption 0.5 eV above the least direct gap (1/µm) | 3.15 | 2.70 | 3.17 | 0.46 | 2.39 |
| Absorption 1 eV above the least direct gap (1/µm) | 9.14 | 8.23 | 9.20 | 0.91 | 7.15 |
| Ideal solar efficiency of a 500 nm film (%) | 0.00 | 0.01 | 0.00 | 0.00 | 2.90 |
| Ideal solar efficiency of a 2 µm film (%) | 0.01 | 0.01 | 0.01 | 0.01 | 4.23 |
| Solar limit of a perfect absorber with the same gap (%) | 0.26 | 0.26 | 0.19 | 0.06 | 7.71 |
| Reflectance at 589 nm (%) | 10.06 | 10.06 | 10.02 | 0.04 | 11.60 |

The error bar of HSE06's gaps is the 0.0310 eV between its two meshes, and covers the mesh alone.

#### Limits

The least gap is 0.19 eV under the least direct one, and absorption between the two, which needs a phonon, a turned spin or both, is left out.

HSE06's own direct gap is as low as 3.95 eV at its few points, so the single shift's 3.99 eV is too high.

The shift rests on HSE06. Another hybrid can give another gap, which the error bars don't cover.

Local fields differ between the axes, so they can change the birefringence by far more than its error bar here. A self-consistent response to a field includes them, and this spectrum doesn't.

Gaussians at a few k-points give the absorption just above the edge as separate bumps, and what they spill under the least direct gap is cut from ε₂ but kept in ε₁. So the onset and any thin film's efficiency are rough.

Transitions within an open shell (d–d or f–f), which are weak but can set a crystal's colour, aren't described by independent electrons. Nor are the multiplets and the pull of a hole left in such a shell, so an edge that starts on one is rough.

```

mean index at 589 nm: 1.962, not 1.929 (2% more)
local fields are still left out, and the other values, tables and pictures keep the first bands
```

Further known sources of error: the limited number of empty bands.

## Carrier masses and polarons of YMnCNO3 (S17)

The bands are VASP's, in r²SCAN, with a Hubbard U where the polymorph has one.

The values are those of state S17, which stands for the polymorph.

### The bands

The cell, in Å, is the one relaxed in r²SCAN+rVV10, with 28 atoms. Tensors below are in its Cartesian frame, directions in square brackets are the nearest short multiples of its vectors, within 8°, and k-points are fractions of its reciprocal vectors.

```
    3.5824     0.0000     0.0000
    1.7323     6.6601     0.0164
    0.4432     3.0977    14.2480
```

The density was found in r²SCAN+U without spin–orbit coupling, in VASP, with plane waves to 500 eV on a 7×4×2 mesh. rVV10, which serves the forces, is left out. U − J is 1.8 eV on Mn d, as fixed by matching HSE06's moment in this compound. The moments were started opposed, as in the lowest of the calculated orders, and the cell ended with 0.0 μB. That state is kept at every temperature.

VASP printed these iterations, with the energy, its change and the residuals:

```
       N       E                     dE             d eps       ncg     rms          rms(c)
DAV:   1     0.451145702277E+04    0.45115E+04   -0.93217E+04 18264   0.196E+03
DAV:   2     0.568157487770E+03   -0.39433E+04   -0.38197E+04 22128   0.101E+03
DAV:   3    -0.256554800578E+03   -0.82471E+03   -0.76015E+03 28168   0.494E+02
DAV:   4    -0.423669556607E+03   -0.16711E+03   -0.15907E+03 31512   0.290E+02
DAV:   5    -0.450366680532E+03   -0.26697E+02   -0.25997E+02 31584   0.133E+02
DAV:   6    -0.455909809223E+03   -0.55431E+01   -0.53820E+01 31344   0.469E+01    0.798E+01
DAV:   7    -0.357019536511E+03    0.98890E+02   -0.95868E+01 27976   0.991E+01    0.579E+01
DAV:   8    -0.350496306885E+03    0.65232E+01   -0.47457E+01 30400   0.495E+01    0.511E+01
DAV:   9    -0.350594023749E+03   -0.97717E-01   -0.17596E+01 30664   0.288E+01    0.384E+01
DAV:  10    -0.350573083450E+03    0.20940E-01   -0.44818E+00 28112   0.407E+01    0.110E+01
DAV:  11    -0.350760638294E+03   -0.18755E+00   -0.14131E+00 30136   0.721E+00    0.273E+00
DAV:  12    -0.350686113474E+03    0.74525E-01   -0.72456E-01 29536   0.136E+01    0.176E+00
DAV:  13    -0.350682783191E+03    0.33303E-02   -0.14098E-01 29664   0.317E+00    0.909E-01
DAV:  14    -0.350684582205E+03   -0.17990E-02   -0.47632E-02 29392   0.250E+00    0.793E-01
DAV:  15    -0.350684210752E+03    0.37145E-03   -0.94201E-03 29272   0.731E-01    0.457E-01
DAV:  16    -0.350684046900E+03    0.16385E-03   -0.63849E-03 30152   0.107E+00    0.211E-01
DAV:  17    -0.350684193150E+03   -0.14625E-03   -0.19707E-03 25416   0.252E-01    0.127E-01
DAV:  18    -0.350684150653E+03    0.42497E-04   -0.35922E-04 18152   0.166E-01    0.105E-01
DAV:  19    -0.350684122303E+03    0.28351E-04   -0.50678E-04 20656   0.161E-01    0.327E-02
DAV:  20    -0.350684118740E+03    0.35625E-05   -0.51892E-05 13208   0.948E-02
   1 F= -.35068412E+03 E0= -.35068412E+03  d E =-.395827E-60  mag=    -0.0000
```

Transport needs the bands' slopes within a few kT of each edge, which a uniform mesh smooths over where a valley is narrow. So the levels were found on a 12×6×4 mesh, and its spacing was then halved, up to three times, wherever a band bends sharply near an edge. That gave 168 distinct k-points, 148 of them on the uniform mesh. 8 valence and 16 conduction levels come within 1.2 eV of the edges, and BoltzTraP2 fitted each by a Fourier series that reaches 105 Å in real space.

These are the levels in eV that VASP returned at the 160 k-points that come nearest to either edge, with the nearest first. V1 is the highest valence level and C1 the lowest conduction level.

| k | V3 | V2 | V1 | C1 | C2 | C3 |
| --- | --- | --- | --- | --- | --- | --- |
| (0, 0, 0) | 4.3067 | 4.3380 | 4.6359 | 7.5741 | 7.6437 | 8.0584 |
| (0.5, 0.5, 0) | 4.2000 | 4.5469 | 4.7401 | 8.0902 | 8.2196 | 8.2481 |
| (0.5, 0.5, 0.25) | 4.2027 | 4.5485 | 4.7399 | 8.0837 | 8.2171 | 8.2467 |
| (0.5, 0.5, 0.5) | 4.2053 | 4.5503 | 4.7399 | 8.0775 | 8.2156 | 8.2442 |
| (0.417, 0.5, 0.25) | 4.2109 | 4.5411 | 4.7350 | 8.0846 | 8.1527 | 8.2954 |
| (0.417, 0.5, 0) | 4.2084 | 4.5425 | 4.7330 | 8.0897 | 8.1721 | 8.2848 |
| (0.417, 0.5, 0.5) | 4.2136 | 4.5455 | 4.7325 | 8.0753 | 8.1515 | 8.2975 |
| (0.417, −0.333, 0.25) | 4.2483 | 4.5642 | 4.7323 | 8.1509 | 8.2031 | 8.3308 |
| (0.417, −0.333, 0.5) | 4.2489 | 4.5662 | 4.7313 | 8.1457 | 8.2016 | 8.3380 |
| (0.417, 0.5, −0.25) | 4.2111 | 4.5469 | 4.7305 | 8.0804 | 8.1700 | 8.2878 |
| (0, 0, 0.125) | 4.3080 | 4.3389 | 4.6353 | 7.5851 | 7.6480 | 8.0366 |
| (0.5, 0.333, −0.25) | 4.2233 | 4.5518 | 4.7269 | 8.0747 | 8.2205 | 8.2776 |
| (0.417, −0.333, 0) | 4.2451 | 4.5715 | 4.7265 | 8.1568 | 8.2230 | 8.3216 |
| (0.5, 0.333, 0.5) | 4.2225 | 4.5547 | 4.7261 | 8.0695 | 8.2248 | 8.2747 |
| (0.417, −0.333, −0.25) | 4.2458 | 4.5738 | 4.7253 | 8.1519 | 8.2207 | 8.3251 |
| (0.5, 0.333, 0) | 4.2191 | 4.5559 | 4.7233 | 8.0764 | 8.2267 | 8.2741 |
| (0.5, 0.333, 0.25) | 4.2183 | 4.5590 | 4.7225 | 8.0711 | 8.2298 | 8.2727 |
| (0.333, −0.333, 0.25) | 4.2606 | 4.5516 | 4.7192 | 8.1838 | 8.1902 | 8.3443 |
| (0.333, −0.333, 0.5) | 4.2623 | 4.5517 | 4.7185 | 8.1809 | 8.1847 | 8.3526 |
| (0.333, 0.5, 0.25) | 4.2311 | 4.5222 | 4.7149 | 8.1236 | 8.1274 | 8.3199 |
| (0.333, −0.333, 0) | 4.2581 | 4.5579 | 4.7149 | 8.2033 | 8.2090 | 8.3344 |
| (0.333, −0.333, −0.25) | 4.2599 | 4.5581 | 4.7142 | 8.1931 | 8.2122 | 8.3351 |
| (0.333, 0.5, 0) | 4.2281 | 4.5248 | 4.7133 | 8.1256 | 8.1610 | 8.2820 |
| (0, 0.083, 0) | 4.3057 | 4.3322 | 4.6322 | 7.6018 | 7.6670 | 8.0539 |
| (0.333, 0.5, 0.5) | 4.2329 | 4.5267 | 4.7118 | 8.1116 | 8.1216 | 8.3177 |
| (0, 0.083, 0.125) | 4.3068 | 4.3320 | 4.6313 | 7.6039 | 7.6698 | 8.0626 |
| (0.042, 0, 0) | 4.2990 | 4.3460 | 4.6383 | 7.6039 | 7.6620 | 8.0742 |
| (0.333, 0.5, −0.25) | 4.2300 | 4.5293 | 4.7101 | 8.1136 | 8.1525 | 8.2855 |
| (0.417, 0.333, 0.25) | 4.1964 | 4.5280 | 4.7078 | 7.9972 | 8.1358 | 8.2870 |
| (0.417, 0.333, 0) | 4.1972 | 4.5261 | 4.7075 | 8.0061 | 8.1523 | 8.2670 |
| (0.417, 0.333, 0.5) | 4.2008 | 4.5285 | 4.7074 | 7.9925 | 8.1394 | 8.2907 |
| (0.417, 0.333, −0.25) | 4.2016 | 4.5266 | 4.7072 | 8.0011 | 8.1560 | 8.2712 |
| (0.417, −0.167, 0.5) | 4.2730 | 4.5778 | 4.7025 | 8.0452 | 8.2013 | 8.2818 |
| (0, 0, 0.25) | 4.3111 | 4.3411 | 4.6336 | 7.6142 | 7.6592 | 7.9990 |
| (0.042, 0, −0.125) | 4.3003 | 4.3467 | 4.6378 | 7.6147 | 7.6682 | 8.0563 |
| (0.042, 0, 0.125) | 4.3004 | 4.3469 | 4.6376 | 7.6149 | 7.6643 | 8.0497 |
| (0.417, −0.167, 0.25) | 4.2716 | 4.5813 | 4.6996 | 8.0472 | 8.2106 | 8.2692 |
| (0.417, −0.167, −0.25) | 4.2703 | 4.5817 | 4.6985 | 8.0518 | 8.2228 | 8.2972 |
| (0.5, 0.167, 0.5) | 4.2582 | 4.5719 | 4.6968 | 8.0181 | 8.1867 | 8.3016 |
| (0.417, −0.167, 0) | 4.2689 | 4.5853 | 4.6954 | 8.0538 | 8.2325 | 8.2806 |
| (0.5, 0.167, −0.25) | 4.2594 | 4.5726 | 4.6952 | 8.0208 | 8.1911 | 8.2687 |
| (0, 0.083, −0.125) | 4.3072 | 4.3338 | 4.6317 | 7.6207 | 7.6724 | 8.0203 |
| (0.333, −0.167, 0.5) | 4.2617 | 4.5519 | 4.6940 | 8.0548 | 8.1934 | 8.3058 |
| (0.5, 0.167, 0.25) | 4.2537 | 4.5755 | 4.6932 | 8.0216 | 8.2064 | 8.3101 |
| (0.25, −0.333, 0.25) | 4.2571 | 4.5017 | 4.6931 | 8.1361 | 8.2193 | 8.2900 |
| (0.25, −0.333, 0.5) | 4.2597 | 4.5011 | 4.6925 | 8.1554 | 8.2085 | 8.2989 |
| (0.333, −0.167, −0.25) | 4.2607 | 4.5535 | 4.6923 | 8.0642 | 8.2140 | 8.3103 |
| (0.25, −0.333, 0) | 4.2538 | 4.5051 | 4.6918 | 8.1528 | 8.2218 | 8.2731 |
| (0.333, −0.167, 0.25) | 4.2584 | 4.5560 | 4.6915 | 8.0571 | 8.1877 | 8.3039 |
| (0.5, 0.167, 0) | 4.2550 | 4.5762 | 4.6915 | 8.0242 | 8.2120 | 8.2723 |
| (0.25, −0.333, −0.25) | 4.2564 | 4.5045 | 4.6912 | 8.1815 | 8.2095 | 8.2613 |
| (0.042, 0.083, 0) | 4.3015 | 4.3394 | 4.6325 | 7.6242 | 7.6775 | 8.0740 |
| (0.333, −0.167, 0) | 4.2573 | 4.5577 | 4.6897 | 8.0666 | 8.2050 | 8.3079 |
| (0, 0.083, 0.25) | 4.3099 | 4.3334 | 4.6297 | 7.6257 | 7.6794 | 8.0326 |
| (0.042, 0.083, 0.125) | 4.3028 | 4.3392 | 4.6316 | 7.6262 | 7.6783 | 8.0794 |
| (0.333, 0.333, 0.25) | 4.1986 | 4.4926 | 4.6861 | 7.9958 | 8.0954 | 8.2796 |
| (0.333, 0.333, 0) | 4.1975 | 4.4923 | 4.6858 | 8.0038 | 8.1294 | 8.2411 |
| (0.25, 0.5, 0) | 4.2464 | 4.4809 | 4.6842 | 8.1489 | 8.2210 | 8.2293 |
| (0.25, 0.5, 0.25) | 4.2510 | 4.4793 | 4.6840 | 8.1286 | 8.2204 | 8.2783 |
| (0.333, 0.333, 0.5) | 4.2014 | 4.4953 | 4.6838 | 7.9854 | 8.0931 | 8.2879 |
| (0.333, 0.333, −0.25) | 4.2003 | 4.4950 | 4.6835 | 7.9930 | 8.1246 | 8.2531 |
| (0.25, 0.5, −0.25) | 4.2475 | 4.4834 | 4.6822 | 8.1466 | 8.2111 | 8.2191 |
| (0.25, 0.5, 0.5) | 4.2521 | 4.4819 | 4.6820 | 8.1266 | 8.2112 | 8.2521 |
| (0.25, −0.167, 0.5) | 4.2431 | 4.4969 | 4.6793 | 8.1013 | 8.1514 | 8.2495 |
| (0.25, −0.167, −0.25) | 4.2418 | 4.4973 | 4.6793 | 8.1062 | 8.1662 | 8.2548 |
| (0.417, 0.167, 0.25) | 4.2193 | 4.5406 | 4.6793 | 7.9613 | 8.1365 | 8.3267 |
| (0.417, 0.167, 0.5) | 4.2247 | 4.5400 | 4.6793 | 7.9577 | 8.1342 | 8.3463 |
| (0.417, 0.167, −0.25) | 4.2274 | 4.5389 | 4.6789 | 7.9647 | 8.1414 | 8.3101 |
| (0.5, 0, 0.5) | 4.2767 | 4.5872 | 4.6789 | 7.9831 | 8.1674 | 8.2325 |
| (0.417, 0.167, 0) | 4.2220 | 4.5394 | 4.6788 | 7.9684 | 8.1439 | 8.2941 |
| (0.25, −0.167, 0) | 4.2372 | 4.5001 | 4.6781 | 8.1023 | 8.1349 | 8.2550 |
| (0.25, −0.167, 0.25) | 4.2385 | 4.4996 | 4.6781 | 8.0970 | 8.1245 | 8.2514 |
| (0.5, 0, 0.25) | 4.2744 | 4.5869 | 4.6779 | 7.9856 | 8.1863 | 8.2448 |
| (0.5, 0, 0) | 4.2720 | 4.5867 | 4.6769 | 7.9882 | 8.2078 | 8.2590 |
| (0.417, 0, 0.5) | 4.2614 | 4.5701 | 4.6741 | 7.9665 | 8.1498 | 8.2588 |
| (0.417, 0, −0.25) | 4.2613 | 4.5684 | 4.6741 | 7.9732 | 8.1611 | 8.2541 |
| (0.417, 0, 0) | 4.2570 | 4.5691 | 4.6734 | 7.9754 | 8.1756 | 8.2746 |
| (0.417, 0, 0.25) | 4.2572 | 4.5709 | 4.6733 | 7.9685 | 8.1632 | 8.2801 |
| (0.042, 0.083, −0.125) | 4.3029 | 4.3407 | 4.6321 | 7.6431 | 7.6842 | 8.0405 |
| (0.042, 0, 0.25) | 4.3037 | 4.3488 | 4.6360 | 7.6434 | 7.6746 | 8.0151 |
| (0.042, 0, −0.25) | 4.3035 | 4.3485 | 4.6363 | 7.6434 | 7.6801 | 8.0189 |
| (0.042, 0.083, 0.25) | 4.3060 | 4.3405 | 4.6300 | 7.6482 | 7.6864 | 8.0495 |
| (0, 0, 0.375) | 4.3142 | 4.3433 | 4.6319 | 7.6490 | 7.6720 | 7.9674 |
| (0.333, 0, 0) | 4.2274 | 4.5246 | 4.6655 | 7.9770 | 8.1463 | 8.2961 |
| (0.333, 0, −0.25) | 4.2323 | 4.5241 | 4.6655 | 7.9745 | 8.1488 | 8.2953 |
| (0.333, 0, 0.25) | 4.2261 | 4.5265 | 4.6645 | 7.9668 | 8.1327 | 8.3207 |
| (0.333, 0, 0.5) | 4.2311 | 4.5261 | 4.6645 | 7.9643 | 8.1355 | 8.3152 |
| (0.333, 0.167, 0) | 4.1976 | 4.4919 | 4.6633 | 7.9564 | 8.1163 | 8.2661 |
| (0.333, 0.167, 0.25) | 4.1957 | 4.4928 | 4.6633 | 7.9460 | 8.0955 | 8.3058 |
| (0.167, −0.167, 0) | 4.2363 | 4.4273 | 4.6627 | 7.9521 | 8.0409 | 8.1788 |
| (0.167, −0.167, 0.25) | 4.2405 | 4.4271 | 4.6624 | 7.9633 | 8.0650 | 8.1697 |
| (0.25, 0.333, 0) | 4.2213 | 4.4521 | 4.6624 | 8.0887 | 8.1435 | 8.1788 |
| (0.167, −0.167, −0.25) | 4.2419 | 4.4258 | 4.6623 | 7.9727 | 8.0579 | 8.1516 |
| (0.167, −0.167, 0.5) | 4.2462 | 4.4256 | 4.6620 | 7.9847 | 8.0890 | 8.1572 |
| (0, 0.083, −0.25) | 4.3105 | 4.3359 | 4.6301 | 7.6531 | 7.6836 | 7.9882 |
| (0.25, 0.333, 0.25) | 4.2257 | 4.4519 | 4.6616 | 8.0878 | 8.1151 | 8.2069 |
| (0.333, 0.167, 0.5) | 4.2004 | 4.4945 | 4.6613 | 7.9405 | 8.1003 | 8.3014 |
| (0.333, 0.167, −0.25) | 4.2021 | 4.4936 | 4.6613 | 7.9508 | 8.1219 | 8.2669 |
| (0.25, 0.333, −0.25) | 4.2221 | 4.4539 | 4.6612 | 8.0760 | 8.1100 | 8.1923 |
| (0.167, −0.333, 0) | 4.2488 | 4.4191 | 4.6610 | 8.0000 | 8.1120 | 8.1858 |
| (0.167, −0.333, 0.25) | 4.2546 | 4.4170 | 4.6610 | 8.0117 | 8.1197 | 8.1843 |
| (0.25, 0.333, 0.5) | 4.2266 | 4.4537 | 4.6604 | 8.0752 | 8.0951 | 8.2070 |
| (0.167, −0.333, 0.5) | 4.2582 | 4.4164 | 4.6595 | 8.0303 | 8.0929 | 8.2033 |
| (0.167, −0.333, −0.25) | 4.2525 | 4.4185 | 4.6595 | 8.0183 | 8.0889 | 8.2014 |
| (0.25, 0, 0) | 4.2130 | 4.4704 | 4.6583 | 8.0299 | 8.1109 | 8.1891 |
| (0.25, 0, −0.25) | 4.2179 | 4.4705 | 4.6582 | 8.0339 | 8.1383 | 8.1749 |
| (0.25, 0, 0.25) | 4.2131 | 4.4715 | 4.6572 | 8.0200 | 8.1016 | 8.1975 |
| (0.25, 0, 0.5) | 4.2180 | 4.4717 | 4.6570 | 8.0240 | 8.1255 | 8.1829 |
| (0, 0.083, 0.375) | 4.3132 | 4.3356 | 4.6281 | 7.6595 | 7.6913 | 7.9956 |
| (0.167, 0, 0) | 4.2328 | 4.4172 | 4.6527 | 7.8973 | 7.9739 | 8.1249 |
| (0.167, 0, −0.25) | 4.2379 | 4.4181 | 4.6524 | 7.9164 | 8.0127 | 8.1109 |
| (0.167, 0, 0.25) | 4.2364 | 4.4180 | 4.6514 | 7.9079 | 7.9919 | 8.1337 |
| (0.167, 0, 0.5) | 4.2414 | 4.4188 | 4.6511 | 7.9291 | 8.0342 | 8.1134 |
| (0.25, 0.167, 0) | 4.2045 | 4.4463 | 4.6504 | 8.0249 | 8.1209 | 8.1590 |
| (0.25, 0.167, 0.25) | 4.2063 | 4.4460 | 4.6499 | 8.0140 | 8.0948 | 8.1768 |
| (0.25, 0.167, −0.25) | 4.2072 | 4.4481 | 4.6492 | 8.0185 | 8.1173 | 8.1555 |
| (0, 0, 0.5) | 4.3155 | 4.3442 | 4.6312 | 7.6660 | 7.6779 | 7.9548 |
| (0.25, 0.167, 0.5) | 4.2090 | 4.4479 | 4.6487 | 8.0080 | 8.0932 | 8.1739 |
| (0.167, 0.5, 0) | 4.2587 | 4.4023 | 4.6486 | 8.0076 | 8.1572 | 8.1641 |
| (0.167, 0.5, 0.25) | 4.2649 | 4.4015 | 4.6471 | 8.0329 | 8.1184 | 8.1634 |
| (0.167, 0.5, −0.25) | 4.2609 | 4.4030 | 4.6469 | 8.0153 | 8.1306 | 8.1721 |
| (0.167, 0.5, 0.5) | 4.2670 | 4.4023 | 4.6454 | 8.0412 | 8.1005 | 8.1730 |
| (0.083, 0, 0) | 4.2793 | 4.3658 | 4.6436 | 7.6898 | 7.7147 | 8.1160 |
| (0.083, 0, −0.25) | 4.2841 | 4.3677 | 4.6422 | 7.7277 | 7.7342 | 8.0668 |
| (0.083, 0, 0.25) | 4.2842 | 4.3678 | 4.6416 | 7.7254 | 7.7272 | 8.0579 |
| (0.083, −0.167, 0) | 4.2704 | 4.3551 | 4.6413 | 7.7967 | 7.8009 | 8.0950 |
| (0, 0.167, 0) | 4.3032 | 4.3165 | 4.6223 | 7.6744 | 7.7275 | 8.0475 |
| (0.083, −0.167, 0.25) | 4.2763 | 4.3564 | 4.6403 | 7.8149 | 7.8423 | 8.0574 |
| (0.083, 0, 0.5) | 4.2888 | 4.3697 | 4.6402 | 7.7473 | 7.7757 | 8.0288 |
| (0.167, 0.167, 0) | 4.2419 | 4.3997 | 4.6397 | 7.9165 | 8.0231 | 8.1284 |
| (0.083, −0.167, −0.25) | 4.2754 | 4.3541 | 4.6396 | 7.8010 | 7.8180 | 8.1192 |
| (0.042, 0.083, −0.25) | 4.3061 | 4.3425 | 4.6306 | 7.6756 | 7.6959 | 8.0091 |
| (0.167, 0.167, −0.25) | 4.2447 | 4.4010 | 4.6393 | 7.9249 | 8.0721 | 8.1076 |
| (0.083, −0.167, 0.5) | 4.2812 | 4.3554 | 4.6386 | 7.8331 | 7.8501 | 8.0688 |
| (0.167, 0.167, 0.25) | 4.2470 | 4.3987 | 4.6384 | 7.9254 | 8.0231 | 8.1267 |
| (0.167, 0.167, 0.5) | 4.2498 | 4.4001 | 4.6380 | 7.9358 | 8.0654 | 8.0996 |
| (0.167, 0.333, 0) | 4.2551 | 4.3932 | 4.6372 | 7.9815 | 8.1290 | 8.1352 |
| (0.042, 0, −0.375) | 4.3068 | 4.3505 | 4.6347 | 7.6778 | 7.6919 | 7.9883 |
| (0.167, 0.333, −0.25) | 4.2571 | 4.3932 | 4.6367 | 7.9779 | 8.1341 | 8.1475 |
| (0, 0.167, 0.25) | 4.3072 | 4.3158 | 4.6195 | 7.6789 | 7.7369 | 8.0734 |
| (0.167, 0.333, 0.25) | 4.2615 | 4.3927 | 4.6353 | 8.0059 | 8.1010 | 8.1410 |
| (0.167, 0.333, 0.5) | 4.2635 | 4.3927 | 4.6348 | 8.0023 | 8.1177 | 8.1334 |
| (0.042, 0.083, 0.375) | 4.3092 | 4.3424 | 4.6285 | 7.6818 | 7.6983 | 8.0156 |
| (0.083, 0.167, 0) | 4.2879 | 4.3460 | 4.6266 | 7.7611 | 7.7658 | 8.0958 |
| (0.083, 0.167, −0.25) | 4.2922 | 4.3477 | 4.6254 | 7.7794 | 7.8162 | 8.0696 |
| (0.083, −0.333, 0) | 4.2702 | 4.3246 | 4.6245 | 7.8976 | 7.9218 | 8.0885 |
| (0.083, 0.167, 0.25) | 4.2928 | 4.3451 | 4.6242 | 7.7661 | 7.7700 | 8.1260 |
| (0.083, −0.333, 0.25) | 4.2770 | 4.3234 | 4.6236 | 7.9108 | 7.9337 | 8.0818 |
| (0.083, 0.167, 0.5) | 4.2970 | 4.3469 | 4.6229 | 7.7849 | 7.8240 | 8.0905 |
| (0.083, −0.333, −0.25) | 4.2741 | 4.3235 | 4.6218 | 7.8922 | 7.9126 | 8.1229 |
| (0.083, −0.333, 0.5) | 4.2809 | 4.3223 | 4.6210 | 7.9010 | 7.9258 | 8.1099 |
| (0, 0.167, −0.25) | 4.3084 | 4.3193 | 4.6204 | 7.7290 | 7.7425 | 8.0000 |
| (0, 0.167, 0.5) | 4.3123 | 4.3188 | 4.6176 | 7.7361 | 7.7531 | 8.0115 |
| (0.083, 0.5, 0) | 4.2783 | 4.3061 | 4.6094 | 7.9214 | 7.9623 | 8.0856 |
| (0.083, 0.333, 0) | 4.2870 | 4.3170 | 4.6093 | 7.8809 | 7.9148 | 8.0765 |
| (0.083, 0.333, −0.25) | 4.2912 | 4.3162 | 4.6079 | 7.8836 | 7.9417 | 8.1024 |
| (0.083, 0.5, 0.25) | 4.2843 | 4.3057 | 4.6070 | 7.9280 | 7.9410 | 8.0777 |
| (0.083, 0.5, −0.25) | 4.2819 | 4.3057 | 4.6069 | 7.9304 | 7.9355 | 8.1112 |
| (0.083, 0.333, 0.25) | 4.2923 | 4.3162 | 4.6063 | 7.8811 | 7.8925 | 8.0936 |
| (0.083, 0.333, 0.5) | 4.2964 | 4.3153 | 4.6049 | 7.8964 | 7.9026 | 8.1279 |

BoltzTraP2 returned 4.7408 eV for the valence band's top and 7.5741 eV for the conduction band's bottom. Their difference is a gap of 2.833 eV, against 1.950 eV in the run that relaxed the cell, which had rVV10 and other settings, and no Hubbard term. The gap is left as it is, with no hybrid's correction.

A series can swing between its points, so 40 further k-points beside the edges were calculated and kept out of the fit:

| k | V1 calculated | V1 fitted | C1 calculated | C1 fitted |
| --- | --- | --- | --- | --- |
| (0.006, −0.005, 0.011) | 4.6360 | 4.6360 | 7.5750 | 7.5750 |
| (0.004, 0.026, −0.028) | 4.6355 | 4.6355 | 7.5783 | 7.5783 |
| (−0.016, 0.016, 0.071) | 4.6362 | 4.6361 | 7.5827 | 7.5829 |
| (−0.029, 0.068, −0.057) | 4.6361 | 4.6360 | 7.6170 | 7.6159 |
| (0.006, −0.005, 0.261) | 4.6335 | 4.6335 | 7.6190 | 7.6188 |
| (0.004, 0.026, 0.222) | 4.6335 | 4.6335 | 7.6051 | 7.6051 |
| (−0.016, 0.016, 0.321) | 4.6330 | 4.6331 | 7.6375 | 7.6380 |
| (−0.029, 0.068, 0.193) | 4.6347 | 4.6346 | 7.6257 | 7.6241 |
| (0.006, −0.005, −0.489) | 4.6313 | 4.6313 | 7.6665 | 7.6664 |
| (0.004, 0.026, 0.472) | 4.6308 | 4.6308 | 7.6662 | 7.6658 |
| (−0.016, 0.016, −0.429) | 4.6319 | 4.6319 | 7.6671 | 7.6660 |
| (−0.029, 0.068, 0.443) | 4.6319 | 4.6318 | 7.6884 | 7.6862 |
| (0.006, 0.162, 0.011) | 4.6224 | 4.6225 | 7.6672 | 7.6667 |
| (0.004, 0.193, −0.028) | 4.6180 | 4.6181 | 7.7061 | 7.7061 |
| (−0.016, 0.183, 0.071) | 4.6218 | 4.6217 | 7.6921 | 7.6910 |
| (−0.029, 0.235, −0.057) | 4.6178 | 4.6176 | 7.7766 | 7.7763 |
| (0.006, 0.162, 0.261) | 4.6195 | 4.6195 | 7.6764 | 7.6762 |
| (0.004, 0.193, 0.222) | 4.6155 | 4.6156 | 7.6960 | 7.6948 |
| (−0.016, 0.183, 0.321) | 4.6186 | 4.6185 | 7.7127 | 7.7122 |
| (−0.029, 0.235, 0.193) | 4.6157 | 4.6155 | 7.7513 | 7.7479 |
| (0.423, 0.495, 0.011) | 4.7337 | 4.7337 | 8.0865 | 8.0866 |
| (0.421, −0.474, −0.028) | 4.7346 | 4.7346 | 8.1042 | 8.1041 |
| (0.401, −0.484, 0.071) | 4.7325 | 4.7324 | 8.1039 | 8.1034 |
| (0.387, −0.432, −0.057) | 4.7294 | 4.7293 | 8.1444 | 8.1430 |
| (0.423, 0.495, 0.261) | 4.7354 | 4.7354 | 8.0804 | 8.0807 |
| (0.421, −0.474, 0.222) | 4.7376 | 4.7375 | 8.1019 | 8.1012 |
| (0.401, −0.484, 0.321) | 4.7335 | 4.7334 | 8.0953 | 8.0949 |
| (0.387, −0.432, 0.193) | 4.7340 | 4.7338 | 8.1449 | 8.1410 |
| (−0.494, 0.495, 0.011) | 4.7400 | 4.7401 | 8.0904 | 8.0903 |
| (−0.496, −0.474, −0.028) | 4.7394 | 4.7394 | 8.0887 | 8.0887 |
| (0.484, −0.484, 0.071) | 4.7402 | 4.7402 | 8.0918 | 8.0915 |
| (0.471, −0.432, −0.057) | 4.7373 | 4.7372 | 8.1031 | 8.1021 |
| (−0.494, 0.495, 0.261) | 4.7396 | 4.7396 | 8.0832 | 8.0832 |
| (−0.496, −0.474, 0.222) | 4.7397 | 4.7397 | 8.0844 | 8.0841 |
| (0.484, −0.484, 0.321) | 4.7405 | 4.7404 | 8.0837 | 8.0835 |
| (0.471, −0.432, 0.193) | 4.7401 | 4.7400 | 8.1029 | 8.1014 |
| (−0.494, 0.495, −0.489) | 4.7399 | 4.7399 | 8.0778 | 8.0777 |
| (−0.496, −0.474, 0.472) | 4.7394 | 4.7394 | 8.0767 | 8.0766 |
| (0.484, −0.484, −0.429) | 4.7395 | 4.7394 | 8.0798 | 8.0796 |
| (0.471, −0.432, 0.443) | 4.7394 | 4.7393 | 8.0947 | 8.0936 |

Over all the bands, weighted by how near each level is to its edge, the root mean square miss is 0.5 meV. The series overshoots the calculated edges by 1 meV at most.

### Valleys and band edges

A valley is a minimum of a band's distance from the gap. Minima with a barrier of under 15 meV between them count as one valley, which is placed at a point of symmetry if it holds one, and its depth is that of its lowest point. These lie within 0.3 eV of their edge. Copies are those that symmetry makes, less any that are joined in that way, and more copies or bands hold more carriers at the same energy. Each band here holds one electron to a cell, since the two spins are counted apart.

| Carriers | k | Depth (eV) | Copies | Bands |
| --- | --- | --- | --- | --- |
| holes | (0.5, 0.5, 0) | 0.000 | 1 | 1 |
| holes | (0.5, 0, 0.5) | 0.154 | 1 | 1 |
| electrons | (0, 0, 0) | 0.000 | 1 | 1 |
| electrons | (0, 0, 0) | 0.070 | 1 | 1 |

The highest valence band is 0.16 eV wide among the calculated points, and the lowest conduction band 0.65 eV.

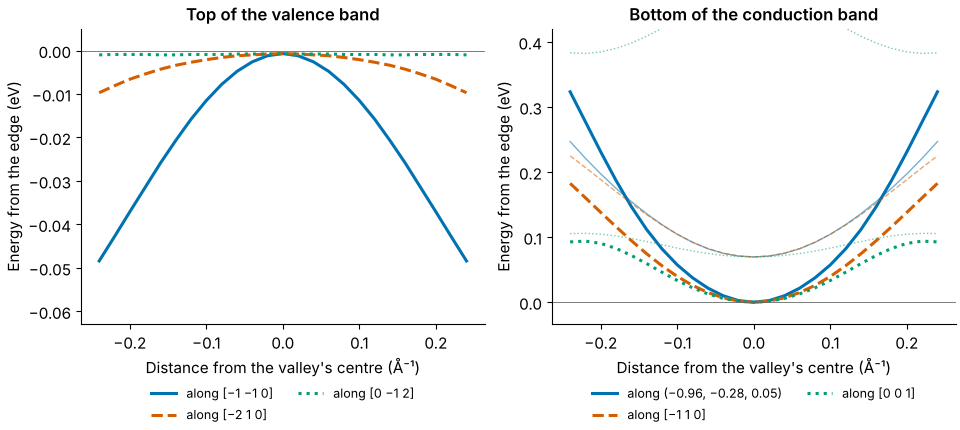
The interpolated bands of YMnCNO3 (S17) near each edge, in r²SCAN+U, along the three principal axes of that side's conductivity. Thick lines are the band at the edge, and thin ones any of the next three that come into view. The two panels have their own scales.

The band at the holes' edge, in eV from that edge, through k = (0.5, 0.5, 0):

| Distance (Å⁻¹) | Along [−1 −1 0] | Along [−2 1 0] | Along [0 −1 2] |
| --- | --- | --- | --- |
| −0.24 | −0.0484 | −0.0097 | −0.0010 |
| −0.22 | −0.0428 | −0.0081 | −0.0009 |
| −0.20 | −0.0371 | −0.0066 | −0.0009 |
| −0.18 | −0.0315 | −0.0054 | −0.0009 |
| −0.16 | −0.0259 | −0.0043 | −0.0010 |
| −0.14 | −0.0207 | −0.0034 | −0.0010 |
| −0.12 | −0.0158 | −0.0027 | −0.0009 |
| −0.10 | −0.0115 | −0.0021 | −0.0009 |
| −0.08 | −0.0078 | −0.0016 | −0.0009 |
| −0.06 | −0.0048 | −0.0012 | −0.0008 |
| −0.04 | −0.0026 | −0.0010 | −0.0008 |
| −0.02 | −0.0012 | −0.0008 | −0.0008 |
| 0.00 | −0.0007 | −0.0007 | −0.0007 |
| 0.02 | −0.0012 | −0.0008 | −0.0008 |
| 0.04 | −0.0026 | −0.0010 | −0.0008 |
| 0.06 | −0.0048 | −0.0012 | −0.0008 |
| 0.08 | −0.0078 | −0.0016 | −0.0009 |
| 0.10 | −0.0115 | −0.0021 | −0.0009 |
| 0.12 | −0.0158 | −0.0027 | −0.0009 |
| 0.14 | −0.0207 | −0.0034 | −0.0010 |
| 0.16 | −0.0259 | −0.0043 | −0.0010 |
| 0.18 | −0.0315 | −0.0054 | −0.0009 |
| 0.20 | −0.0371 | −0.0066 | −0.0009 |
| 0.22 | −0.0428 | −0.0081 | −0.0009 |
| 0.24 | −0.0484 | −0.0097 | −0.0010 |

Its rise is its mean move away from the gap at ±0.04 Å⁻¹, and a parabola has m/mₑ = 3.81 eV Å² × k² over that rise. These masses are the fitted series' at this one point, and the next section's average over all the warm carriers. A rise that is smaller than the fit's miss of 0.5 meV gives only a rough one.

| Along | Rise (meV) | Mass (mₑ) |
| --- | --- | --- |
| [−1 −1 0] | 1.90 | 3.2 |
| [−2 1 0] | 0.30 | 20 |
| [0 −1 2] | 0.10 | flat |

The band at the electrons' edge, in eV from that edge, through k = (0, 0, 0):

| Distance (Å⁻¹) | Along (−0.96, −0.28, 0.05) | Along [−1 1 0] | Along [0 0 1] |
| --- | --- | --- | --- |
| −0.24 | 0.3235 | 0.1827 | 0.0927 |
| −0.22 | 0.2773 | 0.1605 | 0.0939 |
| −0.20 | 0.2311 | 0.1381 | 0.0904 |
| −0.18 | 0.1871 | 0.1160 | 0.0827 |
| −0.16 | 0.1469 | 0.0946 | 0.0719 |
| −0.14 | 0.1117 | 0.0745 | 0.0593 |
| −0.12 | 0.0820 | 0.0560 | 0.0461 |
| −0.10 | 0.0574 | 0.0396 | 0.0334 |
| −0.08 | 0.0375 | 0.0259 | 0.0221 |
| −0.06 | 0.0217 | 0.0149 | 0.0128 |
| −0.04 | 0.0099 | 0.0068 | 0.0058 |
| −0.02 | 0.0025 | 0.0017 | 0.0015 |
| 0.00 | 0.0000 | 0.0000 | 0.0000 |
| 0.02 | 0.0025 | 0.0017 | 0.0015 |
| 0.04 | 0.0099 | 0.0068 | 0.0058 |
| 0.06 | 0.0217 | 0.0149 | 0.0128 |
| 0.08 | 0.0375 | 0.0259 | 0.0221 |
| 0.10 | 0.0574 | 0.0396 | 0.0334 |
| 0.12 | 0.0820 | 0.0560 | 0.0461 |
| 0.14 | 0.1117 | 0.0745 | 0.0593 |
| 0.16 | 0.1469 | 0.0946 | 0.0719 |
| 0.18 | 0.1871 | 0.1160 | 0.0827 |
| 0.20 | 0.2311 | 0.1381 | 0.0904 |
| 0.22 | 0.2773 | 0.1605 | 0.0939 |
| 0.24 | 0.3235 | 0.1827 | 0.0927 |

Its rises and masses are found in the same way.

| Along | Rise (meV) | Mass (mₑ) |
| --- | --- | --- |
| (−0.96, −0.28, 0.05) | 9.90 | 0.62 |
| [−1 1 0] | 6.80 | 0.90 |
| [0 0 1] | 5.80 | 1.1 |

### Effective masses

The mass that counts for conduction averages over every valley and band that the carriers occupy. With one time τ between collisions, σ = ne²τ/m, so the calculated σ/τ and n give the tensor 1/m without any knowledge of τ.

For holes at 300 K, BoltzTraP2 returned these densities and conductivities, with σ/τ in 10¹⁶ S/(m s):

| Fermi level into the band (eV) | Holes per cm³ | xx | xy | xz | yy | yz | zz |
| --- | --- | --- | --- | --- | --- | --- | --- |
| −0.270 | 1.21×10¹⁶ | 0.0029 | 0.0018 | 0.0000 | 0.0029 | 0.0000 | 0.0001 |
| −0.250 | 2.63×10¹⁶ | 0.0063 | 0.0038 | 0.0000 | 0.0063 | 0.0000 | 0.0002 |
| −0.230 | 5.69×10¹⁶ | 0.0136 | 0.0083 | 0.0000 | 0.0137 | 0.0000 | 0.0005 |
| −0.210 | 1.23×10¹⁷ | 0.0295 | 0.0181 | 0.0000 | 0.0298 | −0.0001 | 0.0010 |
| −0.190 | 2.68×10¹⁷ | 0.0639 | 0.0392 | 0.0000 | 0.0646 | −0.0001 | 0.0023 |
| −0.170 | 5.80×10¹⁷ | 0.1384 | 0.0849 | −0.0001 | 0.1398 | −0.0003 | 0.0049 |
| −0.150 | 1.26×10¹⁸ | 0.2998 | 0.1838 | −0.0001 | 0.3028 | −0.0006 | 0.0106 |
| −0.130 | 2.72×10¹⁸ | 0.6484 | 0.3973 | −0.0003 | 0.6547 | −0.0013 | 0.0230 |
| −0.110 | 5.87×10¹⁸ | 1.3991 | 0.8567 | −0.0007 | 1.4117 | −0.0028 | 0.0494 |
| −0.090 | 1.26×10¹⁹ | 3.0032 | 1.8357 | −0.0014 | 3.0255 | −0.0058 | 0.1055 |
| −0.070 | 2.70×10¹⁹ | 6.3754 | 3.8828 | −0.0028 | 6.4015 | −0.0121 | 0.2210 |
| −0.050 | 5.67×10¹⁹ | 13.2329 | 7.9982 | −0.0052 | 13.1938 | −0.0239 | 0.4463 |

Between those rows, the 1.0×10¹⁷ holes per cm³ of a net doping of 10¹⁷ have this σ/τ, in the same unit:

```
    0.023886     0.014646    -0.000011
    0.014646     0.024133    -0.000047
   -0.000011    -0.000047     0.000849
```

Dividing by ne²/mₑ = 0.2818, also in that unit, gives 1/m in 1/mₑ:

```
    0.08476     0.05197    -0.00004
    0.05197     0.08564    -0.00017
   -0.00004    -0.00017     0.00301
```

Its principal masses are 7.3 along [1 1 0], over 30 along [2 −1 0] and over 30 along [0 −1 2]. The conductivity mass of grains side by side is their harmonic mean, 17.3 mₑ. The Fermi level lies 0.215 eV from the edge, inside the gap, where one parabolic band of free electrons would hold 6.03×10¹⁵ per cm³. The density-of-states mass is therefore (1.00×10¹⁷/6.03×10¹⁵)^(2/3) = 6.50 mₑ.

With four different tenths of the k-points left out of the fit, though never the two at the edges, the conductivity mass is 17.30, 17.30, 17.31 and 17.33. Its largest change, 0.029 mₑ, is taken as the error from the sampling.

For electrons at 300 K, BoltzTraP2 returned these densities and conductivities, with σ/τ in 10¹⁶ S/(m s):

| Fermi level into the band (eV) | Electrons per cm³ | xx | xy | xz | yy | yz | zz |
| --- | --- | --- | --- | --- | --- | --- | --- |
| −0.183 | 1.08×10¹⁶ | 0.0402 | 0.0036 | −0.0009 | 0.0287 | −0.0012 | 0.0184 |
| −0.163 | 2.35×10¹⁶ | 0.0871 | 0.0078 | −0.0019 | 0.0622 | −0.0027 | 0.0399 |
| −0.143 | 5.09×10¹⁶ | 0.1887 | 0.0170 | −0.0040 | 0.1346 | −0.0058 | 0.0864 |
| −0.123 | 1.10×10¹⁷ | 0.4085 | 0.0368 | −0.0087 | 0.2914 | −0.0126 | 0.1869 |
| −0.103 | 2.38×10¹⁷ | 0.8829 | 0.0794 | −0.0189 | 0.6298 | −0.0273 | 0.4036 |
| −0.083 | 5.13×10¹⁷ | 1.9014 | 0.1709 | −0.0406 | 1.3561 | −0.0586 | 0.8675 |
| −0.063 | 1.10×10¹⁸ | 4.0655 | 0.3645 | −0.0865 | 2.8987 | −0.1248 | 1.8473 |
| −0.043 | 2.32×10¹⁸ | 8.5677 | 0.7645 | −0.1813 | 6.1047 | −0.2610 | 3.8598 |
| −0.023 | 4.78×10¹⁸ | 17.5743 | 1.5533 | −0.3677 | 12.5058 | −0.5264 | 7.7814 |
| −0.003 | 9.44×10¹⁸ | 34.4846 | 2.9958 | −0.7068 | 24.4803 | −0.9988 | 14.7727 |
| +0.017 | 1.76×10¹⁹ | 63.6783 | 5.3794 | −1.2598 | 45.0258 | −1.7327 | 25.7385 |
| +0.037 | 3.10×10¹⁹ | 109.8820 | 8.9235 | −2.0566 | 77.2442 | −2.6936 | 40.4788 |
| +0.057 | 5.12×10¹⁹ | 177.8350 | 13.7632 | −3.0634 | 124.0200 | −3.7402 | 57.3049 |
| +0.077 | 8.02×10¹⁹ | 271.7880 | 19.9764 | −4.1608 | 187.4060 | −4.7099 | 73.5314 |

Between those rows, the 1.0×10¹⁷ electrons per cm³ of a net doping of 10¹⁷ have this σ/τ, in the same unit:

```
    0.3708     0.0334    -0.0079
    0.0334     0.2646    -0.0115
   -0.0079    -0.0115     0.1697
```

Dividing by ne²/mₑ = 0.2818, also in that unit, gives 1/m in 1/mₑ:

```
    1.316     0.118    -0.028
    0.118     0.939    -0.041
   -0.028    -0.041     0.602
```

Its principal masses are 0.74 along (0.96, 0.28, −0.05), 1.1 along [−1 1 0] and 1.7 along [0 0 1]. The conductivity mass of grains side by side is their harmonic mean, 1.05 mₑ. The Fermi level lies 0.126 eV from the edge, inside the gap, where one parabolic band of free electrons would hold 1.93×10¹⁷ per cm³. The density-of-states mass is therefore (1.00×10¹⁷/1.93×10¹⁷)^(2/3) = 0.645 mₑ.

With four different tenths of the k-points left out of the fit, though never the two at the edges, the conductivity mass is 1.059, 1.051, 1.045 and 1.041. Its largest change, 0.0091 mₑ, is taken as the error from the sampling. BoltzTraP2's four fits and sums, for both carriers, took 42 s on 4 CPUs (Intel Xeon).

Hotter carriers reach further from the edge, where a band is no longer a parabola and other valleys begin:

| Carriers | T (K) | Lightest | Middle | Heaviest | Conductivity mass | Density-of-states mass |
| --- | --- | --- | --- | --- | --- | --- |
| holes | 300 | 7.29 | over 30 | over 30 | 17.3 | 6.50 |
| holes | 600 | 13.6 | over 30 | over 30 | over 30 | 5.54 |
| holes | 900 | 19.1 | over 30 | over 30 | over 30 | 4.85 |
| electrons | 300 | 0.740 | 1.10 | 1.67 | 1.05 | 0.645 |
| electrons | 600 | 0.864 | 1.43 | 3.54 | 1.40 | 0.843 |
| electrons | 900 | 1.03 | 2.02 | 6.32 | 1.85 | 1.01 |

### Polarons

A carrier in a polar crystal polarises the ions round it, and drags that cloud along. The coupling comes from the gap between the electronic permittivity ε∞ and the static one ε₀, which were calculated with the infrared response:

```
    3.421     0.069     0.019
    0.069     3.434     0.172
    0.019     0.172     4.133
```

```
   14.741    -0.760     0.169
   -0.760    13.602     0.452
    0.169     0.452    13.490
```

For long waves along x, y and z the longitudinal modes are the zeros of ε(ω), and each contributes a part of 1/ε∞ − 1/ε₀, here divided by three for the mean over the directions. The strongest are:

| Wave along | Energy (meV) | Frequency (THz) | Part of 1/ε∞ − 1/ε₀ |
| --- | --- | --- | --- |
| x | 67.1 | 16.22 | 0.0295 |
| y | 67.5 | 16.31 | 0.0134 |
| z | 72.6 | 17.54 | 0.0099 |
| y | 46.7 | 11.28 | 0.0064 |
| z | 43.6 | 10.55 | 0.0061 |
| z | 75.1 | 18.16 | 0.0057 |
| y | 76.1 | 18.40 | 0.0049 |
| z | 74.7 | 18.06 | 0.0047 |
| y | 49.0 | 11.84 | 0.0047 |
| z | 272.4 | 65.87 | 0.0047 |
| x | 64.8 | 15.68 | 0.0040 |
| z | 41.1 | 9.93 | 0.0040 |
| y | 15.6 | 3.76 | 0.0036 |
| y | 53.2 | 12.87 | 0.0034 |
| y | 85.5 | 20.67 | 0.0032 |
| y | 60.0 | 14.51 | 0.0032 |
| y | 189.3 | 45.77 | 0.0029 |
| y | 56.4 | 13.64 | 0.0028 |
| x | 60.8 | 14.69 | 0.0022 |
| x | 8.0 | 1.93 | 0.0022 |
| x | 46.0 | 11.11 | 0.0020 |
| x | 83.7 | 20.23 | 0.0020 |
| x | 62.0 | 15.00 | 0.0020 |
| z | 43.1 | 10.42 | 0.0019 |
| y | 61.6 | 14.90 | 0.0018 |
| z | 15.4 | 3.73 | 0.0018 |
| x | 49.2 | 11.89 | 0.0018 |
| x | 33.1 | 8.00 | 0.0017 |
| x | 26.3 | 6.37 | 0.0016 |
| x | 58.2 | 14.08 | 0.0016 |

All of them add up to 0.2034. They are replaced by the one phonon that a slow carrier would absorb as often, which is 44.3 meV at 300 K.

For holes, with their conductivity mass at 300 K, Fröhlich's coupling is α = (1/ε∞ − 1/ε₀) √(m Ry/ħω) = 0.2034 × √(17.3 × 13.606/0.0443) = 14.82. Feynman's model ties the carrier by a spring to a second particle that stands for the cloud, and chooses its two frequencies v and w, in units of ω, to make the energy least. At 0 K they are 29.31 and 1.08, which binds the polaron by 1160 meV. At 300 K the free energy is least for 32.36 and 1.35. The length √(ħ/mω) is 3.2 Å, so the radius is 3.2 × √(3v/(2(v² − w²))) = 0.68 Å. That is under 5 Å, no more than a few bonds, so the continuum fails: its binding isn't to be believed, and its mass and mobility aren't given. Such a carrier is likely to trap itself on one site and move by hopping.

For electrons, with their conductivity mass at 300 K, Fröhlich's coupling is α = (1/ε∞ − 1/ε₀) √(m Ry/ħω) = 0.2034 × √(1.05 × 13.606/0.0443) = 3.65. Feynman's model ties the carrier by a spring to a second particle that stands for the cloud, and chooses its two frequencies v and w, in units of ω, to make the energy least. At 0 K they are 3.57 and 2.44, which binds the polaron by 171 meV. At 300 K the free energy is least for 5.86 and 3.38. The length √(ħ/mω) is 12.8 Å, so the radius is 12.8 × √(3v/(2(v² − w²))) = 7.9 Å. That is only a few atoms, so the continuum is marginal. The mass rises by a factor of about (v/w)² = 3.00, and Hellwarth and Biaggio's formula gives a mobility of 4.3 cm²/(V s).

| Carriers | T (K) | Phonon (meV) | α | v | w | Radius (Å) | Mobility (cm²/(V s)) |
| --- | --- | --- | --- | --- | --- | --- | --- |
| holes | 300 | 44.3 | 14.82 | 32.36 | 1.35 | 0.68 | none |
| holes | 600 | 47.4 | 14.33 | 32.38 | 2.43 | 0.66 | none |
| holes | 900 | 48.1 | 14.23 | 34.34 | 4.18 | 0.64 | none |
| electrons | 300 | 44.3 | 3.65 | 5.86 | 3.38 | 7.9 | 4.3 |
| electrons | 600 | 47.4 | 3.53 | 9.23 | 6.20 | 6.7 | 2.6 |
| electrons | 900 | 48.1 | 3.51 | 12.81 | 9.29 | 6.1 | 2.2 |

The model takes one round, parabolic band, with its mass at 300 K in every row, and one phonon, and leaves out the short-range pull of the lattice, which can trap a carrier even where the radius is large.

### The undoped crystal, and its dopants

A band holds carriers as N = 2(m kT/2πħ²)^(3/2) levels at its edge would, with m the density-of-states mass above. Heat then excites nᵢ = √(N_c N_v) exp(−E_g/2kT) of each kind. The gap is 2.833 eV, as these bands have it, and is kept at its value for atoms at rest.

| T (K) | N_c (per cm³) | N_v (per cm³) | E_g/2kT | nᵢ (per cm³) | Fermi level above the valence top (eV) |
| --- | --- | --- | --- | --- | --- |
| 300 | 1.30×10¹⁹ | 4.16×10²⁰ | 54.80 | 1.17×10⁻⁴ | 1.461 |
| 600 | 5.49×10¹⁹ | 9.27×10²⁰ | 27.40 | 2.85×10⁸ | 1.490 |
| 900 | 1.33×10²⁰ | 1.39×10²¹ | 18.27 | 5.02×10¹² | 1.508 |

A singly charged acceptor that kept the band's shape would hold one of its holes as a hydrogen atom does. With the mean static permittivity of 13.94, it is bound by 13.606 eV × 17.3/13.94² = 1210 meV, at a radius of 0.529 Å × 13.94/17.3 = 0.43 Å. That is under 5 Å, too small for this picture, so the real level depends on the dopant and is likely to be deep.

A singly charged donor that kept the band's shape would hold one of its electrons as a hydrogen atom does. With the mean static permittivity of 13.94, it is bound by 13.606 eV × 1.05/13.94² = 73.5 meV, at a radius of 0.529 Å × 13.94/1.05 = 7.0 Å.

Doping fills the band, which moves the absorption edge up once the Fermi level is inside it, and the free carriers reflect light below their plasma energy ħ√((σ/τ)/(ε_vac ε∞)), where ε_vac is the vacuum's permittivity. Carriers with a mass over 3 are left out. With a mean ε∞ of 3.66, at 300 K:

| Carriers | Per cm³ | Fermi level into the band (eV) | Mean σ/τ (10¹⁶ S/(m s)) | Plasma energy (eV) |
| --- | --- | --- | --- | --- |
| electrons | 10¹⁸ | −0.066 | 2.68 | 0.0189 |
| electrons | 10¹⁹ | −0.001 | 26.0 | 0.0589 |
| electrons | 10²⁰ | +0.088 | 215 | 0.169 |
| electrons | 10²¹ | +0.299 | 1070 | 0.379 |

### The Hall effect

With one kind of carrier alone, a Hall measurement gives n/r in place of the carriers' density n. With one time between collisions, the factor r is 1 for a single parabolic band, and departs from it where bands are warped or where light and heavy carriers conduct together. The sums were taken on a mesh of 147×75×33. For each carrier, S is the sum of v²(−∂f/∂E) along an axis, in 1/mₑ, and A is that of the slopes times the band's curvature in the plane of two axes, in 1/mₑ². For a field along axis 3, r₃ = A₁₂/(S₁S₂), and likewise for the others. None is given where the carriers would have to move along an axis with a mass over 3, since they would hop. A time that changes with energy would raise r.

For electrons, axes 1, 2 and 3 lie along (−0.96, −0.28, 0.05), [−1 1 0] and [0 0 1].

| T (K) | Per cm³ | S₁ | S₂ | S₃ | A₂₃ | A₁₃ | A₁₂ | r₁ | r₂ | r₃ |
| --- | --- | --- | --- | --- | --- | --- | --- | --- | --- | --- |
| 300 | 10¹⁷ | 1.352 | 0.9082 | 0.5971 | 0.5603 | 0.8519 | 1.240 | 1.03 | 1.06 | 1.01 |
| 300 | 10¹⁹ | 1.327 | 0.8903 | 0.5485 | 0.5049 | 0.7740 | 1.193 | 1.03 | 1.06 | 1.01 |
| 300 | 10²⁰ | 1.203 | 0.7930 | 0.2904 | 0.2339 | 0.3950 | 0.9640 | 1.02 | 1.13 | 1.01 |
| 600 | 10¹⁷ | 1.152 | 0.7021 | 0.2844 | 0.2339 | 0.3883 | 0.8512 | 1.18 | 1.19 | 1.06 |
| 600 | 10¹⁹ | 1.143 | 0.6935 | 0.2716 | 0.2205 | 0.3694 | 0.8351 | 1.18 | 1.19 | 1.06 |
| 600 | 10²⁰ | 1.085 | 0.6268 | 0.1906 | 0.1381 | 0.2515 | 0.7195 | 1.17 | 1.22 | 1.06 |
| 900 | 10¹⁷ | 0.9565 | 0.5066 | 0.1606 | 0.1129 | 0.2044 | 0.5609 | 1.40 | 1.33 | 1.17 |
| 900 | 10¹⁹ | 0.9517 | 0.5016 | 0.1566 | 0.1090 | 0.1985 | 0.5531 | 1.40 | 1.34 | 1.17 |
| 900 | 10²⁰ | 0.9120 | 0.4598 | 0.1278 | 0.08062 | 0.1558 | 0.4901 | 1.38 | 1.34 | 1.19 |

### Limits

A mass's error bar is its largest change when a tenth of the k-points is left out of the fit. That covers the sampling alone, and not the functional or the model. Any open shell's filling is the one in which the run settled, and wasn't compared with others. No Boltzmann mobility is given. Moments that heat has disordered would scatter the carriers and change their bands, which this calculation leaves out. Whether the crystal can be doped is a question for its defects.

## The gap against temperature of YMnCNO3 in polymorph S17

Structure: S17 (P1), 28 atoms
Spins: collinear, with opposed sublattices (Mn↑, Mn↓, Mn↑, Mn↓), held fully ordered at every temperature; U − J: Mn 1.8 eV, from the calculation of the Hubbard U

Atoms move even at 0 K, and that moves the band edges. The shift is found here by freezing the motion. In a supercell every phonon is given its root mean square amplitude at a temperature, with a random sign, and DFT gives the levels of that one arrangement. Each pattern of signs is calculated forward and reversed, which cancels every term that is odd in the displacements, and several patterns show how much is left of the cross terms between modes. The same signs serve at every temperature. Freezing the atoms is sound between levels that lie far more than a phonon's energy apart, and is rough for closer ones.

The levels are from VASP with r²SCAN+rVV10+U at a cutoff of 500 eV. The density is summed at the one wave vector (¼, ¼, ¼) of the supercell, which can split degenerate levels a little, and the wave vectors of the band edges are added with no weight. The weighted point alone sets the Fermi level, so the occupations that VASP prints at the others mean nothing, and the edges are found by counting bands. Only differences from the same supercell at rest are used. A single edge's shift is measured from the cell's mean electrostatic potential, and only the gap's is free of that reference.

### The magnetic state

The crystal's own cell was first run in r²SCAN+rVV10+U with its moment free, at 600 eV and on a 7×4×2 mesh. VASP's last line, and its levels at the edges, were:

```
   1 F= -.34502015E+03 E0= -.34502015E+03  d E =-.313597E-22  mag=     0.0000
 spin component 2
 k-point    15 :       0.4286    0.5000    0.0000
  band No.  band energies     occupation
    105       4.5330      1.00000
    106       4.7189      1.00000
    107       8.1344      0.00000
    108       8.2406      0.00000
 spin component 1
 k-point     1 :       0.0000    0.0000    0.0000
  band No.  band energies     occupation
    105       3.9159      1.00000
    106       4.2972      1.00000
    107       7.4867      0.00000
    108       8.0374      0.00000
```

The moments within the atoms' spheres, in μB, are +3.98 on Mn, −3.91 on Mn, +3.94 on Mn and −3.97 on Mn, and the gap is 2.768 eV. Every supercell is held at this cell's net moment, 0 μB for each cell in it, and takes these edges' wave vectors. The supercells' energies can't be compared with this one, as their cutoff and wave vectors differ.

### The supercells and their phonons

A displaced supercell samples only the phonons whose waves fit it, so it should be wide in every direction. Among the multiples of the cell of its size, the roundest was taken, and a smaller one to show how much the size matters.

| Supercell | Atoms | Rows, in the cell's vectors | Lengths (Å) | Volume (Å³) |
| --- | --- | --- | --- | --- |
| Main | 84 | −1 −1 0; −2 1 0; 0 0 −1 | 8.52, 8.59, 14.59 | 1019 |
| Small | 28 | 1 0 0; 0 1 0; 0 0 1 | 3.58, 6.88, 14.59 | 340 |

The phonons come from PET-MAD, a potential learned from r²SCAN, which is the one meant here unless another is named, by displacements of 0.02 Å at DFT's lattice. Relaxed in it, the atoms moved by up to 1.22 Å, to another structure, so its curvatures were taken at DFT's own positions, where its forces reach 2.39 eV/Å. The main supercell has 249 modes besides the translations, of which 6 lie under 0.25 THz or are imaginary and are given no amplitude. Their frequencies in THz are:

```
5.53i 5.53i 4.51i 1.55i 1.55i 1.06i 0.58 0.58 1.29 1.52 1.52 1.58 1.79 1.79 2.00 2.12
2.12 2.24 2.39 2.46 2.46 2.61 2.61 2.63 2.84 2.84 3.07 3.07 3.24 3.35 3.35 3.39
3.50 3.50 3.52 3.61 3.61 3.71 3.79 3.87 4.00 4.00 4.01 4.07 4.07 4.18 4.18 4.24
4.30 4.30 4.41 4.44 4.44 4.60 4.72 4.72 4.77 4.78 4.78 4.88 4.96 4.96 5.07 5.15
5.16 5.16 5.34 5.34 5.46 5.57 5.57 5.62 5.62 5.70 5.76 5.76 5.79 6.02 6.10 6.10
6.14 6.14 6.22 6.29 6.29 6.30 6.38 6.38 6.59 6.71 6.71 6.81 6.87 6.87 6.87 6.97
6.97 7.13 7.13 7.15 7.24 7.24 7.24 7.30 7.30 7.41 7.50 7.50 7.53 7.58 7.58 7.61
7.67 7.67 7.72 7.87 7.87 7.98 8.01 8.01 8.11 8.17 8.17 8.22 8.32 8.32 8.49 8.49
8.59 8.66 8.66 8.77 8.92 8.92 9.15 9.23 9.28 9.28 9.36 9.40 9.40 9.58 9.58 9.62
10.41 10.41 10.41 10.55 10.55 10.87 10.87 10.97 11.05 11.05 11.15 11.15 11.15 11.31 11.42 11.42
11.42 11.58 11.62 11.62 12.07 12.07 12.20 12.46 12.76 12.76 12.88 12.88 12.95 13.17 13.17 13.39
14.17 14.43 15.11 15.11 15.40 16.09 16.09 16.44 16.53 16.53 16.54 16.97 16.97 17.50 17.50 17.63
17.86 18.10 18.10 18.46 18.78 18.78 18.93 19.00 19.00 20.06 20.06 20.16 20.71 20.71 20.71 21.36
21.36 21.36 21.89 21.92 21.92 24.62 24.62 24.65 24.83 24.89 24.89 31.26 31.31 31.31 31.96 31.96
31.98 38.14 38.14 38.16 38.64 38.65 38.65 39.64 39.99 39.99 40.37 40.37 40.44 45.07 45.19 45.19
45.24 45.36 45.36 61.02 61.02 61.26 61.43 61.43 62.07
```

A mode of angular frequency ω has the mean square amplitude σ² = (ħ/2ω) coth(ħω/2kT), in coordinates weighted by the square root of the mass. Summed over the modes, that gives each element's root mean square displacement along one axis, in pm:

| T (K) | C | N | O | Mn | Y |
| --- | --- | --- | --- | --- | --- |
| 0 | 5.6 | 6.5 | 6.1 | 5.2 | 3.6 |
| 75 | 6.2 | 7.2 | 7.0 | 8.0 | 4.5 |
| 150 | 7.3 | 8.6 | 8.4 | 10.9 | 5.8 |
| 300 | 9.4 | 11.3 | 11.1 | 15.2 | 7.9 |
| 600 | 12.9 | 15.6 | 15.4 | 21.3 | 11.1 |

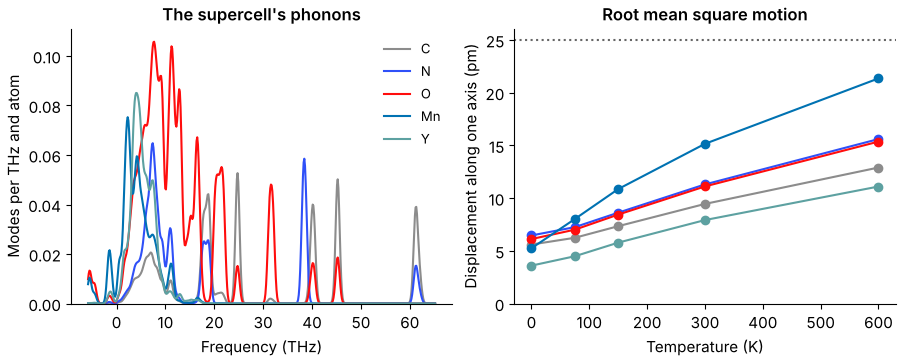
The phonons from which the supercell of 84 atoms is displaced, divided among the elements by their shares of each mode's kinetic energy (left), and each element's harmonic motion (right). Temperatures at which any element passes the dotted line aren't used.

Harmonic motion is taken as a guide only up to 25 pm, and the supercells are displaced as at 0, 300 and 600 K.

### The main supercell, of 84 atoms

At rest its 636 electrons fill 318 and 318 bands in the two spins. VASP's settings, its cycles and its levels round the gap were:

```
ENCUT = 500
EDIFF = 2.52e-05
NBANDS = 394
ISMEAR = 0
SIGMA = 0.02
ISPIN = 2
NUPDOWN = 0
LDAU = True
LDAUL = -1 -1 -1 2 -1
LDAUU = 0.0 0.0 0.0 1.8 0.0
METAGGA = R2SCAN
LUSE_VDW = True
BPARAM = 11.95
CPARAM = 0.0093
ISYM = -1
```

```
       N       E                     dE             d eps       ncg     rms          rms(c)
DAV:   1     0.144867108491E+05    0.14487E+05   -0.27066E+05  5360   0.196E+03
DAV:   2     0.218124844159E+04   -0.12305E+05   -0.11843E+05  6390   0.100E+03
DAV:   3    -0.484855007546E+03   -0.26661E+04   -0.24482E+04  8320   0.530E+02
DAV:   4    -0.115386201636E+04   -0.66901E+03   -0.61876E+03  9380   0.394E+02
DAV:   5    -0.131282062391E+04   -0.15896E+03   -0.15246E+03  9460   0.274E+02
DAV:   6    -0.134951503310E+04   -0.36694E+02   -0.35462E+02  9480   0.132E+02    0.142E+02
DAV:   7    -0.104227380554E+04    0.30724E+03   -0.40396E+02  9060   0.134E+02    0.103E+02
DAV:   8    -0.103525533951E+04    0.70185E+01   -0.11809E+02  9220   0.503E+01    0.904E+01
DAV:   9    -0.103312507297E+04    0.21303E+01   -0.81646E+01  9010   0.343E+01    0.641E+01
DAV:  10    -0.103450712046E+04   -0.13820E+01   -0.19082E+01  8120   0.517E+01    0.237E+01
DAV:  11    -0.103506700820E+04   -0.55989E+00   -0.62901E+00  9030   0.108E+01    0.555E+00
DAV:  12    -0.103487003034E+04    0.19698E+00   -0.26377E+00  9070   0.161E+01    0.331E+00
DAV:  13    -0.103488061863E+04   -0.10588E-01   -0.65155E-01  8990   0.370E+00    0.204E+00
DAV:  14    -0.103488127547E+04   -0.65684E-03   -0.21165E-01  8920   0.372E+00    0.174E+00
DAV:  15    -0.103488399496E+04   -0.27195E-02   -0.54944E-02  9450   0.140E+00    0.104E+00
DAV:  16    -0.103488374432E+04    0.25065E-03   -0.29589E-02  8850   0.141E+00    0.475E-01
DAV:  17    -0.103488436250E+04   -0.61819E-03   -0.84917E-03  9030   0.509E-01    0.395E-01
DAV:  18    -0.103488439758E+04   -0.35081E-04   -0.18704E-03  9010   0.185E-01    0.290E-01
DAV:  19    -0.103488411251E+04    0.28508E-03   -0.13568E-03  7900   0.158E-01    0.207E-01
DAV:  20    -0.103488404077E+04    0.71739E-04   -0.53654E-04  7020   0.113E-01    0.114E-01
DAV:  21    -0.103488401792E+04    0.22848E-04   -0.82842E-05  4300   0.555E-02
   1 F= -.10348840E+04 E0= -.10348840E+04  d E =-.124673E-33  mag=    -0.0000
```

```
 spin component 2
 k-point     2 :       0.0714   -0.3572    0.0000
  band No.  band energies     occupation
    313       4.3505      1.00000
    314       4.4779      1.00000
    315       4.5324      1.00000
    316       4.6224      1.00000
    317       4.6550      1.00000
    318       4.7166      1.00000
    319       7.7637      0.00000
    320       8.0666      0.00000
    321       8.0670      0.00000
    322       8.1371      0.00000
    323       8.1779      0.00000
    324       8.2126      0.00000
 spin component 1
 k-point     3 :       0.0000    0.0000    0.0000
  band No.  band energies     occupation
    313       3.9160      1.00000
    314       3.9854      1.00000
    315       3.9854      1.00000
    316       4.2482      1.00000
    317       4.2484      1.00000
    318       4.2971      1.00000
    319       7.4883      0.00000
    320       8.0411      0.00000
    321       8.1476      0.00000
    322       8.1606      0.00000
    323       8.1607      0.00000
    324       8.2220      0.00000
```

In the supercell's zone the valence edge lies at (0.071, −0.357, 0) in spin 2, and the conduction edge at Γ in spin 1. The gap at rest is 7.4883 − 4.7166 = 2.7717 eV, the energy is −1034.8840 eV, and the root mean square force 0.068 eV/Å.

Vibrations mix levels that are closer than a phonon's energy, which here reaches 257 meV. So each edge is followed as the mean of a group of levels, cut off at the widest spacing that starts within 100 meV of the edge and ends beyond 35 meV. That is the mean of 3 levels within 0.094 eV for the valence edge, at 4.6647 eV, and one level for the conduction edge, at 7.4883 eV. Their separation at rest is 2.8236 eV, and its change is taken as the gap's shift.

#### Main supercell at 0 K

Pattern 1, forward: 23 cycles, energy −1030.9120 eV, root mean square force 1.362 eV/Å.

```
 spin component 2
 k-point     2 :       0.0714   -0.3572    0.0000
  band No.  band energies     occupation
    313       4.3026      1.00000
    314       4.3167      1.00000
    315       4.6283      1.00000
    316       4.8748      1.00000
    317       4.9249      1.00000
    318       5.0145      1.00000
    319       7.4797      0.00000
    320       7.7061      0.00000
    321       7.8806      0.00000
    322       7.9491      0.00000
    323       8.0262      0.00000
    324       8.0775      0.00000
 spin component 1
 k-point     3 :       0.0000    0.0000    0.0000
  band No.  band energies     occupation
    313       3.7778      1.00000
    314       3.9715      1.00000
    315       4.0014      1.00000
    316       4.0598      1.00000
    317       4.0997      1.00000
    318       4.3570      1.00000
    319       7.2626      0.00000
    320       7.7393      0.00000
    321       7.8113      0.00000
    322       7.8956      0.00000
    323       7.9629      0.00000
    324       8.0810      0.00000
```

Pattern 1, reversed: 23 cycles, energy −1030.5625 eV, root mean square force 1.379 eV/Å.

```
 spin component 2
 k-point     2 :       0.0714   -0.3572    0.0000
  band No.  band energies     occupation
    313       4.3093      1.00000
    314       4.3406      1.00000
    315       4.4266      1.00000
    316       4.4978      1.00000
    317       4.5547      1.00000
    318       5.0261      1.00000
    319       7.6560      0.00000
    320       7.8448      0.00000
    321       7.9653      0.00000
    322       7.9946      0.00000
    323       8.0657      0.00000
    324       8.0983      0.00000
 spin component 1
 k-point     3 :       0.0000    0.0000    0.0000
  band No.  band energies     occupation
    313       3.8850      1.00000
    314       4.0553      1.00000
    315       4.2416      1.00000
    316       4.5592      1.00000
    317       4.5956      1.00000
    318       4.7284      1.00000
    319       7.3813      0.00000
    320       7.8201      0.00000
    321       7.8351      0.00000
    322       8.0711      0.00000
    323       8.0980      0.00000
    324       8.1388      0.00000
```

Pattern 2, forward: 23 cycles, energy −1030.7761 eV, root mean square force 1.380 eV/Å.

```
 spin component 2
 k-point     2 :       0.0714   -0.3572    0.0000
  band No.  band energies     occupation
    313       4.3907      1.00000
    314       4.4097      1.00000
    315       4.5442      1.00000
    316       4.8390      1.00000
    317       4.8851      1.00000
    318       4.9990      1.00000
    319       7.5700      0.00000
    320       7.7886      0.00000
    321       7.8597      0.00000
    322       7.9350      0.00000
    323       7.9758      0.00000
    324       8.0594      0.00000
 spin component 1
 k-point     3 :       0.0000    0.0000    0.0000
  band No.  band energies     occupation
    313       3.8181      1.00000
    314       3.8266      1.00000
    315       3.9702      1.00000
    316       4.0757      1.00000
    317       4.2160      1.00000
    318       4.2814      1.00000
    319       7.4313      0.00000
    320       7.7551      0.00000
    321       7.9723      0.00000
    322       7.9838      0.00000
    323       8.1011      0.00000
    324       8.1323      0.00000
```

Pattern 2, reversed: 23 cycles, energy −1031.0115 eV, root mean square force 1.275 eV/Å.

```
 spin component 2
 k-point     2 :       0.0714   -0.3572    0.0000
  band No.  band energies     occupation
    313       4.0187      1.00000
    314       4.3527      1.00000
    315       4.4309      1.00000
    316       4.4803      1.00000
    317       4.5106      1.00000
    318       4.8951      1.00000
    319       7.5683      0.00000
    320       7.8461      0.00000
    321       7.8729      0.00000
    322       7.9333      0.00000
    323       8.0103      0.00000
    324       8.0652      0.00000
 spin component 1
 k-point     3 :       0.0000    0.0000    0.0000
  band No.  band energies     occupation
    313       3.8102      1.00000
    314       4.1551      1.00000
    315       4.1890      1.00000
    316       4.4993      1.00000
    317       4.5497      1.00000
    318       4.7516      1.00000
    319       7.2437      0.00000
    320       7.8459      0.00000
    321       7.8801      0.00000
    322       7.9226      0.00000
    323       8.0159      0.00000
    324       8.0793      0.00000
```

Pattern 3, forward: 23 cycles, energy −1031.0465 eV, root mean square force 1.207 eV/Å.

```
 spin component 2
 k-point     2 :       0.0714   -0.3572    0.0000
  band No.  band energies     occupation
    313       4.2907      1.00000
    314       4.5399      1.00000
    315       4.5947      1.00000
    316       4.6112      1.00000
    317       4.6774      1.00000
    318       4.8144      1.00000
    319       7.6144      0.00000
    320       7.7396      0.00000
    321       7.8593      0.00000
    322       7.9031      0.00000
    323       7.9691      0.00000
    324       8.0249      0.00000
 spin component 1
 k-point     3 :       0.0000    0.0000    0.0000
  band No.  band energies     occupation
    313       4.0164      1.00000
    314       4.0865      1.00000
    315       4.1606      1.00000
    316       4.1816      1.00000
    317       4.4024      1.00000
    318       4.5848      1.00000
    319       7.4080      0.00000
    320       7.7491      0.00000
    321       7.7725      0.00000
    322       7.9066      0.00000
    323       8.0291      0.00000
    324       8.0724      0.00000
```

Pattern 3, reversed: 23 cycles, energy −1031.0805 eV, root mean square force 1.345 eV/Å.

```
 spin component 2
 k-point     2 :       0.0714   -0.3572    0.0000
  band No.  band energies     occupation
    313       4.1961      1.00000
    314       4.3436      1.00000
    315       4.5103      1.00000
    316       4.5864      1.00000
    317       4.6776      1.00000
    318       4.8718      1.00000
    319       7.5703      0.00000
    320       7.8919      0.00000
    321       7.9080      0.00000
    322       7.9720      0.00000
    323       8.0219      0.00000
    324       8.0740      0.00000
 spin component 1
 k-point     3 :       0.0000    0.0000    0.0000
  band No.  band energies     occupation
    313       3.8400      1.00000
    314       3.8694      1.00000
    315       3.9365      1.00000
    316       4.0653      1.00000
    317       4.1627      1.00000
    318       4.4831      1.00000
    319       7.2443      0.00000
    320       7.8503      0.00000
    321       7.9953      0.00000
    322       8.0262      0.00000
    323       8.1402      0.00000
    324       8.2061      0.00000
```

| Pattern | Separation, forward (eV) | Reversed (eV) | Their mean (eV) | Less that at rest (meV) | Valence edge's shift (meV) | Conduction edge's shift (meV) |
| --- | --- | --- | --- | --- | --- | --- |
| 1 | 2.3245 | 2.6884 | 2.5065 | −317.1 | +150.8 | −166.3 |
| 2 | 2.5236 | 2.6150 | 2.5693 | −254.3 | +103.5 | −150.8 |
| 3 | 2.7070 | 2.5324 | 2.6197 | −203.9 | +41.8 | −162.1 |

The mean shift of the gap is −258.5 meV, with a standard error of 32.7 meV over the 3 patterns.

#### Main supercell at 300 K

Pattern 1, forward: 23 cycles, energy −1026.9800 eV, root mean square force 1.538 eV/Å.

```
 spin component 2
 k-point     2 :       0.0714   -0.3572    0.0000
  band No.  band energies     occupation
    313       4.2787      1.00000
    314       4.3708      1.00000
    315       4.5536      1.00000
    316       4.7719      1.00000
    317       5.0646      1.00000
    318       5.5087      1.00000
    319       7.2265      0.00000
    320       7.6252      0.00000
    321       7.6764      0.00000
    322       7.8104      0.00000
    323       7.9343      0.00000
    324       8.0018      0.00000
 spin component 1
 k-point     3 :       0.0000    0.0000    0.0000
  band No.  band energies     occupation
    313       3.8841      1.00000
    314       3.9991      1.00000
    315       4.0696      1.00000
    316       4.2759      1.00000
    317       4.4456      1.00000
    318       4.6249      1.00000
    319       7.1942      0.00000
    320       7.6097      0.00000
    321       7.6800      0.00000
    322       7.8066      0.00000
    323       7.8418      0.00000
    324       7.9632      0.00000
```

Pattern 1, reversed: 22 cycles, energy −1024.3138 eV, root mean square force 2.180 eV/Å.

```
 spin component 2
 k-point     2 :       0.0714   -0.3572    0.0000
  band No.  band energies     occupation
    313       4.2175      1.00000
    314       4.2642      1.00000
    315       4.2992      1.00000
    316       4.5116      1.00000
    317       4.9897      1.00000
    318       5.3968      1.00000
    319       7.3549      0.00000
    320       7.7019      0.00000
    321       7.8296      0.00000
    322       7.8616      0.00000
    323       7.9466      0.00000
    324       8.0034      0.00000
 spin component 1
 k-point     3 :       0.0000    0.0000    0.0000
  band No.  band energies     occupation
    313       4.1554      1.00000
    314       4.3859      1.00000
    315       4.4763      1.00000
    316       4.5580      1.00000
    317       4.6253      1.00000
    318       5.7442      1.00000
    319       7.2051      0.00000
    320       7.6148      0.00000
    321       7.7322      0.00000
    322       7.7665      0.00000
    323       7.8937      0.00000
    324       7.9524      0.00000
```

Pattern 2, forward: 23 cycles, energy −1026.6864 eV, root mean square force 1.547 eV/Å.

```
 spin component 2
 k-point     2 :       0.0714   -0.3572    0.0000
  band No.  band energies     occupation
    313       4.3071      1.00000
    314       4.5084      1.00000
    315       4.5555      1.00000
    316       4.7847      1.00000
    317       5.2709      1.00000
    318       5.4055      1.00000
    319       7.3350      0.00000
    320       7.5948      0.00000
    321       7.6471      0.00000
    322       7.7372      0.00000
    323       7.8056      0.00000
    324       7.8923      0.00000
 spin component 1
 k-point     3 :       0.0000    0.0000    0.0000
  band No.  band energies     occupation
    313       3.7674      1.00000
    314       3.8612      1.00000
    315       3.9477      1.00000
    316       4.1247      1.00000
    317       4.2578      1.00000
    318       4.3156      1.00000
    319       7.2209      0.00000
    320       7.6562      0.00000
    321       7.6871      0.00000
    322       7.7443      0.00000
    323       7.8548      0.00000
    324       7.9935      0.00000
```

Pattern 2, reversed: 21 cycles, energy −1026.3779 eV, root mean square force 1.507 eV/Å.

```
 spin component 2
 k-point     2 :       0.0714   -0.3572    0.0000
  band No.  band energies     occupation
    313       4.1966      1.00000
    314       4.3290      1.00000
    315       4.4984      1.00000
    316       4.5802      1.00000
    317       5.0642      1.00000
    318       5.1553      1.00000
    319       7.3662      0.00000
    320       7.6944      0.00000
    321       7.8159      0.00000
    322       7.8694      0.00000
    323       7.9215      0.00000
    324       7.9633      0.00000
 spin component 1
 k-point     3 :       0.0000    0.0000    0.0000
  band No.  band energies     occupation
    313       4.1988      1.00000
    314       4.2173      1.00000
    315       4.4740      1.00000
    316       4.5732      1.00000
    317       4.6429      1.00000
    318       4.9222      1.00000
    319       7.1565      0.00000
    320       7.6125      0.00000
    321       7.6914      0.00000
    322       7.8419      0.00000
    323       7.8679      0.00000
    324       7.9168      0.00000
```

Pattern 3, forward: 22 cycles, energy −1027.2133 eV, root mean square force 1.441 eV/Å.

```
 spin component 2
 k-point     2 :       0.0714   -0.3572    0.0000
  band No.  band energies     occupation
    313       4.2582      1.00000
    314       4.5125      1.00000
    315       4.5640      1.00000
    316       4.7626      1.00000
    317       4.8616      1.00000
    318       5.0930      1.00000
    319       7.4368      0.00000
    320       7.5363      0.00000
    321       7.6404      0.00000
    322       7.8308      0.00000
    323       7.8545      0.00000
    324       7.9429      0.00000
 spin component 1
 k-point     3 :       0.0000    0.0000    0.0000
  band No.  band energies     occupation
    313       4.0619      1.00000
    314       4.1967      1.00000
    315       4.2654      1.00000
    316       4.4386      1.00000
    317       4.4464      1.00000
    318       4.5890      1.00000
    319       7.3610      0.00000
    320       7.5896      0.00000
    321       7.6736      0.00000
    322       7.8417      0.00000
    323       7.9726      0.00000
    324       8.0182      0.00000
```

Pattern 3, reversed: 23 cycles, energy −1028.3258 eV, root mean square force 1.350 eV/Å.

```
 spin component 2
 k-point     2 :       0.0714   -0.3572    0.0000
  band No.  band energies     occupation
    313       4.1639      1.00000
    314       4.4048      1.00000
    315       4.5019      1.00000
    316       4.5704      1.00000
    317       4.7357      1.00000
    318       4.8547      1.00000
    319       7.3665      0.00000
    320       7.6296      0.00000
    321       7.7328      0.00000
    322       7.7902      0.00000
    323       7.8654      0.00000
    324       7.9474      0.00000
 spin component 1
 k-point     3 :       0.0000    0.0000    0.0000
  band No.  band energies     occupation
    313       3.8618      1.00000
    314       3.8830      1.00000
    315       3.9222      1.00000
    316       4.0183      1.00000
    317       4.1563      1.00000
    318       4.6115      1.00000
    319       7.0701      0.00000
    320       7.6774      0.00000
    321       7.8588      0.00000
    322       7.9461      0.00000
    323       8.0036      0.00000
    324       8.1436      0.00000
```

| Pattern | Separation, forward (eV) | Reversed (eV) | Their mean (eV) | Less that at rest (meV) | Valence edge's shift (meV) | Conduction edge's shift (meV) |
| --- | --- | --- | --- | --- | --- | --- |
| 1 | 2.0791 | 2.2391 | 2.1591 | −664.5 | +375.9 | −288.6 |
| 2 | 2.0672 | 2.2233 | 2.1452 | −678.4 | +378.8 | −299.6 |
| 3 | 2.4553 | 2.3498 | 2.4026 | −421.1 | +148.3 | −272.7 |

The mean shift of the gap is −588.0 meV, with a standard error of 83.6 meV over the 3 patterns.

#### Main supercell at 600 K

Pattern 2, forward: 23 cycles, energy −1020.2177 eV, root mean square force 1.920 eV/Å.

```
 spin component 2
 k-point     2 :       0.0714   -0.3572    0.0000
  band No.  band energies     occupation
    313       4.2866      1.00000
    314       4.5638      1.00000
    315       4.6032      1.00000
    316       4.8239      1.00000
    317       5.5235      1.00000
    318       5.5960      1.00000
    319       6.9161      0.00000
    320       7.1789      0.00000
    321       7.4020      0.00000
    322       7.5027      0.00000
    323       7.6602      0.00000
    324       7.7233      0.00000
 spin component 1
 k-point     3 :       0.0000    0.0000    0.0000
  band No.  band energies     occupation
    313       3.8432      1.00000
    314       3.8796      1.00000
    315       3.9827      1.00000
    316       4.1491      1.00000
    317       4.4255      1.00000
    318       4.4482      1.00000
    319       6.8963      0.00000
    320       7.2110      0.00000
    321       7.3363      0.00000
    322       7.5454      0.00000
    323       7.6117      0.00000
    324       7.7111      0.00000
```

Pattern 2, reversed: 21 cycles, energy −1018.6439 eV, root mean square force 2.203 eV/Å.

```
 spin component 2
 k-point     2 :       0.0714   -0.3572    0.0000
  band No.  band energies     occupation
    313       4.3056      1.00000
    314       4.4626      1.00000
    315       4.6099      1.00000
    316       4.8053      1.00000
    317       5.3930      1.00000
    318       5.4835      1.00000
    319       7.1127      0.00000
    320       7.4700      0.00000
    321       7.6298      0.00000
    322       7.6781      0.00000
    323       7.7707      0.00000
    324       7.7934      0.00000
 spin component 1
 k-point     3 :       0.0000    0.0000    0.0000
  band No.  band energies     occupation
    313       4.3127      1.00000
    314       4.3872      1.00000
    315       4.6764      1.00000
    316       4.7465      1.00000
    317       4.9721      1.00000
    318       5.0074      1.00000
    319       7.0015      0.00000
    320       7.3097      0.00000
    321       7.4337      0.00000
    322       7.6482      0.00000
    323       7.6839      0.00000
    324       7.7241      0.00000
```

Pattern 3, forward: 21 cycles, energy −1020.7512 eV, root mean square force 1.971 eV/Å.

```
 spin component 2
 k-point     2 :       0.0714   -0.3572    0.0000
  band No.  band energies     occupation
    313       4.3057      1.00000
    314       4.4904      1.00000
    315       4.5549      1.00000
    316       4.9154      1.00000
    317       5.1098      1.00000
    318       5.4277      1.00000
    319       7.1954      0.00000
    320       7.2529      0.00000
    321       7.4258      0.00000
    322       7.6559      0.00000
    323       7.7133      0.00000
    324       7.8133      0.00000
 spin component 1
 k-point     3 :       0.0000    0.0000    0.0000
  band No.  band energies     occupation
    313       4.0973      1.00000
    314       4.3286      1.00000
    315       4.3425      1.00000
    316       4.5460      1.00000
    317       4.6798      1.00000
    318       4.7346      1.00000
    319       7.2319      0.00000
    320       7.3981      0.00000
    321       7.5009      0.00000
    322       7.7330      0.00000
    323       7.8059      0.00000
    324       7.9104      0.00000
```

Pattern 3, reversed: 21 cycles, energy −1024.0464 eV, root mean square force 1.463 eV/Å.

```
 spin component 2
 k-point     2 :       0.0714   -0.3572    0.0000
  band No.  band energies     occupation
    313       4.2567      1.00000
    314       4.4132      1.00000
    315       4.4529      1.00000
    316       4.5472      1.00000
    317       4.7778      1.00000
    318       4.9528      1.00000
    319       7.0957      0.00000
    320       7.3629      0.00000
    321       7.4602      0.00000
    322       7.5583      0.00000
    323       7.6891      0.00000
    324       7.7531      0.00000
 spin component 1
 k-point     3 :       0.0000    0.0000    0.0000
  band No.  band energies     occupation
    313       3.8607      1.00000
    314       3.8996      1.00000
    315       3.9360      1.00000
    316       3.9848      1.00000
    317       4.0919      1.00000
    318       4.6871      1.00000
    319       6.8629      0.00000
    320       7.4527      0.00000
    321       7.5849      0.00000
    322       7.7832      0.00000
    323       7.8540      0.00000
    324       7.9915      0.00000
```

| Pattern | Separation, forward (eV) | Reversed (eV) | Their mean (eV) | Less that at rest (meV) | Valence edge's shift (meV) | Conduction edge's shift (meV) |
| --- | --- | --- | --- | --- | --- | --- |
| 2 | 1.5818 | 1.7742 | 1.6780 | −1145.6 | +606.2 | −539.4 |
| 3 | 2.0809 | 2.1036 | 2.0923 | −731.3 | +290.4 | −440.9 |

The mean shift of the gap is −938.5 meV, with a standard error of 207.1 meV over the 2 patterns.

Pattern 1 at 600 K isn't used, since a moment turned over or changed by more than 1 μB.

### The small supercell, of 28 atoms

At rest its 212 electrons fill 106 and 106 bands in the two spins. VASP's settings, its cycles and its levels round the gap were:

```
ENCUT = 500
EDIFF = 8.4e-06
NBANDS = 132
ISMEAR = 0
SIGMA = 0.02
ISPIN = 2
NUPDOWN = 0
LDAU = True
LDAUL = -1 -1 -1 2 -1
LDAUU = 0.0 0.0 0.0 1.8 0.0
METAGGA = R2SCAN
LUSE_VDW = True
BPARAM = 11.95
CPARAM = 0.0093
ISYM = -1
```

```
       N       E                     dE             d eps       ncg     rms          rms(c)
DAV:   1     0.450368913659E+04    0.45037E+04   -0.93100E+04  1840   0.196E+03
DAV:   2     0.558940806055E+03   -0.39447E+04   -0.38268E+04  2220   0.101E+03
DAV:   3    -0.257393722698E+03   -0.81633E+03   -0.75600E+03  2832   0.495E+02
DAV:   4    -0.420681251854E+03   -0.16329E+03   -0.15460E+03  3168   0.286E+02
DAV:   5    -0.446146379887E+03   -0.25465E+02   -0.24650E+02  3152   0.128E+02
DAV:   6    -0.452195494957E+03   -0.60491E+01   -0.58525E+01  3144   0.457E+01    0.819E+01
DAV:   7    -0.347818460331E+03    0.10438E+03   -0.15686E+02  2824   0.117E+02    0.594E+01
DAV:   8    -0.345453560779E+03    0.23649E+01   -0.38227E+01  3000   0.431E+01    0.521E+01
DAV:   9    -0.344769449559E+03    0.68411E+00   -0.23382E+01  2968   0.303E+01    0.374E+01
DAV:  10    -0.345121585640E+03   -0.35214E+00   -0.43057E+00  2768   0.352E+01    0.136E+01
DAV:  11    -0.345227581231E+03   -0.10600E+00   -0.14932E+00  3000   0.999E+00    0.270E+00
DAV:  12    -0.345164759585E+03    0.62822E-01   -0.60311E-01  2856   0.132E+01    0.139E+00
DAV:  13    -0.345173082648E+03   -0.83231E-02   -0.14008E-01  2968   0.248E+00    0.103E+00
DAV:  14    -0.345170946632E+03    0.21360E-02   -0.37874E-02  2960   0.329E+00    0.652E-01
DAV:  15    -0.345171882779E+03   -0.93615E-03   -0.10631E-02  2984   0.994E-01    0.462E-01
DAV:  16    -0.345171608804E+03    0.27397E-03   -0.68887E-03  2976   0.152E+00    0.211E-01
DAV:  17    -0.345171681766E+03   -0.72962E-04   -0.15185E-03  2920   0.242E-01    0.139E-01
DAV:  18    -0.345171566046E+03    0.11572E-03   -0.51510E-04  2792   0.254E-01    0.649E-02
DAV:  19    -0.345171552362E+03    0.13685E-04   -0.21182E-04  2536   0.114E-01    0.315E-02
DAV:  20    -0.345171531336E+03    0.21026E-04   -0.17605E-05  1376   0.639E-02    0.191E-02
DAV:  21    -0.345171526644E+03    0.46915E-05   -0.10540E-04  2112   0.782E-02    0.150E-02
DAV:  22    -0.345171530560E+03   -0.39156E-05   -0.72850E-06  1312   0.345E-02
   1 F= -.34517153E+03 E0= -.34517153E+03  d E =-.347334E-34  mag=     0.0000
```

```
 spin component 2
 k-point     2 :       0.4286   -0.5000    0.0000
  band No.  band energies     occupation
    101       2.9803      1.00000
    102       3.2189      1.00000
    103       3.2730      1.00000
    104       3.5660      1.00000
    105       4.5137      1.00000
    106       4.7203      1.00000
    107       8.1384      0.00000
    108       8.2449      0.00000
    109       8.4673      0.00000
    110       8.4894      0.00000
    111       8.6121      0.00000
    112       8.7171      0.00000
 spin component 1
 k-point     3 :       0.0000    0.0000    0.0000
  band No.  band energies     occupation
    101       3.0266      1.00000
    102       3.0965      1.00000
    103       3.2857      1.00000
    104       3.8483      1.00000
    105       3.9199      1.00000
    106       4.2979      1.00000
    107       7.4832      0.00000
    108       8.0440      0.00000
    109       8.1371      0.00000
    110       8.2226      0.00000
    111       8.4090      0.00000
    112       8.6275      0.00000
```

In the supercell's zone the valence edge lies at (0.429, −0.5, 0) in spin 2, and the conduction edge at Γ in spin 1. The gap at rest is 7.4832 − 4.7203 = 2.7629 eV, the energy is −345.1715 eV, and the root mean square force 0.103 eV/Å.

Vibrations mix levels that are closer than a phonon's energy, which here reaches 257 meV. So each edge is followed as the mean of a group of levels, cut off at the widest spacing that starts within 100 meV of the edge and ends beyond 35 meV. That is one level for the valence edge, at 4.7203 eV, and one level for the conduction edge, at 7.4832 eV. Their separation at rest is 2.7629 eV, and its change is taken as the gap's shift.

#### Small supercell at 300 K

Pattern 1, forward: 23 cycles, energy −343.1566 eV, root mean square force 1.621 eV/Å.

```
 spin component 2
 k-point     2 :       0.4286   -0.5000    0.0000
  band No.  band energies     occupation
    101       3.0944      1.00000
    102       3.1691      1.00000
    103       3.5153      1.00000
    104       3.7362      1.00000
    105       4.6131      1.00000
    106       5.1405      1.00000
    107       7.8024      0.00000
    108       8.0092      0.00000
    109       8.1639      0.00000
    110       8.3857      0.00000
    111       8.4053      0.00000
    112       8.6610      0.00000
 spin component 1
 k-point     3 :       0.0000    0.0000    0.0000
  band No.  band energies     occupation
    101       2.8475      1.00000
    102       3.0796      1.00000
    103       3.2139      1.00000
    104       3.2866      1.00000
    105       3.7015      1.00000
    106       4.0223      1.00000
    107       7.1543      0.00000
    108       7.5914      0.00000
    109       7.8737      0.00000
    110       8.1056      0.00000
    111       8.2869      0.00000
    112       8.4765      0.00000
```

Pattern 1, reversed: 22 cycles, energy −343.2817 eV, root mean square force 1.272 eV/Å.

```
 spin component 2
 k-point     2 :       0.4286   -0.5000    0.0000
  band No.  band energies     occupation
    101       2.9690      1.00000
    102       3.1364      1.00000
    103       3.2024      1.00000
    104       3.7006      1.00000
    105       4.2741      1.00000
    106       4.5987      1.00000
    107       7.7755      0.00000
    108       7.9131      0.00000
    109       8.1511      0.00000
    110       8.4552      0.00000
    111       8.6213      0.00000
    112       8.7103      0.00000
 spin component 1
 k-point     3 :       0.0000    0.0000    0.0000
  band No.  band energies     occupation
    101       3.3489      1.00000
    102       3.3820      1.00000
    103       3.4340      1.00000
    104       3.7689      1.00000
    105       4.5824      1.00000
    106       4.6437      1.00000
    107       7.4357      0.00000
    108       7.7740      0.00000
    109       8.0320      0.00000
    110       8.1393      0.00000
    111       8.2777      0.00000
    112       8.3548      0.00000
```

Pattern 2, forward: 22 cycles, energy −343.2430 eV, root mean square force 1.280 eV/Å.

```
 spin component 2
 k-point     2 :       0.4286   -0.5000    0.0000
  band No.  band energies     occupation
    101       3.0871      1.00000
    102       3.2422      1.00000
    103       3.3462      1.00000
    104       3.6924      1.00000
    105       4.0212      1.00000
    106       4.6910      0.99582
    107       8.0473      0.00000
    108       8.1196      0.00000
    109       8.2952      0.00000
    110       8.4241      0.00000
    111       8.6227      0.00000
    112       8.6940      0.00000
 spin component 1
 k-point     3 :       0.0000    0.0000    0.0000
  band No.  band energies     occupation
    101       3.1326      1.00000
    102       3.2587      1.00000
    103       3.4495      1.00000
    104       3.8312      1.00000
    105       4.1651      1.00000
    106       4.5869      1.00000
    107       7.4004      0.00000
    108       7.9163      0.00000
    109       7.9699      0.00000
    110       8.2854      0.00000
    111       8.3126      0.00000
    112       8.4682      0.00000
```

Pattern 2, reversed: 23 cycles, energy −343.2414 eV, root mean square force 1.410 eV/Å.

```
 spin component 2
 k-point     2 :       0.4286   -0.5000    0.0000
  band No.  band energies     occupation
    101       2.8440      1.00000
    102       3.1636      1.00000
    103       3.3570      1.00000
    104       3.9638      1.00000
    105       4.2704      1.00000
    106       5.3997      0.99715
    107       8.0558      0.00000
    108       8.1339      0.00000
    109       8.2681      0.00000
    110       8.3722      0.00000
    111       8.4198      0.00000
    112       8.6156      0.00000
 spin component 1
 k-point     3 :       0.0000    0.0000    0.0000
  band No.  band energies     occupation
    101       2.9234      1.00000
    102       3.0758      1.00000
    103       3.2059      1.00000
    104       3.7144      1.00000
    105       3.7988      1.00000
    106       4.3280      1.00000
    107       7.2801      0.00000
    108       7.7955      0.00000
    109       7.9022      0.00000
    110       7.9320      0.00000
    111       8.3503      0.00000
    112       8.3679      0.00000
```

| Pattern | Separation, forward (eV) | Reversed (eV) | Their mean (eV) | Less that at rest (meV) | Valence edge's shift (meV) | Conduction edge's shift (meV) |
| --- | --- | --- | --- | --- | --- | --- |
| 1 | 2.0138 | 2.8370 | 2.4254 | −337.5 | +149.3 | −188.2 |
| 2 | 2.7094 | 1.8804 | 2.2949 | −468.0 | +325.1 | −142.9 |

The mean shift of the gap is −402.8 meV, with a standard error of 65.2 meV over the 2 patterns.

### Wider groups of levels

Displacements also make the edge's levels repel those a little further out. That narrows the gap in the real crystal too, but a supercell holds only a few of those levels, and one that happens to lie close can push far too hard. In a flat band the outermost level is also just that of the site which the displacements favour most. The mean of a wider group, cut off at the widest spacing between 0.15 and 0.35 eV from the edge, has none of these effects among its own levels, real or not, though it keeps those with deeper ones, and may take in other bands that move differently. Its difference from the edge's own shift is counted as an error. In the main supercell the wide groups have 5 and 1 of the valence and conduction levels, whose means lie 2.8874 eV apart at rest. In the small supercell the wide groups have 2 and 1 of the valence and conduction levels, whose means lie 2.8662 eV apart at rest.

| Supercell | T (K) | Pattern | Separation, forward (eV) | Reversed (eV) | Their mean less that at rest (meV) |
| --- | --- | --- | --- | --- | --- |
| Main | 0 | 1 | 2.5108 | 2.8121 | −226.0 |
| Main | 0 | 2 | 2.6959 | 2.7098 | −184.6 |
| Main | 0 | 3 | 2.7605 | 2.6464 | −184.0 |
| Main | 300 | 1 | 2.3403 | 2.5128 | −460.9 |
| Main | 300 | 2 | 2.3159 | 2.4311 | −513.9 |
| Main | 300 | 3 | 2.6023 | 2.4566 | −358.0 |
| Main | 600 | 2 | 1.8742 | 2.0506 | −925.0 |
| Main | 600 | 3 | 2.3323 | 2.2341 | −604.2 |
| Small | 300 | 1 | 2.2775 | 2.9993 | −227.8 |
| Small | 300 | 2 | 3.0443 | 2.4450 | −121.5 |

### The amplitudes against DFT's forces

The displaced supercells also test the amplitudes. DFT's forces F do the work W = −F·u against the displacements u, which for harmonic motion is twice the energy E above rest. So 2E − W/2 is the quadratic part of DFT's energy, which should equal the potential's harmonic energy, and W/2 − E is the quartic part.

| T (K) | Pattern | Potential's harmonic energy (eV) | E, mean of the pair (eV) | W, mean of the pair (eV) | Quadratic part (eV) | Quartic part (eV) |
| --- | --- | --- | --- | --- | --- | --- |
| 0 | 1 | 3.397 | 4.147 | 8.374 | 4.106 | 0.040 |
| 0 | 2 | 3.397 | 3.990 | 7.957 | 4.002 | −0.012 |
| 0 | 3 | 3.397 | 3.821 | 7.632 | 3.825 | −0.005 |
| 300 | 1 | 4.743 | 9.237 | 21.081 | 7.934 | 1.303 |
| 300 | 2 | 4.743 | 8.352 | 17.621 | 7.893 | 0.458 |
| 300 | 3 | 4.743 | 7.114 | 14.713 | 6.873 | 0.242 |
| 600 | 2 | 7.296 | 15.453 | 35.079 | 13.367 | 2.086 |
| 600 | 3 | 7.296 | 12.485 | 27.311 | 11.315 | 1.170 |

The mean work over twice the potential's mean harmonic energy is r = 1.176 at 0 K, r = 1.877 at 300 K and r = 2.138 at 600 K. A ratio above 1, from either part, means that DFT's own amplitudes would be smaller. Their squares, and with them the shift, go as 1/√r at 0 K and nearer to 1/r when warm.

### Polar waves longer than the supercell

A periodic supercell holds no wave longer than itself, and so misses the long-range field of those longitudinal optical phonons, which binds a free electron and a free hole. That part is added by Fröhlich's model, to lowest order, over a sphere of wave vectors with the volume of the supercell's zone. Its radius is q = (6π²/1019)^(1/3) = 0.3873 Å⁻¹. A phonon of energy ħω and strength s moves an edge of mass m into the gap by s (e²k/π) [(n + 1) arctan(q/k) + (n/2) ln|(q − k)/(q + k)|], where k = √(2mω/ħ), n is its Bose occupation and e² = 14.400 eV Å. The second term, for absorption, works against the first, so this part need not grow on warming. Its singularity at q = k is rounded off over a tenth of k.

The phonons and strengths are the poles of the inverse of the direction-averaged permittivity, from this structure's Born charges, modes at Γ and electronic permittivity, ε∞ = 3.662. Those three are taken from the calculation of the permittivity and Born charges, by perturbation theory and finite displacements. The strengths add up to 0.2011, which is 1/ε∞ less the inverse of the static permittivity. The bands' curvatures are second differences of VASP's r²SCAN levels in the relaxed structure, at each edge and 0.05 Å⁻¹ to either side of it:

| Inverse mass (1/mₑ) | Along x | Along y | Along z |
| --- | --- | --- | --- |
| Holes | 0.205 | 0.241 | 0.289 |
| Electrons | 0.903 | 0.399 | 0.331 |

The masses are the inverses of these. The formula is averaged over 400 directions d, along each of which the inverse mass is the sum of d²/m over x, y and z. Those masses are from a run without a U that started from parallel spins, and the permittivity has its own calculation's spin order and U, so they need not be of the supercell's electronic state.

| Phonon (meV) | Strength s | Hole at 0 K (meV) | Electron at 0 K (meV) | Hole at 300 K (meV) | Electron at 300 K (meV) | Hole at 600 K (meV) | Electron at 600 K (meV) |
| --- | --- | --- | --- | --- | --- | --- | --- |
| 5.35 | 0.0002 | 0.1 | 0.1 | 0.4 | 0.3 | 0.7 | 0.5 |
| 5.76 | 0.0014 | 0.7 | 0.5 | 3.0 | 2.2 | 5.5 | 4.2 |
| 7.72 | 0.0023 | 1.3 | 0.9 | 4.3 | 3.3 | 7.9 | 6.1 |
| 9.14 | 0.0006 | 0.4 | 0.3 | 1.0 | 0.8 | 1.8 | 1.4 |
| 9.50 | 0.0007 | 0.5 | 0.3 | 1.3 | 1.0 | 2.3 | 1.8 |
| 11.60 | 0.0008 | 0.5 | 0.4 | 1.2 | 0.9 | 2.0 | 1.6 |
| 13.14 | 0.0024 | 1.7 | 1.2 | 3.5 | 2.8 | 6.0 | 4.8 |
| 13.75 | 0.0017 | 1.2 | 0.9 | 2.4 | 1.9 | 4.1 | 3.3 |
| 14.58 | 0.0003 | 0.2 | 0.2 | 0.5 | 0.4 | 0.8 | 0.6 |
| 14.78 | 0.0007 | 0.5 | 0.4 | 0.9 | 0.7 | 1.5 | 1.2 |
| 15.34 | 0.0063 | 4.7 | 3.4 | 8.8 | 6.9 | 14.4 | 11.7 |
| 16.56 | 0.0003 | 0.2 | 0.2 | 0.4 | 0.3 | 0.6 | 0.5 |
| 16.89 | 0.0011 | 0.9 | 0.7 | 1.5 | 1.2 | 2.5 | 2.0 |
| 18.39 | 0.0004 | 0.3 | 0.2 | 0.5 | 0.4 | 0.7 | 0.6 |
| 19.45 | 0.0030 | 2.4 | 1.8 | 3.8 | 3.0 | 5.9 | 4.9 |
| 19.96 | 0.0001 | 0.1 | 0.1 | 0.2 | 0.1 | 0.2 | 0.2 |
| 20.85 | 0.0013 | 1.1 | 0.8 | 1.7 | 1.4 | 2.6 | 2.2 |
| 21.46 | 0.0004 | 0.3 | 0.2 | 0.4 | 0.4 | 0.7 | 0.6 |
| 23.19 | 0.0003 | 0.2 | 0.2 | 0.3 | 0.3 | 0.5 | 0.4 |
| 23.54 | 0.0008 | 0.7 | 0.5 | 1.0 | 0.8 | 1.4 | 1.2 |
| 24.42 | 0.0004 | 0.4 | 0.3 | 0.5 | 0.4 | 0.7 | 0.6 |
| 25.10 | 0.0010 | 0.8 | 0.6 | 1.2 | 0.9 | 1.7 | 1.4 |
| 26.15 | 0.0033 | 3.0 | 2.2 | 4.0 | 3.2 | 5.7 | 4.8 |
| 27.53 | 0.0004 | 0.4 | 0.3 | 0.5 | 0.4 | 0.7 | 0.6 |
| 28.56 | 0.0011 | 1.0 | 0.8 | 1.3 | 1.1 | 1.8 | 1.6 |
| 29.45 | 0.0003 | 0.3 | 0.2 | 0.3 | 0.3 | 0.4 | 0.4 |
| 30.53 | 0.0003 | 0.2 | 0.2 | 0.3 | 0.2 | 0.4 | 0.3 |
| 31.36 | 0.0011 | 1.1 | 0.8 | 1.3 | 1.1 | 1.8 | 1.5 |
| 31.60 | 0.0003 | 0.2 | 0.2 | 0.3 | 0.2 | 0.4 | 0.4 |
| 32.47 | 0.0002 | 0.2 | 0.1 | 0.2 | 0.2 | 0.3 | 0.2 |
| 33.72 | 0.0032 | 3.1 | 2.4 | 3.7 | 3.1 | 4.9 | 4.3 |
| 34.64 | 0.0011 | 1.1 | 0.8 | 1.3 | 1.0 | 1.6 | 1.4 |
| 36.05 | 0.0025 | 2.5 | 1.9 | 2.9 | 2.4 | 3.8 | 3.3 |
| 36.37 | 0.0020 | 2.0 | 1.6 | 2.4 | 1.9 | 3.0 | 2.6 |
| 37.43 | 0.0018 | 1.8 | 1.4 | 2.0 | 1.7 | 2.6 | 2.3 |
| 38.24 | 0.0017 | 1.7 | 1.3 | 1.9 | 1.6 | 2.4 | 2.1 |
| 39.19 | 0.0027 | 2.7 | 2.1 | 3.1 | 2.5 | 3.8 | 3.4 |
| 41.34 | 0.0024 | 2.5 | 1.9 | 2.8 | 2.2 | 3.4 | 3.0 |
| 42.22 | 0.0002 | 0.3 | 0.2 | 0.3 | 0.2 | 0.3 | 0.3 |
| 42.74 | 0.0019 | 1.9 | 1.5 | 2.1 | 1.7 | 2.6 | 2.3 |
| 44.82 | 0.0061 | 6.5 | 5.1 | 7.1 | 5.8 | 8.3 | 7.4 |
| 45.91 | 0.0114 | 12.2 | 9.5 | 13.1 | 10.8 | 15.4 | 13.8 |
| 48.82 | 0.0076 | 8.3 | 6.5 | 8.8 | 7.2 | 10.1 | 9.1 |
| 50.59 | 0.0015 | 1.7 | 1.3 | 1.8 | 1.4 | 2.0 | 1.8 |
| 51.52 | 0.0005 | 0.6 | 0.5 | 0.6 | 0.5 | 0.7 | 0.6 |
| 52.18 | 0.0004 | 0.5 | 0.4 | 0.5 | 0.4 | 0.6 | 0.5 |
| 53.51 | 0.0005 | 0.6 | 0.5 | 0.6 | 0.5 | 0.7 | 0.6 |
| 54.57 | 0.0077 | 8.7 | 6.8 | 9.0 | 7.4 | 9.9 | 9.0 |
| 56.19 | 0.0084 | 9.5 | 7.5 | 9.8 | 8.1 | 10.7 | 9.7 |
| 59.37 | 0.0045 | 5.2 | 4.1 | 5.3 | 4.4 | 5.7 | 5.2 |
| 61.49 | 0.0016 | 1.8 | 1.4 | 1.8 | 1.5 | 2.0 | 1.8 |
| 63.14 | 0.0028 | 3.3 | 2.7 | 3.4 | 2.8 | 3.6 | 3.3 |
| 64.49 | 0.0007 | 0.8 | 0.6 | 0.8 | 0.7 | 0.8 | 0.8 |
| 70.14 | 0.0491 | 59.0 | 47.4 | 59.3 | 49.1 | 60.6 | 55.7 |
| 73.65 | 0.0006 | 0.7 | 0.5 | 0.7 | 0.6 | 0.7 | 0.6 |
| 74.01 | 0.0022 | 2.7 | 2.1 | 2.7 | 2.2 | 2.7 | 2.5 |
| 75.51 | 0.0113 | 13.9 | 11.2 | 13.9 | 11.5 | 13.9 | 12.8 |
| 80.38 | 0.0018 | 2.3 | 1.8 | 2.3 | 1.9 | 2.2 | 2.1 |
| 81.84 | 0.0021 | 2.6 | 2.1 | 2.6 | 2.2 | 2.6 | 2.4 |
| 83.05 | 0.0003 | 0.3 | 0.3 | 0.3 | 0.3 | 0.3 | 0.3 |
| 83.31 | 0.0020 | 2.6 | 2.1 | 2.6 | 2.1 | 2.5 | 2.3 |
| 84.76 | 0.0052 | 6.6 | 5.4 | 6.5 | 5.4 | 6.4 | 5.9 |
| 85.37 | 0.0002 | 0.3 | 0.2 | 0.3 | 0.2 | 0.3 | 0.3 |
| 89.56 | 0.0002 | 0.3 | 0.2 | 0.3 | 0.2 | 0.3 | 0.3 |
| 92.01 | 0.0002 | 0.3 | 0.2 | 0.3 | 0.2 | 0.3 | 0.3 |
| 103.50 | 0.0003 | 0.4 | 0.4 | 0.4 | 0.4 | 0.4 | 0.4 |
| 104.02 | 0.0010 | 1.3 | 1.0 | 1.3 | 1.1 | 1.2 | 1.1 |
| 132.17 | 0.0004 | 0.5 | 0.4 | 0.5 | 0.4 | 0.5 | 0.4 |
| 170.19 | 0.0021 | 3.0 | 2.6 | 3.0 | 2.6 | 2.9 | 2.6 |
| 173.44 | 0.0023 | 3.3 | 2.9 | 3.3 | 2.9 | 3.3 | 2.9 |
| 187.61 | 0.0025 | 3.6 | 3.1 | 3.6 | 3.1 | 3.5 | 3.1 |
| 191.88 | 0.0030 | 4.4 | 3.8 | 4.4 | 3.8 | 4.3 | 3.8 |
| 266.78 | 0.0071 | 10.9 | 9.7 | 10.9 | 9.7 | 10.9 | 9.7 |
| 271.36 | 0.0005 | 0.8 | 0.7 | 0.8 | 0.7 | 0.8 | 0.7 |
| Sum | 0.2011 | 224.2 | 179.1 | 252.1 | 207.4 | 295.3 | 259.7 |

Both edges move into the gap, so its shift is minus their sum. A band isn't parabolic over the whole sphere, so the sum is repeated with every mass halved and doubled, and the larger change is its error bar.

| T (K) | Shift of the gap (meV) | With the masses halved | Doubled | Error bar |
| --- | --- | --- | --- | --- |
| 0 | −403.3 | −323.4 | −483.2 | 79.9 |
| 300 | −459.4 | −376.4 | −522.0 | 83.0 |
| 600 | −555.1 | −477.3 | −556.3 | 77.8 |

Fröhlich's coupling constant, the sum of s e²k/2ħω averaged over directions, is 6.92 for holes and 4.77 for electrons with these masses. The carriers' calculation uses its own bands' thermally averaged masses and one effective phonon, so its constants differ.

### Thermal expansion

The supercells keep the static lattice. In the calculation of compression and biaxial strain, VASP's relaxations under pressure changed this polymorph's gap by dE/d ln V = 0.42 eV. The calculation of thermal expansion and heat capacity works to first order in the phonons' Grüneisen tensors, in the structure search's learned potential, which isn't PET-MAD. It gave the volume's expansion coefficient, in 10⁻⁶/K, as 7.5 at 100 K, 15.9 at 200 K, 19.5 at 300 K, 21.2 at 400 K and 22.7 at 600 K. That is joined by straight lines from zero at 0 K and integrated. This leaves out the expansion by zero-point motion, and takes the cell to swell in the shape in which it shrinks under pressure.

| T (K) | ΔV/V | Shift of the gap (meV) |
| --- | --- | --- |
| 300 | 0.00331 | 0.42 eV × 0.00331 = +1.4 |
| 600 | 0.00974 | 0.42 eV × 0.00974 = +4.1 |

### Error bars and the sum

The sampling error is the standard error over the patterns. The error from the choice of levels is the difference from the wide groups' mean shifts, of −198.2 meV at 0 K, −444.3 meV at 300 K and −764.6 meV at 600 K. The error from the size is the difference between the two supercells' wide groups at 300 K, |−444.3 − (−174.7)| = 269.6 meV, or that difference's standard error of 70.1 meV if it is more. It includes the smaller supercell's sampling noise and its coarser sum over the electrons' wave vectors, and tests no direction in which the two are equally long. At another temperature it is multiplied by the ratio of the wide groups' shifts, capped at 2. The error from the amplitudes is the shift times |1/√r − 1| at 0 K, and times |1/r − 1| above.

| T (K) | Sampling (meV) | Choice of levels (meV) | Supercell's size, by the wider groups (meV) | Amplitudes (meV) | In quadrature (meV) | DFT's restoring work over the harmonic one |
| --- | --- | --- | --- | --- | --- | --- |
| 0 | 32.7 | 60.3 | 120.3 | 20.1 | 139.9 | 1.18 |
| 300 | 83.6 | 143.7 | 269.6 | 274.7 | 419.3 | 1.88 |
| 600 | 207.1 | 173.8 | 464.0 | 499.5 | 733.4 | 2.14 |

The parts add up as follows, and their bars in quadrature.

| T (K) | In the supercell (meV) | By longer polar waves (meV) | By expansion (meV) | In all (meV) |
| --- | --- | --- | --- | --- |
| 0 | −258 ± 140 | −403 ± 80 | 0 | −661 ± 161 |
| 300, with strained bonds | −588 ± 419 | −459 ± 83 | +1 | −1046 ± 427 |
| 600, with strained bonds | −938 ± 733 | −555 ± 78 | +4 | −1489 ± 738 |

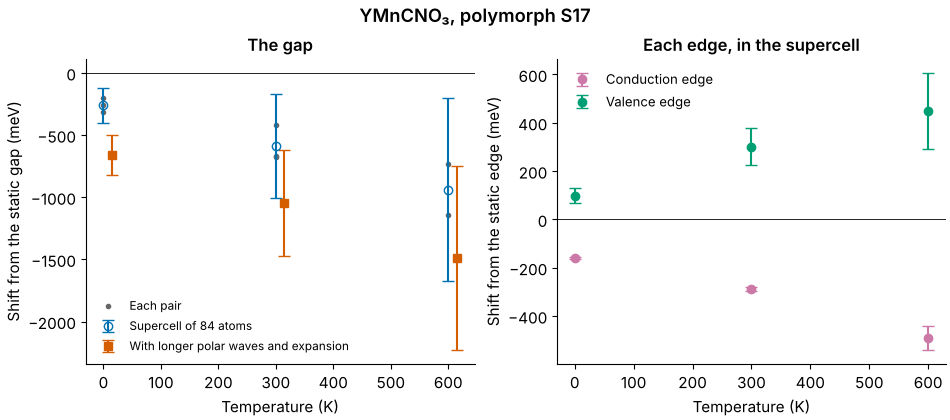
The gap's shift from its value with the atoms at rest, with its error bars (left), and each edge's shift in the main supercell, with its standard error (right). Points of one temperature are set a little apart. The harmonic points at 300 and 600 K have strained bonds.

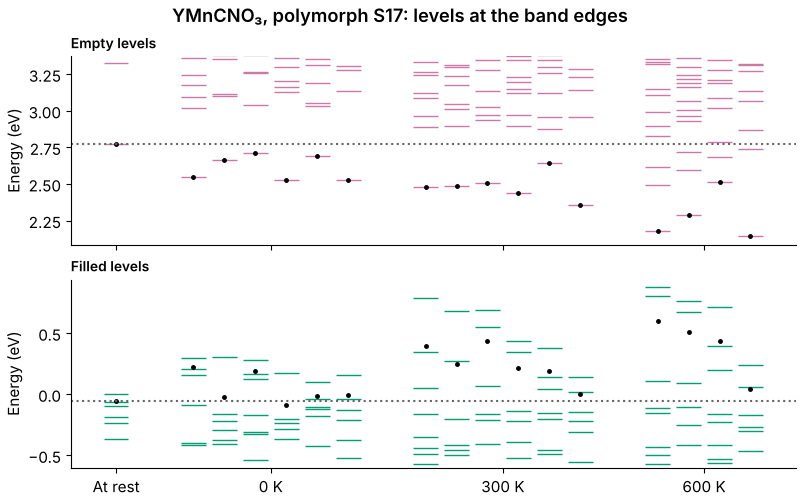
The levels at each band edge's wave vector in the main supercell, at rest and in each displaced arrangement that is used, measured from the highest filled level at rest. Black dots are the means that stand for the edges, and the dotted lines are those at rest.

### Limits

No bar covers the functional's error in the coupling, or the error of the expansion's part. Self-trapping, spin disorder and spin–orbit coupling are left out. Each edge is followed at one wave vector and in one spin, and another may pass it.

6 of the supercell's 249 modes are imaginary or under 0.25 THz in the potential. They are given no amplitude, so their part of the harmonic shift is missing and no bar covers it.

The potential has no minimum at this structure, as relaxing moved its atoms by up to 1.22 Å. Its curvatures were taken at DFT's positions, where its forces reach 2.39 eV/Å, and no dynamics was run in it. It has no spins.

At 300 and 600 K DFT's restoring work is over 1.25 times the harmonic one. The amplitudes' error is then one-sided, towards a smaller shift. Rows where it is over 1.5 times are marked as strained. At 600 K the most shortened contact, Mn–Mn, closes from 2.96 to 2.15 Å.

Fröhlich's coupling constant is 6.9 for holes and 4.8 for electrons, from the masses at the very edges and summed over all polar phonons (thermally averaged masses and one effective phonon, as used for mobility, give other values). The longer polar waves are taken only to lowest order, which no bar covers.

The longer polar waves' part is for a free electron and a free hole, and would be smaller for a bound pair. Its bar is from halving and doubling the masses. They come from a run without a U that started from parallel spins, so this state's own may lie outside that range.

The expansion by zero-point motion is left out.

### Wall time and hardware

Phonons by finite displacements in PET-MAD, supercells of 84 and 28 atoms: 108 s of wall time on 16 virtual x86-64 CPUs (AMD EPYC), loading included

## Molecular dynamics of YMnCNO3, polymorph S17

Classical molecular dynamics in a learned interatomic potential, by velocity Verlet with stochastic rescaling of the velocities and of the cell, which sample the constant-temperature, constant-pressure ensemble. It asks whether the structure survives heat, where it melts, and how its atoms move. The nuclei are classical, which overstates the heat capacity and the expansion of light or stiffly bound atoms near room temperature, and understates their motion. The potential has no explicit electrons or spins. The runs last tens of picoseconds in small boxes, so surviving them shows that nothing happens quickly, and says nothing of slow decomposition.

### The box

Relaxed again in the learned potential, the cell has 28 atoms, with a = 3.571, b = 6.919 and c = 14.568 Å, α = 77.8°, β = 88.3° and γ = 75.6°. Its volume is 12.164 Å³ per atom, 0.2% more than in r²SCAN+rVV10. This is the smallest cell with its shortest edges, and all directions below refer to it.

| Atom | Element | x | y | z |
| --- | --- | --- | --- | --- |
| 1 | C | 0.4348 | 0.1981 | 0.7318 |
| 2 | C | 0.8461 | 0.7198 | 0.7520 |
| 3 | C | 0.0442 | 0.0718 | 0.2418 |
| 4 | C | 0.4610 | 0.6008 | 0.2453 |
| 5 | N | 0.4707 | 0.1613 | 0.6521 |
| 6 | N | 0.4006 | 0.2329 | 0.8101 |
| 7 | N | 0.9873 | 0.0998 | 0.1568 |
| 8 | N | 0.1018 | 0.0406 | 0.3264 |
| 9 | O | 0.7389 | 0.7097 | 0.6719 |
| 10 | O | 0.7635 | 0.6067 | 0.8310 |
| 11 | O | 0.0483 | 0.8438 | 0.7615 |
| 12 | O | 0.0564 | 0.0027 | 0.9742 |
| 13 | O | 0.2377 | 0.7214 | 0.5026 |
| 14 | O | 0.3982 | 0.3568 | 0.9970 |
| 15 | O | 0.6166 | 0.7485 | 0.2155 |
| 16 | O | 0.4349 | 0.4678 | 0.1991 |
| 17 | O | 0.3362 | 0.5787 | 0.3318 |
| 18 | O | 0.5766 | 0.0314 | 0.4869 |
| 19 | O | 0.7095 | 0.6980 | 0.0133 |
| 20 | O | 0.9121 | 0.3996 | 0.4770 |
| 21 | Mn | 0.8657 | 0.2773 | 0.8857 |
| 22 | Mn | 0.3981 | 0.4212 | 0.5479 |
| 23 | Mn | 0.2823 | 0.2670 | 0.3861 |
| 24 | Mn | 0.8245 | 0.4093 | 0.0851 |
| 25 | Y | 0.0911 | 0.9648 | 0.5846 |
| 26 | Y | 0.2125 | 0.7075 | 0.9255 |
| 27 | Y | 0.5513 | 0.9875 | 0.0649 |
| 28 | Y | 0.7266 | 0.7654 | 0.4097 |

It was repeated 4×2×1 times, which gives 224 atoms and a box 13.1 Å wide at its narrowest. The time step was 2 fs, set by the lightest atom.

### Heating until it flows

Three independent runs began at 100 K and were heated at 20 K/ps at zero pressure, with the cell free to change size and shape. The first run's table has every element. Each row is a mean over 2 ps. An element's order is the projection of its 20 strongest Bragg amplitudes on those of the crystal at rest, Re Σ F(hkl) F₀(hkl)* / Σ |F₀(hkl)|². Vibration lowers it gently, and melting takes it to 0. Its move is the mean squared shift, in Å², of its atoms' mean positions since two rows before. The order counts as lost from where its mean over the atoms stays under 0.25, which sliding layers or turning groups can bring about too. The box flows from where every element's move stays over 1.5 Å².

| T (K) | Enthalpy (meV/atom) | V (Å³/atom) | C order | N order | O order | Mn order | Y order | Mean order | C move | N move | O move | Mn move | Y move |
| --- | --- | --- | --- | --- | --- | --- | --- | --- | --- | --- | --- | --- | --- |
| 120 | 0.0 | 12.210 | 0.99 | 1.00 | 0.98 | 0.99 | 0.99 | 0.99 | 0.00 | 0.00 | 0.00 | 0.00 | 0.00 |
| 160 | 12.3 | 12.205 | 0.99 | 0.99 | 0.98 | 0.98 | 0.99 | 0.98 | 0.00 | 0.00 | 0.00 | 0.00 | 0.00 |
| 200 | 24.2 | 12.205 | 0.99 | 0.99 | 0.98 | 0.98 | 0.99 | 0.99 | 0.00 | 0.00 | 0.00 | 0.00 | 0.00 |
| 240 | 32.3 | 12.259 | 0.98 | 0.98 | 0.97 | 0.98 | 0.99 | 0.98 | 0.00 | 0.00 | 0.00 | 0.00 | 0.00 |
| 280 | 43.3 | 12.227 | 0.99 | 0.98 | 0.97 | 0.96 | 0.99 | 0.98 | 0.00 | 0.00 | 0.00 | 0.00 | 0.00 |
| 320 | 56.0 | 12.288 | 0.98 | 0.98 | 0.96 | 0.95 | 0.98 | 0.97 | 0.00 | 0.00 | 0.00 | 0.00 | 0.00 |
| 360 | 65.1 | 12.321 | 0.98 | 0.98 | 0.95 | 0.95 | 0.98 | 0.96 | 0.00 | 0.00 | 0.00 | 0.00 | 0.00 |
| 400 | 76.4 | 12.361 | 0.98 | 0.97 | 0.94 | 0.95 | 0.98 | 0.96 | 0.00 | 0.00 | 0.01 | 0.00 | 0.00 |
| 440 | 85.0 | 12.316 | 0.98 | 0.97 | 0.95 | 0.95 | 0.98 | 0.96 | 0.00 | 0.00 | 0.00 | 0.00 | 0.00 |
| 480 | 99.0 | 12.377 | 0.97 | 0.97 | 0.95 | 0.95 | 0.98 | 0.96 | 0.00 | 0.01 | 0.01 | 0.01 | 0.00 |
| 520 | 111.7 | 12.310 | 0.97 | 0.97 | 0.95 | 0.93 | 0.98 | 0.95 | 0.00 | 0.01 | 0.00 | 0.01 | 0.00 |
| 560 | 115.3 | 12.359 | 0.97 | 0.96 | 0.94 | 0.91 | 0.97 | 0.95 | 0.00 | 0.01 | 0.01 | 0.01 | 0.00 |
| 600 | 127.0 | 12.370 | 0.97 | 0.96 | 0.94 | 0.90 | 0.97 | 0.95 | 0.01 | 0.01 | 0.01 | 0.02 | 0.00 |
| 640 | 148.5 | 12.411 | 0.96 | 0.95 | 0.92 | 0.88 | 0.97 | 0.93 | 0.01 | 0.01 | 0.03 | 0.03 | 0.01 |
| 680 | 155.2 | 12.453 | 0.96 | 0.94 | 0.92 | 0.86 | 0.96 | 0.93 | 0.01 | 0.01 | 0.02 | 0.02 | 0.00 |
| 720 | 163.2 | 12.400 | 0.96 | 0.96 | 0.93 | 0.87 | 0.97 | 0.93 | 0.01 | 0.01 | 0.02 | 0.03 | 0.00 |
| 760 | 180.0 | 12.401 | 0.94 | 0.93 | 0.92 | 0.80 | 0.96 | 0.91 | 0.04 | 0.06 | 0.05 | 0.08 | 0.02 |
| 800 | 191.6 | 12.424 | 0.83 | 0.88 | 0.92 | 0.84 | 0.96 | 0.89 | 0.22 | 0.31 | 0.32 | 0.06 | 0.06 |
| 840 | 202.9 | 12.478 | 0.88 | 0.91 | 0.92 | 0.82 | 0.96 | 0.90 | 0.06 | 0.08 | 0.18 | 0.05 | 0.02 |
| 880 | 207.4 | 12.433 | 0.91 | 0.91 | 0.89 | 0.84 | 0.96 | 0.90 | 0.09 | 0.13 | 0.25 | 0.04 | 0.03 |
| 920 | 234.2 | 12.536 | 0.91 | 0.90 | 0.88 | 0.84 | 0.95 | 0.89 | 0.05 | 0.06 | 0.35 | 0.06 | 0.03 |
| 960 | 225.5 | 12.465 | 0.86 | 0.89 | 0.90 | 0.82 | 0.94 | 0.89 | 0.05 | 0.07 | 0.12 | 0.05 | 0.03 |
| 1000 | 241.5 | 12.584 | 0.89 | 0.88 | 0.87 | 0.84 | 0.94 | 0.88 | 0.04 | 0.06 | 0.23 | 0.08 | 0.02 |
| 1040 | 260.7 | 12.620 | 0.86 | 0.85 | 0.87 | 0.78 | 0.95 | 0.86 | 0.03 | 0.02 | 0.27 | 0.05 | 0.02 |
| 1080 | 277.6 | 12.593 | 0.86 | 0.84 | 0.84 | 0.75 | 0.93 | 0.84 | 0.03 | 0.06 | 0.38 | 0.10 | 0.03 |
| 1120 | 287.6 | 12.663 | 0.82 | 0.82 | 0.85 | 0.77 | 0.94 | 0.84 | 0.05 | 0.07 | 0.27 | 0.05 | 0.02 |
| 1160 | 298.6 | 12.707 | 0.80 | 0.81 | 0.81 | 0.73 | 0.93 | 0.81 | 0.06 | 0.08 | 0.41 | 0.06 | 0.02 |
| 1200 | 315.6 | 12.713 | 0.78 | 0.81 | 0.78 | 0.72 | 0.91 | 0.80 | 0.05 | 0.06 | 0.68 | 0.08 | 0.03 |
| 1240 | 325.5 | 12.731 | 0.81 | 0.82 | 0.82 | 0.79 | 0.94 | 0.83 | 0.10 | 0.11 | 0.97 | 0.07 | 0.02 |
| 1280 | 315.5 | 12.667 | 0.82 | 0.81 | 0.81 | 0.72 | 0.93 | 0.82 | 0.04 | 0.06 | 0.45 | 0.07 | 0.02 |
| 1320 | 321.8 | 12.696 | 0.82 | 0.81 | 0.82 | 0.75 | 0.93 | 0.82 | 0.05 | 0.08 | 0.38 | 0.06 | 0.02 |
| 1360 | 356.2 | 12.846 | 0.72 | 0.77 | 0.78 | 0.75 | 0.92 | 0.78 | 0.11 | 0.11 | 0.87 | 0.08 | 0.02 |
| 1400 | 356.6 | 12.779 | 0.71 | 0.80 | 0.77 | 0.72 | 0.90 | 0.78 | 0.12 | 0.09 | 0.70 | 0.05 | 0.02 |
| 1440 | 361.7 | 12.824 | 0.75 | 0.77 | 0.78 | 0.72 | 0.92 | 0.79 | 0.07 | 0.10 | 0.70 | 0.08 | 0.02 |
| 1480 | 398.6 | 12.996 | 0.71 | 0.71 | 0.74 | 0.66 | 0.90 | 0.74 | 0.21 | 0.17 | 0.80 | 0.12 | 0.03 |
| 1520 | 399.5 | 12.946 | 0.68 | 0.73 | 0.73 | 0.66 | 0.90 | 0.74 | 0.18 | 0.09 | 0.89 | 0.08 | 0.02 |
| 1560 | 419.7 | 12.906 | 0.65 | 0.75 | 0.73 | 0.69 | 0.89 | 0.74 | 0.18 | 0.11 | 0.88 | 0.12 | 0.05 |
| 1600 | 421.8 | 12.804 | 0.64 | 0.75 | 0.74 | 0.69 | 0.89 | 0.74 | 0.10 | 0.09 | 0.99 | 0.09 | 0.02 |
| 1640 | 420.3 | 12.948 | 0.61 | 0.69 | 0.73 | 0.70 | 0.89 | 0.73 | 0.12 | 0.12 | 0.77 | 0.09 | 0.05 |
| 1680 | 446.2 | 13.077 | 0.55 | 0.75 | 0.72 | 0.72 | 0.89 | 0.72 | 0.12 | 0.10 | 1.02 | 0.09 | 0.04 |
| 1720 | 469.4 | 13.058 | 0.52 | 0.74 | 0.71 | 0.68 | 0.89 | 0.71 | 0.15 | 0.14 | 1.18 | 0.12 | 0.05 |
| 1760 | 462.7 | 12.998 | 0.56 | 0.70 | 0.73 | 0.68 | 0.89 | 0.72 | 0.18 | 0.09 | 0.94 | 0.08 | 0.03 |
| 1800 | 488.4 | 13.089 | 0.59 | 0.72 | 0.71 | 0.65 | 0.88 | 0.71 | 0.13 | 0.08 | 1.06 | 0.12 | 0.03 |
| 1840 | 487.4 | 13.021 | 0.62 | 0.74 | 0.72 | 0.69 | 0.88 | 0.73 | 0.07 | 0.08 | 0.92 | 0.11 | 0.04 |
| 1880 | 510.9 | 13.161 | 0.59 | 0.72 | 0.68 | 0.63 | 0.85 | 0.69 | 0.18 | 0.11 | 0.98 | 0.13 | 0.04 |
| 1920 | 501.5 | 13.204 | 0.57 | 0.73 | 0.68 | 0.64 | 0.87 | 0.69 | 0.08 | 0.06 | 0.78 | 0.15 | 0.04 |
| 1960 | 502.5 | 13.085 | 0.66 | 0.69 | 0.70 | 0.67 | 0.88 | 0.72 | 0.17 | 0.11 | 1.13 | 0.11 | 0.04 |
| 2000 | 511.1 | 13.093 | 0.67 | 0.66 | 0.70 | 0.65 | 0.87 | 0.71 | 0.33 | 0.26 | 1.08 | 0.14 | 0.05 |
| 2040 | 525.5 | 13.151 | 0.70 | 0.67 | 0.67 | 0.61 | 0.86 | 0.69 | 0.19 | 0.45 | 1.08 | 0.15 | 0.05 |
| 2080 | 561.3 | 13.137 | 0.61 | 0.68 | 0.67 | 0.61 | 0.86 | 0.68 | 0.20 | 0.25 | 0.83 | 0.19 | 0.05 |
| 2120 | 577.4 | 13.269 | 0.57 | 0.60 | 0.63 | 0.64 | 0.83 | 0.65 | 0.17 | 0.42 | 1.00 | 0.16 | 0.05 |
| 2160 | 612.4 | 13.597 | 0.55 | 0.59 | 0.54 | 0.52 | 0.75 | 0.58 | 0.21 | 0.54 | 1.29 | 1.12 | 0.15 |
| 2200 | 632.5 | 13.664 | 0.46 | 0.52 | 0.53 | 0.46 | 0.73 | 0.54 | 0.39 | 0.42 | 1.03 | 2.16 | 0.41 |
| 2240 | 642.0 | 13.536 | 0.48 | 0.52 | 0.53 | 0.43 | 0.72 | 0.53 | 0.41 | 0.70 | 1.28 | 3.16 | 0.39 |
| 2280 | 686.3 | 13.957 | 0.38 | 0.33 | 0.45 | 0.32 | 0.65 | 0.43 | 0.71 | 1.15 | 1.27 | 5.81 | 0.67 |
| 2320 | 700.3 | 14.183 | 0.27 | 0.30 | 0.38 | 0.31 | 0.61 | 0.38 | 1.34 | 2.16 | 1.64 | 4.95 | 0.44 |
| 2360 | 710.6 | 14.056 | 0.33 | 0.41 | 0.39 | 0.29 | 0.55 | 0.39 | 2.15 | 4.48 | 1.44 | 5.44 | 0.81 |
| 2400 | 784.5 | 14.418 | 0.13 | 0.09 | 0.14 | 0.15 | 0.27 | 0.15 | 3.87 | 6.29 | 2.99 | 7.16 | 2.20 |
| 2440 | 822.4 | 15.080 | 0.03 | 0.03 | 0.05 | 0.02 | 0.01 | 0.03 | 7.13 | 11.12 | 6.40 | 10.06 | 5.79 |
| 2480 | 785.5 | 15.012 | -0.02 | 0.00 | -0.01 | 0.03 | -0.01 | 0.00 | 5.00 | 7.17 | 5.45 | 9.49 | 4.88 |
| 2520 | 827.7 | 14.917 | 0.02 | -0.01 | 0.02 | 0.04 | 0.01 | 0.02 | 5.40 | 8.14 | 6.34 | 8.82 | 5.70 |
| 2560 | 845.2 | 15.339 | 0.05 | 0.02 | 0.03 | 0.02 | -0.01 | 0.02 | 10.30 | 13.39 | 10.67 | 7.96 | 8.73 |
| 2600 | 856.9 | 15.450 | 0.03 | 0.02 | 0.03 | 0.01 | -0.03 | 0.02 | 11.70 | 12.95 | 11.80 | 11.91 | 8.78 |

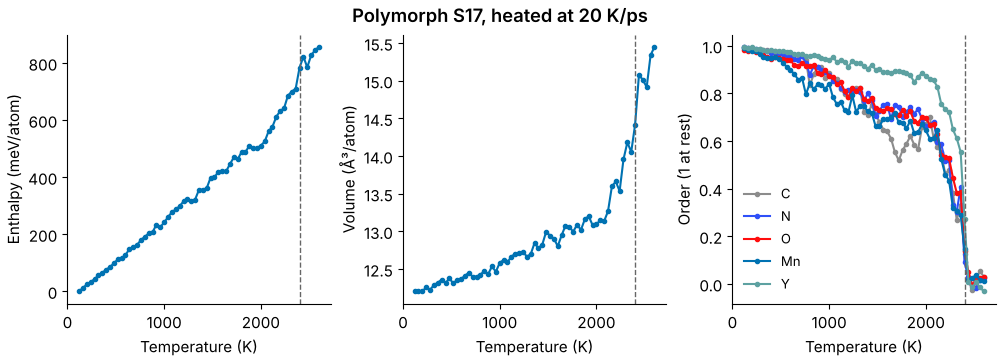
The enthalpy (from the first point), volume and each element's order as polymorph S17 is heated at 20 K/ps in the learned potential. The dashed line, at 2400 K, is where the order's mean over the atoms falls under 0.25 for good.

Heated at 20 K/ps, the crystal lost its order at about 2400 K and flowed from there. A perfect crystal with no surface superheats at this rate, so it would melt below where it flowed.

Another run, with the order's mean over the atoms, and the least move among the elements:

| T (K) | Enthalpy (meV/atom) | V (Å³/atom) | Mean order | Move |
| --- | --- | --- | --- | --- |
| 120 | 0.0 | 12.209 | 0.99 | 0.00 |
| 160 | 9.4 | 12.211 | 0.99 | 0.00 |
| 200 | 21.4 | 12.248 | 0.99 | 0.00 |
| 240 | 29.9 | 12.241 | 0.98 | 0.00 |
| 280 | 40.1 | 12.277 | 0.98 | 0.00 |
| 320 | 54.9 | 12.309 | 0.97 | 0.00 |
| 360 | 63.7 | 12.267 | 0.97 | 0.00 |
| 400 | 76.7 | 12.298 | 0.97 | 0.00 |
| 440 | 86.4 | 12.330 | 0.96 | 0.00 |
| 480 | 92.8 | 12.320 | 0.96 | 0.00 |
| 520 | 101.4 | 12.333 | 0.96 | 0.00 |
| 560 | 116.8 | 12.374 | 0.95 | 0.00 |
| 600 | 137.6 | 12.411 | 0.94 | 0.00 |
| 640 | 137.3 | 12.422 | 0.94 | 0.00 |
| 680 | 155.1 | 12.435 | 0.93 | 0.01 |
| 720 | 168.9 | 12.379 | 0.92 | 0.02 |
| 760 | 178.0 | 12.346 | 0.90 | 0.04 |
| 800 | 199.7 | 12.351 | 0.89 | 0.03 |
| 840 | 203.7 | 12.417 | 0.90 | 0.02 |
| 880 | 213.9 | 12.570 | 0.88 | 0.01 |
| 920 | 218.0 | 12.447 | 0.89 | 0.01 |
| 960 | 231.1 | 12.478 | 0.86 | 0.02 |
| 1000 | 236.4 | 12.523 | 0.86 | 0.02 |
| 1040 | 263.5 | 12.603 | 0.85 | 0.03 |
| 1080 | 274.3 | 12.569 | 0.85 | 0.02 |
| 1120 | 290.4 | 12.692 | 0.85 | 0.03 |
| 1160 | 288.0 | 12.575 | 0.83 | 0.01 |
| 1200 | 294.2 | 12.744 | 0.84 | 0.03 |
| 1240 | 326.6 | 12.907 | 0.81 | 0.02 |
| 1280 | 318.3 | 12.747 | 0.82 | 0.02 |
| 1320 | 331.1 | 12.783 | 0.83 | 0.03 |
| 1360 | 344.8 | 12.686 | 0.83 | 0.03 |
| 1400 | 360.1 | 12.809 | 0.81 | 0.02 |
| 1440 | 363.6 | 12.864 | 0.80 | 0.02 |
| 1480 | 369.4 | 12.703 | 0.78 | 0.03 |
| 1520 | 407.4 | 12.876 | 0.76 | 0.03 |
| 1560 | 414.5 | 12.900 | 0.76 | 0.03 |
| 1600 | 429.7 | 13.019 | 0.75 | 0.02 |
| 1640 | 424.0 | 13.045 | 0.71 | 0.03 |
| 1680 | 444.2 | 13.075 | 0.73 | 0.03 |
| 1720 | 449.5 | 13.006 | 0.71 | 0.03 |
| 1760 | 450.4 | 13.042 | 0.70 | 0.04 |
| 1800 | 479.2 | 13.165 | 0.70 | 0.04 |
| 1840 | 506.5 | 13.149 | 0.66 | 0.07 |
| 1880 | 490.2 | 13.148 | 0.68 | 0.03 |
| 1920 | 536.1 | 13.334 | 0.63 | 0.09 |
| 1960 | 524.9 | 13.235 | 0.67 | 0.03 |
| 2000 | 559.1 | 13.279 | 0.66 | 0.05 |
| 2040 | 556.8 | 13.284 | 0.64 | 0.05 |
| 2080 | 562.4 | 13.220 | 0.66 | 0.04 |
| 2120 | 559.6 | 13.321 | 0.64 | 0.05 |
| 2160 | 636.4 | 13.722 | 0.52 | 0.20 |
| 2200 | 688.5 | 14.429 | 0.27 | 0.87 |
| 2240 | 734.8 | 14.666 | 0.12 | 3.45 |
| 2280 | 739.0 | 14.847 | 0.04 | 6.68 |
| 2320 | 775.9 | 14.849 | 0.01 | 6.68 |
| 2360 | 780.0 | 15.099 | 0.03 | 6.34 |
| 2400 | 773.6 | 14.971 | 0.00 | 5.55 |

Another run, with the order's mean over the atoms, and the least move among the elements:

| T (K) | Enthalpy (meV/atom) | V (Å³/atom) | Mean order | Move |
| --- | --- | --- | --- | --- |
| 120 | 0.0 | 12.231 | 0.99 | 0.00 |
| 160 | 9.5 | 12.214 | 0.99 | 0.00 |
| 200 | 18.9 | 12.235 | 0.98 | 0.00 |
| 240 | 30.4 | 12.224 | 0.99 | 0.00 |
| 280 | 41.5 | 12.250 | 0.98 | 0.00 |
| 320 | 54.0 | 12.283 | 0.97 | 0.00 |
| 360 | 65.7 | 12.316 | 0.96 | 0.00 |
| 400 | 72.2 | 12.294 | 0.97 | 0.00 |
| 440 | 80.2 | 12.306 | 0.96 | 0.00 |
| 480 | 94.0 | 12.346 | 0.96 | 0.00 |
| 520 | 106.7 | 12.315 | 0.95 | 0.00 |
| 560 | 114.7 | 12.316 | 0.94 | 0.00 |
| 600 | 135.4 | 12.333 | 0.93 | 0.00 |
| 640 | 139.7 | 12.382 | 0.94 | 0.01 |
| 680 | 154.9 | 12.434 | 0.93 | 0.01 |
| 720 | 166.1 | 12.486 | 0.93 | 0.01 |
| 760 | 168.2 | 12.481 | 0.92 | 0.00 |
| 800 | 179.6 | 12.368 | 0.90 | 0.04 |
| 840 | 202.8 | 12.375 | 0.90 | 0.04 |
| 880 | 216.0 | 12.506 | 0.87 | 0.02 |
| 920 | 222.1 | 12.457 | 0.86 | 0.02 |
| 960 | 241.2 | 12.583 | 0.84 | 0.04 |
| 1000 | 248.9 | 12.605 | 0.84 | 0.03 |
| 1040 | 255.5 | 12.594 | 0.83 | 0.03 |
| 1080 | 262.2 | 12.547 | 0.86 | 0.03 |
| 1120 | 286.1 | 12.525 | 0.85 | 0.03 |
| 1160 | 284.0 | 12.553 | 0.86 | 0.03 |
| 1200 | 299.2 | 12.627 | 0.85 | 0.02 |
| 1240 | 319.5 | 12.665 | 0.81 | 0.03 |
| 1280 | 330.2 | 12.782 | 0.80 | 0.03 |
| 1320 | 341.4 | 12.736 | 0.79 | 0.02 |
| 1360 | 342.8 | 12.871 | 0.76 | 0.04 |
| 1400 | 369.6 | 12.806 | 0.75 | 0.03 |
| 1440 | 372.6 | 12.795 | 0.75 | 0.03 |
| 1480 | 371.8 | 12.859 | 0.74 | 0.02 |
| 1520 | 372.8 | 12.841 | 0.72 | 0.03 |
| 1560 | 411.2 | 12.994 | 0.70 | 0.04 |
| 1600 | 408.3 | 12.853 | 0.71 | 0.02 |
| 1640 | 460.8 | 13.041 | 0.69 | 0.05 |
| 1680 | 447.5 | 12.989 | 0.71 | 0.03 |
| 1720 | 471.2 | 13.068 | 0.70 | 0.06 |
| 1760 | 472.4 | 13.159 | 0.70 | 0.05 |
| 1800 | 480.3 | 13.023 | 0.73 | 0.05 |
| 1840 | 507.8 | 13.260 | 0.69 | 0.04 |
| 1880 | 495.4 | 13.178 | 0.66 | 0.05 |
| 1920 | 510.5 | 13.131 | 0.64 | 0.05 |
| 1960 | 513.4 | 13.058 | 0.69 | 0.05 |
| 2000 | 518.3 | 13.069 | 0.67 | 0.05 |
| 2040 | 560.2 | 13.333 | 0.68 | 0.06 |
| 2080 | 581.7 | 13.315 | 0.62 | 0.05 |
| 2120 | 614.5 | 13.377 | 0.53 | 0.14 |
| 2160 | 615.7 | 13.432 | 0.58 | 0.06 |
| 2200 | 639.1 | 13.596 | 0.56 | 0.18 |
| 2240 | 619.1 | 13.463 | 0.60 | 0.07 |
| 2280 | 642.4 | 13.588 | 0.59 | 0.17 |
| 2320 | 653.4 | 13.551 | 0.56 | 0.12 |
| 2360 | 659.2 | 13.665 | 0.58 | 0.12 |
| 2400 | 676.4 | 13.624 | 0.53 | 0.10 |
| 2440 | 682.9 | 13.674 | 0.47 | 0.20 |
| 2480 | 709.4 | 13.778 | 0.48 | 0.15 |
| 2520 | 733.4 | 13.837 | 0.50 | 0.28 |
| 2560 | 786.7 | 14.452 | 0.34 | 0.49 |
| 2600 | 794.8 | 14.566 | 0.19 | 1.70 |
| 2640 | 870.0 | 15.246 | 0.07 | 4.89 |
| 2680 | 943.6 | 15.713 | 0.03 | 6.78 |
| 2720 | 920.5 | 15.305 | 0.03 | 10.28 |
| 2760 | 938.1 | 15.389 | 0.00 | 12.24 |
| 2800 | 905.6 | 15.814 | 0.02 | 9.02 |

Read in the same way, the runs give:

| Run | Order lost (K) | Flows (K) |
| --- | --- | --- |
| 1 | 2400 | 2400 |
| 2 | 2240 | 2240 |
| 3 | 2600 | 2600 |

Over 3 independent heating runs the order was lost at 2413 ± 104 K. That error is the runs' scatter, and leaves out the potential's own. It is the standard error of the mean, or half the step between rows if that is larger.

### The crystal beside its own melt

A second copy of the box was melted, and cooled to 1720 K. That melt and the crystal were each followed there for 8 ps at zero pressure. The enthalpy is from the crystal at rest. Errors are from five blocks, and are doubled, since blocks so short are correlated.

|  | Enthalpy (meV/atom) | V (Å³/atom) |
| --- | --- | --- |
| Crystal | 495.1 ± 11.7 | 13.047 ± 0.061 |
| Melt | 602.4 ± 20.1 | 14.252 ± 0.148 |

So the heat of melting at that temperature is 602.4 − 495.1 = 107 ± 23 meV per atom, and the volume changes by 14.252/13.047 − 1 = 9%. A melt that is thick at that temperature may not have had time to settle, which those errors leave out.

A surface takes away the barrier to melting, so such a melt was stacked on a slab of the crystal 27.9 Å thick, cut across the a axis where that leaves the least dipole. That gave 672 atoms, 44.5 Å long, with two interfaces of 209 Å². Copies settled for 4 ps at each temperature and then ran for 40 ps at zero pressure. Melting takes up heat and freezing gives it out, so the enthalpy shows which side grows. The table has it in meV per atom, from the mean of each run's first three values.

| Time (ps) | 1370 K | 1540 K | 1710 K | 1880 K | 2050 K | 2220 K |
| --- | --- | --- | --- | --- | --- | --- |
| 1 | 3.2 | 9.8 | -1.3 | -13.5 | 8.2 | -7.8 |
| 3 | 3.1 | 1.1 | 2.1 | 1.4 | -6.4 | -4.4 |
| 5 | -6.3 | -10.9 | -0.8 | 12.1 | -1.8 | 12.2 |
| 7 | -6.1 | -6.9 | -1.7 | 5.9 | 18.7 | 10.9 |
| 9 | -4.6 | -4.4 | -1.3 | -3.5 | 35.4 | 6.3 |
| 11 | -15.1 | -9.4 | 3.9 | 7.1 | 24.6 | 4.3 |
| 13 | -17.6 | -11.5 | 12.9 | 8.9 | 39.9 | 27.8 |
| 15 | -23.7 | -3.2 | 17.2 | 2.4 | 31.6 | 49.4 |
| 17 | -19.4 | -12.2 | 21.5 | 21.8 | 28.5 | 40.2 |
| 19 | -10.4 | -10.4 | 1.4 | 5.1 | 34.7 | 32.5 |
| 21 | -3.2 | 3.2 | 8.8 | 19.7 | 37.0 | 15.6 |
| 23 | -15.4 | -3.8 | 28.0 | 25.3 | 24.1 | 14.3 |
| 25 | -22.0 | -8.9 | 5.2 | 13.9 | 23.8 | 25.5 |
| 27 | -9.6 | -9.8 | -0.1 | 10.4 | 23.6 | 45.8 |
| 29 | -8.2 | -9.2 | 8.4 | 23.5 | 44.0 | 48.7 |
| 31 | -8.9 | -16.9 | 8.6 | 13.2 | 61.9 | 43.6 |
| 33 | -8.9 | -7.5 | 4.6 | 9.0 | 25.7 | 32.5 |
| 35 | -14.2 | -7.0 | -3.2 | 13.2 | 28.6 | 22.4 |
| 37 | -26.3 | -3.5 | 6.3 | 8.1 | 32.4 | 27.8 |
| 39 | -17.0 | -8.9 | -2.1 | 12.4 | 24.5 | 43.0 |

The mean of the last three values, over the heat of melting of 107 meV per atom, is the run's rise, which is about the share of the box that melted between those times. It misses what melted sooner, so it can be small in a hot run whose slab has gone. Its error is from the scatter between successive values, taken 1.6 times since they are correlated. The table also gives the share of each element's atoms in the slab that ended within 1.5 Å of where they began, and the share of the melt's atoms within 0.7 Å of the crystal's lattice, carried on beyond its faces, at the start and at the end. A run melts if its rise is over 6% and over twice its error. If instead no element kept 30% of its places, its slab counts as gone, by melting while it settled, provided that a colder run melted. Otherwise it has only left its places, as sliding would do too. It grows if half the melt ends on the lattice, or if the enthalpy fell by 6% and the share on the lattice rose by 10 points, since a cold melt also gives out heat by relaxing.

| T (K) | Rise (%) | C kept (%) | N kept (%) | O kept (%) | Mn kept (%) | Y kept (%) | Melt on the lattice (%) | Verdict |
| --- | --- | --- | --- | --- | --- | --- | --- | --- |
| 1370 | -18 ± 6 | 92 | 94 | 64 | 69 | 97 | 6 to 6 | steady |
| 1540 | -6 ± 6 | 75 | 59 | 61 | 61 | 92 | 2 to 4 | steady |
| 1710 | 0 ± 9 | 70 | 55 | 45 | 61 | 83 | 3 to 4 | steady |
| 1880 | 10 ± 9 | 31 | 22 | 22 | 27 | 56 | 4 to 2 | steady |
| 2050 | 27 ± 12 | 3 | 2 | 3 | 0 | 3 | 2 to 5 | melts |
| 2220 | 29 ± 10 | 0 | 3 | 1 | 0 | 3 | 2 to 2 | melts |

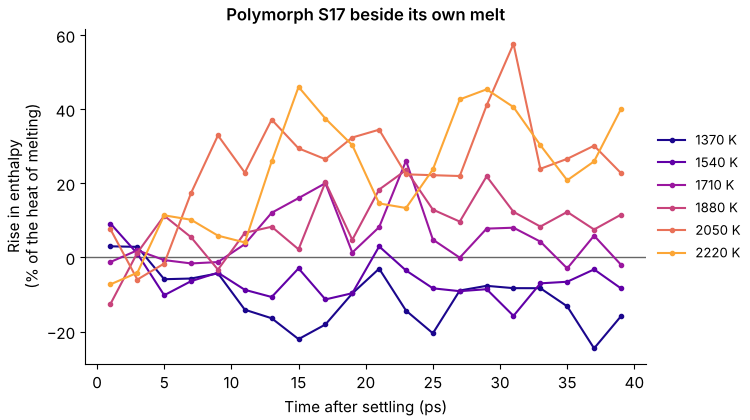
The enthalpy of a box of polymorph S17 and its melt against time, at 6 temperatures, from each run's start and as a share of the heat of melting. A rising line is melting, and a falling one is growth or a relaxing melt. A level line is a slab that neither melts nor grows, or one that has already gone.

Beside its own melt it melted from 2050 K, and at 1880 K did not clearly melt in 40 ps. It was never seen to grow, so the melting point may be well below 2050 K, and below runs in which the slab stood. A complex crystal grows far more slowly than it melts, and a slab this thin can melt a little below the bulk. This is melting to a liquid of the same composition, and a real sample may first split into other compounds, which takes longer than any of these runs.

### Runs at fixed temperatures

Independent runs began from the crystal at rest. Each settled for 10 ps and was measured for 20 ps at zero pressure, and then ran for 20 ps in its mean cell with a weak thermostat, so that the vibrations are undisturbed. The temperatures were chosen from the runs above. The enthalpy is measured from the crystal at rest, and errors are from five blocks.

| T set (K) | T found (K) | Enthalpy (meV/atom) | V (Å³/atom) | a (Å) | b (Å) | c (Å) | α (°) | β (°) | γ (°) |
| --- | --- | --- | --- | --- | --- | --- | --- | --- | --- |
| 300 | 302 | 79.8 ± 1.0 | 12.271 ± 0.009 | 3.582 ± 0.004 | 6.938 ± 0.005 | 14.590 ± 0.012 | 78.04 ± 0.14 | 88.54 ± 0.08 | 75.70 ± 0.05 |
| 650 | 649 | 178.5 ± 1.3 | 12.351 ± 0.026 | 3.619 ± 0.009 | 6.889 ± 0.014 | 14.586 ± 0.018 | 79.34 ± 0.17 | 89.40 ± 0.16 | 75.62 ± 0.13 |
| 1000 | 1000 | 276.5 ± 1.9 | 12.541 ± 0.014 | 3.644 ± 0.008 | 6.933 ± 0.013 | 14.634 ± 0.008 | 78.87 ± 0.23 | 88.81 ± 0.18 | 75.61 ± 0.20 |
| 1375 | 1371 | 387.7 ± 4.5 | 12.854 ± 0.038 | 3.699 ± 0.018 | 6.993 ± 0.030 | 14.799 ± 0.056 | 77.73 ± 0.76 | 90.17 ± 0.44 | 74.79 ± 0.44 |
| 1725 | 1726 | 492.2 ± 3.2 | 13.036 ± 0.013 | 3.705 ± 0.011 | 7.065 ± 0.033 | 14.768 ± 0.042 | 78.18 ± 0.20 | 90.83 ± 0.36 | 75.36 ± 0.24 |

A run that is still changing shows a drift. These are successive tenths of each measured stretch, as the enthalpy in meV per atom and V in Å³ per atom.

| Tenth | 300 K | 650 K | 1000 K | 1375 K | 1725 K |
| --- | --- | --- | --- | --- | --- |
| 1 | 82.5, 12.248 | 177.6, 12.411 | 278.9, 12.559 | 366.6, 12.859 | 490.5, 13.045 |
| 2 | 84.3, 12.266 | 185.7, 12.422 | 281.1, 12.448 | 380.0, 13.035 | 492.4, 13.101 |
| 3 | 79.4, 12.274 | 171.9, 12.444 | 269.1, 12.588 | 394.3, 12.935 | 482.8, 12.987 |
| 4 | 81.1, 12.305 | 175.4, 12.376 | 286.2, 12.573 | 399.2, 12.861 | 481.6, 13.090 |
| 5 | 78.3, 12.257 | 182.1, 12.299 | 278.4, 12.507 | 384.8, 12.811 | 489.6, 13.042 |
| 6 | 78.0, 12.276 | 175.8, 12.366 | 281.7, 12.530 | 388.4, 12.802 | 491.3, 12.980 |
| 7 | 80.3, 12.252 | 177.7, 12.276 | 269.9, 12.571 | 381.9, 12.744 | 508.2, 13.110 |
| 8 | 79.5, 12.247 | 180.3, 12.329 | 270.4, 12.544 | 386.2, 12.717 | 494.6, 12.998 |
| 9 | 75.2, 12.271 | 177.9, 12.300 | 275.1, 12.512 | 392.3, 12.917 | 500.3, 12.970 |
| 10 | 79.4, 12.315 | 180.9, 12.287 | 273.9, 12.580 | 403.0, 12.863 | 490.7, 13.037 |

Straight lines were put through the runs at 300 and 650 K. They take the two coldest runs, and further ones for as long as the framework stands, no element diffuses and the relaxed frame stays within 3 meV per atom of the coldest's (below). A line's slope is Σ (T − T̄) y / Σ (T − T̄)², where T is the temperature found and Σ (T − T̄)² = 60204 K². With y = ln V, the volume's expansion is 1.131/60204 = 19 ± 6 × 10⁻⁶/K. The same for a, b and c gives 29 ± 8, -20 ± 6 and -1 ± 4 × 10⁻⁶/K. With y the enthalpy in meV, the heat capacity is 17128/60204 = 0.2845 meV/K per atom, or 3.30 ± 0.06 k. The errors are from the blocks' errors, or from the points' scatter about the line where that is larger. These are means over that range with classical nuclei, and a classical harmonic crystal has exactly 3 k. Here the frame from 650 K relaxes to 7.8 meV per atom above that from 300 K, so the slopes need not be those of the undisturbed crystal at 300 K.

### Whether it survives

The last frame of each run was relaxed at 0 K, cell and all. A crystal that only vibrated returns to its starting energy, one that gathered defects ends above it, and an end below it is a lower structure or distortion that this box can hold. The framework counts as standing if the order's mean over the atoms is over 0.2 and some element's is over 0.3.

| T (K) | C order | N order | O order | Mn order | Y order | Mean order | Relaxed energy (meV/atom) | Relaxed V (Å³/atom) | Atoms off their sites |
| --- | --- | --- | --- | --- | --- | --- | --- | --- | --- |
| 300 | 0.98 | 0.98 | 0.96 | 0.96 | 0.98 | 0.97 | -0.1 | 12.164 | 0 |
| 650 | 0.89 | 0.91 | 0.94 | 0.84 | 0.97 | 0.92 | 7.8 | 12.097 | 2 C, 8 N, 16 O, 9 Mn, 1 Y |
| 1000 | 0.87 | 0.88 | 0.88 | 0.79 | 0.95 | 0.88 | 6.7 | 12.030 | 3 C, 8 N, 18 O, 1 Mn |
| 1375 | 0.51 | 0.77 | 0.77 | 0.72 | 0.92 | 0.75 | 12.7 | 12.117 | 14 C, 7 N, 22 O, 12 Mn |
| 1725 | 0.58 | 0.75 | 0.72 | 0.66 | 0.89 | 0.72 | 13.6 | 12.120 | 8 C, 7 N, 21 O, 9 Mn |

The framework stood for 50 ps at 300, 650, 1000, 1375 and 1725 K. Relaxed at 0 K, the last frame from 300 K returned to the starting structure. That from 1725 K ended 13.6 meV per atom above the starting structure, with 45 atoms more than 0.7 Å from any starting site of their element, and 650, 1000 and 1375 K gave a higher state too. Most C atoms were at some time over 1 Å from their first site at 1375 and 1725 K, though no D was resolved. Wide swings, groups that turn or tilt, and a few hops can each do that. Most N atoms were at some time over 1 Å from their first site at 1725 K, though no D was resolved. Wide swings, groups that turn or tilt, and a few hops can each do that. O changed place at 1000 and 1375 K without travelling far, whether by hops, by groups that turn or by a part that slid.

### Thermal motion

The atoms' paths were followed over the last 40 ps of each run.

The mean squared displacement of C, in Å²:

| Time (ps) | 300 K | 650 K | 1000 K | 1375 K | 1725 K |
| --- | --- | --- | --- | --- | --- |
| 0.05 | 0.028 | 0.063 | 0.096 | 0.135 | 0.166 |
| 0.10 | 0.045 | 0.111 | 0.178 | 0.260 | 0.327 |
| 0.15 | 0.050 | 0.126 | 0.205 | 0.313 | 0.404 |
| 0.25 | 0.051 | 0.139 | 0.229 | 0.371 | 0.488 |
| 0.45 | 0.046 | 0.139 | 0.225 | 0.390 | 0.523 |
| 0.75 | 0.045 | 0.147 | 0.237 | 0.420 | 0.565 |
| 1.35 | 0.045 | 0.156 | 0.242 | 0.453 | 0.625 |
| 2.30 | 0.045 | 0.162 | 0.243 | 0.501 | 0.675 |
| 4.00 | 0.045 | 0.178 | 0.254 | 0.577 | 0.742 |
| 6.00 | 0.045 | 0.192 | 0.253 | 0.619 | 0.765 |
| 8.00 | 0.047 | 0.182 | 0.254 | 0.652 | 0.802 |
| 10.00 | 0.044 | 0.182 | 0.241 | 0.612 | 0.757 |
| 12.00 | 0.045 | 0.197 | 0.248 | 0.592 | 0.794 |
| 14.00 | 0.046 | 0.217 | 0.243 | 0.583 | 0.756 |
| 16.00 | 0.041 | 0.186 | 0.244 | 0.631 | 0.785 |

The mean squared displacement of N, in Å²:

| Time (ps) | 300 K | 650 K | 1000 K | 1375 K | 1725 K |
| --- | --- | --- | --- | --- | --- |
| 0.05 | 0.049 | 0.121 | 0.189 | 0.268 | 0.334 |
| 0.10 | 0.068 | 0.187 | 0.306 | 0.463 | 0.592 |
| 0.15 | 0.075 | 0.203 | 0.332 | 0.525 | 0.691 |
| 0.25 | 0.073 | 0.224 | 0.364 | 0.608 | 0.803 |
| 0.45 | 0.068 | 0.230 | 0.366 | 0.631 | 0.840 |
| 0.75 | 0.065 | 0.243 | 0.384 | 0.649 | 0.863 |
| 1.35 | 0.066 | 0.253 | 0.387 | 0.670 | 0.894 |
| 2.30 | 0.066 | 0.264 | 0.385 | 0.685 | 0.924 |
| 4.00 | 0.066 | 0.275 | 0.403 | 0.735 | 0.952 |
| 6.00 | 0.067 | 0.297 | 0.379 | 0.706 | 0.979 |
| 8.00 | 0.067 | 0.287 | 0.413 | 0.744 | 1.022 |
| 10.00 | 0.065 | 0.299 | 0.396 | 0.720 | 0.972 |
| 12.00 | 0.067 | 0.297 | 0.370 | 0.707 | 1.028 |
| 14.00 | 0.070 | 0.307 | 0.392 | 0.695 | 1.021 |
| 16.00 | 0.062 | 0.294 | 0.437 | 0.736 | 1.025 |

The mean squared displacement of O, in Å²:

| Time (ps) | 300 K | 650 K | 1000 K | 1375 K | 1725 K |
| --- | --- | --- | --- | --- | --- |
| 0.05 | 0.041 | 0.093 | 0.145 | 0.208 | 0.262 |
| 0.10 | 0.062 | 0.153 | 0.250 | 0.371 | 0.478 |
| 0.15 | 0.072 | 0.181 | 0.304 | 0.469 | 0.617 |
| 0.25 | 0.075 | 0.205 | 0.355 | 0.577 | 0.782 |
| 0.45 | 0.069 | 0.215 | 0.396 | 0.692 | 0.962 |
| 0.75 | 0.067 | 0.229 | 0.446 | 0.837 | 1.179 |
| 1.35 | 0.069 | 0.247 | 0.511 | 1.065 | 1.488 |
| 2.30 | 0.070 | 0.261 | 0.576 | 1.366 | 1.817 |
| 4.00 | 0.070 | 0.293 | 0.710 | 1.727 | 2.183 |
| 6.00 | 0.070 | 0.320 | 0.840 | 1.926 | 2.335 |
| 8.00 | 0.072 | 0.331 | 0.903 | 2.002 | 2.286 |
| 10.00 | 0.070 | 0.376 | 0.954 | 2.061 | 2.312 |
| 12.00 | 0.070 | 0.391 | 1.089 | 2.060 | 2.436 |
| 14.00 | 0.070 | 0.470 | 1.158 | 2.124 | 2.371 |
| 16.00 | 0.070 | 0.429 | 1.239 | 2.196 | 2.457 |

The mean squared displacement of Mn, in Å²:

| Time (ps) | 300 K | 650 K | 1000 K | 1375 K | 1725 K |
| --- | --- | --- | --- | --- | --- |
| 0.05 | 0.026 | 0.058 | 0.089 | 0.123 | 0.156 |
| 0.10 | 0.059 | 0.142 | 0.216 | 0.305 | 0.389 |
| 0.15 | 0.078 | 0.198 | 0.299 | 0.433 | 0.553 |
| 0.25 | 0.091 | 0.267 | 0.396 | 0.590 | 0.746 |
| 0.45 | 0.069 | 0.283 | 0.413 | 0.679 | 0.838 |
| 0.75 | 0.068 | 0.276 | 0.405 | 0.684 | 0.813 |
| 1.35 | 0.067 | 0.287 | 0.416 | 0.695 | 0.839 |
| 2.30 | 0.069 | 0.294 | 0.405 | 0.706 | 0.831 |
| 4.00 | 0.072 | 0.311 | 0.411 | 0.702 | 0.853 |
| 6.00 | 0.073 | 0.298 | 0.413 | 0.692 | 0.855 |
| 8.00 | 0.070 | 0.302 | 0.419 | 0.727 | 0.836 |
| 10.00 | 0.065 | 0.294 | 0.389 | 0.655 | 0.783 |
| 12.00 | 0.072 | 0.295 | 0.381 | 0.713 | 0.842 |
| 14.00 | 0.068 | 0.325 | 0.408 | 0.762 | 0.886 |
| 16.00 | 0.072 | 0.289 | 0.422 | 0.679 | 0.805 |

The mean squared displacement of Y, in Å²:

| Time (ps) | 300 K | 650 K | 1000 K | 1375 K | 1725 K |
| --- | --- | --- | --- | --- | --- |
| 0.05 | 0.016 | 0.036 | 0.056 | 0.077 | 0.097 |
| 0.10 | 0.033 | 0.079 | 0.124 | 0.175 | 0.229 |
| 0.15 | 0.039 | 0.099 | 0.155 | 0.225 | 0.300 |
| 0.25 | 0.039 | 0.113 | 0.175 | 0.258 | 0.351 |
| 0.45 | 0.036 | 0.115 | 0.176 | 0.262 | 0.362 |
| 0.75 | 0.031 | 0.113 | 0.175 | 0.262 | 0.354 |
| 1.35 | 0.033 | 0.119 | 0.183 | 0.273 | 0.369 |
| 2.30 | 0.032 | 0.122 | 0.180 | 0.271 | 0.364 |
| 4.00 | 0.034 | 0.128 | 0.177 | 0.268 | 0.366 |
| 6.00 | 0.034 | 0.135 | 0.181 | 0.255 | 0.371 |
| 8.00 | 0.033 | 0.126 | 0.177 | 0.284 | 0.360 |
| 10.00 | 0.031 | 0.133 | 0.173 | 0.257 | 0.363 |
| 12.00 | 0.035 | 0.133 | 0.174 | 0.266 | 0.353 |
| 14.00 | 0.035 | 0.148 | 0.186 | 0.270 | 0.392 |
| 16.00 | 0.034 | 0.124 | 0.176 | 0.274 | 0.374 |

U is the variance of an atom's position along one direction, for the atoms that kept to one site, with their mean position over each picosecond within 1 Å of it, and B = 8π²U is the thermal factor that diffraction would measure. Their errors are from the scatter among copies of one site, and from how far the run was off its temperature, and are doubled, since the copies don't move independently. The counts and the furthest move compare an atom's mean position in the last picosecond with that in the first, so they leave out vibration and fast turning. D is a sixth of the slope of the mean squared displacement, between a tenth and four tenths of the run. It is resolved if it's over three times its error, from resampling the atoms, and ten atoms went beyond 2 Å, or if it's over twice its error and five went beyond 6 Å. The element then diffuses if two went beyond 6 Å, and otherwise D is an upper limit. Short of that, it changes place if any atom went beyond 2 Å, and strays if over a quarter of its atoms didn't keep to one site. Otherwise it vibrates, off its site if half its atoms ended over 0.5 Å from any.

| T (K) | Element | Atoms | Kept one site | Median from a site (Å) | U (Å²) | B (Å²) | Over 2 Å | Over 6 Å | Furthest (Å) | D (cm²/s) | Verdict |
| --- | --- | --- | --- | --- | --- | --- | --- | --- | --- | --- | --- |
| 300 | C | 32 | 32 | 0.05 | 0.0076 ± 0.0002 | 0.60 ± 0.01 | 0 | 0 | 0.1 | not resolved | vibrates |
| 300 | N | 32 | 32 | 0.06 | 0.0114 ± 0.0004 | 0.90 ± 0.03 | 0 | 0 | 0.1 | not resolved | vibrates |
| 300 | O | 96 | 96 | 0.05 | 0.0119 ± 0.0005 | 0.94 ± 0.04 | 0 | 0 | 0.4 | not resolved | vibrates |
| 300 | Mn | 32 | 32 | 0.07 | 0.0118 ± 0.0003 | 0.93 ± 0.03 | 0 | 0 | 0.2 | not resolved | vibrates |
| 300 | Y | 32 | 32 | 0.03 | 0.0057 ± 0.0001 | 0.45 ± 0.01 | 0 | 0 | 0.1 | not resolved | vibrates |
| 650 | C | 32 | 32 | 0.54 | 0.0322 ± 0.0009 | 2.54 ± 0.07 | 0 | 0 | 0.6 | not resolved | vibrates off its site |
| 650 | N | 32 | 23 | 0.44 | 0.0358 ± 0.0016 | 2.82 ± 0.13 | 0 | 0 | 0.9 | not resolved | strays |
| 650 | O | 96 | 71 | 0.28 | 0.0277 ± 0.0006 | 2.19 ± 0.05 | 5 | 0 | 2.5 | not resolved | changes place |
| 650 | Mn | 32 | 29 | 0.46 | 0.0505 ± 0.0017 | 3.99 ± 0.13 | 0 | 0 | 0.8 | not resolved | vibrates |
| 650 | Y | 32 | 32 | 0.20 | 0.0215 ± 0.0005 | 1.70 ± 0.04 | 0 | 0 | 0.5 | not resolved | vibrates |
| 1000 | C | 32 | 32 | 0.45 | 0.0406 ± 0.0007 | 3.20 ± 0.05 | 0 | 0 | 0.5 | not resolved | vibrates |
| 1000 | N | 32 | 19 | 0.39 | 0.0455 ± 0.0017 | 3.59 ± 0.14 | 0 | 0 | 0.5 | not resolved | strays |
| 1000 | O | 96 | 54 | 0.26 | 0.0344 ± 0.0004 | 2.72 ± 0.03 | 25 | 0 | 2.8 | at most 7.17e-7 ± 1.34e-7 | changes place |
| 1000 | Mn | 32 | 32 | 0.39 | 0.0684 ± 0.0013 | 5.40 ± 0.10 | 0 | 0 | 0.7 | not resolved | vibrates |
| 1000 | Y | 32 | 32 | 0.17 | 0.0300 ± 0.0006 | 2.37 ± 0.05 | 0 | 0 | 0.5 | not resolved | vibrates |
| 1375 | C | 32 | 15 | 0.80 | 0.0773 ± 0.0028 | 6.11 ± 0.22 | 0 | 0 | 1.4 | not resolved | strays |
| 1375 | N | 32 | 20 | 0.49 | 0.1104 ± 0.0044 | 8.72 ± 0.34 | 0 | 0 | 0.8 | not resolved | strays |
| 1375 | O | 96 | 48 | 0.32 | 0.0491 ± 0.0008 | 3.88 ± 0.07 | 29 | 0 | 2.9 | at most 5.54e-7 ± 1.08e-7 | changes place |
| 1375 | Mn | 32 | 22 | 0.54 | 0.1165 ± 0.0032 | 9.20 ± 0.25 | 0 | 0 | 0.7 | not resolved | strays |
| 1375 | Y | 32 | 32 | 0.25 | 0.0451 ± 0.0012 | 3.56 ± 0.09 | 0 | 0 | 0.5 | not resolved | vibrates |
| 1725 | C | 32 | 12 | 0.66 | 0.0961 ± 0.0037 | 7.59 ± 0.29 | 0 | 0 | 1.0 | not resolved | strays |
| 1725 | N | 32 | 15 | 0.49 | 0.1338 ± 0.0063 | 10.56 ± 0.49 | 2 | 0 | 2.4 | not resolved | changes place |
| 1725 | O | 96 | 48 | 0.40 | 0.0676 ± 0.0014 | 5.34 ± 0.11 | 16 | 0 | 2.7 | not resolved | changes place |
| 1725 | Mn | 32 | 19 | 0.53 | 0.1366 ± 0.0041 | 10.78 ± 0.32 | 0 | 0 | 1.1 | not resolved | strays |
| 1725 | Y | 32 | 32 | 0.28 | 0.0613 ± 0.0019 | 4.84 ± 0.15 | 0 | 0 | 0.7 | not resolved | vibrates |

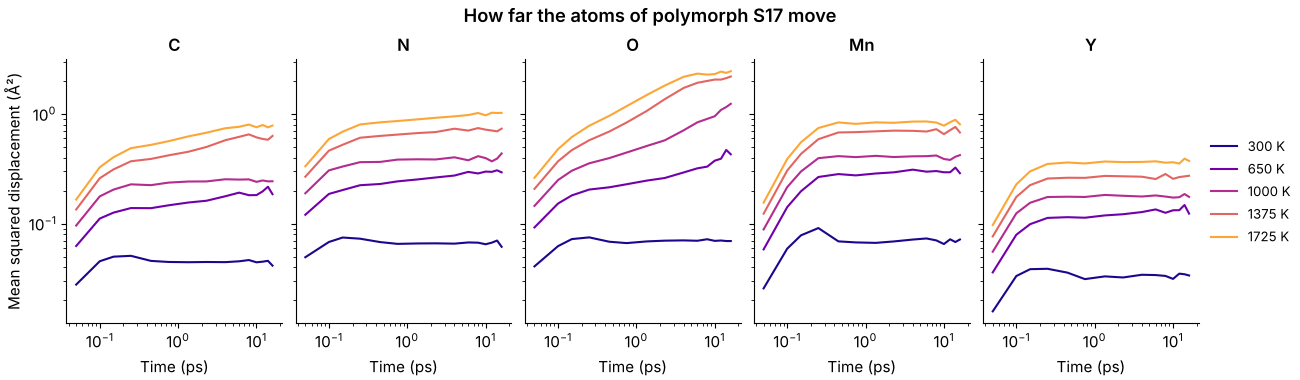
Each element's mean squared displacement against time in polymorph S17, with no defects put in. A level line is bounded motion, such as vibration or a group's turning, and one that keeps rising is hopping, diffusion or the sliding of layers or chains.

### Radial distributions

g(r) is the density of one element's atoms at a distance r from another's, over their mean density. It was gathered in the mean cell in steps of 0.05 Å, and is printed in steps of 0.1 Å from the first that isn't empty.

At 300 K:

| r (Å) | C–C | C–N | C–O | C–Mn | C–Y | N–N | N–O | N–Mn | N–Y | O–O | O–Mn | O–Y | Mn–Mn | Mn–Y | Y–Y |
| --- | --- | --- | --- | --- | --- | --- | --- | --- | --- | --- | --- | --- | --- | --- | --- |
| 1.15 | 0 | 6.13 | 0 | 0 | 0 | 0 | 0 | 0 | 0 | 0 | 0 | 0 | 0 | 0 | 0 |
| 1.25 | 0 | 39.35 | 13.88 | 0 | 0 | 0 | 0 | 0 | 0 | 0 | 0 | 0 | 0 | 0 | 0 |
| 1.35 | 0 | 0 | 6.71 | 0 | 0 | 0 | 0 | 0 | 0 | 0 | 0 | 0 | 0 | 0 | 0 |
| 1.45 | 0 | 0 | 0.02 | 0 | 0 | 0 | 0 | 0 | 0 | 0 | 0 | 0 | 0 | 0 | 0 |
| 1.55 | 0 | 0 | 0 | 0 | 0 | 0 | 0 | 0 | 0 | 0 | 0 | 0 | 0 | 0 | 0 |
| 1.65 | 0 | 0 | 0 | 0 | 0 | 0 | 0 | 0 | 0 | 0 | 0 | 0 | 0 | 0 | 0 |
| 1.75 | 0 | 0 | 0 | 0 | 0 | 0 | 0 | 0 | 0 | 0 | 0 | 0 | 0 | 0 | 0 |
| 1.85 | 0 | 0 | 0 | 0 | 0 | 0 | 0 | 0 | 0 | 0 | 0.09 | 0 | 0 | 0 | 0 |
| 1.95 | 0 | 0 | 0 | 0 | 0 | 0 | 0 | 0.61 | 0 | 0 | 2.82 | 0 | 0 | 0 | 0 |
| 2.05 | 0 | 0 | 0 | 0 | 0 | 0 | 0 | 5.50 | 0 | 0 | 5.19 | 0.23 | 0 | 0 | 0 |
| 2.15 | 0 | 0 | 0 | 0 | 0 | 0 | 0 | 7.97 | 0 | 1.24 | 3.89 | 4.43 | 0 | 0 | 0 |
| 2.25 | 0 | 0 | 0 | 0 | 0 | 0 | 0 | 3.59 | 0.09 | 3.09 | 2.29 | 7.51 | 0 | 0 | 0 |
| 2.35 | 0 | 0 | 0 | 0 | 0 | 0.12 | 0 | 0.76 | 1.30 | 0.26 | 1.09 | 4.25 | 0 | 0 | 0 |
| 2.45 | 0 | 0 | 0 | 0 | 0 | 11.08 | 0 | 0.14 | 5.02 | 0 | 0.72 | 3.60 | 0 | 0 | 0 |
| 2.55 | 0 | 0 | 0.12 | 0.04 | 0 | 0.19 | 0.02 | 0.05 | 4.35 | 0.25 | 0.47 | 2.51 | 0 | 0 | 0 |
| 2.65 | 0 | 0 | 0.48 | 0.30 | 0.01 | 0 | 0.30 | 0.06 | 2.49 | 1.14 | 0.48 | 1.35 | 0.14 | 0 | 0 |
| 2.75 | 0 | 0 | 0.80 | 1.48 | 0.43 | 0 | 0.94 | 0.13 | 1.40 | 1.72 | 0.52 | 0.75 | 0.90 | 0 | 0 |
| 2.85 | 0.01 | 0.04 | 0.91 | 3.37 | 1.93 | 0 | 1.89 | 0.11 | 0.64 | 2.19 | 0.69 | 0.45 | 1.70 | 0 | 0 |
| 2.95 | 0.09 | 0.20 | 0.84 | 4.15 | 1.46 | 0 | 2.72 | 0.26 | 0.19 | 2.34 | 0.70 | 0.29 | 1.13 | 0 | 0 |
| 3.05 | 0.58 | 0.63 | 0.78 | 3.09 | 1.06 | 0.05 | 2.98 | 0.30 | 0.09 | 2.09 | 0.72 | 0.26 | 0.81 | 0.14 | 0 |
| 3.15 | 1.72 | 0.76 | 0.84 | 1.78 | 1.54 | 0.06 | 2.66 | 0.30 | 0.05 | 1.48 | 0.70 | 0.19 | 0.95 | 1.45 | 0 |
| 3.25 | 2.53 | 0.67 | 0.90 | 0.85 | 2.66 | 0.27 | 1.76 | 0.33 | 0.02 | 0.79 | 0.63 | 0.10 | 1.21 | 4.31 | 0 |
| 3.35 | 2.09 | 1.18 | 1.02 | 0.58 | 4.11 | 0.89 | 1.16 | 0.15 | 0.02 | 0.62 | 0.62 | 0.05 | 1.35 | 5.48 | 0.14 |
| 3.45 | 2.54 | 1.72 | 0.99 | 0.53 | 3.55 | 1.91 | 0.87 | 0.09 | 0.13 | 0.87 | 0.66 | 0.01 | 2.51 | 4.61 | 3.11 |
| 3.55 | 3.32 | 2.31 | 0.81 | 0.65 | 2.05 | 2.92 | 0.74 | 0.11 | 0.45 | 1.21 | 0.75 | 0.05 | 3.01 | 3.45 | 10.43 |
| 3.65 | 4.14 | 2.31 | 0.73 | 0.72 | 1.04 | 2.54 | 0.63 | 0.49 | 0.90 | 1.09 | 0.80 | 0.15 | 2.30 | 2.39 | 6.72 |
| 3.75 | 2.79 | 2.69 | 1.08 | 0.60 | 0.47 | 1.54 | 0.54 | 1.33 | 1.12 | 0.70 | 0.87 | 0.32 | 1.43 | 1.86 | 0.95 |
| 3.85 | 1.57 | 2.87 | 1.60 | 0.51 | 0.14 | 0.59 | 0.75 | 2.06 | 1.11 | 0.58 | 0.95 | 0.36 | 0.90 | 1.66 | 0.03 |
| 3.95 | 0.58 | 2.51 | 2.15 | 0.49 | 0.16 | 0.69 | 0.97 | 2.31 | 0.85 | 0.58 | 0.99 | 0.48 | 0.78 | 0.89 | 0 |
| 4.05 | 0.42 | 1.65 | 2.25 | 0.48 | 0.36 | 0.77 | 1.13 | 2.05 | 0.99 | 0.75 | 1.13 | 1.00 | 0.68 | 0.46 | 0 |
| 4.15 | 1.25 | 1.05 | 1.81 | 0.61 | 0.69 | 0.94 | 1.19 | 1.80 | 1.12 | 1.00 | 1.25 | 1.96 | 0.44 | 0.49 | 0 |
| 4.25 | 2.24 | 1.15 | 1.70 | 0.89 | 0.75 | 1.11 | 0.92 | 1.35 | 0.97 | 1.05 | 1.27 | 2.35 | 0.11 | 0.47 | 0 |
| 4.35 | 2.28 | 1.13 | 1.45 | 1.20 | 0.56 | 1.02 | 0.82 | 0.75 | 1.22 | 0.96 | 1.19 | 1.76 | 0.23 | 0.41 | 0 |
| 4.45 | 0.94 | 0.97 | 1.06 | 1.27 | 0.31 | 1.04 | 0.99 | 0.37 | 1.35 | 0.96 | 1.01 | 1.16 | 0.50 | 0.25 | 0 |
| 4.55 | 0.31 | 0.86 | 0.70 | 1.08 | 0.38 | 0.81 | 1.27 | 0.34 | 0.85 | 0.97 | 0.91 | 0.86 | 0.89 | 0.14 | 0.04 |
| 4.65 | 0.04 | 0.73 | 0.63 | 0.92 | 0.57 | 0.47 | 1.29 | 0.71 | 0.69 | 0.87 | 1.03 | 0.88 | 1.09 | 0.05 | 0.22 |
| 4.75 | 0 | 0.60 | 0.60 | 0.78 | 0.68 | 0.30 | 1.13 | 1.25 | 0.91 | 0.76 | 1.17 | 0.99 | 1.26 | 0.03 | 0.53 |
| 4.85 | 0 | 0.46 | 0.68 | 0.82 | 0.91 | 0.10 | 1.05 | 1.46 | 1.06 | 0.69 | 1.30 | 1.12 | 1.14 | 0.12 | 1.28 |
| 4.95 | 0.04 | 0.33 | 0.74 | 0.94 | 0.86 | 0.04 | 1.16 | 1.23 | 1.38 | 0.75 | 1.31 | 1.35 | 1.16 | 0.32 | 1.30 |
| 5.05 | 0.13 | 0.26 | 0.74 | 1.11 | 0.49 | 0.31 | 1.24 | 1.24 | 1.87 | 0.82 | 1.31 | 1.31 | 1.15 | 0.63 | 0.65 |
| 5.15 | 0.43 | 0.25 | 0.80 | 1.07 | 0.38 | 1.00 | 1.40 | 1.30 | 1.98 | 0.87 | 1.17 | 1.12 | 1.12 | 1.15 | 0.25 |
| 5.25 | 0.71 | 0.32 | 0.89 | 1.06 | 0.65 | 1.46 | 1.27 | 1.32 | 1.53 | 0.85 | 1.03 | 0.85 | 0.75 | 1.45 | 0.21 |
| 5.35 | 0.63 | 0.34 | 1.02 | 1.19 | 0.88 | 1.34 | 1.13 | 1.06 | 1.01 | 0.84 | 0.96 | 0.69 | 0.43 | 1.31 | 0.22 |
| 5.45 | 0.36 | 0.35 | 1.15 | 1.32 | 1.02 | 0.59 | 1.12 | 0.97 | 0.78 | 0.89 | 1.03 | 0.92 | 0.15 | 0.83 | 0.34 |
| 5.55 | 0.13 | 0.43 | 1.18 | 1.30 | 1.32 | 0.17 | 1.03 | 0.83 | 0.95 | 1.02 | 1.05 | 1.10 | 0.06 | 0.57 | 0.23 |
| 5.65 | 0.05 | 0.38 | 1.08 | 1.39 | 1.58 | 0.01 | 0.91 | 0.76 | 1.20 | 1.15 | 1.04 | 0.81 | 0.19 | 0.65 | 0.13 |
| 5.75 | 0.17 | 0.29 | 0.99 | 1.55 | 1.77 | 0 | 1.03 | 0.81 | 1.13 | 1.26 | 1.00 | 0.62 | 0.40 | 0.95 | 0.22 |
| 5.85 | 0.37 | 0.28 | 0.89 | 1.78 | 1.97 | 0 | 1.06 | 0.90 | 1.26 | 1.30 | 0.92 | 0.63 | 0.33 | 1.43 | 0.63 |
| 5.95 | 0.57 | 0.40 | 0.95 | 1.83 | 2.46 | 0.01 | 1.27 | 0.89 | 1.24 | 1.27 | 1.00 | 0.64 | 0.13 | 1.99 | 1.39 |

At 650 K:

| r (Å) | C–C | C–N | C–O | C–Mn | C–Y | N–N | N–O | N–Mn | N–Y | O–O | O–Mn | O–Y | Mn–Mn | Mn–Y | Y–Y |
| --- | --- | --- | --- | --- | --- | --- | --- | --- | --- | --- | --- | --- | --- | --- | --- |
| 1.15 | 0 | 8.45 | 0.25 | 0 | 0 | 0 | 0 | 0 | 0 | 0 | 0 | 0 | 0 | 0 | 0 |
| 1.25 | 0 | 36.24 | 12.60 | 0 | 0 | 0 | 0 | 0 | 0 | 0 | 0 | 0 | 0 | 0 | 0 |
| 1.35 | 0 | 0.83 | 7.60 | 0 | 0 | 0 | 0 | 0 | 0 | 0 | 0 | 0 | 0 | 0 | 0 |
| 1.45 | 0 | 0 | 0.23 | 0 | 0 | 0 | 0 | 0 | 0 | 0 | 0 | 0 | 0 | 0 | 0 |
| 1.55 | 0 | 0 | 0 | 0 | 0 | 0 | 0 | 0 | 0 | 0 | 0 | 0 | 0 | 0 | 0 |
| 1.65 | 0 | 0 | 0 | 0 | 0 | 0 | 0 | 0 | 0 | 0 | 0 | 0 | 0 | 0 | 0 |
| 1.75 | 0 | 0 | 0 | 0 | 0 | 0 | 0 | 0 | 0 | 0 | 0 | 0 | 0 | 0 | 0 |
| 1.85 | 0 | 0 | 0 | 0 | 0 | 0 | 0 | 0.05 | 0 | 0 | 0.51 | 0 | 0 | 0 | 0 |
| 1.95 | 0 | 0 | 0 | 0 | 0 | 0 | 0 | 1.04 | 0 | 0 | 3.00 | 0.04 | 0 | 0 | 0 |
| 2.05 | 0 | 0 | 0 | 0 | 0 | 0 | 0 | 3.27 | 0 | 0.03 | 4.47 | 1.28 | 0 | 0 | 0 |
| 2.15 | 0 | 0 | 0 | 0 | 0 | 0 | 0 | 4.43 | 0.02 | 1.34 | 3.62 | 4.94 | 0 | 0 | 0 |
| 2.25 | 0 | 0 | 0.01 | 0 | 0 | 0 | 0 | 3.41 | 0.32 | 2.72 | 2.73 | 5.73 | 0 | 0 | 0 |
| 2.35 | 0 | 0 | 0.02 | 0 | 0 | 0.96 | 0 | 2.05 | 1.70 | 0.50 | 1.55 | 4.05 | 0 | 0 | 0 |
| 2.45 | 0 | 0 | 0.05 | 0 | 0 | 9.09 | 0.03 | 1.16 | 3.61 | 0.13 | 1.08 | 2.80 | 0 | 0 | 0 |
| 2.55 | 0.01 | 0 | 0.18 | 0.06 | 0 | 1.37 | 0.13 | 0.76 | 3.72 | 0.49 | 0.77 | 2.20 | 0.05 | 0 | 0 |
| 2.65 | 0 | 0 | 0.45 | 0.34 | 0.02 | 0 | 0.60 | 0.64 | 2.71 | 1.17 | 0.60 | 1.47 | 0.15 | 0 | 0 |
| 2.75 | 0.09 | 0.01 | 0.66 | 0.91 | 0.29 | 0 | 1.22 | 0.56 | 1.68 | 1.58 | 0.51 | 0.92 | 0.55 | 0 | 0 |
| 2.85 | 0.09 | 0.03 | 0.91 | 2.14 | 0.94 | 0.02 | 1.74 | 0.46 | 1.09 | 1.81 | 0.44 | 0.65 | 1.32 | 0.02 | 0 |
| 2.95 | 0.39 | 0.11 | 0.82 | 3.08 | 1.37 | 0.09 | 2.15 | 0.33 | 0.82 | 2.12 | 0.48 | 0.43 | 1.83 | 0.05 | 0 |
| 3.05 | 0.94 | 0.29 | 0.78 | 3.47 | 1.55 | 0.25 | 2.17 | 0.23 | 0.54 | 1.95 | 0.45 | 0.37 | 1.85 | 0.41 | 0 |
| 3.15 | 1.33 | 0.62 | 0.73 | 2.66 | 1.99 | 0.41 | 2.28 | 0.21 | 0.57 | 1.51 | 0.54 | 0.25 | 1.85 | 1.53 | 0 |
| 3.25 | 1.80 | 0.91 | 0.80 | 2.12 | 2.85 | 0.88 | 2.02 | 0.22 | 0.61 | 1.15 | 0.64 | 0.17 | 1.71 | 3.19 | 0.03 |
| 3.35 | 2.30 | 1.29 | 0.82 | 1.37 | 3.41 | 1.10 | 1.73 | 0.19 | 0.72 | 0.90 | 0.71 | 0.18 | 1.53 | 4.40 | 0.73 |
| 3.45 | 3.21 | 1.71 | 0.92 | 0.97 | 2.97 | 1.53 | 1.27 | 0.24 | 0.83 | 0.84 | 0.77 | 0.22 | 1.42 | 4.80 | 3.30 |
| 3.55 | 3.07 | 1.95 | 0.92 | 0.64 | 2.40 | 1.48 | 0.99 | 0.45 | 0.89 | 0.91 | 0.74 | 0.26 | 1.38 | 4.52 | 6.50 |
| 3.65 | 3.12 | 2.49 | 1.12 | 0.58 | 1.56 | 1.63 | 0.84 | 0.80 | 0.62 | 0.90 | 0.76 | 0.28 | 1.34 | 3.47 | 6.49 |
| 3.75 | 2.70 | 2.70 | 1.33 | 0.55 | 1.12 | 1.16 | 0.74 | 1.14 | 0.44 | 0.79 | 0.80 | 0.34 | 0.92 | 2.52 | 3.08 |
| 3.85 | 1.89 | 2.48 | 1.78 | 0.49 | 0.89 | 1.10 | 0.70 | 1.44 | 0.32 | 0.73 | 0.83 | 0.39 | 0.69 | 1.46 | 0.89 |
| 3.95 | 1.39 | 2.22 | 2.08 | 0.50 | 0.79 | 1.10 | 0.77 | 1.63 | 0.27 | 0.72 | 1.10 | 0.50 | 0.63 | 0.81 | 0.14 |
| 4.05 | 1.36 | 1.81 | 2.02 | 0.50 | 0.61 | 0.98 | 0.81 | 1.74 | 0.42 | 0.82 | 1.38 | 0.90 | 0.61 | 0.39 | 0.02 |
| 4.15 | 1.35 | 1.71 | 1.84 | 0.53 | 0.37 | 0.91 | 0.90 | 1.66 | 0.79 | 0.86 | 1.53 | 1.32 | 0.69 | 0.18 | 0.01 |
| 4.25 | 1.34 | 1.34 | 1.52 | 0.54 | 0.25 | 1.02 | 0.93 | 1.38 | 1.27 | 0.93 | 1.53 | 1.72 | 0.61 | 0.09 | 0 |
| 4.35 | 1.14 | 1.26 | 1.27 | 0.66 | 0.16 | 1.03 | 1.16 | 1.04 | 1.47 | 0.91 | 1.32 | 1.81 | 0.81 | 0.10 | 0.02 |
| 4.45 | 0.95 | 1.19 | 0.92 | 0.70 | 0.26 | 1.09 | 1.23 | 0.69 | 1.36 | 0.89 | 0.96 | 1.48 | 0.78 | 0.10 | 0.06 |
| 4.55 | 0.57 | 0.94 | 0.68 | 0.79 | 0.41 | 0.86 | 1.26 | 0.47 | 1.13 | 0.87 | 0.82 | 1.20 | 0.94 | 0.22 | 0.19 |
| 4.65 | 0.28 | 0.70 | 0.60 | 0.83 | 0.62 | 0.56 | 1.09 | 0.52 | 0.90 | 0.82 | 0.79 | 1.14 | 1.10 | 0.24 | 0.39 |
| 4.75 | 0.16 | 0.51 | 0.61 | 0.96 | 0.68 | 0.39 | 0.94 | 0.74 | 1.10 | 0.79 | 0.90 | 1.08 | 1.19 | 0.33 | 0.65 |
| 4.85 | 0.10 | 0.28 | 0.71 | 0.99 | 0.61 | 0.27 | 0.94 | 0.94 | 1.24 | 0.81 | 0.98 | 1.15 | 1.37 | 0.47 | 0.84 |
| 4.95 | 0.13 | 0.20 | 0.83 | 1.08 | 0.44 | 0.36 | 1.00 | 1.26 | 1.35 | 0.90 | 1.07 | 1.20 | 1.34 | 0.56 | 0.84 |
| 5.05 | 0.14 | 0.15 | 0.90 | 0.97 | 0.36 | 0.64 | 1.20 | 1.37 | 1.24 | 0.94 | 1.10 | 1.13 | 1.14 | 0.81 | 0.62 |
| 5.15 | 0.27 | 0.18 | 0.96 | 0.97 | 0.49 | 1.07 | 1.36 | 1.59 | 1.15 | 0.90 | 1.08 | 1.00 | 0.85 | 0.91 | 0.51 |
| 5.25 | 0.32 | 0.26 | 1.03 | 0.87 | 0.54 | 1.10 | 1.42 | 1.48 | 0.92 | 0.96 | 1.10 | 0.90 | 0.71 | 1.01 | 0.37 |
| 5.35 | 0.50 | 0.36 | 1.03 | 1.01 | 0.73 | 0.85 | 1.30 | 1.41 | 0.94 | 0.91 | 1.19 | 0.85 | 0.35 | 0.94 | 0.37 |
| 5.45 | 0.42 | 0.39 | 1.02 | 1.15 | 0.97 | 0.56 | 1.20 | 1.42 | 0.89 | 0.91 | 1.23 | 0.88 | 0.22 | 0.97 | 0.27 |
| 5.55 | 0.41 | 0.37 | 0.96 | 1.39 | 1.23 | 0.31 | 1.15 | 1.20 | 1.00 | 0.99 | 1.18 | 0.94 | 0.20 | 0.84 | 0.19 |
| 5.65 | 0.36 | 0.33 | 1.01 | 1.58 | 1.57 | 0.08 | 1.06 | 0.97 | 1.18 | 1.04 | 1.10 | 0.91 | 0.21 | 0.92 | 0.18 |
| 5.75 | 0.36 | 0.37 | 1.01 | 1.84 | 1.85 | 0.05 | 1.07 | 0.78 | 1.36 | 1.10 | 0.98 | 0.79 | 0.32 | 0.91 | 0.29 |
| 5.85 | 0.33 | 0.36 | 1.09 | 2.10 | 2.17 | 0.03 | 1.10 | 0.76 | 1.47 | 1.16 | 0.91 | 0.69 | 0.52 | 1.12 | 0.51 |
| 5.95 | 0.36 | 0.42 | 1.05 | 2.17 | 2.38 | 0.04 | 1.20 | 0.85 | 1.50 | 1.15 | 0.87 | 0.70 | 0.79 | 1.30 | 0.91 |

At 1000 K:

| r (Å) | C–C | C–N | C–O | C–Mn | C–Y | N–N | N–O | N–Mn | N–Y | O–O | O–Mn | O–Y | Mn–Mn | Mn–Y | Y–Y |
| --- | --- | --- | --- | --- | --- | --- | --- | --- | --- | --- | --- | --- | --- | --- | --- |
| 1.15 | 0 | 11.27 | 0.63 | 0 | 0 | 0 | 0 | 0 | 0 | 0 | 0 | 0 | 0 | 0 | 0 |
| 1.25 | 0 | 32.08 | 12.10 | 0 | 0 | 0 | 0 | 0 | 0 | 0 | 0 | 0 | 0 | 0 | 0 |
| 1.35 | 0 | 2.69 | 7.70 | 0 | 0 | 0 | 0 | 0 | 0 | 0 | 0 | 0 | 0 | 0 | 0 |
| 1.45 | 0 | 0.02 | 0.54 | 0 | 0 | 0 | 0 | 0 | 0 | 0 | 0 | 0 | 0 | 0 | 0 |
| 1.55 | 0 | 0 | 0 | 0 | 0 | 0 | 0 | 0 | 0 | 0 | 0 | 0 | 0 | 0 | 0 |
| 1.65 | 0 | 0 | 0 | 0 | 0 | 0 | 0 | 0 | 0 | 0 | 0 | 0 | 0 | 0 | 0 |
| 1.75 | 0 | 0 | 0 | 0 | 0 | 0 | 0 | 0 | 0 | 0 | 0.05 | 0 | 0 | 0 | 0 |
| 1.85 | 0 | 0 | 0 | 0 | 0 | 0 | 0 | 0.22 | 0 | 0 | 0.88 | 0 | 0 | 0 | 0 |
| 1.95 | 0 | 0 | 0 | 0 | 0 | 0 | 0 | 1.52 | 0 | 0 | 3.01 | 0.15 | 0 | 0 | 0 |
| 2.05 | 0 | 0 | 0 | 0 | 0 | 0 | 0 | 3.32 | 0 | 0.13 | 4.10 | 1.82 | 0 | 0 | 0 |
| 2.15 | 0 | 0 | 0 | 0 | 0 | 0 | 0 | 4.09 | 0.16 | 1.41 | 3.42 | 4.68 | 0 | 0 | 0 |
| 2.25 | 0 | 0 | 0 | 0 | 0 | 0.02 | 0 | 2.88 | 0.59 | 2.37 | 2.45 | 5.26 | 0 | 0 | 0 |
| 2.35 | 0 | 0 | 0.03 | 0.01 | 0 | 1.44 | 0 | 1.98 | 1.98 | 0.73 | 1.65 | 4.19 | 0 | 0 | 0 |
| 2.45 | 0 | 0 | 0.11 | 0.12 | 0 | 8.26 | 0.04 | 1.21 | 2.92 | 0.20 | 1.23 | 2.80 | 0 | 0 | 0 |
| 2.55 | 0.01 | 0.01 | 0.25 | 0.24 | 0 | 1.85 | 0.22 | 0.96 | 3.23 | 0.55 | 0.85 | 1.96 | 0.11 | 0 | 0 |
| 2.65 | 0.02 | 0.01 | 0.35 | 0.63 | 0.08 | 0.06 | 0.71 | 0.62 | 2.41 | 1.06 | 0.60 | 1.39 | 0.37 | 0 | 0 |
| 2.75 | 0.14 | 0.05 | 0.67 | 1.38 | 0.33 | 0.03 | 1.21 | 0.44 | 1.77 | 1.58 | 0.59 | 0.86 | 0.69 | 0.02 | 0 |
| 2.85 | 0.23 | 0.09 | 0.78 | 2.09 | 0.69 | 0.10 | 1.65 | 0.38 | 1.23 | 1.84 | 0.54 | 0.65 | 0.82 | 0.01 | 0 |
| 2.95 | 0.46 | 0.24 | 0.87 | 2.88 | 1.13 | 0.23 | 1.97 | 0.40 | 0.86 | 1.90 | 0.53 | 0.55 | 1.47 | 0.21 | 0 |
| 3.05 | 0.81 | 0.44 | 0.79 | 2.99 | 1.59 | 0.34 | 2.13 | 0.28 | 0.64 | 1.76 | 0.49 | 0.40 | 1.62 | 0.65 | 0 |
| 3.15 | 1.39 | 0.70 | 0.71 | 2.64 | 2.21 | 0.72 | 2.04 | 0.30 | 0.66 | 1.45 | 0.54 | 0.31 | 1.79 | 1.75 | 0.01 |
| 3.25 | 2.02 | 0.94 | 0.79 | 1.95 | 2.72 | 0.71 | 1.89 | 0.24 | 0.60 | 1.15 | 0.57 | 0.27 | 1.85 | 3.03 | 0.21 |
| 3.35 | 2.40 | 1.24 | 0.81 | 1.31 | 3.22 | 1.12 | 1.80 | 0.26 | 0.67 | 1.06 | 0.74 | 0.25 | 1.71 | 3.94 | 0.88 |
| 3.45 | 2.76 | 1.69 | 0.89 | 1.09 | 2.84 | 1.25 | 1.33 | 0.39 | 0.75 | 0.99 | 0.65 | 0.27 | 1.65 | 4.24 | 3.18 |
| 3.55 | 2.63 | 1.98 | 1.01 | 0.75 | 2.13 | 1.39 | 1.14 | 0.65 | 0.84 | 0.94 | 0.76 | 0.27 | 1.23 | 3.89 | 5.61 |
| 3.65 | 2.68 | 2.33 | 1.16 | 0.58 | 1.79 | 1.32 | 0.94 | 0.95 | 0.72 | 0.86 | 0.79 | 0.31 | 1.20 | 3.42 | 5.59 |
| 3.75 | 2.30 | 2.26 | 1.42 | 0.53 | 1.21 | 1.26 | 0.82 | 1.07 | 0.52 | 0.81 | 0.86 | 0.34 | 0.83 | 2.58 | 3.34 |
| 3.85 | 2.04 | 2.25 | 1.65 | 0.49 | 1.03 | 1.15 | 0.78 | 1.41 | 0.40 | 0.79 | 0.97 | 0.39 | 0.87 | 1.82 | 1.71 |
| 3.95 | 1.86 | 1.95 | 1.89 | 0.56 | 0.65 | 1.05 | 0.74 | 1.53 | 0.51 | 0.76 | 1.15 | 0.55 | 0.68 | 1.11 | 0.65 |
| 4.05 | 1.59 | 1.96 | 1.98 | 0.52 | 0.70 | 1.01 | 0.83 | 1.57 | 0.55 | 0.78 | 1.23 | 0.85 | 0.60 | 0.68 | 0.10 |
| 4.15 | 1.51 | 1.62 | 1.77 | 0.55 | 0.51 | 0.94 | 0.85 | 1.47 | 0.85 | 0.85 | 1.35 | 1.21 | 0.74 | 0.39 | 0.02 |
| 4.25 | 1.26 | 1.60 | 1.57 | 0.57 | 0.38 | 1.03 | 0.93 | 1.27 | 1.08 | 0.88 | 1.40 | 1.54 | 0.90 | 0.19 | 0 |
| 4.35 | 1.08 | 1.32 | 1.21 | 0.67 | 0.30 | 0.97 | 1.05 | 0.96 | 1.22 | 0.96 | 1.28 | 1.62 | 0.77 | 0.15 | 0.05 |
| 4.45 | 0.82 | 1.18 | 1.00 | 0.70 | 0.33 | 0.86 | 1.09 | 0.77 | 1.14 | 0.93 | 1.07 | 1.54 | 0.95 | 0.16 | 0.10 |
| 4.55 | 0.63 | 0.90 | 0.76 | 0.75 | 0.41 | 0.78 | 1.17 | 0.73 | 1.22 | 0.86 | 0.90 | 1.38 | 0.93 | 0.20 | 0.25 |
| 4.65 | 0.49 | 0.77 | 0.73 | 0.82 | 0.51 | 0.60 | 1.15 | 0.66 | 1.05 | 0.83 | 0.90 | 1.16 | 1.03 | 0.30 | 0.45 |
| 4.75 | 0.30 | 0.49 | 0.69 | 0.89 | 0.65 | 0.46 | 1.04 | 0.79 | 1.13 | 0.85 | 0.92 | 1.12 | 1.13 | 0.29 | 0.56 |
| 4.85 | 0.21 | 0.41 | 0.73 | 1.00 | 0.59 | 0.43 | 1.08 | 0.94 | 1.28 | 0.82 | 0.92 | 1.18 | 1.20 | 0.46 | 0.68 |
| 4.95 | 0.15 | 0.30 | 0.85 | 1.00 | 0.53 | 0.41 | 1.10 | 1.17 | 1.30 | 0.92 | 1.03 | 1.15 | 1.12 | 0.59 | 0.74 |
| 5.05 | 0.23 | 0.30 | 0.87 | 1.01 | 0.44 | 0.62 | 1.24 | 1.32 | 1.27 | 0.87 | 1.03 | 1.08 | 1.04 | 0.68 | 0.57 |
| 5.15 | 0.29 | 0.27 | 0.95 | 1.04 | 0.45 | 0.87 | 1.30 | 1.46 | 1.17 | 0.88 | 1.08 | 1.01 | 0.81 | 0.80 | 0.56 |
| 5.25 | 0.27 | 0.28 | 1.00 | 1.00 | 0.52 | 0.98 | 1.35 | 1.34 | 1.03 | 0.88 | 1.11 | 0.93 | 0.73 | 0.94 | 0.41 |
| 5.35 | 0.37 | 0.29 | 1.02 | 0.99 | 0.67 | 0.88 | 1.33 | 1.35 | 0.96 | 0.85 | 1.09 | 0.85 | 0.47 | 0.91 | 0.38 |
| 5.45 | 0.32 | 0.33 | 1.04 | 1.06 | 0.95 | 0.57 | 1.21 | 1.25 | 1.02 | 0.91 | 1.12 | 0.89 | 0.37 | 0.92 | 0.30 |
| 5.55 | 0.39 | 0.35 | 1.01 | 1.34 | 1.22 | 0.43 | 1.12 | 1.16 | 0.93 | 0.96 | 1.11 | 0.92 | 0.32 | 0.87 | 0.24 |
| 5.65 | 0.40 | 0.36 | 0.96 | 1.53 | 1.58 | 0.28 | 1.09 | 1.00 | 1.14 | 1.07 | 1.10 | 0.89 | 0.31 | 0.99 | 0.27 |
| 5.75 | 0.41 | 0.33 | 0.99 | 1.75 | 1.92 | 0.19 | 1.10 | 0.99 | 1.18 | 1.12 | 1.07 | 0.84 | 0.40 | 1.01 | 0.35 |
| 5.85 | 0.35 | 0.41 | 1.01 | 1.94 | 2.20 | 0.09 | 1.12 | 1.02 | 1.35 | 1.16 | 0.98 | 0.76 | 0.51 | 1.19 | 0.48 |
| 5.95 | 0.34 | 0.47 | 1.06 | 1.96 | 2.27 | 0.09 | 1.14 | 0.92 | 1.35 | 1.18 | 0.92 | 0.78 | 0.64 | 1.27 | 0.80 |

At 1375 K:

| r (Å) | C–C | C–N | C–O | C–Mn | C–Y | N–N | N–O | N–Mn | N–Y | O–O | O–Mn | O–Y | Mn–Mn | Mn–Y | Y–Y |
| --- | --- | --- | --- | --- | --- | --- | --- | --- | --- | --- | --- | --- | --- | --- | --- |
| 1.05 | 0 | 0.04 | 0 | 0 | 0 | 0 | 0 | 0 | 0 | 0 | 0 | 0 | 0 | 0 | 0 |
| 1.15 | 0 | 10.01 | 1.03 | 0 | 0 | 0 | 0 | 0 | 0 | 0 | 0 | 0 | 0 | 0 | 0 |
| 1.25 | 0 | 33.23 | 11.63 | 0 | 0 | 0 | 0 | 0 | 0 | 0 | 0 | 0 | 0 | 0 | 0 |
| 1.35 | 0 | 3.59 | 7.93 | 0 | 0 | 0 | 0 | 0 | 0 | 0 | 0 | 0 | 0 | 0 | 0 |
| 1.45 | 0 | 0.02 | 0.78 | 0 | 0 | 0 | 0 | 0 | 0 | 0 | 0 | 0 | 0 | 0 | 0 |
| 1.55 | 0 | 0 | 0.08 | 0 | 0 | 0 | 0 | 0 | 0 | 0 | 0 | 0 | 0 | 0 | 0 |
| 1.65 | 0 | 0 | 0 | 0 | 0 | 0 | 0 | 0 | 0 | 0 | 0 | 0 | 0 | 0 | 0 |
| 1.75 | 0 | 0 | 0 | 0 | 0 | 0 | 0 | 0 | 0 | 0 | 0.11 | 0 | 0 | 0 | 0 |
| 1.85 | 0 | 0 | 0 | 0 | 0 | 0 | 0 | 0.27 | 0 | 0 | 1.04 | 0 | 0 | 0 | 0 |
| 1.95 | 0 | 0 | 0 | 0 | 0 | 0 | 0 | 2.04 | 0 | 0.01 | 3.01 | 0.35 | 0 | 0 | 0 |
| 2.05 | 0 | 0 | 0 | 0 | 0 | 0 | 0 | 3.51 | 0.01 | 0.21 | 4.10 | 1.96 | 0 | 0 | 0 |
| 2.15 | 0 | 0 | 0.01 | 0 | 0 | 0 | 0 | 3.35 | 0.19 | 1.40 | 3.36 | 4.16 | 0 | 0 | 0 |
| 2.25 | 0 | 0 | 0.02 | 0.01 | 0 | 0 | 0 | 2.63 | 0.83 | 2.23 | 2.27 | 5.24 | 0 | 0 | 0 |
| 2.35 | 0 | 0.01 | 0.06 | 0.03 | 0 | 1.40 | 0.02 | 1.69 | 1.85 | 0.90 | 1.60 | 4.09 | 0.02 | 0 | 0 |
| 2.45 | 0.04 | 0.01 | 0.16 | 0.13 | 0 | 7.96 | 0.12 | 1.16 | 2.84 | 0.30 | 1.03 | 2.98 | 0.04 | 0 | 0 |
| 2.55 | 0.04 | 0.04 | 0.29 | 0.44 | 0.03 | 2.38 | 0.36 | 0.90 | 2.69 | 0.56 | 0.83 | 1.93 | 0.15 | 0 | 0 |
| 2.65 | 0.18 | 0.07 | 0.46 | 0.99 | 0.08 | 0.18 | 0.63 | 0.64 | 2.04 | 1.07 | 0.65 | 1.42 | 0.52 | 0 | 0 |
| 2.75 | 0.19 | 0.12 | 0.56 | 1.47 | 0.40 | 0.11 | 1.21 | 0.47 | 1.81 | 1.51 | 0.59 | 0.91 | 0.57 | 0.01 | 0 |
| 2.85 | 0.46 | 0.34 | 0.65 | 2.21 | 0.75 | 0.29 | 1.53 | 0.44 | 1.47 | 1.75 | 0.54 | 0.69 | 1.24 | 0.04 | 0 |
| 2.95 | 0.89 | 0.50 | 0.69 | 2.39 | 1.04 | 0.41 | 1.87 | 0.40 | 1.01 | 1.86 | 0.49 | 0.52 | 1.20 | 0.39 | 0 |
| 3.05 | 0.88 | 0.59 | 0.77 | 2.48 | 1.52 | 0.67 | 1.97 | 0.37 | 0.89 | 1.69 | 0.57 | 0.50 | 1.51 | 1.03 | 0 |
| 3.15 | 1.42 | 0.84 | 0.74 | 2.34 | 1.89 | 0.69 | 1.90 | 0.29 | 0.66 | 1.47 | 0.64 | 0.38 | 1.69 | 1.82 | 0.05 |
| 3.25 | 1.73 | 1.00 | 0.76 | 1.82 | 2.57 | 0.96 | 1.78 | 0.45 | 0.64 | 1.25 | 0.63 | 0.34 | 1.54 | 2.76 | 0.29 |
| 3.35 | 1.94 | 1.44 | 0.88 | 1.38 | 2.91 | 1.00 | 1.58 | 0.48 | 0.66 | 1.02 | 0.66 | 0.32 | 1.72 | 3.33 | 1.10 |
| 3.45 | 2.40 | 1.55 | 0.83 | 0.97 | 2.84 | 1.20 | 1.32 | 0.54 | 0.69 | 0.97 | 0.76 | 0.30 | 1.41 | 3.69 | 2.78 |
| 3.55 | 2.16 | 1.77 | 1.00 | 0.92 | 2.44 | 1.10 | 1.15 | 0.75 | 0.72 | 0.91 | 0.82 | 0.33 | 1.33 | 3.71 | 4.21 |
| 3.65 | 2.26 | 1.80 | 1.11 | 0.76 | 1.89 | 0.97 | 1.06 | 0.96 | 0.66 | 0.85 | 0.78 | 0.35 | 1.02 | 3.16 | 4.77 |
| 3.75 | 2.17 | 1.86 | 1.41 | 0.72 | 1.49 | 1.16 | 1.02 | 1.09 | 0.65 | 0.82 | 0.93 | 0.35 | 0.89 | 2.57 | 3.74 |
| 3.85 | 2.37 | 1.82 | 1.72 | 0.67 | 1.15 | 1.03 | 0.93 | 1.24 | 0.65 | 0.81 | 1.02 | 0.44 | 0.89 | 1.93 | 2.49 |
| 3.95 | 2.01 | 1.98 | 1.87 | 0.60 | 0.85 | 1.04 | 0.86 | 1.36 | 0.61 | 0.81 | 1.16 | 0.59 | 1.00 | 1.32 | 1.20 |
| 4.05 | 1.77 | 1.79 | 1.82 | 0.65 | 0.72 | 0.99 | 0.83 | 1.37 | 0.69 | 0.81 | 1.23 | 0.82 | 0.90 | 0.94 | 0.50 |
| 4.15 | 1.38 | 1.72 | 1.70 | 0.60 | 0.49 | 0.94 | 0.89 | 1.25 | 0.73 | 0.86 | 1.25 | 1.07 | 0.97 | 0.65 | 0.18 |
| 4.25 | 1.28 | 1.58 | 1.47 | 0.58 | 0.42 | 0.74 | 0.91 | 1.19 | 1.02 | 0.86 | 1.22 | 1.28 | 0.82 | 0.46 | 0.11 |
| 4.35 | 1.09 | 1.45 | 1.29 | 0.69 | 0.39 | 0.95 | 1.02 | 0.95 | 1.04 | 0.88 | 1.19 | 1.47 | 0.90 | 0.35 | 0.13 |
| 4.45 | 0.89 | 1.16 | 1.07 | 0.66 | 0.35 | 0.78 | 1.04 | 0.94 | 1.17 | 0.90 | 1.15 | 1.43 | 0.91 | 0.29 | 0.19 |
| 4.55 | 0.76 | 1.06 | 0.92 | 0.70 | 0.35 | 0.63 | 1.14 | 0.85 | 1.05 | 0.90 | 1.02 | 1.34 | 0.78 | 0.27 | 0.31 |
| 4.65 | 0.55 | 0.73 | 0.79 | 0.70 | 0.49 | 0.62 | 1.13 | 0.91 | 1.12 | 0.85 | 0.97 | 1.27 | 0.99 | 0.28 | 0.42 |
| 4.75 | 0.43 | 0.65 | 0.83 | 0.85 | 0.57 | 0.58 | 1.15 | 0.99 | 1.19 | 0.84 | 0.96 | 1.22 | 0.82 | 0.39 | 0.47 |
| 4.85 | 0.40 | 0.59 | 0.81 | 0.96 | 0.47 | 0.47 | 1.12 | 1.03 | 1.18 | 0.88 | 0.95 | 1.20 | 0.84 | 0.44 | 0.63 |
| 4.95 | 0.33 | 0.47 | 0.84 | 0.94 | 0.49 | 0.47 | 1.26 | 1.17 | 1.28 | 0.91 | 0.99 | 1.12 | 0.92 | 0.51 | 0.66 |
| 5.05 | 0.33 | 0.38 | 0.85 | 1.06 | 0.43 | 0.51 | 1.32 | 1.17 | 1.22 | 0.86 | 1.07 | 1.09 | 0.84 | 0.57 | 0.57 |
| 5.15 | 0.31 | 0.38 | 0.93 | 1.08 | 0.49 | 0.67 | 1.35 | 1.22 | 1.22 | 0.84 | 0.99 | 0.98 | 0.81 | 0.66 | 0.46 |
| 5.25 | 0.32 | 0.34 | 0.94 | 1.09 | 0.49 | 0.70 | 1.37 | 1.17 | 1.21 | 0.82 | 1.00 | 0.96 | 0.80 | 0.70 | 0.40 |
| 5.35 | 0.34 | 0.34 | 1.02 | 1.12 | 0.67 | 0.68 | 1.27 | 1.14 | 1.02 | 0.85 | 1.03 | 0.91 | 0.60 | 0.82 | 0.40 |
| 5.45 | 0.27 | 0.35 | 1.07 | 1.20 | 0.87 | 0.71 | 1.26 | 1.15 | 0.97 | 0.90 | 1.04 | 0.89 | 0.57 | 0.91 | 0.32 |
| 5.55 | 0.30 | 0.33 | 1.05 | 1.36 | 1.14 | 0.64 | 1.19 | 1.12 | 1.07 | 0.97 | 1.02 | 0.90 | 0.49 | 0.96 | 0.25 |
| 5.65 | 0.29 | 0.28 | 1.01 | 1.54 | 1.41 | 0.42 | 1.13 | 1.12 | 0.99 | 1.04 | 1.09 | 0.88 | 0.50 | 1.13 | 0.27 |
| 5.75 | 0.33 | 0.31 | 1.01 | 1.57 | 1.79 | 0.42 | 1.04 | 1.05 | 1.09 | 1.13 | 1.08 | 0.88 | 0.47 | 1.09 | 0.41 |
| 5.85 | 0.30 | 0.35 | 1.01 | 1.67 | 2.05 | 0.30 | 1.05 | 1.09 | 1.10 | 1.16 | 1.04 | 0.84 | 0.61 | 1.22 | 0.52 |
| 5.95 | 0.26 | 0.42 | 0.98 | 1.66 | 2.06 | 0.29 | 1.06 | 1.14 | 1.24 | 1.16 | 1.04 | 0.77 | 0.68 | 1.40 | 0.75 |

At 1725 K:

| r (Å) | C–C | C–N | C–O | C–Mn | C–Y | N–N | N–O | N–Mn | N–Y | O–O | O–Mn | O–Y | Mn–Mn | Mn–Y | Y–Y |
| --- | --- | --- | --- | --- | --- | --- | --- | --- | --- | --- | --- | --- | --- | --- | --- |
| 1.05 | 0 | 0.04 | 0 | 0 | 0 | 0 | 0 | 0 | 0 | 0 | 0 | 0 | 0 | 0 | 0 |
| 1.15 | 0 | 12.23 | 1.23 | 0 | 0 | 0 | 0 | 0 | 0 | 0 | 0 | 0 | 0 | 0 | 0 |
| 1.25 | 0 | 30.50 | 11.07 | 0 | 0 | 0 | 0 | 0 | 0 | 0 | 0 | 0 | 0 | 0 | 0 |
| 1.35 | 0 | 4.73 | 7.77 | 0 | 0 | 0 | 0 | 0 | 0 | 0 | 0 | 0 | 0 | 0 | 0 |
| 1.45 | 0 | 0.11 | 1.42 | 0 | 0 | 0 | 0 | 0 | 0 | 0 | 0 | 0 | 0 | 0 | 0 |
| 1.55 | 0 | 0 | 0.14 | 0 | 0 | 0 | 0 | 0 | 0 | 0 | 0 | 0 | 0 | 0 | 0 |
| 1.65 | 0 | 0 | 0 | 0 | 0 | 0 | 0 | 0 | 0 | 0 | 0 | 0 | 0 | 0 | 0 |
| 1.75 | 0 | 0 | 0 | 0 | 0 | 0 | 0 | 0.03 | 0 | 0 | 0.24 | 0 | 0 | 0 | 0 |
| 1.85 | 0 | 0 | 0 | 0 | 0 | 0 | 0 | 0.57 | 0 | 0 | 1.30 | 0.04 | 0 | 0 | 0 |
| 1.95 | 0 | 0 | 0 | 0 | 0 | 0 | 0 | 1.85 | 0 | 0.02 | 3.00 | 0.50 | 0 | 0 | 0 |
| 2.05 | 0 | 0 | 0 | 0 | 0 | 0 | 0 | 3.08 | 0.08 | 0.30 | 3.56 | 2.16 | 0 | 0 | 0 |
| 2.15 | 0 | 0 | 0 | 0 | 0 | 0 | 0 | 3.18 | 0.31 | 1.37 | 3.36 | 4.28 | 0 | 0 | 0 |
| 2.25 | 0 | 0.01 | 0.02 | 0.06 | 0 | 0.02 | 0.01 | 2.37 | 1.00 | 1.92 | 2.35 | 4.61 | 0 | 0 | 0 |
| 2.35 | 0 | 0 | 0.10 | 0.05 | 0 | 2.25 | 0.04 | 2.10 | 2.06 | 1.08 | 1.55 | 3.89 | 0.03 | 0 | 0 |
| 2.45 | 0.01 | 0.03 | 0.18 | 0.22 | 0.01 | 7.15 | 0.16 | 1.23 | 2.48 | 0.47 | 1.22 | 2.93 | 0.08 | 0 | 0 |
| 2.55 | 0.07 | 0.06 | 0.29 | 0.65 | 0.01 | 2.51 | 0.36 | 0.82 | 2.53 | 0.62 | 0.89 | 1.92 | 0.22 | 0 | 0 |
| 2.65 | 0.19 | 0.12 | 0.36 | 1.02 | 0.11 | 0.30 | 0.73 | 0.75 | 2.02 | 1.01 | 0.71 | 1.30 | 0.39 | 0.01 | 0 |
| 2.75 | 0.30 | 0.17 | 0.54 | 1.41 | 0.36 | 0.18 | 1.18 | 0.53 | 1.69 | 1.37 | 0.61 | 1.03 | 0.79 | 0.04 | 0 |
| 2.85 | 0.38 | 0.34 | 0.66 | 2.21 | 0.74 | 0.36 | 1.46 | 0.38 | 1.27 | 1.73 | 0.59 | 0.71 | 1.00 | 0.14 | 0 |
| 2.95 | 0.67 | 0.41 | 0.76 | 2.36 | 1.05 | 0.35 | 1.85 | 0.36 | 1.00 | 1.70 | 0.49 | 0.61 | 1.27 | 0.37 | 0.01 |
| 3.05 | 0.94 | 0.71 | 0.77 | 2.44 | 1.55 | 0.78 | 1.84 | 0.39 | 0.84 | 1.60 | 0.54 | 0.46 | 1.46 | 0.96 | 0.01 |
| 3.15 | 1.14 | 0.86 | 0.72 | 2.30 | 1.97 | 0.85 | 1.78 | 0.47 | 0.67 | 1.54 | 0.57 | 0.45 | 1.84 | 1.81 | 0.15 |
| 3.25 | 1.65 | 0.99 | 0.74 | 1.77 | 2.49 | 1.00 | 1.66 | 0.40 | 0.80 | 1.32 | 0.66 | 0.36 | 1.49 | 2.45 | 0.51 |
| 3.35 | 2.08 | 1.29 | 0.77 | 1.54 | 2.74 | 1.02 | 1.59 | 0.51 | 0.70 | 1.11 | 0.67 | 0.37 | 1.59 | 3.10 | 1.29 |
| 3.45 | 2.29 | 1.47 | 0.92 | 1.10 | 2.74 | 1.11 | 1.35 | 0.69 | 0.72 | 0.98 | 0.75 | 0.37 | 1.36 | 3.33 | 2.91 |
| 3.55 | 2.22 | 1.59 | 1.02 | 0.82 | 2.28 | 0.97 | 1.20 | 0.81 | 0.69 | 0.99 | 0.81 | 0.39 | 1.38 | 3.48 | 3.57 |
| 3.65 | 2.33 | 1.82 | 1.25 | 0.77 | 1.78 | 1.18 | 1.01 | 0.95 | 0.75 | 0.90 | 0.82 | 0.33 | 1.17 | 3.08 | 3.97 |
| 3.75 | 2.24 | 1.96 | 1.44 | 0.62 | 1.53 | 1.15 | 0.93 | 1.11 | 0.59 | 0.78 | 0.93 | 0.44 | 0.94 | 2.64 | 3.67 |
| 3.85 | 2.16 | 2.11 | 1.62 | 0.68 | 1.14 | 0.96 | 0.95 | 1.20 | 0.62 | 0.82 | 0.98 | 0.49 | 0.87 | 2.05 | 2.51 |
| 3.95 | 2.00 | 1.85 | 1.75 | 0.68 | 0.91 | 0.96 | 0.91 | 1.22 | 0.65 | 0.81 | 1.10 | 0.63 | 0.84 | 1.55 | 1.38 |
| 4.05 | 1.64 | 1.80 | 1.75 | 0.66 | 0.77 | 0.85 | 0.83 | 1.37 | 0.84 | 0.81 | 1.11 | 0.78 | 0.81 | 1.19 | 0.89 |
| 4.15 | 1.58 | 1.60 | 1.66 | 0.55 | 0.60 | 0.99 | 0.91 | 1.21 | 0.92 | 0.79 | 1.29 | 1.03 | 0.91 | 0.73 | 0.43 |
| 4.25 | 1.29 | 1.46 | 1.49 | 0.64 | 0.53 | 0.86 | 0.90 | 1.22 | 0.95 | 0.83 | 1.23 | 1.23 | 0.86 | 0.57 | 0.28 |
| 4.35 | 1.09 | 1.35 | 1.28 | 0.62 | 0.50 | 0.70 | 1.01 | 0.99 | 1.05 | 0.88 | 1.18 | 1.30 | 0.92 | 0.38 | 0.16 |
| 4.45 | 0.87 | 1.09 | 1.05 | 0.67 | 0.44 | 0.83 | 1.06 | 0.92 | 1.02 | 0.88 | 1.16 | 1.37 | 0.90 | 0.36 | 0.22 |
| 4.55 | 0.79 | 1.06 | 0.94 | 0.73 | 0.45 | 0.60 | 1.19 | 0.97 | 1.01 | 0.89 | 1.05 | 1.35 | 1.01 | 0.38 | 0.34 |
| 4.65 | 0.55 | 0.73 | 0.90 | 0.75 | 0.49 | 0.67 | 1.13 | 0.92 | 1.10 | 0.90 | 0.99 | 1.31 | 0.93 | 0.34 | 0.47 |
| 4.75 | 0.47 | 0.74 | 0.82 | 0.91 | 0.49 | 0.55 | 1.15 | 0.90 | 1.09 | 0.85 | 0.99 | 1.21 | 1.02 | 0.40 | 0.46 |
| 4.85 | 0.47 | 0.67 | 0.84 | 0.92 | 0.53 | 0.55 | 1.24 | 1.06 | 1.24 | 0.91 | 0.96 | 1.11 | 0.86 | 0.38 | 0.47 |
| 4.95 | 0.41 | 0.53 | 0.83 | 0.97 | 0.45 | 0.54 | 1.29 | 1.09 | 1.19 | 0.90 | 0.97 | 1.13 | 0.94 | 0.47 | 0.56 |
| 5.05 | 0.35 | 0.44 | 0.89 | 1.00 | 0.49 | 0.53 | 1.31 | 1.14 | 1.19 | 0.87 | 0.97 | 1.03 | 0.81 | 0.56 | 0.47 |
| 5.15 | 0.34 | 0.38 | 0.94 | 1.03 | 0.51 | 0.58 | 1.31 | 1.13 | 1.23 | 0.88 | 0.99 | 1.03 | 0.85 | 0.63 | 0.44 |
| 5.25 | 0.32 | 0.35 | 1.01 | 0.99 | 0.56 | 0.69 | 1.30 | 1.23 | 1.20 | 0.84 | 0.95 | 1.01 | 0.71 | 0.70 | 0.42 |
| 5.35 | 0.32 | 0.38 | 1.01 | 1.08 | 0.70 | 0.66 | 1.36 | 1.20 | 1.00 | 0.85 | 1.00 | 0.97 | 0.60 | 0.80 | 0.35 |
| 5.45 | 0.35 | 0.37 | 1.02 | 1.15 | 0.90 | 0.76 | 1.21 | 1.14 | 1.16 | 0.92 | 1.05 | 0.93 | 0.58 | 0.91 | 0.31 |
| 5.55 | 0.33 | 0.30 | 1.01 | 1.30 | 1.08 | 0.57 | 1.18 | 1.07 | 1.09 | 0.97 | 1.03 | 0.91 | 0.47 | 0.88 | 0.40 |
| 5.65 | 0.31 | 0.34 | 1.02 | 1.50 | 1.45 | 0.49 | 1.10 | 1.10 | 1.03 | 1.02 | 1.06 | 0.94 | 0.47 | 1.01 | 0.41 |
| 5.75 | 0.26 | 0.32 | 0.97 | 1.54 | 1.64 | 0.39 | 1.07 | 1.07 | 1.08 | 1.07 | 1.10 | 0.90 | 0.54 | 1.13 | 0.47 |
| 5.85 | 0.28 | 0.39 | 0.97 | 1.61 | 1.91 | 0.30 | 1.07 | 1.10 | 1.19 | 1.11 | 1.08 | 0.88 | 0.48 | 1.33 | 0.55 |
| 5.95 | 0.24 | 0.48 | 0.96 | 1.67 | 1.91 | 0.30 | 1.02 | 1.07 | 1.20 | 1.12 | 1.02 | 0.86 | 0.58 | 1.30 | 0.89 |

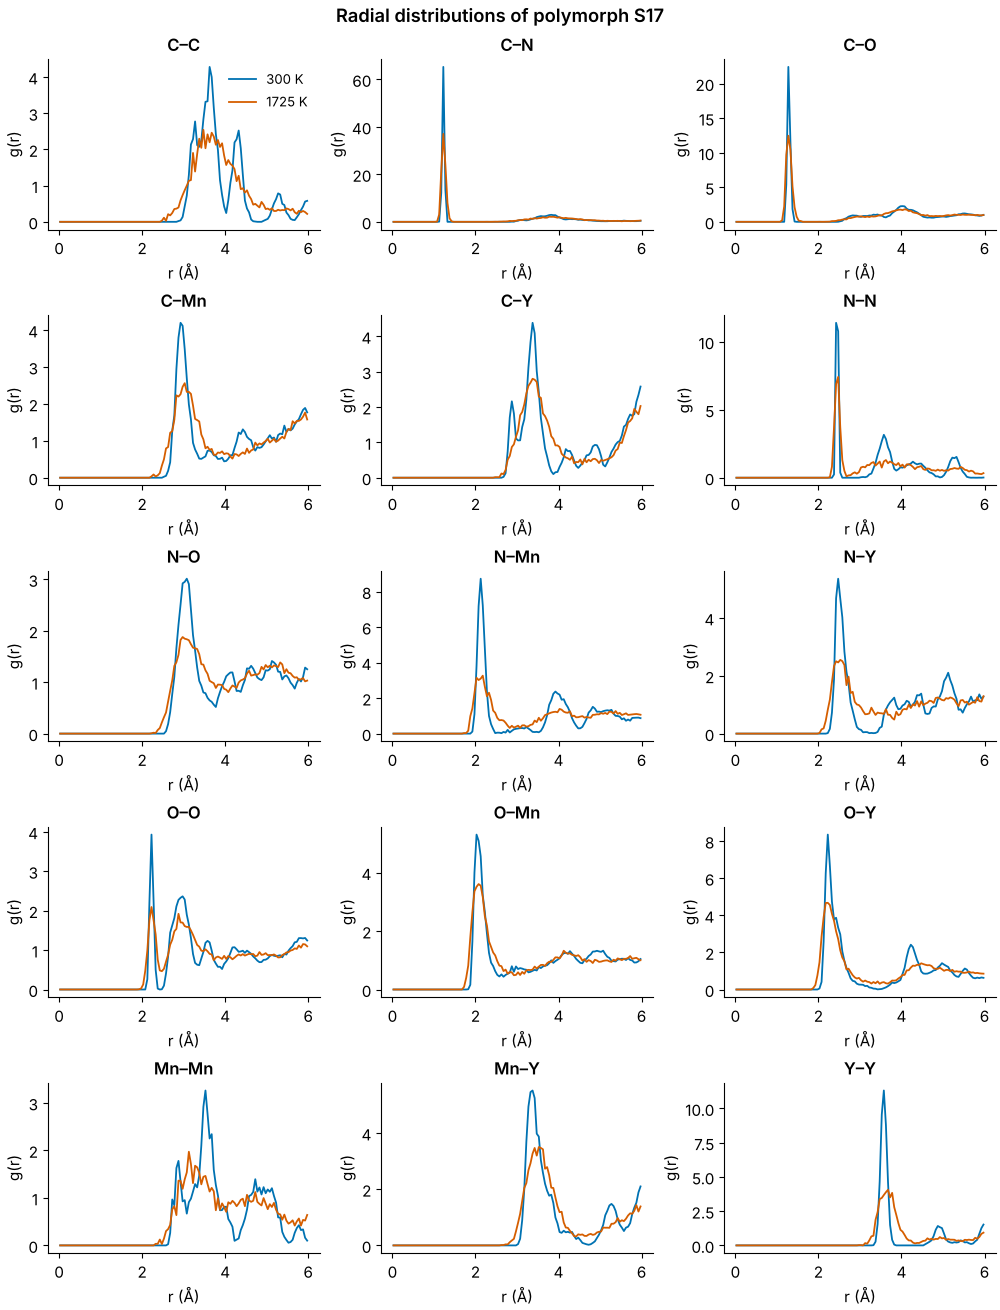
The radial distribution of each pair of elements in polymorph S17, at 300 and 1725 K.

The number of neighbours is the integral of 4πr²ρ g(r) out to the minimum after the first peak, on the finer steps. A peak under 0.8 doesn't count, and a pair is left out unless g(r), smoothed, then falls to under 1 and under 0.6 of the peak within the range gathered.

| T (K) | Pair | Peak (Å) | Height | Minimum (Å) | Of the second round the first | Of the first round the second |
| --- | --- | --- | --- | --- | --- | --- |
| 300 | C–C | 3.62 | 4.3 | 4.05 | 4.01 | 4.01 |
| 650 | C–C | 3.48 | 3.4 | 4.90 | 5.99 | 5.99 |
| 1000 | C–C | 3.48 | 2.8 | 4.95 | 5.99 | 5.99 |
| 1725 | C–C | 3.68 | 2.5 | 5.75 | 6.88 | 6.88 |
| 300 | C–N | 1.23 | 65.2 | 1.45 | 1.00 | 1.00 |
| 650 | C–N | 1.23 | 51.7 | 1.55 | 1.00 | 1.00 |
| 1000 | C–N | 1.23 | 40.7 | 1.60 | 1.00 | 1.00 |
| 1375 | C–N | 1.23 | 41.3 | 1.60 | 1.00 | 1.00 |
| 1725 | C–N | 1.23 | 37.0 | 1.60 | 1.00 | 1.00 |
| 300 | C–O | 1.28 | 22.4 | 1.60 | 1.50 | 0.50 |
| 650 | C–O | 1.28 | 17.7 | 1.65 | 1.50 | 0.50 |
| 1000 | C–O | 1.28 | 16.2 | 1.65 | 1.50 | 0.50 |
| 1375 | C–O | 1.28 | 14.5 | 1.75 | 1.50 | 0.50 |
| 1725 | C–O | 1.28 | 12.5 | 1.75 | 1.50 | 0.50 |
| 300 | C–Mn | 2.93 | 4.2 | 4.00 | 2.73 | 2.73 |
| 650 | C–Mn | 3.03 | 3.6 | 3.90 | 2.80 | 2.80 |
| 1000 | C–Mn | 3.08 | 3.1 | 3.85 | 2.71 | 2.71 |
| 1375 | C–Mn | 3.03 | 2.7 | 4.25 | 3.22 | 3.22 |
| 1725 | C–Mn | 3.03 | 2.6 | 4.20 | 3.13 | 3.13 |
| 650 | C–Y | 3.33 | 3.5 | 4.40 | 4.01 | 4.01 |
| 1000 | C–Y | 3.38 | 3.3 | 4.40 | 4.01 | 4.01 |
| 1375 | C–Y | 3.43 | 3.1 | 4.50 | 4.12 | 4.12 |
| 1725 | C–Y | 3.38 | 2.8 | 4.50 | 4.11 | 4.11 |
| 300 | N–N | 2.43 | 11.4 | 2.70 | 1.00 | 1.00 |
| 650 | N–N | 2.48 | 9.4 | 2.75 | 1.00 | 1.00 |
| 1000 | N–N | 2.48 | 8.4 | 2.75 | 1.00 | 1.00 |
| 1375 | N–N | 2.48 | 8.2 | 2.75 | 1.01 | 1.01 |
| 1725 | N–N | 2.48 | 7.4 | 2.75 | 1.03 | 1.03 |
| 300 | N–O | 3.08 | 3.0 | 3.75 | 7.29 | 2.43 |
| 650 | N–O | 3.18 | 2.4 | 3.85 | 8.09 | 2.70 |
| 1000 | N–O | 3.03 | 2.2 | 3.95 | 8.52 | 2.84 |
| 1375 | N–O | 3.08 | 2.0 | 4.05 | 8.85 | 2.95 |
| 1725 | N–O | 2.98 | 1.9 | 4.10 | 8.90 | 2.97 |
| 300 | N–Mn | 2.12 | 8.7 | 2.60 | 1.26 | 1.26 |
| 650 | N–Mn | 2.12 | 4.6 | 3.35 | 1.48 | 1.48 |
| 1000 | N–Mn | 2.12 | 4.4 | 3.30 | 1.44 | 1.44 |
| 1375 | N–Mn | 2.08 | 3.9 | 3.15 | 1.32 | 1.32 |
| 1725 | N–Mn | 2.18 | 3.3 | 2.95 | 1.20 | 1.20 |
| 300 | N–Y | 2.48 | 5.4 | 3.30 | 1.50 | 1.50 |
| 650 | N–Y | 2.48 | 3.8 | 3.95 | 2.50 | 2.50 |
| 1000 | N–Y | 2.53 | 3.3 | 3.90 | 2.43 | 2.43 |
| 1375 | N–Y | 2.48 | 3.0 | 3.90 | 2.41 | 2.41 |
| 1725 | N–Y | 2.53 | 2.5 | 3.80 | 2.23 | 2.23 |
| 300 | O–O | 2.23 | 3.9 | 2.50 | 1.00 | 1.00 |
| 650 | O–O | 2.23 | 3.1 | 2.45 | 1.01 | 1.01 |
| 1000 | O–O | 2.23 | 2.7 | 2.50 | 1.05 | 1.05 |
| 1375 | O–O | 2.23 | 2.4 | 2.50 | 1.06 | 1.06 |
| 1725 | O–O | 2.23 | 2.1 | 2.50 | 1.08 | 1.08 |
| 300 | O–Mn | 2.02 | 5.3 | 2.65 | 1.13 | 3.40 |
| 650 | O–Mn | 2.02 | 4.5 | 2.95 | 1.40 | 4.19 |
| 1000 | O–Mn | 2.08 | 4.1 | 3.10 | 1.49 | 4.48 |
| 1375 | O–Mn | 2.02 | 4.2 | 2.95 | 1.33 | 3.99 |
| 1725 | O–Mn | 2.08 | 3.6 | 3.00 | 1.37 | 4.11 |
| 300 | O–Y | 2.23 | 8.3 | 3.45 | 2.17 | 6.50 |
| 650 | O–Y | 2.23 | 6.2 | 3.35 | 2.12 | 6.35 |
| 1000 | O–Y | 2.18 | 5.4 | 3.40 | 2.12 | 6.35 |
| 1375 | O–Y | 2.23 | 5.3 | 3.45 | 2.13 | 6.40 |
| 1725 | O–Y | 2.23 | 4.7 | 3.65 | 2.23 | 6.69 |
| 300 | Mn–Mn | 2.88 | 1.8 | 3.10 | 0.57 | 0.57 |
| 650 | Mn–Mn | 2.98 | 2.0 | 4.00 | 2.73 | 2.73 |
| 1000 | Mn–Mn | 3.23 | 2.0 | 4.05 | 2.72 | 2.72 |
| 1375 | Mn–Mn | 3.18 | 1.8 | 5.65 | 6.78 | 6.78 |
| 1725 | Mn–Mn | 3.12 | 2.0 | 5.60 | 6.64 | 6.64 |
| 300 | Mn–Y | 3.38 | 5.5 | 4.75 | 5.25 | 5.25 |
| 650 | Mn–Y | 3.48 | 4.9 | 4.30 | 5.00 | 5.00 |
| 1000 | Mn–Y | 3.48 | 4.3 | 4.40 | 5.03 | 5.03 |
| 1375 | Mn–Y | 3.43 | 3.8 | 4.60 | 5.15 | 5.15 |
| 1725 | Mn–Y | 3.53 | 3.5 | 4.45 | 4.97 | 4.97 |
| 300 | Y–Y | 3.58 | 11.3 | 4.00 | 4.00 | 4.00 |
| 650 | Y–Y | 3.58 | 6.9 | 4.25 | 4.00 | 4.00 |
| 1000 | Y–Y | 3.58 | 6.1 | 4.25 | 4.00 | 4.00 |
| 1375 | Y–Y | 3.68 | 4.8 | 4.30 | 4.01 | 4.01 |
| 1725 | Y–Y | 3.68 | 4.1 | 4.40 | 4.06 | 4.06 |

### Vibrational spectra

Each element's spectrum is the power of the Fourier transform of its velocities, in overlapping windows of 4 ps, with the frequencies corrected for the time step. For comparison the 672 harmonic modes of the same box were found at 0 K by finite displacements, up to 64.8 THz, and none is imaginary beyond 0.3i THz. The difference between the two is from expansion and anharmonic motion.

The spectrum of C in 1/THz, smoothed by a Gaussian of σ = 0.75 THz, up to 74.4 THz and without the empty rows:

| THz | Harmonic | 300 K | 650 K | 1000 K | 1375 K | 1725 K |
| --- | --- | --- | --- | --- | --- | --- |
| 0.62 | 0.002 | 0.002 | 0.004 | 0.004 | 0.006 | 0.006 |
| 1.88 | 0.011 | 0.012 | 0.013 | 0.015 | 0.018 | 0.019 |
| 3.12 | 0.021 | 0.022 | 0.023 | 0.023 | 0.027 | 0.026 |
| 4.38 | 0.025 | 0.025 | 0.027 | 0.027 | 0.031 | 0.029 |
| 5.62 | 0.027 | 0.027 | 0.030 | 0.030 | 0.033 | 0.030 |
| 6.88 | 0.030 | 0.031 | 0.031 | 0.030 | 0.030 | 0.027 |
| 8.12 | 0.034 | 0.031 | 0.026 | 0.025 | 0.024 | 0.022 |
| 9.38 | 0.026 | 0.022 | 0.017 | 0.017 | 0.017 | 0.017 |
| 10.62 | 0.014 | 0.013 | 0.013 | 0.013 | 0.013 | 0.012 |
| 11.88 | 0.013 | 0.013 | 0.011 | 0.010 | 0.010 | 0.009 |
| 13.12 | 0.014 | 0.012 | 0.007 | 0.007 | 0.007 | 0.007 |
| 14.38 | 0.006 | 0.006 | 0.004 | 0.005 | 0.006 | 0.006 |
| 15.62 | 0.003 | 0.004 | 0.004 | 0.005 | 0.006 | 0.007 |
| 16.88 | 0.002 | 0.003 | 0.006 | 0.009 | 0.010 | 0.013 |
| 18.12 | 0.005 | 0.012 | 0.023 | 0.023 | 0.028 | 0.034 |
| 19.38 | 0.059 | 0.056 | 0.066 | 0.064 | 0.062 | 0.061 |
| 20.62 | 0.090 | 0.076 | 0.072 | 0.064 | 0.054 | 0.048 |
| 21.88 | 0.021 | 0.024 | 0.024 | 0.025 | 0.023 | 0.022 |
| 23.12 | 0.004 | 0.005 | 0.007 | 0.009 | 0.013 | 0.017 |
| 24.38 | 0.014 | 0.019 | 0.028 | 0.032 | 0.041 | 0.042 |
| 25.62 | 0.068 | 0.065 | 0.062 | 0.054 | 0.048 | 0.038 |
| 26.88 | 0.021 | 0.018 | 0.013 | 0.011 | 0.010 | 0.009 |
| 28.12 | 0.000 | 0.001 | 0.002 | 0.002 | 0.003 | 0.004 |
| 29.38 | 0.000 | 0.000 | 0.001 | 0.002 | 0.003 | 0.003 |
| 30.62 | 0.000 | 0.001 | 0.002 | 0.002 | 0.003 | 0.003 |
| 31.88 | 0.002 | 0.002 | 0.003 | 0.003 | 0.003 | 0.003 |
| 33.12 | 0.001 | 0.001 | 0.002 | 0.002 | 0.002 | 0.003 |
| 34.38 | 0.000 | 0.000 | 0.001 | 0.001 | 0.002 | 0.003 |
| 35.62 | 0.000 | 0.000 | 0.001 | 0.001 | 0.003 | 0.004 |
| 36.88 | 0.000 | 0.000 | 0.002 | 0.002 | 0.005 | 0.007 |
| 38.12 | 0.000 | 0.001 | 0.004 | 0.005 | 0.010 | 0.013 |
| 39.38 | 0.001 | 0.004 | 0.016 | 0.015 | 0.019 | 0.021 |
| 40.62 | 0.019 | 0.031 | 0.034 | 0.026 | 0.026 | 0.027 |
| 41.88 | 0.061 | 0.042 | 0.024 | 0.023 | 0.027 | 0.030 |
| 43.12 | 0.014 | 0.012 | 0.014 | 0.020 | 0.028 | 0.028 |
| 44.38 | 0.006 | 0.015 | 0.024 | 0.026 | 0.027 | 0.022 |
| 45.62 | 0.041 | 0.041 | 0.038 | 0.024 | 0.018 | 0.014 |
| 46.88 | 0.044 | 0.030 | 0.017 | 0.011 | 0.008 | 0.007 |
| 48.12 | 0.006 | 0.005 | 0.004 | 0.004 | 0.004 | 0.004 |
| 49.38 | 0.000 | 0.001 | 0.001 | 0.002 | 0.002 | 0.002 |
| 50.62 | 0.000 | 0.000 | 0.001 | 0.001 | 0.002 | 0.002 |
| 51.88 | 0.000 | 0.000 | 0.001 | 0.001 | 0.001 | 0.002 |
| 53.12 | 0.000 | 0.000 | 0.001 | 0.001 | 0.001 | 0.002 |
| 54.38 | 0.000 | 0.000 | 0.000 | 0.001 | 0.001 | 0.002 |
| 55.62 | 0.000 | 0.000 | 0.001 | 0.001 | 0.002 | 0.003 |
| 56.88 | 0.000 | 0.000 | 0.001 | 0.003 | 0.005 | 0.009 |
| 58.12 | 0.000 | 0.001 | 0.003 | 0.014 | 0.012 | 0.019 |
| 59.38 | 0.000 | 0.003 | 0.020 | 0.036 | 0.024 | 0.025 |
| 60.62 | 0.008 | 0.026 | 0.038 | 0.038 | 0.021 | 0.017 |
| 61.88 | 0.040 | 0.049 | 0.022 | 0.018 | 0.009 | 0.008 |
| 63.12 | 0.034 | 0.023 | 0.007 | 0.006 | 0.003 | 0.003 |
| 64.38 | 0.010 | 0.008 | 0.002 | 0.002 | 0.001 | 0.001 |
| 65.62 | 0.003 | 0.001 | 0.000 | 0.001 | 0.001 | 0.001 |
| 66.88 | 0.000 | 0.000 | 0.000 | 0.000 | 0.001 | 0.001 |
| 68.12 | 0.000 | 0.000 | 0.000 | 0.000 | 0.000 | 0.001 |

The spectrum of N in 1/THz, smoothed by a Gaussian of σ = 0.75 THz, up to 74.4 THz and without the empty rows:

| THz | Harmonic | 300 K | 650 K | 1000 K | 1375 K | 1725 K |
| --- | --- | --- | --- | --- | --- | --- |
| 0.62 | 0.003 | 0.004 | 0.007 | 0.007 | 0.010 | 0.012 |
| 1.88 | 0.015 | 0.018 | 0.023 | 0.026 | 0.032 | 0.036 |
| 3.12 | 0.034 | 0.036 | 0.041 | 0.044 | 0.053 | 0.056 |
| 4.38 | 0.050 | 0.050 | 0.056 | 0.059 | 0.072 | 0.070 |
| 5.62 | 0.057 | 0.060 | 0.071 | 0.075 | 0.084 | 0.079 |
| 6.88 | 0.061 | 0.068 | 0.087 | 0.086 | 0.085 | 0.079 |
| 8.12 | 0.078 | 0.081 | 0.079 | 0.077 | 0.070 | 0.067 |
| 9.38 | 0.074 | 0.070 | 0.049 | 0.051 | 0.049 | 0.050 |
| 10.62 | 0.050 | 0.043 | 0.037 | 0.038 | 0.037 | 0.035 |
| 11.88 | 0.046 | 0.043 | 0.034 | 0.028 | 0.027 | 0.025 |
| 13.12 | 0.037 | 0.032 | 0.017 | 0.016 | 0.016 | 0.016 |
| 14.38 | 0.011 | 0.010 | 0.008 | 0.008 | 0.009 | 0.010 |
| 15.62 | 0.003 | 0.004 | 0.004 | 0.005 | 0.006 | 0.006 |
| 16.88 | 0.001 | 0.002 | 0.004 | 0.005 | 0.006 | 0.007 |
| 18.12 | 0.003 | 0.007 | 0.012 | 0.012 | 0.014 | 0.017 |
| 19.38 | 0.038 | 0.035 | 0.036 | 0.034 | 0.031 | 0.032 |
| 20.62 | 0.056 | 0.047 | 0.039 | 0.034 | 0.028 | 0.026 |
| 21.88 | 0.010 | 0.013 | 0.011 | 0.012 | 0.011 | 0.010 |
| 23.12 | 0.000 | 0.001 | 0.002 | 0.003 | 0.003 | 0.004 |
| 24.38 | 0.000 | 0.000 | 0.001 | 0.001 | 0.002 | 0.002 |
| 25.62 | 0.000 | 0.000 | 0.001 | 0.001 | 0.001 | 0.001 |
| 26.88 | 0.000 | 0.000 | 0.000 | 0.001 | 0.001 | 0.001 |
| 28.12 | 0.000 | 0.000 | 0.000 | 0.000 | 0.001 | 0.001 |
| 29.38 | 0.000 | 0.000 | 0.000 | 0.000 | 0.001 | 0.001 |
| 30.62 | 0.000 | 0.000 | 0.000 | 0.001 | 0.001 | 0.001 |
| 31.88 | 0.000 | 0.000 | 0.000 | 0.001 | 0.001 | 0.001 |
| 33.12 | 0.000 | 0.000 | 0.000 | 0.001 | 0.001 | 0.002 |
| 34.38 | 0.000 | 0.000 | 0.001 | 0.002 | 0.004 | 0.008 |
| 35.62 | 0.000 | 0.000 | 0.005 | 0.011 | 0.014 | 0.021 |
| 36.88 | 0.000 | 0.005 | 0.028 | 0.028 | 0.026 | 0.023 |
| 38.12 | 0.010 | 0.032 | 0.041 | 0.024 | 0.020 | 0.014 |
| 39.38 | 0.080 | 0.046 | 0.024 | 0.018 | 0.016 | 0.014 |
| 40.62 | 0.041 | 0.030 | 0.023 | 0.021 | 0.017 | 0.016 |
| 41.88 | 0.001 | 0.011 | 0.011 | 0.013 | 0.011 | 0.010 |
| 43.12 | 0.000 | 0.001 | 0.002 | 0.003 | 0.003 | 0.003 |
| 44.38 | 0.000 | 0.000 | 0.001 | 0.001 | 0.001 | 0.001 |
| 45.62 | 0.000 | 0.000 | 0.000 | 0.000 | 0.001 | 0.001 |
| 54.38 | 0.000 | 0.000 | 0.000 | 0.000 | 0.000 | 0.001 |
| 55.62 | 0.000 | 0.000 | 0.000 | 0.001 | 0.001 | 0.001 |
| 56.88 | 0.000 | 0.000 | 0.000 | 0.001 | 0.002 | 0.004 |
| 58.12 | 0.000 | 0.000 | 0.001 | 0.006 | 0.005 | 0.008 |
| 59.38 | 0.000 | 0.001 | 0.008 | 0.015 | 0.010 | 0.010 |
| 60.62 | 0.003 | 0.011 | 0.016 | 0.016 | 0.009 | 0.007 |
| 61.88 | 0.016 | 0.020 | 0.009 | 0.007 | 0.004 | 0.003 |
| 63.12 | 0.014 | 0.010 | 0.003 | 0.003 | 0.001 | 0.001 |
| 64.38 | 0.004 | 0.003 | 0.001 | 0.001 | 0.000 | 0.001 |
| 65.62 | 0.001 | 0.001 | 0.000 | 0.000 | 0.000 | 0.000 |

The spectrum of O in 1/THz, smoothed by a Gaussian of σ = 0.75 THz, up to 74.4 THz and without the empty rows:

| THz | Harmonic | 300 K | 650 K | 1000 K | 1375 K | 1725 K |
| --- | --- | --- | --- | --- | --- | --- |
| 0.62 | 0.005 | 0.006 | 0.008 | 0.010 | 0.013 | 0.015 |
| 1.88 | 0.021 | 0.024 | 0.025 | 0.029 | 0.033 | 0.035 |
| 3.12 | 0.037 | 0.039 | 0.041 | 0.044 | 0.046 | 0.048 |
| 4.38 | 0.040 | 0.042 | 0.047 | 0.050 | 0.052 | 0.053 |
| 5.62 | 0.041 | 0.045 | 0.052 | 0.053 | 0.054 | 0.053 |
| 6.88 | 0.058 | 0.062 | 0.055 | 0.054 | 0.051 | 0.050 |
| 8.12 | 0.067 | 0.059 | 0.053 | 0.052 | 0.048 | 0.048 |
| 9.38 | 0.049 | 0.048 | 0.050 | 0.047 | 0.047 | 0.047 |
| 10.62 | 0.048 | 0.046 | 0.042 | 0.046 | 0.048 | 0.047 |
| 11.88 | 0.055 | 0.056 | 0.047 | 0.049 | 0.050 | 0.047 |
| 13.12 | 0.053 | 0.053 | 0.047 | 0.047 | 0.046 | 0.046 |
| 14.38 | 0.045 | 0.046 | 0.044 | 0.046 | 0.045 | 0.044 |
| 15.62 | 0.040 | 0.040 | 0.043 | 0.043 | 0.042 | 0.040 |
| 16.88 | 0.033 | 0.035 | 0.040 | 0.037 | 0.033 | 0.030 |
| 18.12 | 0.036 | 0.033 | 0.031 | 0.025 | 0.022 | 0.020 |
| 19.38 | 0.022 | 0.020 | 0.022 | 0.021 | 0.023 | 0.023 |
| 20.62 | 0.029 | 0.031 | 0.031 | 0.030 | 0.030 | 0.031 |
| 21.88 | 0.029 | 0.028 | 0.027 | 0.026 | 0.023 | 0.025 |
| 23.12 | 0.014 | 0.015 | 0.010 | 0.011 | 0.011 | 0.011 |
| 24.38 | 0.002 | 0.004 | 0.005 | 0.006 | 0.007 | 0.007 |
| 25.62 | 0.006 | 0.007 | 0.007 | 0.007 | 0.006 | 0.006 |
| 26.88 | 0.002 | 0.002 | 0.002 | 0.002 | 0.002 | 0.003 |
| 28.12 | 0.000 | 0.000 | 0.001 | 0.001 | 0.002 | 0.003 |
| 29.38 | 0.000 | 0.000 | 0.001 | 0.002 | 0.003 | 0.005 |
| 30.62 | 0.003 | 0.005 | 0.008 | 0.008 | 0.009 | 0.011 |
| 31.88 | 0.025 | 0.020 | 0.023 | 0.019 | 0.016 | 0.015 |
| 33.12 | 0.014 | 0.009 | 0.009 | 0.009 | 0.008 | 0.007 |
| 34.38 | 0.001 | 0.001 | 0.001 | 0.002 | 0.003 | 0.003 |
| 35.62 | 0.000 | 0.000 | 0.001 | 0.001 | 0.001 | 0.002 |
| 36.88 | 0.000 | 0.000 | 0.001 | 0.001 | 0.001 | 0.002 |
| 38.12 | 0.000 | 0.000 | 0.001 | 0.001 | 0.002 | 0.002 |
| 39.38 | 0.000 | 0.001 | 0.002 | 0.002 | 0.003 | 0.003 |
| 40.62 | 0.003 | 0.004 | 0.005 | 0.004 | 0.003 | 0.004 |
| 41.88 | 0.008 | 0.006 | 0.003 | 0.003 | 0.003 | 0.004 |
| 43.12 | 0.002 | 0.002 | 0.002 | 0.003 | 0.003 | 0.004 |
| 44.38 | 0.001 | 0.002 | 0.003 | 0.003 | 0.003 | 0.003 |
| 45.62 | 0.005 | 0.005 | 0.005 | 0.003 | 0.002 | 0.002 |
| 46.88 | 0.005 | 0.004 | 0.002 | 0.002 | 0.001 | 0.001 |
| 48.12 | 0.001 | 0.001 | 0.001 | 0.001 | 0.001 | 0.001 |

The spectrum of Mn in 1/THz, smoothed by a Gaussian of σ = 0.75 THz, up to 74.4 THz and without the empty rows:

| THz | Harmonic | 300 K | 650 K | 1000 K | 1375 K | 1725 K |
| --- | --- | --- | --- | --- | --- | --- |
| 0.62 | 0.021 | 0.031 | 0.049 | 0.045 | 0.052 | 0.053 |
| 1.88 | 0.094 | 0.117 | 0.121 | 0.117 | 0.124 | 0.126 |
| 3.12 | 0.138 | 0.142 | 0.132 | 0.136 | 0.140 | 0.141 |
| 4.38 | 0.132 | 0.125 | 0.127 | 0.137 | 0.135 | 0.136 |
| 5.62 | 0.119 | 0.113 | 0.118 | 0.120 | 0.111 | 0.110 |
| 6.88 | 0.096 | 0.093 | 0.081 | 0.079 | 0.075 | 0.075 |
| 8.12 | 0.075 | 0.065 | 0.051 | 0.052 | 0.049 | 0.050 |
| 9.38 | 0.041 | 0.035 | 0.036 | 0.034 | 0.032 | 0.031 |
| 10.62 | 0.021 | 0.020 | 0.024 | 0.023 | 0.021 | 0.020 |
| 11.88 | 0.018 | 0.017 | 0.018 | 0.016 | 0.015 | 0.014 |
| 13.12 | 0.015 | 0.014 | 0.010 | 0.010 | 0.010 | 0.009 |
| 14.38 | 0.008 | 0.007 | 0.007 | 0.007 | 0.008 | 0.007 |
| 15.62 | 0.005 | 0.005 | 0.006 | 0.006 | 0.006 | 0.006 |
| 16.88 | 0.004 | 0.005 | 0.006 | 0.005 | 0.005 | 0.005 |
| 18.12 | 0.006 | 0.005 | 0.005 | 0.004 | 0.003 | 0.003 |
| 19.38 | 0.003 | 0.002 | 0.002 | 0.002 | 0.002 | 0.002 |
| 20.62 | 0.001 | 0.001 | 0.001 | 0.001 | 0.001 | 0.001 |
| 21.88 | 0.000 | 0.000 | 0.001 | 0.001 | 0.001 | 0.001 |
| 23.12 | 0.000 | 0.000 | 0.000 | 0.001 | 0.001 | 0.001 |
| 24.38 | 0.000 | 0.000 | 0.000 | 0.000 | 0.000 | 0.001 |

The spectrum of Y in 1/THz, smoothed by a Gaussian of σ = 0.75 THz, up to 74.4 THz and without the empty rows:

| THz | Harmonic | 300 K | 650 K | 1000 K | 1375 K | 1725 K |
| --- | --- | --- | --- | --- | --- | --- |
| 0.62 | 0.019 | 0.020 | 0.029 | 0.028 | 0.031 | 0.036 |
| 1.88 | 0.067 | 0.077 | 0.090 | 0.091 | 0.099 | 0.110 |
| 3.12 | 0.123 | 0.134 | 0.132 | 0.136 | 0.146 | 0.153 |
| 4.38 | 0.158 | 0.153 | 0.146 | 0.153 | 0.152 | 0.145 |
| 5.62 | 0.142 | 0.138 | 0.127 | 0.128 | 0.123 | 0.118 |
| 6.88 | 0.108 | 0.108 | 0.103 | 0.102 | 0.098 | 0.093 |
| 8.12 | 0.087 | 0.082 | 0.077 | 0.072 | 0.065 | 0.059 |
| 9.38 | 0.043 | 0.039 | 0.038 | 0.035 | 0.031 | 0.029 |
| 10.62 | 0.014 | 0.014 | 0.015 | 0.015 | 0.015 | 0.015 |
| 11.88 | 0.008 | 0.009 | 0.009 | 0.009 | 0.009 | 0.010 |
| 13.12 | 0.008 | 0.008 | 0.007 | 0.007 | 0.007 | 0.008 |
| 14.38 | 0.007 | 0.006 | 0.007 | 0.007 | 0.006 | 0.006 |
| 15.62 | 0.005 | 0.005 | 0.006 | 0.005 | 0.005 | 0.005 |
| 16.88 | 0.003 | 0.003 | 0.004 | 0.004 | 0.003 | 0.003 |
| 18.12 | 0.002 | 0.002 | 0.002 | 0.002 | 0.002 | 0.002 |
| 19.38 | 0.001 | 0.001 | 0.001 | 0.001 | 0.001 | 0.001 |
| 20.62 | 0.000 | 0.000 | 0.001 | 0.001 | 0.001 | 0.001 |
| 21.88 | 0.000 | 0.000 | 0.000 | 0.000 | 0.001 | 0.001 |

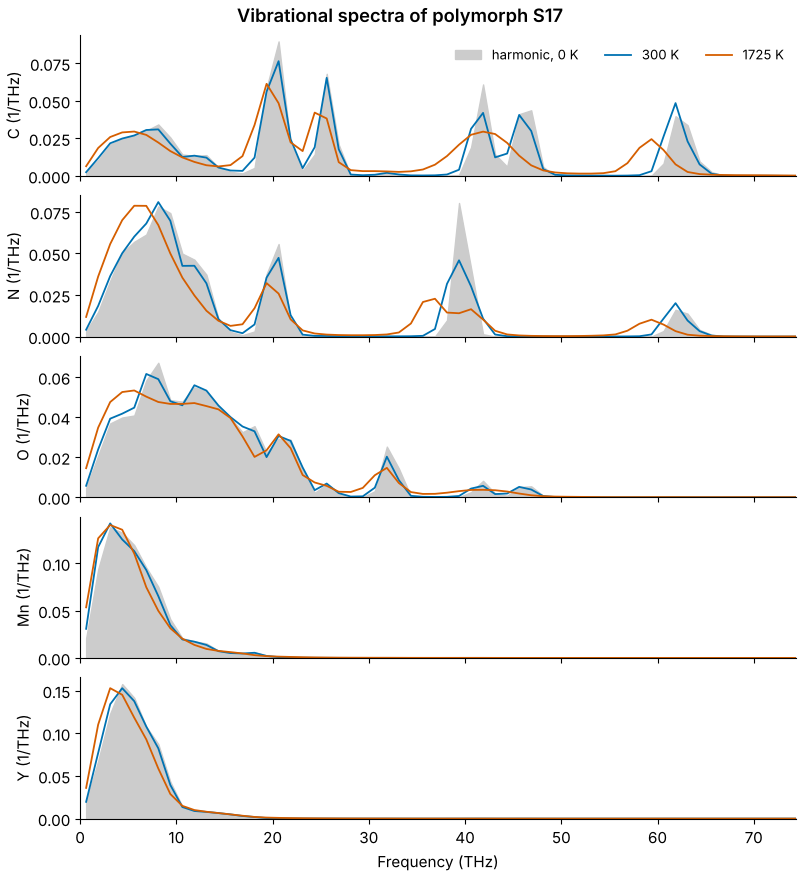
Each element's vibrational spectrum in polymorph S17, from its velocities at 300 and 1725 K, over the harmonic spectrum of the same box at 0 K (grey). Each curve has an area of 1.

Each element's mean frequency is the first moment of its spectrum before smoothing, from 0.2 THz to a quarter above the highest harmonic mode. Broad tails count in it, so it can rise while the peaks fall. The table has it in THz, with the error from the scatter between parts of the run, and its change from the harmonic one.

| Element | Harmonic | 300 K | 650 K | 1000 K | 1375 K | 1725 K |
| --- | --- | --- | --- | --- | --- | --- |
| C | 28.11 | 28.72 ± 0.36 (+2.2%) | 27.53 ± 0.27 (−2.1%) | 28.15 ± 0.81 (+0.1%) | 26.40 ± 0.66 (−6.1%) | 26.84 ± 0.32 (−4.5%) |
| N | 17.58 | 17.67 ± 0.20 (+0.5%) | 17.05 ± 0.26 (−3.0%) | 17.10 ± 0.23 (−2.8%) | 15.28 ± 0.23 (−13.1%) | 15.63 ± 0.06 (−11.1%) |
| O | 13.80 | 13.50 ± 0.09 (−2.2%) | 13.58 ± 0.09 (−1.6%) | 13.23 ± 0.09 (−4.1%) | 13.11 ± 0.05 (−5.0%) | 13.18 ± 0.07 (−4.5%) |
| Mn | 5.75 | 5.51 ± 0.03 (−4.1%) | 5.36 ± 0.07 (−6.8%) | 5.35 ± 0.01 (−7.0%) | 5.24 ± 0.02 (−8.9%) | 5.19 ± 0.02 (−9.7%) |
| Y | 5.61 | 5.56 ± 0.01 (−0.9%) | 5.50 ± 0.04 (−2.1%) | 5.43 ± 0.01 (−3.2%) | 5.29 ± 0.03 (−5.7%) | 5.19 ± 0.08 (−7.6%) |

In the heating the potential warned, for 91% of the configurations, that its answers are less reliable.

In the runs beside the melt the potential warned, for 81% of the configurations, that its answers are less reliable.

In the runs at fixed temperatures the potential warned, for 100% of the configurations, that its answers are less reliable.

## The melt of YMnCNO3

Classical molecular dynamics of the melt in a learned interatomic potential, with diffusion from mean squared displacements and viscosity from the Green–Kubo relation. A melt has no memory of a polymorph, so this holds for the composition. The box holds 224 atoms for 82 ps, so the melt cannot part into two liquids or lose a gas as a real one might, and diffusion in so small a box is somewhat too slow. The nuclei are classical, and the potential has no explicit electrons.

A box of 224 atoms was melted at 2600 K and drawn out into a cube. Copies were run at 1.05, 1.2 and 1.35 times 1880 K, a working value that was set from the runs on polymorph S17 and is not a melting point. Each settled for 12 ps and was measured for 20 ps at zero pressure, and then ran for 50 ps at its mean volume with a weak thermostat. The time step was 2 fs.

A run is left out if it swelled to over 2.5 times the volume of the crystal at rest, as when something boils off, or if its volume drifted steadily by over 6% from the first three tenths of the measured stretch to the last three. So is any run hotter than one that swelled.

| T (K) | Volume over the crystal's | Drift (%) | Kept |
| --- | --- | --- | --- |
| 1970 | 1.20 ± 0.02 | 0.3 | yes |
| 2260 | 1.25 ± 0.01 | -0.5 | yes |
| 2540 | 1.27 ± 0.01 | -0.7 | yes |

### Density and heat capacity

The enthalpy is measured from the crystal at rest, whose volume is 12.16 Å³ per atom. Errors are from five blocks, and are doubled, since a melt's blocks are correlated. The density is 1.66054 × 31.123/V, where 31.123 is the mean atomic mass.

| T set (K) | T found (K) | Enthalpy (meV/atom) | V (Å³/atom) | Density (g/cm³) |
| --- | --- | --- | --- | --- |
| 1970 | 1915 | 669.3 ± 9.2 | 14.56 ± 0.19 | 3.551 ± 0.045 |
| 2260 | 2308 | 804.2 ± 6.6 | 15.16 ± 0.16 | 3.409 ± 0.035 |
| 2540 | 2508 | 870.9 ± 13.7 | 15.41 ± 0.13 | 3.354 ± 0.028 |

A melt that is still settling, or boiling, shows a drift. These are successive tenths of each measured stretch, as the enthalpy and V.

| Tenth | 1970 K | 2260 K | 2540 K |
| --- | --- | --- | --- |
| 1 | 675.1, 14.20 | 797.1, 15.23 | 880.4, 15.66 |
| 2 | 673.1, 14.46 | 802.6, 15.36 | 874.7, 15.34 |
| 3 | 645.8, 14.60 | 809.7, 15.28 | 855.6, 15.49 |
| 4 | 669.3, 14.87 | 811.6, 15.12 | 848.7, 15.53 |
| 5 | 654.3, 14.73 | 800.7, 15.01 | 882.1, 15.12 |
| 6 | 670.2, 14.54 | 798.6, 14.75 | 866.5, 15.28 |
| 7 | 689.9, 14.75 | 789.1, 15.20 | 877.2, 15.46 |
| 8 | 677.6, 14.74 | 805.5, 15.01 | 841.8, 15.17 |
| 9 | 660.7, 14.37 | 803.2, 15.24 | 885.1, 15.33 |
| 10 | 677.3, 14.30 | 824.3, 15.39 | 896.9, 15.69 |

A straight line's slope is Σ (T − T̄) y / Σ (T − T̄)², with the temperatures found, and its error is from the points' errors or their scatter, whichever is larger. With y = ln V the expansion is 17.64/182033 = 97 ± 26 × 10⁻⁶/K, and with y the enthalpy the heat capacity is 61962/182033 = 0.3404 meV/K per atom, or 3.95 ± 0.30 k.

### Structure

g(r) is the density of one element's atoms at a distance r from another's, over their mean density. It was gathered in steps of 0.05 Å, and is printed in steps of 0.1 Å from the first that isn't empty.

At 1970 K:

| r (Å) | C–C | C–N | C–O | C–Mn | C–Y | N–N | N–O | N–Mn | N–Y | O–O | O–Mn | O–Y | Mn–Mn | Mn–Y | Y–Y |
| --- | --- | --- | --- | --- | --- | --- | --- | --- | --- | --- | --- | --- | --- | --- | --- |
| 1.05 | 0 | 0.18 | 0.12 | 0 | 0 | 0 | 0 | 0 | 0 | 0 | 0 | 0 | 0 | 0 | 0 |
| 1.15 | 0 | 14.24 | 2.28 | 0 | 0 | 0 | 0 | 0 | 0 | 0 | 0 | 0 | 0 | 0 | 0 |
| 1.25 | 0 | 29.77 | 10.52 | 0 | 0 | 0 | 0 | 0 | 0 | 0 | 0 | 0 | 0 | 0 | 0 |
| 1.35 | 0 | 9.21 | 7.54 | 0 | 0 | 0 | 0 | 0 | 0 | 0 | 0 | 0 | 0 | 0 | 0 |
| 1.45 | 0 | 1.63 | 1.54 | 0 | 0 | 0 | 0 | 0 | 0 | 0 | 0 | 0 | 0 | 0 | 0 |
| 1.55 | 0 | 0.33 | 0.15 | 0 | 0 | 0 | 0 | 0 | 0 | 0 | 0 | 0 | 0 | 0 | 0 |
| 1.65 | 0 | 0.06 | 0.03 | 0 | 0 | 0 | 0 | 0.01 | 0 | 0 | 0.09 | 0 | 0 | 0 | 0 |
| 1.75 | 0 | 0.02 | 0.01 | 0 | 0 | 0 | 0 | 0.10 | 0 | 0 | 0.64 | 0 | 0 | 0 | 0 |
| 1.85 | 0.01 | 0.01 | 0 | 0.01 | 0 | 0 | 0 | 0.80 | 0 | 0 | 2.13 | 0.13 | 0 | 0 | 0 |
| 1.95 | 0.01 | 0 | 0 | 0.03 | 0 | 0 | 0 | 2.22 | 0.02 | 0.02 | 3.60 | 1.02 | 0 | 0 | 0 |
| 2.05 | 0.13 | 0.01 | 0 | 0.03 | 0 | 0 | 0.02 | 3.49 | 0.18 | 0.30 | 3.67 | 3.19 | 0 | 0 | 0 |
| 2.15 | 0.32 | 0.03 | 0.01 | 0.09 | 0 | 0 | 0.14 | 3.48 | 0.67 | 1.21 | 2.80 | 4.72 | 0 | 0 | 0 |
| 2.25 | 0.54 | 0.02 | 0.03 | 0.25 | 0.01 | 0.14 | 0.33 | 2.90 | 1.32 | 1.78 | 1.99 | 4.79 | 0.02 | 0 | 0 |
| 2.35 | 0.64 | 0.06 | 0.08 | 0.51 | 0.05 | 2.58 | 0.40 | 2.17 | 1.60 | 1.04 | 1.35 | 3.81 | 0.04 | 0 | 0 |
| 2.45 | 0.35 | 0.10 | 0.11 | 0.69 | 0.11 | 6.65 | 0.34 | 1.43 | 1.82 | 0.54 | 1.00 | 2.71 | 0.08 | 0 | 0 |
| 2.55 | 0.29 | 0.13 | 0.22 | 1.16 | 0.33 | 3.38 | 0.35 | 1.17 | 1.62 | 0.63 | 0.72 | 1.84 | 0.20 | 0.01 | 0 |
| 2.65 | 0.13 | 0.23 | 0.30 | 1.62 | 0.60 | 0.76 | 0.49 | 0.88 | 1.27 | 0.95 | 0.57 | 1.26 | 0.48 | 0.06 | 0 |
| 2.75 | 0.25 | 0.41 | 0.39 | 2.11 | 1.01 | 0.63 | 0.76 | 0.73 | 0.96 | 1.29 | 0.52 | 0.91 | 0.71 | 0.13 | 0.01 |
| 2.85 | 0.31 | 0.52 | 0.49 | 2.31 | 1.30 | 0.70 | 0.95 | 0.70 | 0.75 | 1.49 | 0.51 | 0.65 | 0.99 | 0.39 | 0.01 |
| 2.95 | 0.49 | 0.69 | 0.60 | 2.45 | 1.35 | 1.17 | 1.20 | 0.69 | 0.61 | 1.62 | 0.48 | 0.54 | 1.35 | 0.69 | 0.05 |
| 3.05 | 0.63 | 0.73 | 0.73 | 2.36 | 1.61 | 1.20 | 1.23 | 0.70 | 0.55 | 1.63 | 0.46 | 0.46 | 1.46 | 1.13 | 0.22 |
| 3.15 | 0.74 | 0.94 | 0.83 | 2.10 | 1.83 | 1.36 | 1.28 | 0.68 | 0.49 | 1.54 | 0.49 | 0.44 | 1.61 | 1.69 | 0.64 |
| 3.25 | 0.83 | 1.05 | 0.93 | 1.84 | 1.92 | 1.36 | 1.29 | 0.75 | 0.37 | 1.47 | 0.55 | 0.41 | 1.60 | 1.93 | 1.16 |
| 3.35 | 1.05 | 1.16 | 1.08 | 1.39 | 1.89 | 1.34 | 1.27 | 0.75 | 0.42 | 1.34 | 0.56 | 0.43 | 1.70 | 2.17 | 1.81 |
| 3.45 | 1.19 | 1.29 | 1.12 | 1.22 | 1.70 | 1.41 | 1.20 | 0.96 | 0.46 | 1.28 | 0.61 | 0.46 | 1.67 | 2.15 | 2.18 |
| 3.55 | 1.11 | 1.20 | 1.22 | 0.97 | 1.48 | 1.37 | 1.15 | 0.97 | 0.50 | 1.16 | 0.68 | 0.50 | 1.57 | 2.17 | 2.57 |
| 3.65 | 1.13 | 1.37 | 1.24 | 0.86 | 1.15 | 1.39 | 1.06 | 1.08 | 0.58 | 1.12 | 0.71 | 0.57 | 1.42 | 1.98 | 2.73 |
| 3.75 | 1.16 | 1.32 | 1.29 | 0.78 | 0.88 | 1.19 | 1.00 | 1.19 | 0.58 | 1.06 | 0.78 | 0.65 | 1.39 | 1.77 | 2.51 |
| 3.85 | 1.17 | 1.35 | 1.38 | 0.75 | 0.78 | 1.24 | 0.99 | 1.21 | 0.74 | 1.01 | 0.84 | 0.72 | 1.02 | 1.76 | 2.39 |
| 3.95 | 1.21 | 1.40 | 1.39 | 0.81 | 0.68 | 1.25 | 0.93 | 1.30 | 0.84 | 0.96 | 0.91 | 0.81 | 1.07 | 1.43 | 2.12 |
| 4.05 | 1.35 | 1.52 | 1.37 | 0.78 | 0.67 | 1.08 | 0.91 | 1.31 | 0.92 | 0.93 | 1.01 | 0.92 | 0.85 | 1.27 | 1.88 |
| 4.15 | 1.29 | 1.33 | 1.30 | 0.75 | 0.64 | 0.95 | 0.88 | 1.20 | 0.91 | 0.92 | 1.05 | 1.01 | 0.83 | 1.06 | 1.64 |
| 4.25 | 1.26 | 1.33 | 1.26 | 0.78 | 0.65 | 1.06 | 0.82 | 1.32 | 1.03 | 0.94 | 1.08 | 1.09 | 0.73 | 0.95 | 1.26 |
| 4.35 | 1.20 | 1.24 | 1.12 | 0.79 | 0.61 | 0.98 | 0.85 | 1.19 | 1.05 | 1.00 | 1.09 | 1.16 | 0.67 | 0.78 | 1.07 |
| 4.45 | 1.27 | 1.16 | 1.07 | 0.82 | 0.63 | 0.94 | 0.89 | 1.23 | 1.04 | 0.97 | 1.14 | 1.22 | 0.66 | 0.71 | 0.93 |
| 4.55 | 1.26 | 1.10 | 1.04 | 0.86 | 0.71 | 0.87 | 0.86 | 1.15 | 1.11 | 0.94 | 1.16 | 1.24 | 0.71 | 0.64 | 0.71 |
| 4.65 | 1.28 | 1.01 | 0.98 | 0.86 | 0.72 | 0.87 | 0.92 | 1.11 | 1.18 | 0.95 | 1.17 | 1.27 | 0.63 | 0.58 | 0.63 |
| 4.75 | 1.26 | 0.95 | 0.97 | 0.87 | 0.82 | 0.95 | 0.90 | 1.04 | 1.10 | 0.96 | 1.19 | 1.27 | 0.69 | 0.59 | 0.58 |
| 4.85 | 1.20 | 0.91 | 0.93 | 0.92 | 0.77 | 1.02 | 0.92 | 1.06 | 1.15 | 0.93 | 1.10 | 1.27 | 0.70 | 0.58 | 0.49 |
| 4.95 | 1.10 | 0.92 | 0.93 | 0.96 | 0.88 | 1.02 | 0.97 | 1.06 | 1.13 | 0.92 | 1.10 | 1.26 | 0.70 | 0.64 | 0.49 |
| 5.05 | 1.09 | 0.90 | 0.90 | 1.08 | 0.90 | 0.99 | 0.95 | 1.06 | 1.12 | 0.92 | 1.09 | 1.26 | 0.82 | 0.62 | 0.49 |
| 5.15 | 1.05 | 0.89 | 0.91 | 1.03 | 0.96 | 1.00 | 0.97 | 1.02 | 1.09 | 0.93 | 1.08 | 1.18 | 0.79 | 0.64 | 0.54 |
| 5.25 | 1.01 | 0.87 | 0.93 | 1.05 | 1.01 | 1.09 | 0.96 | 1.04 | 1.06 | 0.92 | 1.05 | 1.16 | 0.87 | 0.72 | 0.50 |
| 5.35 | 1.02 | 0.87 | 0.92 | 1.05 | 1.08 | 1.06 | 0.96 | 1.00 | 1.04 | 0.96 | 1.02 | 1.13 | 0.90 | 0.72 | 0.59 |
| 5.45 | 0.90 | 0.86 | 0.90 | 1.07 | 1.10 | 1.05 | 0.97 | 0.96 | 1.00 | 0.97 | 1.02 | 1.08 | 0.94 | 0.87 | 0.64 |
| 5.55 | 0.93 | 0.93 | 0.90 | 1.10 | 1.13 | 1.03 | 0.99 | 0.96 | 0.99 | 1.00 | 0.98 | 1.04 | 0.98 | 0.92 | 0.66 |
| 5.65 | 0.83 | 0.92 | 0.92 | 1.12 | 1.17 | 1.01 | 1.03 | 0.95 | 1.00 | 1.01 | 0.95 | 1.00 | 1.06 | 1.02 | 0.75 |
| 5.75 | 0.82 | 0.95 | 0.92 | 1.12 | 1.15 | 1.03 | 1.01 | 0.96 | 0.94 | 1.04 | 0.93 | 0.95 | 1.06 | 1.07 | 0.77 |
| 5.85 | 0.79 | 0.93 | 0.94 | 1.06 | 1.16 | 1.01 | 1.02 | 0.94 | 0.91 | 1.04 | 0.91 | 0.94 | 1.12 | 1.12 | 0.86 |
| 5.95 | 0.81 | 0.96 | 0.96 | 1.04 | 1.17 | 1.00 | 1.03 | 0.94 | 0.89 | 1.04 | 0.90 | 0.92 | 1.11 | 1.19 | 1.02 |

At 2260 K:

| r (Å) | C–C | C–N | C–O | C–Mn | C–Y | N–N | N–O | N–Mn | N–Y | O–O | O–Mn | O–Y | Mn–Mn | Mn–Y | Y–Y |
| --- | --- | --- | --- | --- | --- | --- | --- | --- | --- | --- | --- | --- | --- | --- | --- |
| 1.05 | 0 | 0.35 | 0.06 | 0 | 0 | 0 | 0 | 0 | 0 | 0 | 0 | 0 | 0 | 0 | 0 |
| 1.15 | 0 | 13.45 | 2.36 | 0 | 0 | 0 | 0 | 0 | 0 | 0 | 0 | 0 | 0 | 0 | 0 |
| 1.25 | 0 | 31.57 | 11.48 | 0 | 0 | 0 | 0 | 0 | 0 | 0 | 0 | 0 | 0 | 0 | 0 |
| 1.35 | 0 | 8.64 | 8.51 | 0 | 0 | 0 | 0 | 0 | 0 | 0 | 0 | 0 | 0 | 0 | 0 |
| 1.45 | 0 | 0.56 | 2.10 | 0 | 0 | 0 | 0 | 0 | 0 | 0 | 0 | 0 | 0 | 0 | 0 |
| 1.55 | 0 | 0.02 | 0.31 | 0 | 0 | 0 | 0 | 0 | 0 | 0 | 0.01 | 0 | 0 | 0 | 0 |
| 1.65 | 0 | 0.01 | 0.03 | 0 | 0 | 0 | 0 | 0 | 0 | 0 | 0.10 | 0 | 0 | 0 | 0 |
| 1.75 | 0 | 0 | 0.01 | 0 | 0 | 0 | 0 | 0.20 | 0 | 0 | 0.70 | 0.01 | 0 | 0 | 0 |
| 1.85 | 0 | 0 | 0 | 0.01 | 0 | 0 | 0 | 0.84 | 0.01 | 0 | 2.37 | 0.28 | 0 | 0 | 0 |
| 1.95 | 0 | 0 | 0 | 0 | 0 | 0 | 0 | 2.30 | 0.04 | 0.04 | 3.38 | 1.37 | 0 | 0 | 0 |
| 2.05 | 0 | 0.01 | 0.01 | 0.05 | 0 | 0 | 0 | 2.92 | 0.38 | 0.41 | 3.50 | 3.15 | 0 | 0 | 0 |
| 2.15 | 0.01 | 0 | 0.01 | 0.12 | 0 | 0.01 | 0.01 | 3.07 | 1.10 | 1.52 | 2.76 | 4.28 | 0 | 0 | 0 |
| 2.25 | 0.02 | 0.01 | 0.03 | 0.29 | 0.02 | 0.19 | 0.03 | 2.38 | 1.89 | 2.02 | 2.14 | 4.30 | 0.02 | 0 | 0 |
| 2.35 | 0.02 | 0.05 | 0.05 | 0.56 | 0.14 | 2.82 | 0.09 | 1.86 | 2.34 | 1.36 | 1.45 | 3.46 | 0.08 | 0 | 0 |
| 2.45 | 0.03 | 0.09 | 0.12 | 0.89 | 0.29 | 6.72 | 0.17 | 1.51 | 2.20 | 0.64 | 0.99 | 2.50 | 0.21 | 0 | 0 |
| 2.55 | 0.05 | 0.15 | 0.18 | 1.29 | 0.43 | 4.07 | 0.33 | 1.13 | 1.86 | 0.59 | 0.78 | 1.75 | 0.34 | 0.01 | 0 |
| 2.65 | 0.10 | 0.24 | 0.24 | 1.75 | 0.88 | 0.96 | 0.55 | 0.97 | 1.46 | 0.84 | 0.65 | 1.22 | 0.54 | 0.04 | 0.01 |
| 2.75 | 0.23 | 0.37 | 0.39 | 1.94 | 1.39 | 0.73 | 0.76 | 0.78 | 1.20 | 1.08 | 0.58 | 0.86 | 0.98 | 0.14 | 0.01 |
| 2.85 | 0.31 | 0.49 | 0.49 | 2.07 | 1.53 | 0.86 | 0.98 | 0.62 | 0.96 | 1.34 | 0.51 | 0.69 | 1.14 | 0.36 | 0.02 |
| 2.95 | 0.35 | 0.58 | 0.59 | 2.13 | 1.83 | 1.09 | 1.12 | 0.63 | 0.79 | 1.45 | 0.50 | 0.58 | 1.45 | 0.63 | 0.06 |
| 3.05 | 0.54 | 0.69 | 0.72 | 2.10 | 1.95 | 1.30 | 1.24 | 0.63 | 0.67 | 1.51 | 0.51 | 0.51 | 1.66 | 0.99 | 0.15 |
| 3.15 | 0.59 | 0.83 | 0.77 | 1.98 | 2.08 | 1.37 | 1.25 | 0.68 | 0.53 | 1.40 | 0.55 | 0.46 | 1.81 | 1.45 | 0.59 |
| 3.25 | 0.67 | 0.82 | 0.90 | 1.61 | 2.26 | 1.37 | 1.27 | 0.81 | 0.50 | 1.37 | 0.57 | 0.46 | 1.71 | 1.62 | 1.14 |
| 3.35 | 0.86 | 1.12 | 0.95 | 1.34 | 2.00 | 1.44 | 1.25 | 0.86 | 0.56 | 1.34 | 0.63 | 0.45 | 1.80 | 1.86 | 1.56 |
| 3.45 | 0.98 | 1.07 | 1.09 | 1.13 | 1.88 | 1.37 | 1.23 | 0.91 | 0.57 | 1.29 | 0.63 | 0.45 | 1.85 | 1.92 | 1.88 |
| 3.55 | 1.03 | 1.23 | 1.18 | 1.03 | 1.48 | 1.33 | 1.13 | 1.04 | 0.62 | 1.20 | 0.68 | 0.53 | 1.59 | 1.90 | 2.27 |
| 3.65 | 1.12 | 1.13 | 1.27 | 0.80 | 1.23 | 1.37 | 1.15 | 0.99 | 0.70 | 1.11 | 0.72 | 0.56 | 1.50 | 1.82 | 2.26 |
| 3.75 | 1.06 | 1.30 | 1.36 | 0.82 | 0.95 | 1.31 | 1.01 | 1.05 | 0.73 | 1.04 | 0.82 | 0.63 | 1.32 | 1.75 | 2.21 |
| 3.85 | 1.24 | 1.31 | 1.37 | 0.81 | 0.79 | 1.10 | 0.99 | 1.09 | 0.79 | 0.99 | 0.89 | 0.69 | 1.19 | 1.71 | 2.03 |
| 3.95 | 1.17 | 1.34 | 1.39 | 0.73 | 0.74 | 1.18 | 0.98 | 1.15 | 0.84 | 1.02 | 0.93 | 0.84 | 1.10 | 1.39 | 1.99 |
| 4.05 | 1.25 | 1.35 | 1.38 | 0.77 | 0.67 | 1.04 | 0.87 | 1.14 | 0.99 | 0.97 | 0.98 | 0.92 | 0.91 | 1.31 | 1.76 |
| 4.15 | 1.27 | 1.34 | 1.31 | 0.76 | 0.63 | 1.05 | 0.93 | 1.16 | 1.00 | 0.94 | 1.01 | 0.99 | 0.96 | 1.06 | 1.53 |
| 4.25 | 1.34 | 1.24 | 1.28 | 0.79 | 0.64 | 1.00 | 0.90 | 1.18 | 1.04 | 0.94 | 1.07 | 1.00 | 0.81 | 0.95 | 1.27 |
| 4.35 | 1.25 | 1.20 | 1.21 | 0.72 | 0.67 | 0.98 | 0.90 | 1.16 | 1.06 | 0.97 | 1.08 | 1.11 | 0.71 | 0.92 | 1.14 |
| 4.45 | 1.32 | 1.11 | 1.13 | 0.82 | 0.69 | 0.98 | 0.89 | 1.14 | 1.13 | 0.95 | 1.10 | 1.13 | 0.71 | 0.82 | 0.86 |
| 4.55 | 1.23 | 1.09 | 1.06 | 0.81 | 0.73 | 0.89 | 0.90 | 1.12 | 1.10 | 0.96 | 1.14 | 1.14 | 0.75 | 0.73 | 0.83 |
| 4.65 | 1.28 | 1.05 | 1.03 | 0.87 | 0.69 | 0.91 | 0.94 | 1.19 | 1.17 | 0.97 | 1.15 | 1.15 | 0.70 | 0.70 | 0.71 |
| 4.75 | 1.21 | 1.02 | 0.99 | 0.95 | 0.80 | 0.99 | 0.93 | 1.18 | 1.15 | 0.94 | 1.14 | 1.19 | 0.73 | 0.70 | 0.63 |
| 4.85 | 1.17 | 0.97 | 0.95 | 0.91 | 0.80 | 0.92 | 0.96 | 1.15 | 1.13 | 0.94 | 1.14 | 1.22 | 0.73 | 0.72 | 0.60 |
| 4.95 | 1.14 | 0.90 | 0.97 | 0.96 | 0.85 | 0.96 | 0.97 | 1.09 | 1.18 | 0.95 | 1.12 | 1.20 | 0.79 | 0.68 | 0.57 |
| 5.05 | 1.07 | 0.85 | 1.00 | 1.06 | 0.86 | 1.06 | 0.97 | 1.01 | 1.14 | 0.94 | 1.13 | 1.18 | 0.79 | 0.70 | 0.64 |
| 5.15 | 1.01 | 0.89 | 0.95 | 0.96 | 0.94 | 1.03 | 0.96 | 1.01 | 1.12 | 0.95 | 1.10 | 1.17 | 0.78 | 0.72 | 0.56 |
| 5.25 | 0.96 | 0.90 | 0.95 | 1.04 | 1.00 | 1.07 | 0.96 | 1.09 | 1.08 | 0.94 | 1.06 | 1.13 | 0.87 | 0.76 | 0.61 |
| 5.35 | 0.96 | 0.91 | 0.91 | 1.09 | 1.01 | 1.05 | 0.98 | 1.04 | 1.12 | 0.97 | 1.04 | 1.08 | 0.94 | 0.80 | 0.63 |
| 5.45 | 0.95 | 0.88 | 0.92 | 1.15 | 1.03 | 0.94 | 0.96 | 1.00 | 1.04 | 0.98 | 1.04 | 1.03 | 0.96 | 0.84 | 0.69 |
| 5.55 | 0.91 | 0.88 | 0.94 | 1.16 | 1.09 | 0.98 | 0.97 | 0.99 | 1.03 | 0.97 | 0.98 | 1.07 | 0.96 | 0.93 | 0.76 |
| 5.65 | 0.84 | 0.91 | 0.90 | 1.20 | 1.14 | 1.00 | 1.01 | 0.95 | 0.99 | 0.95 | 0.94 | 1.02 | 1.04 | 0.94 | 0.79 |
| 5.75 | 0.90 | 0.90 | 0.91 | 1.13 | 1.17 | 1.05 | 1.02 | 0.92 | 1.01 | 1.02 | 0.97 | 0.98 | 1.06 | 1.02 | 0.96 |
| 5.85 | 0.92 | 0.90 | 0.90 | 1.10 | 1.20 | 0.99 | 1.04 | 0.96 | 0.95 | 1.03 | 0.93 | 0.95 | 1.05 | 1.04 | 0.98 |
| 5.95 | 0.85 | 0.91 | 0.93 | 1.10 | 1.15 | 0.91 | 1.04 | 0.88 | 0.95 | 1.03 | 0.92 | 0.95 | 1.04 | 1.11 | 1.01 |

At 2540 K:

| r (Å) | C–C | C–N | C–O | C–Mn | C–Y | N–N | N–O | N–Mn | N–Y | O–O | O–Mn | O–Y | Mn–Mn | Mn–Y | Y–Y |
| --- | --- | --- | --- | --- | --- | --- | --- | --- | --- | --- | --- | --- | --- | --- | --- |
| 1.05 | 0 | 0.32 | 0.07 | 0 | 0 | 0 | 0 | 0 | 0 | 0 | 0 | 0 | 0 | 0 | 0 |
| 1.15 | 0 | 13.85 | 2.63 | 0 | 0 | 0 | 0 | 0 | 0 | 0 | 0 | 0 | 0 | 0 | 0 |
| 1.25 | 0 | 30.34 | 10.83 | 0 | 0 | 0 | 0 | 0 | 0 | 0 | 0 | 0 | 0 | 0 | 0 |
| 1.35 | 0 | 9.77 | 8.41 | 0 | 0 | 0 | 0 | 0 | 0 | 0 | 0 | 0 | 0 | 0 | 0 |
| 1.45 | 0 | 1.17 | 2.29 | 0 | 0 | 0 | 0 | 0 | 0 | 0 | 0 | 0 | 0 | 0 | 0 |
| 1.55 | 0 | 0.10 | 0.45 | 0 | 0 | 0 | 0 | 0 | 0 | 0 | 0.01 | 0 | 0 | 0 | 0 |
| 1.65 | 0 | 0.01 | 0.09 | 0 | 0 | 0 | 0 | 0.02 | 0 | 0 | 0.11 | 0 | 0 | 0 | 0 |
| 1.75 | 0 | 0.01 | 0.01 | 0 | 0 | 0 | 0 | 0.17 | 0 | 0 | 0.92 | 0.02 | 0 | 0 | 0 |
| 1.85 | 0 | 0 | 0 | 0 | 0 | 0 | 0 | 0.93 | 0.01 | 0 | 2.41 | 0.28 | 0 | 0 | 0 |
| 1.95 | 0.01 | 0 | 0 | 0 | 0 | 0 | 0 | 2.16 | 0.13 | 0.05 | 3.49 | 1.50 | 0 | 0 | 0 |
| 2.05 | 0.01 | 0 | 0 | 0.07 | 0 | 0 | 0 | 2.84 | 0.35 | 0.45 | 3.55 | 3.30 | 0.01 | 0 | 0 |
| 2.15 | 0.05 | 0.02 | 0.02 | 0.16 | 0 | 0.02 | 0.04 | 2.81 | 1.08 | 1.39 | 2.75 | 4.20 | 0.01 | 0 | 0 |
| 2.25 | 0.08 | 0.02 | 0.04 | 0.39 | 0.05 | 0.28 | 0.06 | 2.28 | 1.88 | 1.92 | 1.96 | 4.30 | 0.03 | 0 | 0 |
| 2.35 | 0.05 | 0.04 | 0.08 | 0.56 | 0.15 | 2.70 | 0.13 | 1.86 | 2.23 | 1.37 | 1.50 | 3.36 | 0.11 | 0 | 0 |
| 2.45 | 0.07 | 0.09 | 0.14 | 1.01 | 0.26 | 6.51 | 0.23 | 1.31 | 2.13 | 0.74 | 1.11 | 2.34 | 0.15 | 0.01 | 0 |
| 2.55 | 0.09 | 0.11 | 0.19 | 1.20 | 0.55 | 4.29 | 0.39 | 1.09 | 1.89 | 0.67 | 0.84 | 1.67 | 0.29 | 0 | 0 |
| 2.65 | 0.16 | 0.21 | 0.32 | 1.76 | 0.91 | 1.14 | 0.52 | 0.89 | 1.53 | 0.84 | 0.71 | 1.18 | 0.58 | 0.07 | 0 |
| 2.75 | 0.23 | 0.30 | 0.40 | 2.02 | 1.19 | 0.66 | 0.75 | 0.80 | 1.13 | 1.11 | 0.59 | 0.93 | 0.84 | 0.16 | 0 |
| 2.85 | 0.31 | 0.41 | 0.52 | 2.04 | 1.57 | 0.71 | 0.99 | 0.79 | 0.89 | 1.30 | 0.55 | 0.74 | 1.14 | 0.44 | 0.03 |
| 2.95 | 0.35 | 0.59 | 0.63 | 2.06 | 1.88 | 0.97 | 1.14 | 0.62 | 0.73 | 1.45 | 0.54 | 0.55 | 1.26 | 0.75 | 0.05 |
| 3.05 | 0.49 | 0.66 | 0.67 | 2.15 | 1.78 | 1.12 | 1.24 | 0.65 | 0.61 | 1.45 | 0.56 | 0.51 | 1.46 | 1.01 | 0.32 |
| 3.15 | 0.53 | 0.73 | 0.79 | 1.91 | 1.91 | 1.09 | 1.30 | 0.70 | 0.57 | 1.39 | 0.53 | 0.49 | 1.77 | 1.49 | 0.60 |
| 3.25 | 0.70 | 0.94 | 0.88 | 1.73 | 1.94 | 1.14 | 1.28 | 0.77 | 0.63 | 1.35 | 0.59 | 0.43 | 1.68 | 1.77 | 0.97 |
| 3.35 | 0.90 | 1.00 | 0.98 | 1.37 | 2.02 | 1.30 | 1.23 | 0.77 | 0.57 | 1.31 | 0.63 | 0.49 | 1.65 | 1.81 | 1.68 |
| 3.45 | 1.04 | 1.07 | 1.10 | 1.08 | 1.81 | 1.30 | 1.22 | 0.84 | 0.60 | 1.25 | 0.68 | 0.52 | 1.76 | 1.80 | 1.89 |
| 3.55 | 1.04 | 1.11 | 1.17 | 0.95 | 1.49 | 1.15 | 1.20 | 0.93 | 0.69 | 1.19 | 0.72 | 0.55 | 1.49 | 1.95 | 2.01 |
| 3.65 | 0.98 | 1.29 | 1.25 | 0.86 | 1.22 | 1.19 | 1.16 | 0.92 | 0.66 | 1.16 | 0.74 | 0.59 | 1.39 | 1.84 | 2.32 |
| 3.75 | 0.98 | 1.25 | 1.30 | 0.83 | 1.03 | 1.22 | 1.07 | 1.02 | 0.73 | 1.06 | 0.81 | 0.64 | 1.45 | 1.79 | 2.23 |
| 3.85 | 1.17 | 1.43 | 1.28 | 0.81 | 0.86 | 1.18 | 1.02 | 1.06 | 0.78 | 1.02 | 0.91 | 0.76 | 1.32 | 1.59 | 2.08 |
| 3.95 | 1.29 | 1.41 | 1.37 | 0.76 | 0.74 | 0.99 | 0.97 | 1.05 | 0.89 | 1.00 | 0.98 | 0.83 | 0.97 | 1.42 | 1.89 |
| 4.05 | 1.26 | 1.25 | 1.32 | 0.70 | 0.74 | 1.00 | 0.95 | 1.15 | 1.00 | 0.93 | 1.03 | 0.88 | 0.90 | 1.33 | 1.76 |
| 4.15 | 1.25 | 1.33 | 1.29 | 0.74 | 0.71 | 1.04 | 0.94 | 1.12 | 0.98 | 0.95 | 1.04 | 0.98 | 0.94 | 1.15 | 1.52 |
| 4.25 | 1.25 | 1.30 | 1.20 | 0.81 | 0.68 | 0.91 | 0.93 | 1.19 | 0.99 | 0.91 | 1.12 | 1.03 | 0.82 | 0.94 | 1.32 |
| 4.35 | 1.23 | 1.24 | 1.16 | 0.80 | 0.72 | 0.89 | 0.92 | 1.10 | 1.05 | 0.92 | 1.07 | 1.09 | 0.82 | 0.85 | 1.13 |
| 4.45 | 1.29 | 1.22 | 1.12 | 0.80 | 0.65 | 0.92 | 0.94 | 1.13 | 1.09 | 0.93 | 1.13 | 1.12 | 0.73 | 0.83 | 0.89 |
| 4.55 | 1.31 | 1.11 | 1.11 | 0.84 | 0.69 | 0.94 | 0.97 | 1.12 | 1.12 | 0.94 | 1.14 | 1.15 | 0.69 | 0.81 | 0.85 |
| 4.65 | 1.26 | 1.07 | 1.05 | 0.82 | 0.74 | 0.99 | 0.95 | 1.08 | 1.05 | 0.93 | 1.16 | 1.16 | 0.70 | 0.77 | 0.73 |
| 4.75 | 1.30 | 1.01 | 0.98 | 0.89 | 0.74 | 0.94 | 0.94 | 1.05 | 1.09 | 0.91 | 1.14 | 1.15 | 0.72 | 0.66 | 0.67 |
| 4.85 | 1.20 | 0.99 | 1.02 | 0.90 | 0.80 | 0.90 | 0.98 | 0.99 | 1.15 | 0.93 | 1.16 | 1.19 | 0.71 | 0.70 | 0.62 |
| 4.95 | 1.14 | 0.98 | 0.98 | 0.90 | 0.91 | 0.98 | 0.98 | 1.05 | 1.07 | 0.92 | 1.11 | 1.19 | 0.72 | 0.69 | 0.62 |
| 5.05 | 1.11 | 0.92 | 0.94 | 1.01 | 0.91 | 0.87 | 1.01 | 1.04 | 1.11 | 0.93 | 1.10 | 1.18 | 0.80 | 0.68 | 0.58 |
| 5.15 | 1.03 | 0.93 | 0.93 | 1.02 | 0.95 | 1.03 | 0.99 | 1.02 | 1.12 | 0.92 | 1.10 | 1.17 | 0.90 | 0.72 | 0.56 |
| 5.25 | 1.00 | 0.93 | 0.96 | 1.07 | 0.98 | 1.00 | 1.02 | 1.04 | 1.12 | 0.93 | 1.05 | 1.14 | 0.93 | 0.81 | 0.68 |
| 5.35 | 0.95 | 0.89 | 0.91 | 1.10 | 1.02 | 0.94 | 1.03 | 1.00 | 1.07 | 0.97 | 1.04 | 1.10 | 0.85 | 0.82 | 0.67 |
| 5.45 | 0.94 | 0.89 | 0.93 | 1.10 | 1.07 | 0.91 | 0.98 | 0.98 | 1.04 | 0.97 | 1.01 | 1.07 | 0.90 | 0.86 | 0.65 |
| 5.55 | 0.93 | 0.92 | 0.95 | 1.10 | 1.08 | 0.94 | 1.05 | 0.99 | 1.05 | 0.97 | 1.00 | 1.03 | 0.97 | 0.90 | 0.73 |
| 5.65 | 0.92 | 0.87 | 0.90 | 1.08 | 1.12 | 1.01 | 1.01 | 0.96 | 1.00 | 1.00 | 1.00 | 0.99 | 1.01 | 0.96 | 0.76 |
| 5.75 | 0.89 | 0.85 | 0.91 | 1.09 | 1.13 | 0.90 | 1.03 | 0.94 | 1.00 | 1.00 | 0.95 | 0.99 | 0.98 | 1.03 | 0.82 |
| 5.85 | 0.85 | 0.99 | 0.92 | 1.15 | 1.14 | 0.91 | 1.03 | 0.98 | 0.98 | 1.03 | 0.97 | 0.96 | 1.00 | 1.06 | 0.89 |
| 5.95 | 0.85 | 0.93 | 0.93 | 1.12 | 1.14 | 1.00 | 1.04 | 0.95 | 0.95 | 1.02 | 0.95 | 0.93 | 1.08 | 1.10 | 0.95 |

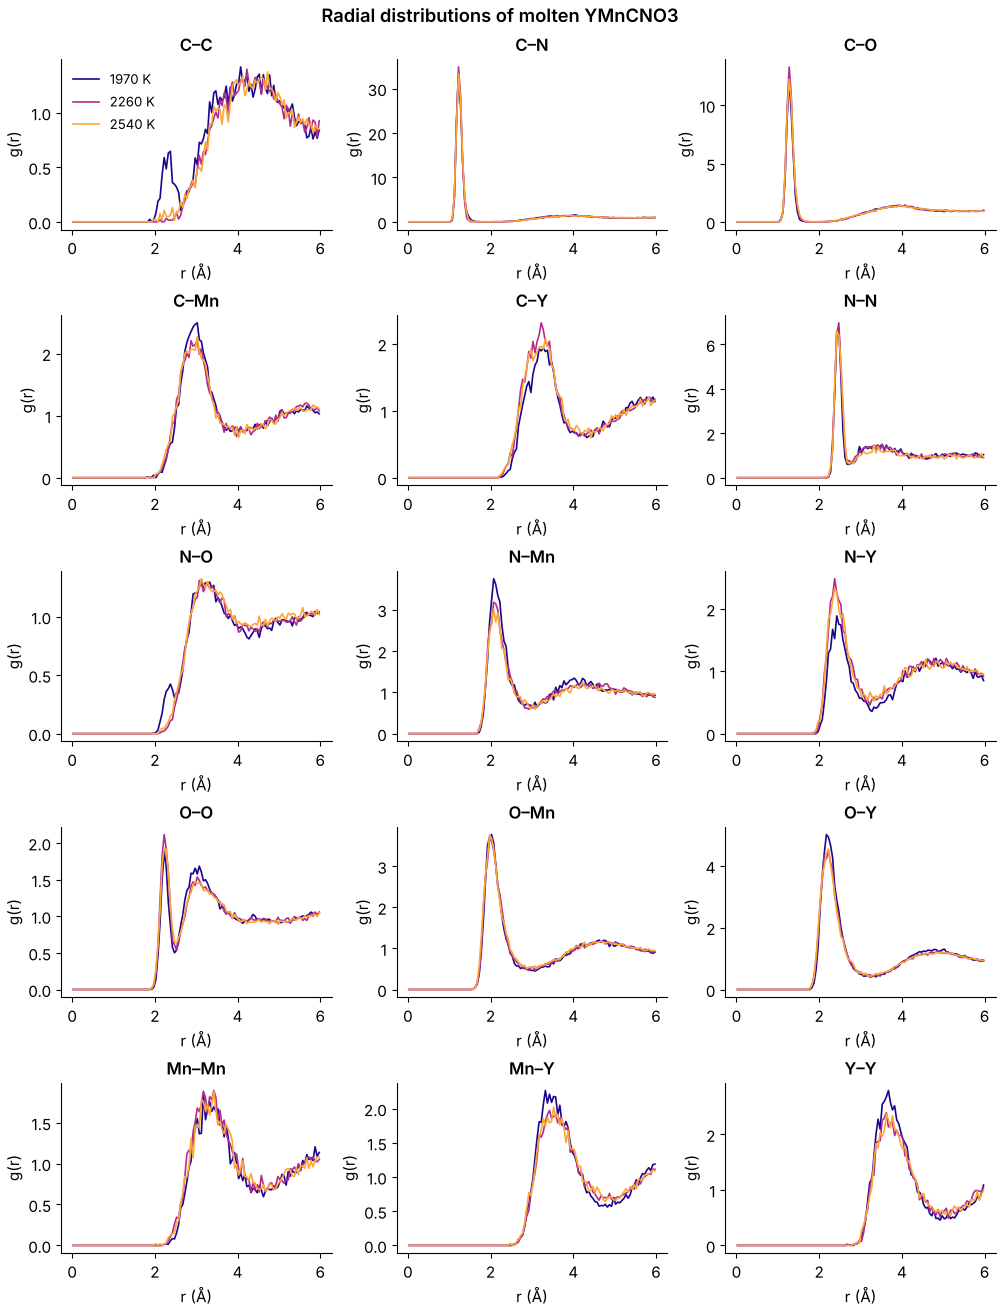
The radial distribution of each pair of elements in molten YMnCNO3, at 1970, 2260 and 2540 K.

The number of neighbours is the integral of 4πr²ρ g(r) out to the minimum after the first peak, on the finer steps. A peak under 0.8 doesn't count, and a pair is left out unless g(r), smoothed, then falls to under 1 and under 0.6 of the peak within the range gathered.

| T (K) | Pair | Peak (Å) | Height | Minimum (Å) | Of the second round the first | Of the first round the second |
| --- | --- | --- | --- | --- | --- | --- |
| 1970 | C–N | 1.23 | 33.6 | 1.95 | 1.07 | 1.07 |
| 2260 | C–N | 1.23 | 34.9 | 1.80 | 1.00 | 1.00 |
| 2540 | C–N | 1.23 | 33.4 | 1.90 | 1.01 | 1.01 |
| 1970 | C–O | 1.28 | 12.1 | 1.90 | 1.37 | 0.46 |
| 2260 | C–O | 1.28 | 13.3 | 1.90 | 1.49 | 0.50 |
| 2540 | C–O | 1.28 | 12.2 | 2.00 | 1.47 | 0.49 |
| 1970 | C–Mn | 3.03 | 2.5 | 4.15 | 3.13 | 3.13 |
| 2260 | C–Mn | 3.03 | 2.2 | 4.00 | 2.66 | 2.66 |
| 2540 | C–Mn | 3.03 | 2.3 | 4.05 | 2.70 | 2.70 |
| 1970 | C–Y | 3.28 | 1.9 | 4.40 | 3.04 | 3.04 |
| 2260 | C–Y | 3.23 | 2.3 | 4.20 | 2.98 | 2.98 |
| 2540 | C–Y | 3.33 | 2.1 | 4.45 | 3.27 | 3.27 |
| 1970 | N–N | 2.48 | 6.7 | 2.80 | 1.07 | 1.07 |
| 2260 | N–N | 2.48 | 7.0 | 2.80 | 1.13 | 1.13 |
| 2540 | N–N | 2.43 | 6.6 | 2.80 | 1.12 | 1.12 |
| 1970 | N–Mn | 2.08 | 3.7 | 3.05 | 1.37 | 1.37 |
| 2260 | N–Mn | 2.08 | 3.2 | 2.95 | 1.16 | 1.16 |
| 2540 | N–Mn | 2.08 | 3.0 | 3.05 | 1.18 | 1.18 |
| 1970 | N–Y | 2.43 | 1.9 | 3.30 | 1.02 | 1.02 |
| 2260 | N–Y | 2.38 | 2.5 | 3.25 | 1.21 | 1.21 |
| 2540 | N–Y | 2.38 | 2.3 | 3.35 | 1.25 | 1.25 |
| 1970 | O–O | 2.23 | 1.9 | 2.50 | 0.92 | 0.92 |
| 2260 | O–O | 2.23 | 2.1 | 2.55 | 1.14 | 1.14 |
| 2540 | O–O | 2.23 | 1.9 | 2.55 | 1.13 | 1.13 |
| 1970 | O–Mn | 2.02 | 3.8 | 3.05 | 1.21 | 3.63 |
| 2260 | O–Mn | 1.98 | 3.7 | 2.95 | 1.13 | 3.40 |
| 2540 | O–Mn | 1.98 | 3.8 | 2.95 | 1.15 | 3.45 |
| 1970 | O–Y | 2.18 | 5.0 | 3.30 | 1.87 | 5.62 |
| 2260 | O–Y | 2.23 | 4.5 | 3.35 | 1.76 | 5.28 |
| 2540 | O–Y | 2.23 | 4.5 | 3.25 | 1.67 | 5.01 |
| 1970 | Mn–Mn | 3.33 | 1.8 | 4.65 | 3.63 | 3.63 |
| 2260 | Mn–Mn | 3.43 | 1.9 | 4.45 | 3.44 | 3.44 |
| 2540 | Mn–Mn | 3.43 | 1.9 | 4.70 | 3.73 | 3.73 |
| 1970 | Mn–Y | 3.33 | 2.3 | 4.85 | 4.51 | 4.51 |
| 2260 | Mn–Y | 3.43 | 2.0 | 5.05 | 4.66 | 4.66 |
| 2540 | Mn–Y | 3.53 | 2.0 | 5.05 | 4.63 | 4.63 |
| 1970 | Y–Y | 3.68 | 2.8 | 4.95 | 5.17 | 5.17 |
| 2260 | Y–Y | 3.62 | 2.4 | 4.95 | 4.68 | 4.68 |
| 2540 | Y–Y | 3.62 | 2.4 | 5.15 | 4.99 | 4.99 |

### Diffusion

The mean squared displacement of C, in Å²:

| Time (ps) | 1970 K | 2260 K | 2540 K |
| --- | --- | --- | --- |
| 0.1 | 0.46 | 0.50 | 0.59 |
| 0.2 | 0.76 | 0.88 | 1.07 |
| 0.3 | 0.95 | 1.18 | 1.46 |
| 0.4 | 1.11 | 1.42 | 1.80 |
| 0.7 | 1.50 | 2.03 | 2.72 |
| 1.2 | 2.07 | 2.96 | 4.10 |
| 1.9 | 2.85 | 4.17 | 5.95 |
| 3.1 | 4.18 | 6.11 | 8.88 |
| 5.0 | 6.28 | 9.17 | 13.89 |
| 7.5 | 8.99 | 13.00 | 20.60 |
| 10.0 | 11.92 | 16.84 | 27.33 |
| 12.5 | 14.58 | 20.40 | 34.18 |
| 15.0 | 17.64 | 24.90 | 41.89 |
| 17.5 | 19.68 | 29.09 | 48.87 |
| 20.0 | 22.09 | 33.09 | 56.54 |

The mean squared displacement of N, in Å²:

| Time (ps) | 1970 K | 2260 K | 2540 K |
| --- | --- | --- | --- |
| 0.1 | 0.76 | 0.93 | 1.08 |
| 0.2 | 1.15 | 1.47 | 1.75 |
| 0.3 | 1.44 | 1.92 | 2.33 |
| 0.4 | 1.70 | 2.30 | 2.84 |
| 0.7 | 2.33 | 3.26 | 4.20 |
| 1.2 | 3.19 | 4.66 | 6.07 |
| 1.9 | 4.33 | 6.39 | 8.43 |
| 3.1 | 6.09 | 9.18 | 11.69 |
| 5.0 | 8.69 | 13.08 | 16.71 |
| 7.5 | 11.87 | 18.04 | 22.99 |
| 10.0 | 15.46 | 22.90 | 29.29 |
| 12.5 | 19.24 | 27.83 | 35.10 |
| 15.0 | 22.55 | 33.41 | 42.25 |
| 17.5 | 25.05 | 39.62 | 47.25 |
| 20.0 | 28.08 | 44.81 | 53.19 |

The mean squared displacement of O, in Å²:

| Time (ps) | 1970 K | 2260 K | 2540 K |
| --- | --- | --- | --- |
| 0.1 | 0.60 | 0.74 | 0.86 |
| 0.2 | 0.97 | 1.28 | 1.51 |
| 0.3 | 1.23 | 1.68 | 2.02 |
| 0.4 | 1.44 | 2.02 | 2.46 |
| 0.7 | 2.00 | 2.86 | 3.59 |
| 1.2 | 2.72 | 4.06 | 5.21 |
| 1.9 | 3.59 | 5.50 | 7.18 |
| 3.1 | 4.96 | 7.52 | 10.21 |
| 5.0 | 6.98 | 10.56 | 15.08 |
| 7.5 | 9.49 | 14.40 | 21.20 |
| 10.0 | 12.02 | 18.07 | 27.51 |
| 12.5 | 14.12 | 21.67 | 34.02 |
| 15.0 | 16.27 | 25.44 | 40.60 |
| 17.5 | 18.18 | 29.09 | 47.52 |
| 20.0 | 20.29 | 32.94 | 54.78 |

The mean squared displacement of Mn, in Å²:

| Time (ps) | 1970 K | 2260 K | 2540 K |
| --- | --- | --- | --- |
| 0.1 | 0.45 | 0.55 | 0.62 |
| 0.2 | 0.82 | 1.10 | 1.29 |
| 0.3 | 1.07 | 1.51 | 1.82 |
| 0.4 | 1.26 | 1.85 | 2.29 |
| 0.7 | 1.74 | 2.71 | 3.58 |
| 1.2 | 2.46 | 4.08 | 5.56 |
| 1.9 | 3.47 | 6.01 | 8.22 |
| 3.1 | 5.25 | 9.22 | 12.65 |
| 5.0 | 8.07 | 14.42 | 19.94 |
| 7.5 | 11.81 | 20.78 | 29.33 |
| 10.0 | 15.79 | 27.78 | 39.54 |
| 12.5 | 19.23 | 34.50 | 49.71 |
| 15.0 | 23.55 | 41.05 | 60.34 |
| 17.5 | 26.56 | 47.50 | 69.71 |
| 20.0 | 31.06 | 55.14 | 79.40 |

The mean squared displacement of Y, in Å²:

| Time (ps) | 1970 K | 2260 K | 2540 K |
| --- | --- | --- | --- |
| 0.1 | 0.27 | 0.33 | 0.37 |
| 0.2 | 0.48 | 0.63 | 0.74 |
| 0.3 | 0.61 | 0.86 | 1.05 |
| 0.4 | 0.71 | 1.04 | 1.32 |
| 0.7 | 0.94 | 1.49 | 2.01 |
| 1.2 | 1.28 | 2.20 | 3.06 |
| 1.9 | 1.74 | 3.14 | 4.48 |
| 3.1 | 2.52 | 4.66 | 6.80 |
| 5.0 | 3.83 | 7.02 | 10.66 |
| 7.5 | 5.56 | 10.06 | 15.52 |
| 10.0 | 7.40 | 13.23 | 21.11 |
| 12.5 | 9.16 | 16.59 | 26.62 |
| 15.0 | 10.35 | 20.12 | 32.32 |
| 17.5 | 11.82 | 23.74 | 38.48 |
| 20.0 | 13.46 | 27.98 | 44.46 |

D is a sixth of the slope between a tenth and four tenths of the run, with an error from resampling the atoms. The table has it in 10⁻⁵ cm²/s, which is a tenth of an Å²/ps.

| Element | 1970 K | 2260 K | 2540 K |
| --- | --- | --- | --- |
| C | 1.77 ± 0.27 | 2.67 ± 0.39 | 4.74 ± 0.57 |
| N | 2.18 ± 0.28 | 3.54 ± 0.41 | 4.07 ± 0.42 |
| O | 1.47 ± 0.12 | 2.47 ± 0.19 | 4.40 ± 0.35 |
| Mn | 2.53 ± 0.34 | 4.50 ± 0.41 | 6.67 ± 0.82 |
| Y | 1.06 ± 0.14 | 2.31 ± 0.33 | 3.77 ± 0.34 |

### Viscosity

The viscosity is V/kT times the integral of a shear stress's correlation with itself. Five independent shear stresses were followed, each in two halves of the run, and the error is the standard error of those ten. The table has the integral in mPa s against its upper limit.

| Limit (ps) | 1970 K | 2260 K | 2540 K |
| --- | --- | --- | --- |
| 0.2 | 3.00 ± 0.14 | 2.28 ± 0.16 | 2.12 ± 0.07 |
| 0.4 | 4.19 ± 0.30 | 2.86 ± 0.28 | 2.62 ± 0.21 |
| 0.6 | 5.13 ± 0.45 | 3.20 ± 0.37 | 2.93 ± 0.31 |
| 0.8 | 5.87 ± 0.61 | 3.34 ± 0.47 | 3.19 ± 0.38 |
| 1.0 | 6.49 ± 0.74 | 3.47 ± 0.52 | 3.34 ± 0.41 |
| 1.2 | 6.99 ± 0.83 | 3.68 ± 0.58 | 3.46 ± 0.41 |
| 1.4 | 7.45 ± 0.89 | 3.75 ± 0.61 | 3.62 ± 0.42 |
| 1.6 | 7.84 ± 1.03 | 3.70 ± 0.62 | 3.72 ± 0.49 |
| 1.8 | 8.00 ± 1.12 | 3.81 ± 0.64 | 3.71 ± 0.52 |
| 2.0 | 8.09 ± 1.21 | 3.69 ± 0.65 | 3.73 ± 0.54 |
| 2.2 | 8.25 ± 1.33 | 3.64 ± 0.68 | 3.68 ± 0.52 |
| 2.4 | 8.40 ± 1.39 | 3.50 ± 0.73 | 3.76 ± 0.54 |
| 2.6 | 8.36 ± 1.45 | 3.42 ± 0.80 | 3.68 ± 0.57 |
| 2.8 | 8.42 ± 1.53 | 3.33 ± 0.87 | 3.62 ± 0.59 |
| 3.0 | 8.54 ± 1.65 | 3.31 ± 0.93 | 3.59 ± 0.58 |
| 3.2 | 8.48 ± 1.75 | 3.31 ± 0.95 | 3.57 ± 0.57 |
| 3.4 | 8.69 ± 1.82 | 3.46 ± 0.93 | 3.47 ± 0.63 |
| 3.6 | 8.75 ± 1.88 | 3.64 ± 0.96 | 3.43 ± 0.67 |
| 3.8 | 8.91 ± 1.94 | 3.73 ± 0.95 | 3.32 ± 0.73 |
| 4.0 | 8.95 ± 2.01 | 3.67 ± 0.96 | 3.15 ± 0.79 |

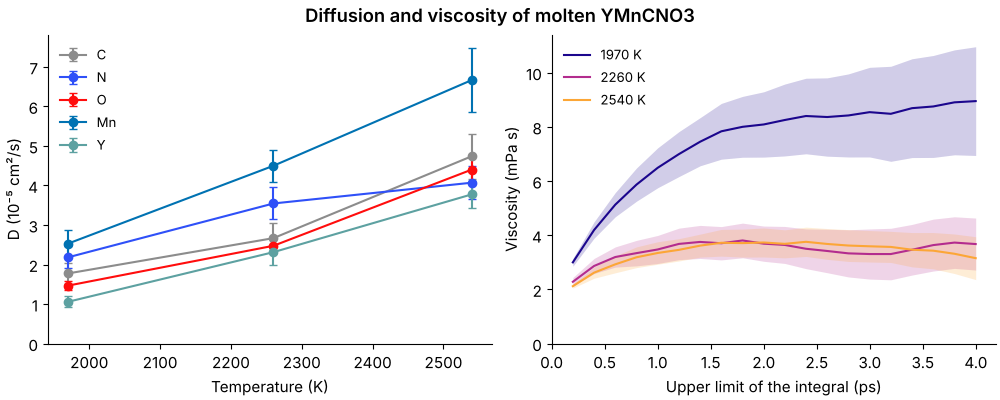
Each element's diffusion coefficient in molten YMnCNO3 against temperature (left), and the Green–Kubo integral of its shear stress with its standard error (right). Its noise grows with the limit, so a viscosity is read from the first stretch that rises by under 15%, if there is one, and leaves out any later drift.

Noise grows with the limit, so the value taken is the mean over the first stretch, from 0.6, 1, 1.4 or 2 ps to twice that, in which the integral rises by under 15%. Half that stretch's change is added to its error in quadrature. Failing such a stretch the last is used, and gives only a lower limit if the rise is larger than the error. At 1970 K it is 8.10 ± 1.33 mPa s, from 1.4 to 2.8 ps. At 2260 K it is 3.68 ± 0.61 mPa s, from 1 to 2 ps. At 2540 K it is 3.60 ± 0.50 mPa s, from 1 to 2 ps.

In the runs of the melt the potential warned, for 56% of the configurations, that its answers are less reliable.

## Ion migration in YMnCNO3, polymorph S17

Barriers to a vacancy's hops by the climbing-image nudged elastic band, and its diffusion by molecular dynamics, in a learned interatomic potential that is given the cell's charge. It asks whether any ion moves easily enough to conduct. Only single vacancies are followed. Interstitials, the cost of making a vacancy, its trapping by dopants, grain boundaries and electronic conduction are left out, and the nuclei are classical. Runs with vacancies were made only for O, which needn't be the most mobile ion. No barrier was checked in DFT.

### The cell

The hops below are between the numbered atoms of the cell as the potential relaxed it.

Relaxed again in the learned potential, the cell has 28 atoms, with a = 3.571, b = 6.919 and c = 14.568 Å, α = 77.8°, β = 88.3° and γ = 75.6°. Its volume is 12.164 Å³ per atom, 0.2% more than in r²SCAN+rVV10. This is the smallest cell with its shortest edges, and all directions below refer to it.

(This table is printed above, under “Molecular dynamics of YMnCNO3, polymorph S17”.)

### Hops of an O vacancy

Taking out one O ion leaves a cell of charge +2, by the nominal charges, and that was given to the potential. The box was 4×2×1 cells, with 224 sites and a width of 13.1 Å. All energies are differences at one charge. In P1 the cell's 12 O sites are of 12 kinds, with 230 distinct hops of up to 6.5 Å. The shortest, and any others needed to join the sites, were calculated, 36 in all. A longer hop, or a way through another element's sites, can be easier, so the barriers below are upper bounds in that respect.

For each hop both ends were relaxed, and a band of seven images between them was relaxed with its highest image climbing to the saddle, until no nudged force was over 0.03 eV/Å. Each band follows, with the moving ion's fractional coordinates. Energies are measured from the lowest point of all the bands, which is the vacancy's lowest form and can lie between two sites. A band can settle on a ridge or fail to converge, so those that failed, and those within 0.25 eV of the highest crossing, were tried twice more from other starts. The lowest is kept.

Hop 3 takes the ion from the site of atom 11 in cell [1 0 0] to that of atom 9. At the highest image its neighbours are C at 1.24, O at 2.24, Mn at 2.55, Y at 2.59, O at 2.71, O at 2.85 Å.

| Path (Å) | x | y | z | Energy (eV) |
| --- | --- | --- | --- | --- |
| 0.00 | 1.058 | 0.846 | 0.763 | 1.545 |
| 0.72 | 1.059 | 0.811 | 0.744 | 1.656 |
| 1.45 | 1.051 | 0.759 | 0.717 | 1.926 |
| 2.19 | 1.066 | 0.685 | 0.697 | 2.257 |
| 2.94 | 1.079 | 0.601 | 0.690 | 2.500 |
| 3.45 | 1.019 | 0.597 | 0.684 | 2.204 |
| 3.96 | 0.935 | 0.636 | 0.680 | 1.711 |
| 4.47 | 0.865 | 0.688 | 0.683 | 1.492 |
| 4.97 | 0.804 | 0.720 | 0.682 | 1.466 |

Hop 4 takes the ion from the site of atom 17 in cell [0 0 0] to that of atom 16. At the highest image its neighbours are C at 1.25, Mn at 2.16, O at 2.26, Mn at 2.64, C at 2.84, N at 2.94 Å.

| Path (Å) | x | y | z | Energy (eV) |
| --- | --- | --- | --- | --- |
| 0.00 | 0.403 | 0.536 | 0.316 | 1.037 |
| 0.53 | 0.472 | 0.507 | 0.312 | 1.077 |
| 1.07 | 0.512 | 0.471 | 0.303 | 1.216 |
| 1.60 | 0.536 | 0.440 | 0.294 | 1.476 |
| 2.13 | 0.564 | 0.427 | 0.287 | 1.926 |
| 2.59 | 0.518 | 0.427 | 0.273 | 1.659 |
| 3.05 | 0.496 | 0.434 | 0.266 | 1.503 |
| 3.51 | 0.487 | 0.435 | 0.262 | 1.373 |
| 3.96 | 0.452 | 0.438 | 0.262 | 1.316 |

Hop 5 takes the ion from the site of atom 16 in cell [0 0 0] to that of atom 15. At the highest image its neighbours are C at 1.27, Mn at 2.13, O at 2.20, N at 3.01, C at 3.03, O at 3.04 Å.

| Path (Å) | x | y | z | Energy (eV) |
| --- | --- | --- | --- | --- |
| 0.00 | 0.454 | 0.453 | 0.211 | 1.499 |
| 0.44 | 0.477 | 0.453 | 0.214 | 1.537 |
| 0.88 | 0.499 | 0.465 | 0.213 | 1.616 |
| 1.33 | 0.499 | 0.476 | 0.209 | 1.744 |
| 1.77 | 0.481 | 0.487 | 0.203 | 1.914 |
| 2.84 | 0.514 | 0.514 | 0.200 | 1.315 |
| 3.91 | 0.547 | 0.603 | 0.193 | 1.351 |
| 4.97 | 0.566 | 0.700 | 0.195 | 1.511 |
| 6.04 | 0.638 | 0.755 | 0.218 | 1.036 |

Hop 8 takes the ion from the site of atom 18 in cell [0 1 0] to that of atom 13. At the highest image its neighbours are Y at 2.14, Y at 2.17, Y at 2.60, Mn at 2.67, O at 2.73, O at 2.79 Å. The tries that converged had saddles at 1.036, 1.035 and 1.022 eV.

| Path (Å) | x | y | z | Energy (eV) |
| --- | --- | --- | --- | --- |
| 0.00 | 0.529 | 0.969 | 0.493 | 0.778 |
| 0.99 | 0.518 | 0.952 | 0.495 | 0.817 |
| 1.98 | 0.473 | 0.881 | 0.506 | 1.022 |
| 2.82 | 0.374 | 0.807 | 0.505 | 0.575 |
| 3.67 | 0.294 | 0.772 | 0.499 | 0.217 |
| 4.55 | 0.289 | 0.766 | 0.498 | 0.346 |
| 5.43 | 0.288 | 0.766 | 0.498 | 0.310 |
| 6.31 | 0.282 | 0.766 | 0.498 | 0.336 |
| 7.21 | 0.285 | 0.763 | 0.499 | 0.247 |

Hop 9 takes the ion from the site of atom 19 in cell [0 −1 1] to that of atom 12. At the highest image its neighbours are Y at 2.08, Y at 2.09, O at 2.77, O at 2.81, Mn at 3.04, Y at 3.06 Å.

| Path (Å) | x | y | z | Energy (eV) |
| --- | --- | --- | --- | --- |
| 0.00 | 0.660 | -0.272 | 1.004 | 1.299 |
| 0.55 | 0.647 | -0.265 | 1.004 | 1.346 |
| 1.12 | 0.610 | -0.248 | 1.002 | 1.482 |
| 1.69 | 0.507 | -0.202 | 0.998 | 1.960 |
| 2.25 | 0.378 | -0.150 | 0.995 | 2.284 |
| 2.78 | 0.259 | -0.100 | 0.993 | 2.014 |
| 3.32 | 0.164 | -0.049 | 0.986 | 1.596 |
| 3.87 | 0.127 | -0.030 | 0.984 | 1.477 |
| 4.43 | 0.114 | -0.025 | 0.984 | 1.432 |

Hop 10 takes the ion from the site of atom 18 in cell [−1 1 0] to that of atom 13. At the highest image its neighbours are Y at 2.07, Y at 2.07, O at 2.74, O at 2.80, N at 2.82, O at 2.82 Å.

| Path (Å) | x | y | z | Energy (eV) |
| --- | --- | --- | --- | --- |
| 0.00 | -0.393 | 1.008 | 0.488 | 0.778 |
| 0.80 | -0.361 | 1.001 | 0.489 | 0.787 |
| 1.61 | -0.341 | 0.991 | 0.489 | 0.982 |
| 2.43 | -0.275 | 0.943 | 0.500 | 1.286 |
| 3.25 | -0.118 | 0.871 | 0.498 | 1.690 |
| 3.75 | -0.012 | 0.821 | 0.498 | 1.383 |
| 4.26 | 0.093 | 0.774 | 0.498 | 0.633 |
| 4.77 | 0.164 | 0.747 | 0.498 | 0.296 |
| 5.29 | 0.187 | 0.736 | 0.498 | 0.247 |

Hop 16 takes the ion from the site of atom 20 in cell [−1 0 0] to that of atom 13. At the highest image its neighbours are Mn at 1.99, Mn at 2.08, Y at 2.14, O at 2.64, O at 2.88, Mn at 2.94 Å. The tries that converged had saddles at 0.923, 0.925 and 0.923 eV.

| Path (Å) | x | y | z | Energy (eV) |
| --- | --- | --- | --- | --- |
| 0.00 | -0.070 | 0.454 | 0.478 | 0.778 |
| 1.03 | -0.042 | 0.473 | 0.486 | 0.814 |
| 2.06 | -0.013 | 0.494 | 0.494 | 0.806 |
| 3.08 | 0.067 | 0.542 | 0.493 | 0.923 |
| 3.85 | 0.159 | 0.592 | 0.486 | 0.749 |
| 4.62 | 0.202 | 0.653 | 0.489 | 0.540 |
| 5.39 | 0.207 | 0.696 | 0.497 | 0.090 |
| 6.18 | 0.217 | 0.700 | 0.499 | 0.000 |
| 6.98 | 0.217 | 0.704 | 0.498 | 0.078 |

Hop 18 takes the ion from the site of atom 19 in cell [0 0 1] to that of atom 14. At the highest image its neighbours are Mn at 1.98, Y at 2.12, Mn at 2.15, O at 2.52, O at 2.85, Y at 3.03 Å.

| Path (Å) | x | y | z | Energy (eV) |
| --- | --- | --- | --- | --- |
| 0.00 | 0.682 | 0.686 | 1.012 | 0.771 |
| 0.52 | 0.681 | 0.677 | 1.008 | 0.841 |
| 1.04 | 0.685 | 0.636 | 1.000 | 1.165 |
| 1.57 | 0.688 | 0.583 | 0.990 | 1.455 |
| 2.08 | 0.670 | 0.529 | 0.984 | 1.592 |
| 2.59 | 0.605 | 0.484 | 0.986 | 1.682 |
| 3.15 | 0.539 | 0.441 | 0.990 | 1.600 |
| 3.70 | 0.492 | 0.408 | 0.992 | 1.485 |
| 4.25 | 0.468 | 0.391 | 0.994 | 1.431 |

Hop 22 takes the ion from the site of atom 13 in cell [1 0 0] to that of atom 9. At the highest image its neighbours are Mn at 1.97, C at 2.02, Y at 2.15, O at 2.62, O at 2.94, O at 2.97 Å.

| Path (Å) | x | y | z | Energy (eV) |
| --- | --- | --- | --- | --- |
| 0.00 | 1.236 | 0.713 | 0.506 | 1.545 |
| 0.57 | 1.215 | 0.714 | 0.510 | 1.613 |
| 1.15 | 1.144 | 0.709 | 0.529 | 2.154 |
| 1.73 | 1.062 | 0.696 | 0.558 | 3.067 |
| 2.32 | 1.029 | 0.683 | 0.591 | 3.607 |
| 2.89 | 1.019 | 0.666 | 0.624 | 3.842 |
| 3.61 | 0.958 | 0.667 | 0.659 | 0.960 |
| 4.32 | 0.862 | 0.689 | 0.667 | 0.814 |
| 5.03 | 0.785 | 0.715 | 0.668 | 0.778 |

Hop 23 takes the ion from the site of atom 20 in cell [−1 0 0] to that of atom 18. At the highest image its neighbours are Mn at 1.92, Mn at 2.01, Y at 2.14, N at 2.64, N at 2.94, O at 3.04 Å. The tries that converged had saddles at 0.465, 0.465 and 0.461 eV.

| Path (Å) | x | y | z | Energy (eV) |
| --- | --- | --- | --- | --- |
| 0.00 | -0.016 | 0.310 | 0.496 | 0.247 |
| 1.01 | 0.016 | 0.299 | 0.487 | 0.355 |
| 2.01 | 0.021 | 0.296 | 0.483 | 0.414 |
| 3.01 | 0.096 | 0.268 | 0.476 | 0.396 |
| 3.99 | 0.275 | 0.193 | 0.478 | 0.461 |
| 4.72 | 0.430 | 0.132 | 0.485 | 0.300 |
| 5.46 | 0.520 | 0.091 | 0.490 | 0.118 |
| 6.20 | 0.564 | 0.043 | 0.491 | 0.120 |
| 6.94 | 0.579 | 0.024 | 0.493 | 0.074 |

Hop 24 takes the ion from the site of atom 14 in cell [−1 0 0] to that of atom 12. At the highest image its neighbours are Mn at 1.94, Mn at 2.07, Y at 2.10, N at 2.58, O at 2.93, N at 3.06 Å.

| Path (Å) | x | y | z | Energy (eV) |
| --- | --- | --- | --- | --- |
| 0.00 | -0.496 | 0.332 | 0.994 | 1.299 |
| 0.61 | -0.501 | 0.329 | 0.993 | 1.341 |
| 1.23 | -0.482 | 0.310 | 0.994 | 1.439 |
| 1.85 | -0.410 | 0.274 | 0.995 | 1.564 |
| 2.47 | -0.279 | 0.225 | 0.995 | 1.669 |
| 3.33 | -0.106 | 0.148 | 0.995 | 1.528 |
| 4.19 | -0.028 | 0.069 | 0.984 | 1.222 |
| 5.06 | 0.022 | 0.019 | 0.976 | 0.800 |
| 5.93 | 0.032 | 0.011 | 0.975 | 0.771 |

Hop 26 takes the ion from the site of atom 20 in cell [0 0 0] to that of atom 18. At the highest image its neighbours are Mn at 2.01, Mn at 2.12, Y at 2.18, N at 2.69, O at 2.90, N at 2.96 Å. The tries that converged had saddles at 0.695, 0.682 and 0.675 eV.

| Path (Å) | x | y | z | Energy (eV) |
| --- | --- | --- | --- | --- |
| 0.00 | 0.904 | 0.407 | 0.473 | 0.247 |
| 0.95 | 0.935 | 0.318 | 0.494 | 0.309 |
| 1.91 | 0.922 | 0.293 | 0.496 | 0.339 |
| 2.88 | 0.819 | 0.258 | 0.477 | 0.290 |
| 3.87 | 0.777 | 0.217 | 0.473 | 0.257 |
| 4.87 | 0.693 | 0.167 | 0.481 | 0.675 |
| 5.67 | 0.600 | 0.096 | 0.489 | 0.496 |
| 6.47 | 0.594 | 0.048 | 0.487 | 0.233 |
| 7.27 | 0.588 | 0.036 | 0.488 | 0.090 |

Hop 27 takes the ion from the site of atom 13 in cell [0 0 0] to that of atom 9. At the highest image its neighbours are Mn at 1.96, C at 2.09, Y at 2.19, O at 2.75, O at 2.76, O at 2.89 Å.

| Path (Å) | x | y | z | Energy (eV) |
| --- | --- | --- | --- | --- |
| 0.00 | 0.232 | 0.724 | 0.505 | 1.545 |
| 0.88 | 0.249 | 0.724 | 0.508 | 1.692 |
| 1.76 | 0.365 | 0.716 | 0.538 | 2.620 |
| 2.64 | 0.488 | 0.700 | 0.581 | 3.397 |
| 3.51 | 0.538 | 0.683 | 0.627 | 3.708 |
| 4.29 | 0.617 | 0.664 | 0.662 | 1.020 |
| 5.08 | 0.671 | 0.641 | 0.670 | 0.824 |
| 5.90 | 0.721 | 0.687 | 0.669 | 0.813 |
| 6.71 | 0.744 | 0.708 | 0.672 | 0.778 |

Hop 28 takes the ion from the site of atom 18 in cell [0 1 0] to that of atom 9. At the highest image its neighbours are Y at 2.11, Y at 2.15, C at 2.38, O at 2.52, O at 2.61, N at 2.75 Å.

| Path (Å) | x | y | z | Energy (eV) |
| --- | --- | --- | --- | --- |
| 0.00 | 0.588 | 1.026 | 0.490 | 1.545 |
| 0.65 | 0.603 | 1.006 | 0.497 | 1.632 |
| 1.27 | 0.621 | 0.962 | 0.514 | 2.183 |
| 1.87 | 0.642 | 0.899 | 0.540 | 3.140 |
| 2.47 | 0.662 | 0.839 | 0.570 | 4.062 |
| 3.07 | 0.670 | 0.798 | 0.601 | 4.442 |
| 3.75 | 0.710 | 0.761 | 0.639 | 2.552 |
| 4.45 | 0.748 | 0.714 | 0.668 | 0.461 |
| 5.16 | 0.827 | 0.668 | 0.678 | 0.338 |

Hop 29 takes the ion from the site of atom 14 in cell [0 0 0] to that of atom 12. At the highest image its neighbours are Mn at 1.96, Y at 2.13, Mn at 2.13, N at 2.58, O at 2.85, N at 2.86 Å.

| Path (Å) | x | y | z | Energy (eV) |
| --- | --- | --- | --- | --- |
| 0.00 | 0.415 | 0.342 | 0.999 | 1.298 |
| 0.82 | 0.338 | 0.327 | 0.984 | 1.238 |
| 1.63 | 0.304 | 0.323 | 0.986 | 1.301 |
| 2.43 | 0.238 | 0.285 | 0.992 | 1.558 |
| 3.22 | 0.148 | 0.217 | 0.996 | 1.801 |
| 3.90 | 0.073 | 0.148 | 0.995 | 1.611 |
| 4.59 | 0.074 | 0.074 | 0.986 | 1.269 |
| 5.28 | 0.083 | 0.023 | 0.978 | 0.841 |
| 5.98 | 0.082 | 0.012 | 0.977 | 0.771 |

Hop 32 takes the ion from the site of atom 14 in cell [0 0 0] to that of atom 10. At the highest image its neighbours are Mn at 1.91, Y at 2.09, Y at 2.33, O at 2.49, C at 2.73, O at 2.83 Å.

| Path (Å) | x | y | z | Energy (eV) |
| --- | --- | --- | --- | --- |
| 0.00 | 0.413 | 0.361 | 0.992 | 1.810 |
| 1.30 | 0.385 | 0.370 | 0.993 | 1.796 |
| 2.60 | 0.397 | 0.369 | 0.991 | 1.761 |
| 3.92 | 0.511 | 0.371 | 0.973 | 1.442 |
| 5.22 | 0.608 | 0.428 | 0.951 | 2.490 |
| 6.50 | 0.714 | 0.504 | 0.914 | 3.325 |
| 7.31 | 0.740 | 0.545 | 0.871 | 2.708 |
| 8.13 | 0.764 | 0.581 | 0.839 | 0.850 |
| 8.96 | 0.770 | 0.593 | 0.834 | 0.770 |

Hop 34 takes the ion from the site of atom 14 in cell [1 0 0] to that of atom 10. At the highest image its neighbours are Mn at 1.93, Y at 2.14, Y at 2.31, O at 2.45, Mn at 2.54, C at 2.66 Å.

| Path (Å) | x | y | z | Energy (eV) |
| --- | --- | --- | --- | --- |
| 0.00 | 1.389 | 0.359 | 0.995 | 1.809 |
| 0.77 | 1.338 | 0.358 | 0.985 | 1.852 |
| 1.54 | 1.285 | 0.365 | 0.980 | 1.995 |
| 2.32 | 1.168 | 0.402 | 0.964 | 2.769 |
| 3.12 | 1.021 | 0.454 | 0.940 | 3.339 |
| 3.93 | 0.864 | 0.516 | 0.908 | 3.514 |
| 4.67 | 0.840 | 0.557 | 0.868 | 2.857 |
| 5.42 | 0.813 | 0.596 | 0.836 | 0.904 |
| 6.17 | 0.790 | 0.616 | 0.829 | 0.771 |

A hop's forward barrier is its saddle less its start, and its backward one the saddle less its end. The last column is the furthest that any other atom ends from where it began, which is large when the hop rearranges its surroundings.

| Hop | Length (Å) | Start (eV) | Saddle (eV) | End (eV) | Forward (eV) | Back (eV) | Steps | Others move (Å) |
| --- | --- | --- | --- | --- | --- | --- | --- | --- |
| 1 | 2.19 | did not converge |  |  |  |  |  |  |
| 2 | 2.21 | did not converge |  |  |  |  |  |  |
| 3 | 2.21 | 1.545 | 2.500 | 1.466 | 0.955 | 1.034 | 359 | 0.28 |
| 4 | 2.21 | 1.037 | 1.926 | 1.316 | 0.890 | 0.610 | 159 | 0.69 |
| 5 | 2.25 | 1.499 | 1.914 | 1.036 | 0.414 | 0.877 | 366 | 0.53 |
| 6 | 2.27 | did not converge |  |  |  |  |  |  |
| 7 | 2.66 | did not converge |  |  |  |  |  |  |
| 8 | 2.68 | 0.778 | 1.022 | 0.247 | 0.245 | 0.775 | 397 | 0.89 |
| 9 | 2.71 | 1.299 | 2.284 | 1.432 | 0.986 | 0.853 | 87 | 0.60 |
| 10 | 2.74 | 0.778 | 1.690 | 0.247 | 0.913 | 1.443 | 233 | 0.79 |
| 11 | 2.76 | did not converge |  |  |  |  |  |  |
| 12 | 2.80 | did not converge |  |  |  |  |  |  |
| 13 | 2.82 | did not converge |  |  |  |  |  |  |
| 14 | 2.85 | did not converge |  |  |  |  |  |  |
| 15 | 2.85 | did not converge |  |  |  |  |  |  |
| 16 | 2.85 | 0.778 | 0.923 | 0.078 | 0.145 | 0.845 | 353 | 1.16 |
| 17 | 2.85 | did not converge |  |  |  |  |  |  |
| 18 | 2.90 | 0.771 | 1.682 | 1.431 | 0.911 | 0.251 | 87 | 0.80 |
| 19 | 2.92 | did not converge |  |  |  |  |  |  |
| 20 | 2.96 | did not converge |  |  |  |  |  |  |
| 21 | 3.00 | did not converge |  |  |  |  |  |  |
| 22 | 3.00 | 1.545 | 3.842 | 0.778 | 2.298 | 3.065 | 105 | 0.54 |
| 23 | 3.00 | 0.247 | 0.461 | 0.074 | 0.214 | 0.387 | 336 | 1.50 |
| 24 | 3.01 | 1.299 | 1.669 | 0.771 | 0.370 | 0.898 | 374 | 0.76 |
| 25 | 3.04 | did not converge |  |  |  |  |  |  |
| 26 | 3.05 | 0.247 | 0.675 | 0.090 | 0.428 | 0.585 | 384 | 0.91 |
| 27 | 3.07 | 1.545 | 3.708 | 0.778 | 2.163 | 2.931 | 274 | 0.61 |
| 28 | 3.08 | 1.545 | 4.442 | 0.338 | 2.897 | 4.104 | 116 | 0.60 |
| 29 | 3.08 | 1.298 | 1.801 | 0.771 | 0.503 | 1.030 | 193 | 0.80 |
| 30 | 3.10 | did not converge |  |  |  |  |  |  |
| 31 | 3.11 | did not converge |  |  |  |  |  |  |
| 32 | 3.11 | 1.810 | 3.325 | 0.770 | 1.515 | 2.555 | 393 | 0.60 |
| 33 | 3.21 | did not converge |  |  |  |  |  |  |
| 34 | 3.25 | 1.809 | 3.514 | 0.771 | 1.705 | 2.743 | 196 | 0.62 |
| 35 | 3.50 | did not converge |  |  |  |  |  |  |
| 36 | 3.57 | did not converge |  |  |  |  |  |  |

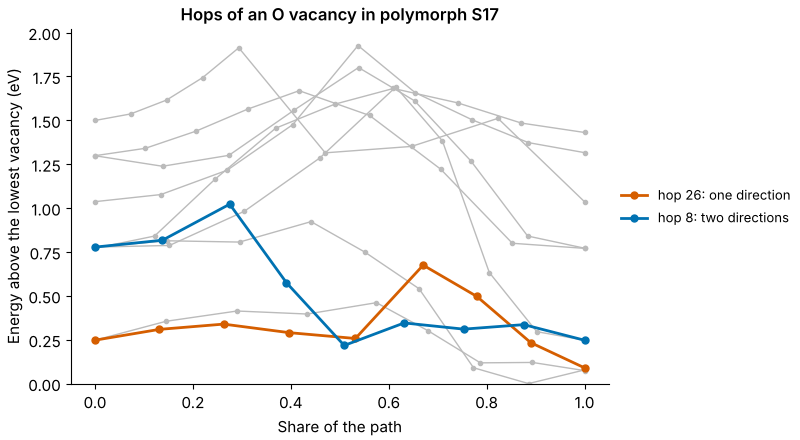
The energy along the ten lowest hops of an O vacancy in polymorph S17, with a point for each image of the band. The coloured ones are those that first open a way across the crystal.

The ends also give a vacancy's energy on each kind of site. Where the lowest and highest differ, the vacancy can relax in more than one way.

| Atoms | Lowest end (eV) | Highest end (eV) |
| --- | --- | --- |
| 20 | 0.074 | 0.090 |
| 18 | 0.247 | 0.338 |
| 14 | 0.770 | 0.771 |
| 13 | 0.778 | 0.778 |
| 16 | 1.036 | 1.037 |
| 12 | 1.298 | 1.299 |
| 17 | 1.316 | 1.316 |
| 19 | 1.431 | 1.432 |
| 11 | 1.466 | 1.466 |
| 15 | 1.499 | 1.499 |
| 9 | 1.545 | 1.545 |
| 10 | 1.809 | 1.810 |

An easy hop may only rattle a vacancy between two sites. So the hops and their copies under the symmetry were added in order of their saddles, until they joined a site to its own image in another cell. That saddle, measured from the lowest vacancy, is the barrier to crossing the crystal.

| Crosses | Barrier (eV) | Set by hop |
| --- | --- | --- |
| along [1 0 0] | 0.675 | 26 |
| within the (0 0 1) planes | 1.022 | 8 |

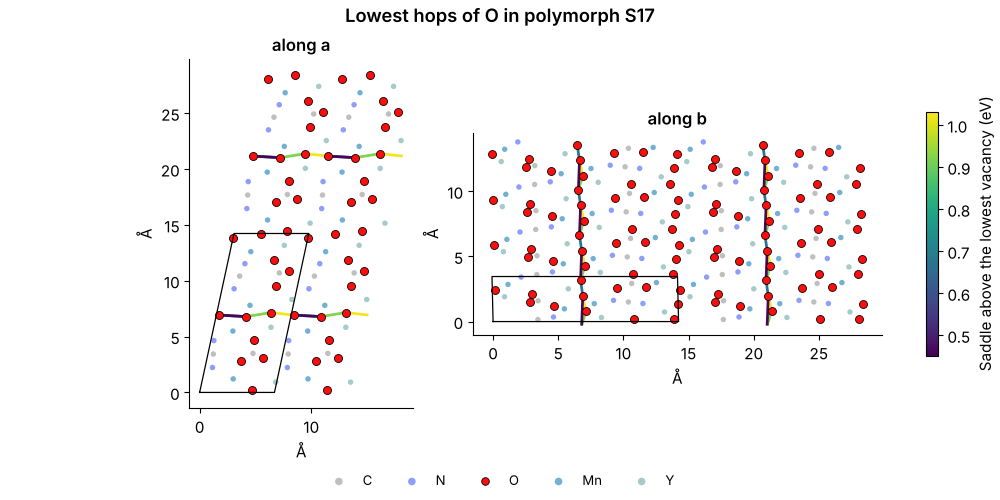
The O sites of polymorph S17 (outlined) and the hops between them whose saddles lie at most 1.02 eV above the lowest vacancy, drawn as straight lines and coloured by that height. They cross the crystal within the (0 0 1) planes. The black outline is the smallest cell (a, b, c = 3.57, 6.92, 14.57 Å; α, β, γ = 78°, 88°, 76°), whose axes needn't be the conventional cell's. Hops that overlap in projection may lie at different depths.

A vacancy's strain and charge reach its images, so the limiting hop was found again in 5×3×2 cells (840 sites, 17.3 Å wide). The largest of the changes in a hop's forward barrier, its backward barrier and its saddle's height above the band's lowest point is taken as the error, or 0.01 eV if it's less.

| Hop | The band's energies in the larger box (eV) | Forward and back there (eV) | In the first box (eV) |
| --- | --- | --- | --- |
| 26 | 0.000, -0.002, -0.047, -0.150, -0.075, 0.284, 0.125, -0.075, -0.082 | 0.284, 0.366 | 0.428, 0.585 |

An O vacancy crosses the crystal along [1 0 0] over 0.67 ± 0.22 eV and within the (0 0 1) planes over 1.02 eV. The error is the change in the limiting hop's own barrier in a larger box,
  though a way in more directions may need an earlier row's hop too, and share its error. It leaves out any change in that hop's height above the lowest vacancy, and the potential's own error. The barrier in the third direction isn't known, as the bands that would join the sites that way did not converge. Of the 36 bands, 19 did not converge and are left out, so an easier way may exist.

With no vacancies put in, the molecular dynamics of the perfect crystal resolved a D for O at 1000 and 1375 K (only as an upper limit at 1000 and 1375 K). At 1375 K it was at most 5.5 × 10⁻⁷ cm²/s, with 29 of 96 atoms beyond 2 Å and 0 beyond 6 Å. Of the other atoms 0% went beyond 2 Å.

### Hops of a Y vacancy

Taking out one Y ion leaves a cell of charge -3, by the nominal charges, and that was given to the potential. The box was 4×2×1 cells, with 224 sites and a width of 13.1 Å. All energies are differences at one charge. In P1 the cell's 4 Y sites are of 4 kinds, with 23 distinct hops of up to 6.5 Å. The shortest, and any others needed to join the sites, were calculated, 19 in all. A longer hop, or a way through another element's sites, can be easier, so the barriers below are upper bounds in that respect.

For each hop both ends were relaxed, and a band of seven images between them was relaxed with its highest image climbing to the saddle, until no nudged force was over 0.03 eV/Å. Each band follows, with the moving ion's fractional coordinates. Energies are measured from the lowest point of all the bands, which is the vacancy's lowest form and can lie between two sites. A band can settle on a ridge or fail to converge, so those that failed, and those within 0.25 eV of the highest crossing, were tried twice more from other starts. The lowest is kept.

Hop 1 takes the ion from the site of atom 27 in cell [0 0 1] to that of atom 26. At the highest image its neighbours are O at 2.04, O at 2.06, O at 2.23, O at 2.36, O at 2.88, N at 2.93 Å.

| Path (Å) | x | y | z | Energy (eV) |
| --- | --- | --- | --- | --- |
| 0.00 | 0.548 | 0.976 | 1.064 | 0.598 |
| 0.77 | 0.545 | 0.967 | 1.064 | 0.688 |
| 1.55 | 0.526 | 0.932 | 1.066 | 1.180 |
| 2.33 | 0.429 | 0.866 | 1.071 | 2.637 |
| 3.13 | 0.314 | 0.806 | 1.067 | 2.956 |
| 3.94 | 0.289 | 0.761 | 1.041 | 3.263 |
| 4.91 | 0.280 | 0.729 | 0.986 | 2.558 |
| 5.89 | 0.239 | 0.725 | 0.940 | 1.112 |
| 6.88 | 0.215 | 0.717 | 0.926 | 0.844 |

Hop 2 takes the ion from the site of atom 27 in cell [−1 0 1] to that of atom 26. At the highest image its neighbours are O at 2.06, O at 2.07, O at 2.19, O at 2.32, N at 2.43, O at 2.91 Å.

| Path (Å) | x | y | z | Energy (eV) |
| --- | --- | --- | --- | --- |
| 0.00 | -0.439 | 0.978 | 1.067 | 0.598 |
| 1.04 | -0.440 | 0.983 | 1.060 | 0.696 |
| 2.08 | -0.456 | 1.001 | 1.036 | 1.441 |
| 3.13 | -0.446 | 1.007 | 0.995 | 2.617 |
| 4.20 | -0.350 | 0.973 | 0.947 | 2.721 |
| 5.43 | -0.235 | 0.918 | 0.931 | 2.648 |
| 6.68 | 0.020 | 0.828 | 0.930 | 1.851 |
| 7.94 | 0.152 | 0.740 | 0.929 | 1.084 |
| 9.20 | 0.199 | 0.710 | 0.926 | 0.844 |

Hop 3 takes the ion from the site of atom 28 in cell [−1 0 0] to that of atom 25. At the highest image its neighbours are O at 2.04, O at 2.10, O at 2.25, O at 2.38, N at 2.62, O at 3.01 Å.

| Path (Å) | x | y | z | Energy (eV) |
| --- | --- | --- | --- | --- |
| 0.00 | -0.266 | 0.767 | 0.410 | 0.002 |
| 1.04 | -0.257 | 0.772 | 0.416 | 0.249 |
| 2.07 | -0.237 | 0.785 | 0.432 | 1.061 |
| 3.11 | -0.227 | 0.808 | 0.448 | 1.510 |
| 4.14 | -0.199 | 0.834 | 0.476 | 1.992 |
| 5.17 | -0.138 | 0.858 | 0.504 | 2.240 |
| 6.31 | 0.017 | 0.919 | 0.532 | 1.565 |
| 7.44 | 0.088 | 0.949 | 0.566 | 0.678 |
| 8.57 | 0.082 | 0.967 | 0.578 | 0.448 |

Hop 5 takes the ion from the site of atom 25 in cell [−1 0 0] to that of atom 25. At the highest image its neighbours are O at 2.13, O at 2.17, O at 2.33, N at 2.35, O at 2.43, O at 2.55 Å. The tries that converged had saddles at 1.318, 1.318 and 1.318 eV.

| Path (Å) | x | y | z | Energy (eV) |
| --- | --- | --- | --- | --- |
| 0.00 | -0.883 | 0.954 | 0.589 | 0.000 |
| 1.07 | -0.855 | 0.938 | 0.593 | 0.203 |
| 2.14 | -0.727 | 0.901 | 0.605 | 0.656 |
| 3.22 | -0.530 | 0.881 | 0.609 | 1.111 |
| 4.30 | -0.361 | 0.874 | 0.597 | 1.059 |
| 5.39 | -0.268 | 0.877 | 0.589 | 1.203 |
| 6.48 | -0.168 | 0.882 | 0.586 | 1.318 |
| 7.50 | 0.029 | 0.913 | 0.589 | 0.418 |
| 8.52 | 0.104 | 0.927 | 0.595 | 0.000 |

Hop 7 takes the ion from the site of atom 28 in cell [−1 0 0] to that of atom 28. At the highest image its neighbours are O at 2.02, O at 2.18, O at 2.34, N at 2.39, O at 2.76, O at 2.81 Å.

| Path (Å) | x | y | z | Energy (eV) |
| --- | --- | --- | --- | --- |
| 0.00 | -0.243 | 0.760 | 0.417 | 0.448 |
| 0.83 | -0.228 | 0.766 | 0.418 | 0.548 |
| 1.65 | -0.180 | 0.783 | 0.420 | 0.976 |
| 2.47 | -0.044 | 0.815 | 0.418 | 2.087 |
| 3.29 | 0.127 | 0.843 | 0.415 | 2.236 |
| 4.10 | 0.279 | 0.836 | 0.405 | 2.364 |
| 5.10 | 0.512 | 0.806 | 0.407 | 1.491 |
| 6.09 | 0.656 | 0.782 | 0.409 | 0.615 |
| 7.09 | 0.703 | 0.767 | 0.413 | 0.447 |

Hop 8 takes the ion from the site of atom 28 in cell [0 0 0] to that of atom 25. At the highest image its neighbours are O at 2.03, O at 2.12, O at 2.24, O at 2.26, Y at 3.00, N at 3.10 Å.

| Path (Å) | x | y | z | Energy (eV) |
| --- | --- | --- | --- | --- |
| 0.00 | 0.745 | 0.765 | 0.403 | 0.004 |
| 1.04 | 0.748 | 0.765 | 0.407 | 0.321 |
| 2.10 | 0.738 | 0.766 | 0.414 | 1.118 |
| 3.16 | 0.703 | 0.783 | 0.428 | 1.525 |
| 4.23 | 0.638 | 0.804 | 0.471 | 2.636 |
| 5.31 | 0.559 | 0.833 | 0.527 | 3.112 |
| 6.46 | 0.318 | 0.908 | 0.555 | 2.336 |
| 7.61 | 0.148 | 0.946 | 0.576 | 0.789 |
| 8.77 | 0.096 | 0.960 | 0.588 | 0.448 |

Hop 9 takes the ion from the site of atom 27 in cell [0 −1 1] to that of atom 26. At the highest image its neighbours are O at 1.98, N at 2.28, O at 2.29, O at 2.44, O at 2.51, Mn at 2.94 Å.

| Path (Å) | x | y | z | Energy (eV) |
| --- | --- | --- | --- | --- |
| 0.00 | 0.551 | -0.023 | 1.068 | 0.598 |
| 1.24 | 0.547 | -0.006 | 1.060 | 0.890 |
| 2.49 | 0.530 | 0.043 | 1.032 | 1.974 |
| 3.74 | 0.502 | 0.105 | 0.984 | 3.372 |
| 5.00 | 0.422 | 0.226 | 0.943 | 5.501 |
| 6.26 | 0.281 | 0.382 | 0.910 | 6.064 |
| 7.95 | 0.242 | 0.578 | 0.923 | 4.196 |
| 9.62 | 0.207 | 0.691 | 0.926 | 1.566 |
| 11.28 | 0.197 | 0.727 | 0.917 | 0.844 |

A hop's forward barrier is its saddle less its start, and its backward one the saddle less its end. The last column is the furthest that any other atom ends from where it began, which is large when the hop rearranges its surroundings.

| Hop | Length (Å) | Start (eV) | Saddle (eV) | End (eV) | Forward (eV) | Back (eV) | Steps | Others move (Å) |
| --- | --- | --- | --- | --- | --- | --- | --- | --- |
| 1 | 3.51 | 0.598 | 3.263 | 0.844 | 2.665 | 2.419 | 172 | 0.56 |
| 2 | 3.54 | 0.598 | 2.721 | 0.844 | 2.123 | 1.877 | 329 | 0.55 |
| 3 | 3.56 | 0.002 | 2.240 | 0.448 | 2.238 | 1.791 | 317 | 2.00 |
| 4 | 3.57 | did not converge |  |  |  |  |  |  |
| 5 | 3.57 | 0.000 | 1.318 | 0.000 | 1.318 | 1.318 | 295 | 1.94 |
| 6 | 3.57 | did not converge |  |  |  |  |  |  |
| 7 | 3.57 | 0.448 | 2.364 | 0.447 | 1.916 | 1.917 | 212 | 0.98 |
| 8 | 3.62 | 0.004 | 3.112 | 0.448 | 3.109 | 2.665 | 254 | 1.84 |
| 9 | 4.82 | 0.598 | 6.064 | 0.844 | 5.466 | 5.220 | 399 | 0.57 |
| 10 | 4.90 | did not converge |  |  |  |  |  |  |
| 11 | 4.94 | did not converge |  |  |  |  |  |  |
| 12 | 5.43 | did not converge |  |  |  |  |  |  |
| 13 | 5.86 | did not converge |  |  |  |  |  |  |
| 14 | 5.98 | did not converge |  |  |  |  |  |  |
| 15 | 5.98 | did not converge |  |  |  |  |  |  |
| 16 | 6.02 | did not converge |  |  |  |  |  |  |
| 17 | 6.13 | did not converge |  |  |  |  |  |  |
| 18 | 6.14 | did not converge |  |  |  |  |  |  |
| 19 | 6.14 | did not converge |  |  |  |  |  |  |

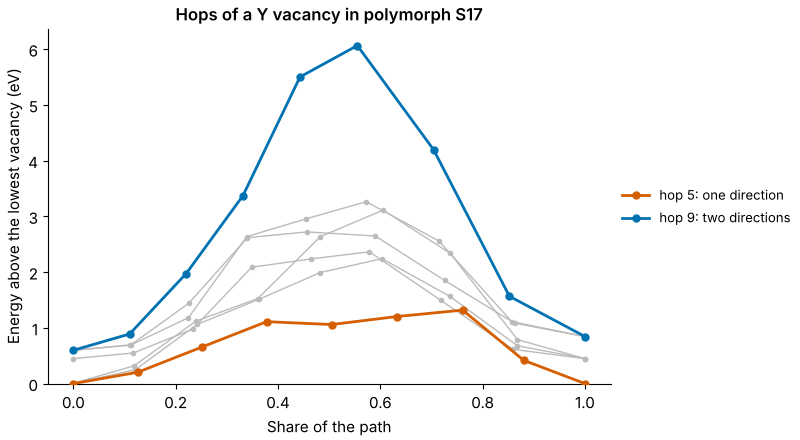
The energy along 7 hops of a Y vacancy in polymorph S17, with a point for each image of the band. The coloured ones are those that first open a way across the crystal.

The ends also give a vacancy's energy on each kind of site. Where the lowest and highest differ, the vacancy can relax in more than one way.

| Atoms | Lowest end (eV) | Highest end (eV) |
| --- | --- | --- |
| 25 | 0.000 | 0.004 |
| 28 | 0.447 | 0.448 |
| 26 | 0.598 | 0.598 |
| 27 | 0.844 | 0.844 |

An easy hop may only rattle a vacancy between two sites. So the hops and their copies under the symmetry were added in order of their saddles, until they joined a site to its own image in another cell. That saddle, measured from the lowest vacancy, is the barrier to crossing the crystal.

| Crosses | Barrier (eV) | Set by hop |
| --- | --- | --- |
| along [1 0 0] | 1.318 | 5 |
| within the (0 0 1) planes | 6.064 | 9 |

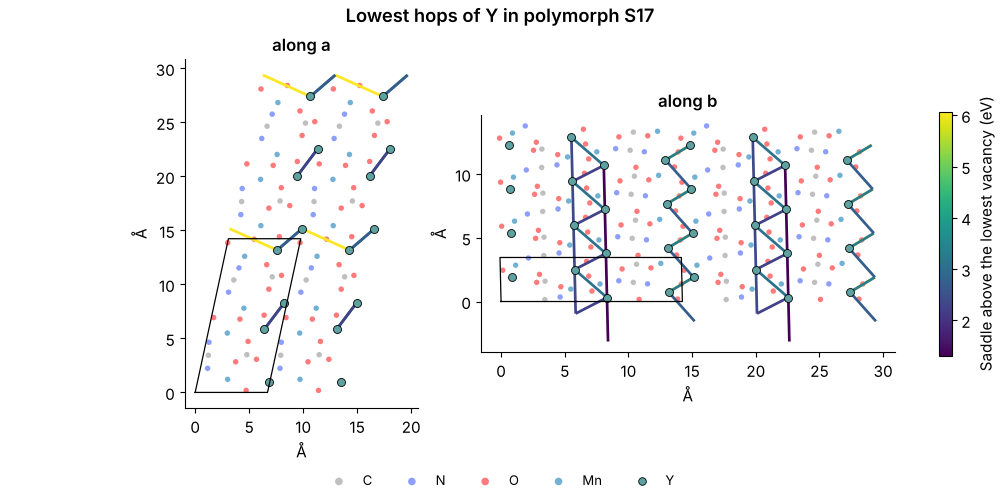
The Y sites of polymorph S17 (outlined) and the hops between them whose saddles lie at most 6.06 eV above the lowest vacancy, drawn as straight lines and coloured by that height. They cross the crystal within the (0 0 1) planes. The black outline is the smallest cell (a, b, c = 3.57, 6.92, 14.57 Å; α, β, γ = 78°, 88°, 76°), whose axes needn't be the conventional cell's. Hops that overlap in projection may lie at different depths.

A Y vacancy crosses the crystal along [1 0 0] over 1.32 eV and within the (0 0 1) planes over 6.06 eV. The barrier in the third direction isn't known, as the bands that would join the sites that way did not converge. Of the 19 bands, 12 did not converge and are left out, so an easier way may exist.

With no vacancies put in, no diffusion of Y through the framework was resolved in 40 ps at up to 1725 K.

### Hops of an Mn vacancy

Taking out one Mn ion leaves a cell of charge -2, by the nominal charges, and that was given to the potential. The box was 4×2×1 cells, with 224 sites and a width of 13.1 Å. All energies are differences at one charge. In P1 the cell's 4 Mn sites are of 4 kinds, with 18 distinct hops of up to 6.5 Å. All were calculated. A longer hop, or a way through another element's sites, can be easier, so the barriers below are upper bounds in that respect.

For each hop both ends were relaxed, and a band of seven images between them was relaxed with its highest image climbing to the saddle, until no nudged force was over 0.03 eV/Å. Each band follows, with the moving ion's fractional coordinates. Energies are measured from the lowest point of all the bands, which is the vacancy's lowest form and can lie between two sites. A band can settle on a ridge or fail to converge, so those that failed, and those within 0.25 eV of the highest crossing, were tried twice more from other starts. The lowest is kept.

In hop 1 the ends merged: once they were relaxed, no atom differed by 0.5 Å between them. There is then no real hop, since the two sites share one split vacancy, and such a pair counts as joined.

Hop 3 takes the ion from the site of atom 24 in cell [−1 0 0] to that of atom 24. At the highest image its neighbours are O at 2.01, O at 2.07, O at 2.29, O at 2.39, N at 2.62, N at 2.63 Å.

| Path (Å) | x | y | z | Energy (eV) |
| --- | --- | --- | --- | --- |
| 0.00 | -0.038 | 0.423 | 0.105 | 0.611 |
| 0.62 | 0.002 | 0.423 | 0.105 | 0.694 |
| 1.23 | 0.075 | 0.426 | 0.101 | 0.807 |
| 1.85 | 0.182 | 0.432 | 0.097 | 0.945 |
| 2.46 | 0.331 | 0.437 | 0.094 | 1.091 |
| 3.21 | 0.517 | 0.420 | 0.097 | 0.887 |
| 3.95 | 0.623 | 0.415 | 0.096 | 0.791 |
| 4.69 | 0.739 | 0.408 | 0.093 | 0.693 |
| 5.43 | 0.846 | 0.404 | 0.087 | 0.612 |

Hop 4 takes the ion from the site of atom 21 in cell [−1 0 0] to that of atom 21. At the highest image its neighbours are O at 1.96, N at 2.05, O at 2.06, O at 2.51, O at 2.51, C at 2.83 Å.

| Path (Å) | x | y | z | Energy (eV) |
| --- | --- | --- | --- | --- |
| 0.00 | -0.141 | 0.274 | 0.887 | 1.131 |
| 1.17 | -0.071 | 0.267 | 0.888 | 0.915 |
| 2.34 | 0.012 | 0.265 | 0.890 | 0.790 |
| 3.53 | 0.166 | 0.262 | 0.898 | 1.205 |
| 4.74 | 0.423 | 0.215 | 0.919 | 1.272 |
| 5.97 | 0.535 | 0.248 | 0.905 | 1.400 |
| 7.04 | 0.727 | 0.270 | 0.892 | 1.205 |
| 8.13 | 0.814 | 0.264 | 0.889 | 1.063 |
| 9.22 | 0.849 | 0.268 | 0.887 | 1.120 |

Hop 6 takes the ion from the site of atom 23 in cell [−1 0 0] to that of atom 23. At the highest image its neighbours are O at 1.91, O at 2.03, N at 2.05, O at 2.67, C at 2.81, O at 2.92 Å. The tries that converged had saddles at 0.416 and 0.416 eV.

| Path (Å) | x | y | z | Energy (eV) |
| --- | --- | --- | --- | --- |
| 0.00 | -0.570 | 0.283 | 0.403 | 0.010 |
| 0.95 | -0.532 | 0.273 | 0.402 | 0.000 |
| 1.88 | -0.461 | 0.260 | 0.391 | 0.071 |
| 2.79 | -0.343 | 0.259 | 0.385 | 0.118 |
| 3.68 | -0.145 | 0.224 | 0.397 | 0.416 |
| 4.54 | -0.008 | 0.198 | 0.406 | 0.372 |
| 5.42 | 0.047 | 0.205 | 0.405 | 0.365 |
| 6.31 | 0.205 | 0.250 | 0.388 | 0.193 |
| 7.20 | 0.327 | 0.264 | 0.384 | 0.011 |

Hop 8 takes the ion from the site of atom 24 in cell [−1 0 0] to that of atom 23. At the highest image its neighbours are O at 2.04, O at 2.11, C at 2.28, O at 2.32, N at 2.45, O at 2.45 Å.

| Path (Å) | x | y | z | Energy (eV) |
| --- | --- | --- | --- | --- |
| 0.00 | -0.178 | 0.415 | 0.088 | 0.013 |
| 0.97 | -0.069 | 0.435 | 0.114 | 0.035 |
| 1.94 | -0.094 | 0.448 | 0.134 | 0.095 |
| 2.93 | -0.034 | 0.425 | 0.180 | 0.992 |
| 3.89 | 0.034 | 0.381 | 0.243 | 1.923 |
| 5.00 | 0.078 | 0.350 | 0.308 | 1.239 |
| 6.11 | 0.202 | 0.288 | 0.357 | 0.861 |
| 7.24 | 0.245 | 0.279 | 0.373 | 0.709 |
| 8.36 | 0.267 | 0.272 | 0.380 | 0.614 |

A hop's forward barrier is its saddle less its start, and its backward one the saddle less its end. The last column is the furthest that any other atom ends from where it began, which is large when the hop rearranges its surroundings.

| Hop | Length (Å) | Start (eV) | Saddle (eV) | End (eV) | Forward (eV) | Back (eV) | Steps | Others move (Å) |
| --- | --- | --- | --- | --- | --- | --- | --- | --- |
| 1 | 2.87 | 0.012 | ends merged | 0.012 |  |  |  | 0.17 |
| 2 | 3.21 | did not converge |  |  |  |  |  |  |
| 3 | 3.57 | 0.611 | 1.091 | 0.612 | 0.480 | 0.479 | 214 | 0.79 |
| 4 | 3.57 | 1.131 | 1.400 | 1.120 | 0.269 | 0.280 | 377 | 0.79 |
| 5 | 3.57 | did not converge |  |  |  |  |  |  |
| 6 | 3.57 | 0.010 | 0.416 | 0.011 | 0.406 | 0.405 | 387 | 1.17 |
| 7 | 3.95 | did not converge |  |  |  |  |  |  |
| 8 | 4.55 | 0.013 | 1.923 | 0.614 | 1.910 | 1.309 | 240 | 0.81 |
| 9 | 4.68 | did not converge |  |  |  |  |  |  |
| 10 | 4.75 | did not converge |  |  |  |  |  |  |
| 11 | 4.93 | did not converge |  |  |  |  |  |  |
| 12 | 5.06 | did not converge |  |  |  |  |  |  |
| 13 | 5.13 | did not converge |  |  |  |  |  |  |
| 14 | 5.21 | did not converge |  |  |  |  |  |  |
| 15 | 5.74 | did not converge |  |  |  |  |  |  |
| 16 | 6.13 | did not converge |  |  |  |  |  |  |
| 17 | 6.23 | did not converge |  |  |  |  |  |  |
| 18 | 6.26 | did not converge |  |  |  |  |  |  |

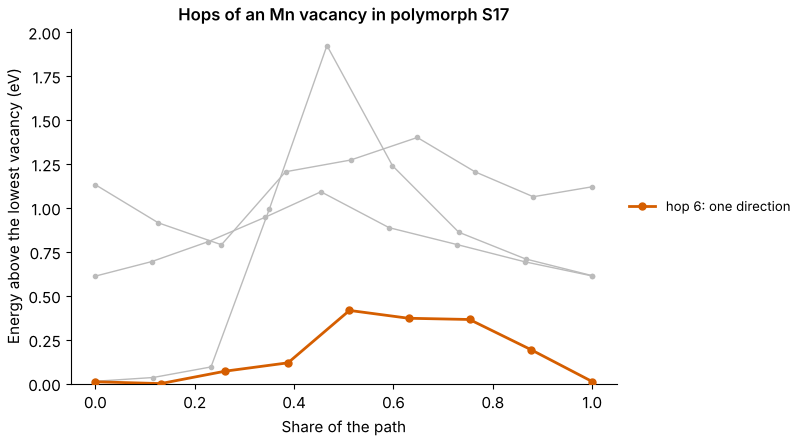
The energy along 4 hops of an Mn vacancy in polymorph S17, with a point for each image of the band. Those whose ends merged are left out. The coloured ones are those that first open a way across the crystal.

The ends also give a vacancy's energy on each kind of site. Where the lowest and highest differ, the vacancy can relax in more than one way.

| Atoms | Lowest end (eV) | Highest end (eV) |
| --- | --- | --- |
| 23 | 0.010 | 0.013 |
| 22 | 0.012 | 0.012 |
| 24 | 0.611 | 0.614 |
| 21 | 1.120 | 1.131 |

An easy hop may only rattle a vacancy between two sites. So the hops and their copies under the symmetry were added in order of their saddles, until they joined a site to its own image in another cell. That saddle, measured from the lowest vacancy, is the barrier to crossing the crystal.

| Crosses | Barrier (eV) | Set by hop |
| --- | --- | --- |
| along [1 0 0] | 0.416 | 6 |

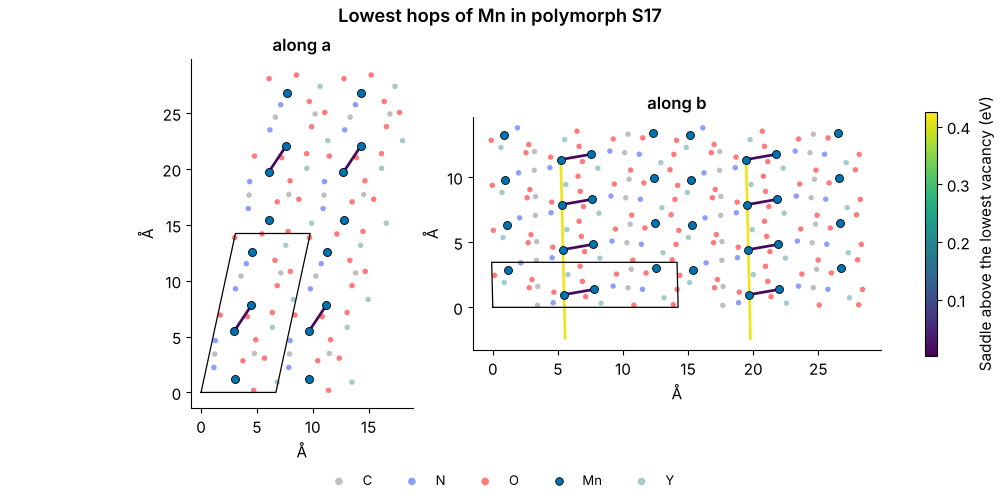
The Mn sites of polymorph S17 (outlined) and the hops between them whose saddles lie at most 0.42 eV above the lowest vacancy, drawn as straight lines and coloured by that height. They cross the crystal along [1 0 0]. The black outline is the smallest cell (a, b, c = 3.57, 6.92, 14.57 Å; α, β, γ = 78°, 88°, 76°), whose axes needn't be the conventional cell's. Hops that overlap in projection may lie at different depths. Some lines join two sites that share one split vacancy.

A vacancy's strain and charge reach its images, so the limiting hop was found again in 5×3×2 cells (840 sites, 17.3 Å wide). The largest of the changes in a hop's forward barrier, its backward barrier and its saddle's height above the band's lowest point is taken as the error, or 0.01 eV if it's less.

| Hop | The band's energies in the larger box (eV) | Forward and back there (eV) | In the first box (eV) |
| --- | --- | --- | --- |
| 6 | 0.000, 0.006, 0.073, 0.171, 0.391, 0.313, 0.313, 0.141, 0.000 | 0.391, 0.391 | 0.406, 0.405 |

An Mn vacancy crosses the crystal along [1 0 0] over 0.42 ± 0.02 eV. The error is the change in the limiting hop's own barrier in a larger box,
  though a way in more directions may need an earlier row's hop too, and share its error. It leaves out any change in that hop's height above the lowest vacancy, and the potential's own error. The barrier in another direction isn't known, as the bands that would join the sites that way did not converge. Of the 18 bands, 13 did not converge and are left out, so an easier way may exist.

With no vacancies put in, no diffusion of Mn through the framework was resolved in 40 ps at up to 1725 K.

### Hops of an N vacancy

Taking out one N ion leaves a cell of charge +3, by the nominal charges, and that was given to the potential. The box was 4×2×1 cells, with 224 sites and a width of 13.1 Å. All energies are differences at one charge. In P1 the cell's 4 N sites are of 4 kinds, with 16 distinct hops of up to 6.5 Å. All were calculated. A longer hop, or a way through another element's sites, can be easier, so the barriers below are upper bounds in that respect.

For each hop both ends were relaxed, and a band of seven images between them was relaxed with its highest image climbing to the saddle, until no nudged force was over 0.03 eV/Å. Each band follows, with the moving ion's fractional coordinates. Energies are measured from the lowest point of all the bands, which is the vacancy's lowest form and can lie between two sites. A band can settle on a ridge or fail to converge, so those that failed, and those within 0.25 eV of the highest crossing, were tried twice more from other starts. The lowest is kept.

Hop 1 takes the ion from the site of atom 8 in cell [1 0 0] to that of atom 7. At the highest image its neighbours are C at 1.17, Y at 2.47, O at 2.92, Mn at 2.92, O at 2.94, O at 3.02 Å. The tries that converged had saddles at 1.450, 1.451 and 1.451 eV.

| Path (Å) | x | y | z | Energy (eV) |
| --- | --- | --- | --- | --- |
| 0.00 | 1.101 | 0.090 | 0.298 | 0.914 |
| 0.51 | 1.073 | 0.060 | 0.298 | 0.900 |
| 1.04 | 1.000 | 0.046 | 0.298 | 0.887 |
| 1.55 | 0.987 | 0.038 | 0.308 | 1.160 |
| 2.05 | 0.959 | 0.028 | 0.307 | 1.450 |
| 2.68 | 0.928 | 0.038 | 0.287 | 1.265 |
| 3.32 | 0.928 | 0.073 | 0.248 | 1.201 |
| 3.96 | 0.958 | 0.104 | 0.214 | 0.958 |
| 4.59 | 1.000 | 0.110 | 0.193 | 0.862 |

Hop 2 takes the ion from the site of atom 6 in cell [0 0 0] to that of atom 5. At the highest image its neighbours are C at 1.18, Mn at 2.36, Mn at 2.68, O at 3.01, O at 3.06, C at 3.13 Å. The tries that converged had saddles at 0.832, 0.842 and 0.832 eV.

| Path (Å) | x | y | z | Energy (eV) |
| --- | --- | --- | --- | --- |
| 0.00 | 0.394 | 0.253 | 0.787 | 0.028 |
| 0.55 | 0.395 | 0.255 | 0.790 | 0.000 |
| 1.08 | 0.314 | 0.245 | 0.782 | 0.064 |
| 1.60 | 0.249 | 0.251 | 0.766 | 0.435 |
| 2.11 | 0.226 | 0.259 | 0.745 | 0.832 |
| 2.61 | 0.265 | 0.263 | 0.720 | 0.519 |
| 3.11 | 0.350 | 0.253 | 0.703 | 0.218 |
| 3.62 | 0.405 | 0.232 | 0.692 | 0.135 |
| 4.14 | 0.392 | 0.223 | 0.688 | 0.140 |

Hop 3 takes the ion from the site of atom 5 in cell [−1 0 0] to that of atom 5. At the highest image its neighbours are Mn at 1.60, C at 2.26, Y at 2.37, O at 2.53, O at 2.55, O at 2.80 Å.

| Path (Å) | x | y | z | Energy (eV) |
| --- | --- | --- | --- | --- |
| 0.00 | -0.531 | 0.159 | 0.652 | 0.029 |
| 1.07 | -0.486 | 0.156 | 0.653 | 0.000 |
| 2.12 | -0.406 | 0.192 | 0.648 | 0.413 |
| 3.17 | -0.325 | 0.183 | 0.620 | 3.511 |
| 4.25 | -0.169 | 0.251 | 0.615 | 3.312 |
| 5.32 | -0.010 | 0.262 | 0.640 | 2.168 |
| 6.41 | 0.137 | 0.232 | 0.648 | 0.460 |
| 7.50 | 0.350 | 0.178 | 0.651 | 0.116 |
| 8.60 | 0.472 | 0.160 | 0.652 | 0.028 |

Hop 4 takes the ion from the site of atom 6 in cell [−1 0 0] to that of atom 6. At the highest image its neighbours are Mn at 1.59, Mn at 2.19, C at 2.35, O at 2.59, O at 2.73, O at 2.75 Å.

| Path (Å) | x | y | z | Energy (eV) |
| --- | --- | --- | --- | --- |
| 0.00 | -0.605 | 0.234 | 0.809 | 0.141 |
| 1.20 | -0.546 | 0.240 | 0.808 | 0.525 |
| 2.39 | -0.368 | 0.243 | 0.824 | 4.072 |
| 3.58 | -0.224 | 0.258 | 0.813 | 3.711 |
| 4.76 | -0.129 | 0.280 | 0.806 | 3.459 |
| 5.94 | 0.004 | 0.284 | 0.813 | 3.722 |
| 7.11 | 0.248 | 0.292 | 0.829 | 4.176 |
| 8.46 | 0.405 | 0.244 | 0.808 | 0.177 |
| 9.80 | 0.397 | 0.233 | 0.809 | 0.142 |

Hop 13 takes the ion from the site of atom 8 in cell [1 0 0] to that of atom 5. At the highest image its neighbours are O at 1.45, Mn at 1.94, Mn at 2.15, Y at 2.39, O at 2.41, Mn at 2.57 Å.

| Path (Å) | x | y | z | Energy (eV) |
| --- | --- | --- | --- | --- |
| 0.00 | 1.067 | 0.048 | 0.329 | 0.029 |
| 1.35 | 0.915 | 0.090 | 0.339 | 0.123 |
| 2.69 | 0.784 | 0.097 | 0.383 | 2.967 |
| 4.03 | 0.630 | 0.082 | 0.452 | 4.476 |
| 5.36 | 0.668 | 0.155 | 0.488 | 5.010 |
| 6.72 | 0.715 | 0.168 | 0.478 | 4.586 |
| 8.09 | 0.624 | 0.115 | 0.546 | 4.459 |
| 9.46 | 0.554 | 0.160 | 0.619 | 1.574 |
| 10.83 | 0.477 | 0.161 | 0.650 | 0.862 |

Hop 15 takes the ion from the site of atom 6 in cell [0 −1 0] to that of atom 5. At the highest image its neighbours are Y at 2.21, C at 2.32, Y at 2.35, O at 2.37, O at 2.50, O at 2.60 Å.

| Path (Å) | x | y | z | Energy (eV) |
| --- | --- | --- | --- | --- |
| 0.00 | 0.397 | -0.766 | 0.810 | 0.028 |
| 1.75 | 0.404 | -0.650 | 0.779 | 0.680 |
| 3.48 | 0.448 | -0.505 | 0.692 | 2.629 |
| 5.21 | 0.475 | -0.379 | 0.632 | 4.678 |
| 6.93 | 0.554 | -0.184 | 0.644 | 6.941 |
| 8.38 | 0.597 | -0.233 | 0.675 | 4.899 |
| 9.85 | 0.555 | -0.116 | 0.686 | 6.252 |
| 11.31 | 0.512 | 0.066 | 0.662 | 1.119 |
| 12.76 | 0.470 | 0.164 | 0.651 | 0.143 |

A hop's forward barrier is its saddle less its start, and its backward one the saddle less its end. The last column is the furthest that any other atom ends from where it began, which is large when the hop rearranges its surroundings.

| Hop | Length (Å) | Start (eV) | Saddle (eV) | End (eV) | Forward (eV) | Back (eV) | Steps | Others move (Å) |
| --- | --- | --- | --- | --- | --- | --- | --- | --- |
| 1 | 2.45 | 0.914 | 1.450 | 0.862 | 0.536 | 0.588 | 217 | 0.77 |
| 2 | 2.45 | 0.028 | 0.832 | 0.140 | 0.804 | 0.691 | 325 | 0.83 |
| 3 | 3.57 | 0.029 | 3.511 | 0.028 | 3.482 | 3.483 | 235 | 0.62 |
| 4 | 3.57 | 0.141 | 4.176 | 0.142 | 4.035 | 4.034 | 263 | 0.80 |
| 5 | 3.57 | did not converge |  |  |  |  |  |  |
| 6 | 3.57 | did not converge |  |  |  |  |  |  |
| 7 | 4.00 | did not converge |  |  |  |  |  |  |
| 8 | 4.28 | did not converge |  |  |  |  |  |  |
| 9 | 4.38 | did not converge |  |  |  |  |  |  |
| 10 | 4.63 | did not converge |  |  |  |  |  |  |
| 11 | 5.18 | did not converge |  |  |  |  |  |  |
| 12 | 5.25 | did not converge |  |  |  |  |  |  |
| 13 | 5.33 | 0.029 | 5.010 | 0.862 | 4.980 | 4.147 | 265 | 0.66 |
| 14 | 5.33 | did not converge |  |  |  |  |  |  |
| 15 | 6.41 | 0.028 | 6.941 | 0.143 | 6.913 | 6.798 | 303 | 0.73 |
| 16 | 6.41 | did not converge |  |  |  |  |  |  |

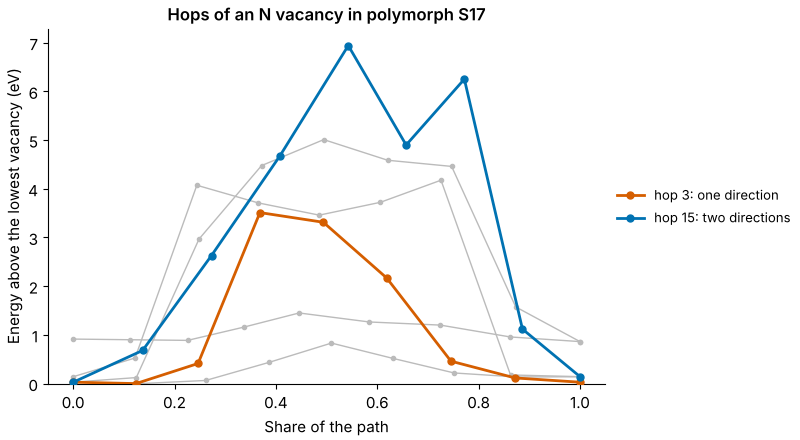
The energy along 6 hops of an N vacancy in polymorph S17, with a point for each image of the band. The coloured ones are those that first open a way across the crystal.

The ends also give a vacancy's energy on each kind of site. Where the lowest and highest differ, the vacancy can relax in more than one way.

| Atoms | Lowest end (eV) | Highest end (eV) |
| --- | --- | --- |
| 5 | 0.028 | 0.029 |
| 6 | 0.140 | 0.143 |
| 8 | 0.862 | 0.862 |
| 7 | 0.914 | 0.914 |

An easy hop may only rattle a vacancy between two sites. So the hops and their copies under the symmetry were added in order of their saddles, until they joined a site to its own image in another cell. That saddle, measured from the lowest vacancy, is the barrier to crossing the crystal.

| Crosses | Barrier (eV) | Set by hop |
| --- | --- | --- |
| along [1 0 0] | 3.511 | 3 |
| within the (0 0 1) planes | 6.941 | 15 |

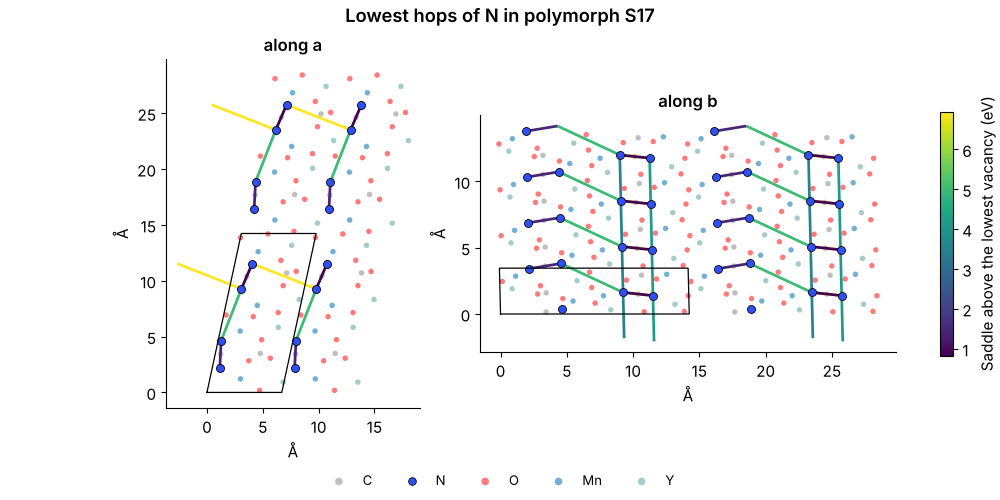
The N sites of polymorph S17 (outlined) and the hops between them whose saddles lie at most 6.94 eV above the lowest vacancy, drawn as straight lines and coloured by that height. They cross the crystal within the (0 0 1) planes. The black outline is the smallest cell (a, b, c = 3.57, 6.92, 14.57 Å; α, β, γ = 78°, 88°, 76°), whose axes needn't be the conventional cell's. Hops that overlap in projection may lie at different depths.

An N vacancy crosses the crystal along [1 0 0] over 3.51 eV and within the (0 0 1) planes over 6.94 eV. The barrier in the third direction isn't known, as the bands that would join the sites that way did not converge. Of the 16 bands, 10 did not converge and are left out, so an easier way may exist.

With no vacancies put in, no diffusion of N through the framework was resolved in 40 ps at up to 1725 K.

### Diffusion of O with vacancies

A perfect crystal this small has no vacancies, so 2 of its 96 O ions were taken out, the first at random and the rest far from it, and the cell was given a charge of +4. That stands for a doped sample whose dopants don't trap the vacancies. Each run had the lattice of the perfect crystal at its temperature, settled for 10 ps and was followed for 120 ps. D is a sixth of the slope of the mean squared displacement, between a tenth and four tenths of the run, with an error from resampling the ions. A hop is a move of over 1.8 Å in 2 ps. A run counts if under a tenth of the other atoms ended over 2 Å from where they began, and either D is over three times its error with ten ions beyond 2 Å, or over twice its error with five beyond 6 Å.

| Time (ps) | 920 K (Å²) | 1120 K (Å²) | 1320 K (Å²) | 1520 K (Å²) | 1720 K (Å²) |
| --- | --- | --- | --- | --- | --- |
| 0.1 | 0.237 | 0.290 | 0.353 | 0.418 | 0.481 |
| 0.2 | 0.317 | 0.400 | 0.498 | 0.601 | 0.708 |
| 0.3 | 0.347 | 0.443 | 0.567 | 0.700 | 0.833 |
| 0.6 | 0.390 | 0.523 | 0.697 | 0.877 | 1.060 |
| 1.1 | 0.449 | 0.637 | 0.859 | 1.093 | 1.338 |
| 2.0 | 0.515 | 0.778 | 1.062 | 1.377 | 1.668 |
| 3.6 | 0.601 | 0.998 | 1.301 | 1.690 | 1.965 |
| 6.6 | 0.745 | 1.284 | 1.577 | 1.967 | 2.208 |
| 12.0 | 0.949 | 1.621 | 1.820 | 2.148 | 2.333 |
| 18.0 | 1.133 | 1.800 | 1.987 | 2.253 | 2.394 |
| 24.0 | 1.238 | 1.807 | 2.138 | 2.293 | 2.384 |
| 30.0 | 1.247 | 1.833 | 2.170 | 2.314 | 2.480 |
| 36.0 | 1.340 | 1.846 | 2.077 | 2.363 | 2.545 |
| 42.0 | 1.369 | 1.874 | 2.075 | 2.346 | 2.540 |
| 48.0 | 1.473 | 1.783 | 2.107 | 2.527 | 2.620 |

The Nernst–Einstein conductivity is σ = n q² D / kT, which takes the ions to move independently. The second conductivity uses the displacement of all the ions together over 5 ps, which includes their correlations but is noisier, and counts hops that are later undone. Where under two ions went beyond 6 Å, the motion may be only local, and both are upper limits.

| T (K) | Hops | Ions beyond 2 Å | Beyond 6 Å | Other atoms moved (%) | D (cm²/s) | Principal values of D (cm²/s) | σ, independent (S/cm) | σ, together (S/cm) |
| --- | --- | --- | --- | --- | --- | --- | --- | --- |
| 920 | 53 | 22 | 0 | 0 | at most 2.13e-7 ± 3.83e-8 | 3.59e-7, 2.13e-7, 6.67e-8 | 5.77e-2 | 3.58e-1 ± 8.45e-2 |
| 1120 | 195 | 24 | 0 | 0 | not resolved |  |  |  |
| 1320 | 327 | 20 | 0 | 1 | at most 9.70e-8 ± 2.80e-8 | 2.13e-7, 5.05e-8, 2.71e-8 | 1.80e-2 | 5.78e-1 ± 1.34e-1 |
| 1520 | 451 | 19 | 0 | 13 | not given |  |  |  |
| 1720 | 567 | 16 | 0 | 26 | not given |  |  |  |

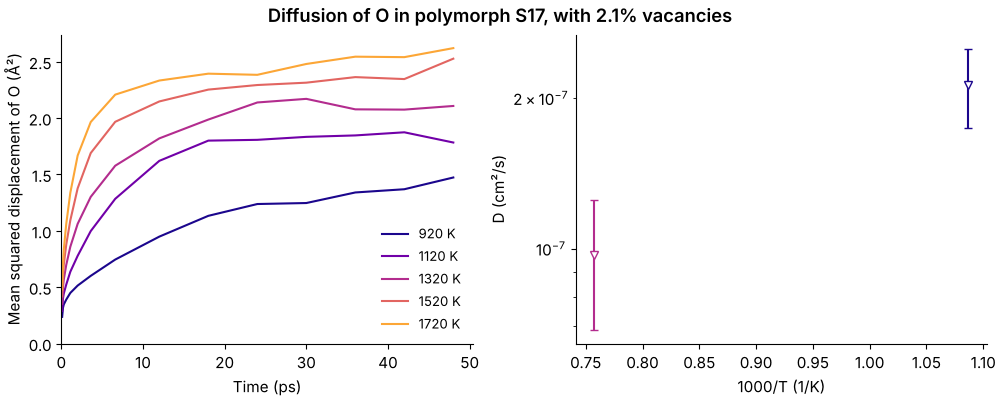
The mean squared displacement of O in polymorph S17 with 2.1% of its sites empty, and its diffusion coefficient against inverse temperature in the runs with a resolved D and an intact framework. Open triangles are upper limits, from runs in which under two ions went 6 Å, and no line is fitted to them.

At 1320 K the slope is 0.00582 Å²/ps, so D = 0.00582/6 Å²/ps = 9.70 × 10⁻⁸ cm²/s. There n = 94/2860 Å³ = 3.29 × 10²² cm⁻³, q = 2e and kT = 0.1137 eV. So σ = 3.29 × 10²² × 2² × 1.602 × 10⁻¹⁹ × 9.70 × 10⁻⁸ / 0.1137 = 1.80 × 10⁻² S/cm.

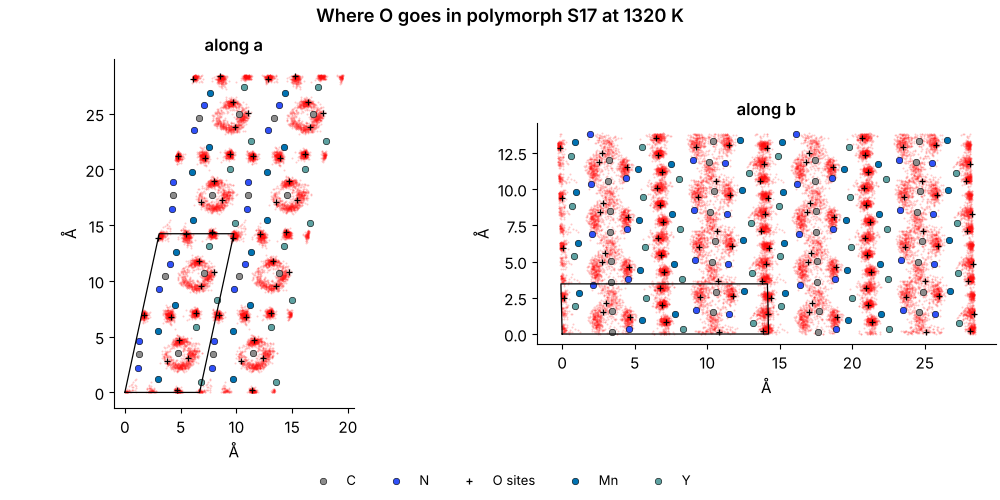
The positions that O took in polymorph S17 at 1320 K (small dots), from 40 frames folded into one cell and repeated. Crosses are its sites at rest, and circles the other atoms.

With 2 vacancies on 96 O sites (2.1%), O has a D of at most 9.7 × 10⁻⁸ cm²/s at 1320 K, which by Nernst and Einstein is a conductivity of at most 1.8 × 10⁻² S/cm. Under three of the runs that count showed ions travelling beyond 6 Å, which is too few for an activation energy. In no run that counts did two ions go beyond 6 Å, so transport over long distances wasn't shown, and the conductivity may be only an upper limit. The number of vacancies was chosen and not calculated.

In the bands of O the potential warned, for 91% of the configurations, that its answers are less reliable.

The potential refused 1 configuration in the bands of Y, Mn and N taken together, and what depended on them is left out.

In the bands of Y, Mn and N taken together the potential warned, for 99% of the configurations, that its answers are less reliable.

In the runs with vacancies the potential warned, for 100% of the configurations, that its answers are less reliable.

